# Simulated properties of NaFeCuO2, polymorph S1 (part 1 of 3)

The nominal charges in NaFeCuO2 are Na +1, Fe +2, Cu +1 and O -2. A structure search gave the polymorphs and their orderings their names. “The learned potential” is the interatomic potential of that search. PET-MAD and PET-OMat are open learned potentials, and are named wherever they're used. Our DFT code, like VASP, is a plane-wave DFT code. These logs supplement a report on the compound, whose other calculations supply the inputs that aren't derived here.

S107, an ordered state of polymorph S1, as relaxed in r²SCAN+rVV10 with no U, in fractional coordinates:
P1; a 3.006, b 15.359, c 15.698, α 104.0, β 90.0, γ 95.6
Na 0.476 0.923 0.407
Na 0.651 0.280 0.371
Na 0.292 0.555 0.415
Na 0.976 0.925 0.241
Na 0.146 0.268 0.196
Na 0.473 0.920 0.072
Na 0.641 0.260 0.021
Na 0.970 0.912 0.899
Na 0.789 0.550 0.594
Na 0.468 0.908 0.731
Na 0.971 0.914 0.569
Na 0.150 0.280 0.549
Fe 0.065 0.105 0.392
Fe 0.889 0.748 0.088
Fe 0.562 0.100 0.223
Fe 0.883 0.737 0.416
Fe 0.058 0.090 0.053
Fe 0.390 0.750 0.254
Fe 0.556 0.087 0.886
Fe 0.378 0.728 0.578
Fe 0.059 0.091 0.722
Fe 0.385 0.741 0.920
Fe 0.563 0.100 0.558
Fe 0.879 0.729 0.749
Cu 0.290 0.548 0.992
Cu 0.734 0.435 0.220
Cu 0.296 0.560 0.245
Cu 0.231 0.430 0.098
Cu 0.793 0.555 0.120
Cu 0.660 0.289 0.841
Cu 0.728 0.423 0.972
Cu 0.159 0.286 0.718
Cu 0.224 0.417 0.847
Cu 0.788 0.545 0.866
Cu 0.723 0.414 0.723
Cu 0.287 0.544 0.741
O 0.529 0.032 0.320
O 0.922 0.816 0.990
O 0.352 0.676 0.018
O 0.102 0.180 0.295
O 0.026 0.025 0.153
O 0.924 0.819 0.328
O 0.348 0.666 0.342
O 0.597 0.168 0.124
O 0.028 0.030 0.484
O 0.425 0.822 0.161
O 0.855 0.679 0.182
O 0.603 0.182 0.465
O 0.020 0.014 0.811
O 0.418 0.807 0.491
O 0.840 0.651 0.506
O 0.594 0.162 0.796
O 0.524 0.020 0.647
O 0.417 0.805 0.819
O 0.848 0.666 0.850
O 0.099 0.172 0.632
O 0.521 0.015 0.982
O 0.913 0.797 0.652
O 0.338 0.646 0.680
O 0.091 0.158 0.958
Na has 3 or 6 O at 2.22–2.46 Å; Fe has 6 O at 2.01–2.26 Å; Cu has 0 or 1 O at 1.89–2.02 Å; Cu–Cu contacts of 2.39–2.48 Å.
By those neighbours, the Na polyhedra share corners and edges with one another and form chains and sheets; the Fe polyhedra share edges with one another and form sheets; no two Cu share an anion. All the bonds between cations and anions together form isolated groups and sheets.

A calculation below may use another cell or other axes, or relax the structure again.

## Charges and bonding of NaFeCuO2 in polymorph S1

It is one ordered structure, in space group P1.

Bader's analysis divides space at the surfaces across which the electron density has no gradient, so that each nucleus has a basin. The basins were found in the density of all electrons, rebuilt from the projector-augmented waves, with the weights of Yu and Trinkle in critic2. The smooth valence density was then added up in them, since a grid can't resolve the cusps at the nuclei.

The cell has 60 atoms, and these vectors in Å, which fix the axes x, y and z and all fractional coordinates: a₁ = (3.0059, 0.0000, 0.0000); a₂ = (-1.4875, 15.2873, 0.0000); a₃ = (-0.0007, -3.8173, 15.2272). The density is that of r²SCAN+rVV10 in VASP at 600 eV, on an 11×3×3 mesh of k-points, and is tabulated on a grid of 54×256×270 points. A Hubbard U − J of 2.7 eV on the d shell of Fe is added, as calculated in VASP for this composition, chosen within the range tried to match HSE06's moment, and the structure is kept as it was relaxed, without a U and with the relaxation's own spins. That relaxation ended with no gap. The spins are in the lowest collinear order that was found for a cell of 60 atoms, with opposed sublattices.

```
       N       E                     dE             d eps       ncg     rms          rms(c)
DAV:   1     0.170969277176E+05    0.17097E+05   -0.22491E+05 76648   0.374E+03
DAV:   2     0.499494428847E+04   -0.12102E+05   -0.11141E+05 79672   0.136E+03
DAV:   3     0.689064436054E+03   -0.43059E+04   -0.40895E+04114892   0.970E+02
DAV:   4    -0.376319793986E+03   -0.10654E+04   -0.95871E+03131400   0.598E+02
DAV:   5    -0.680578004799E+03   -0.30426E+03   -0.27459E+03133144   0.421E+02
DAV:   6    -0.780801587272E+03   -0.10022E+03   -0.96063E+02135816   0.240E+02    0.831E+01
DAV:   7    -0.552160023645E+03    0.22864E+03   -0.57281E+02131640   0.287E+02    0.437E+01
DAV:   8    -0.546853052979E+03    0.53070E+01   -0.19191E+02135936   0.147E+02    0.330E+01
DAV:   9    -0.548092616623E+03   -0.12396E+01   -0.69279E+01135336   0.748E+01    0.293E+01
DAV:  10    -0.548990164009E+03   -0.89755E+00   -0.23658E+01135008   0.425E+01    0.249E+01
DAV:  11    -0.549571540338E+03   -0.58138E+00   -0.81735E+00130488   0.280E+01    0.206E+01
DAV:  12    -0.549866710382E+03   -0.29517E+00   -0.40378E+00118656   0.251E+01    0.118E+01
DAV:  13    -0.550186768576E+03   -0.32006E+00   -0.26279E+00131032   0.148E+01    0.539E+00
DAV:  14    -0.550263303551E+03   -0.76535E-01   -0.85167E-01127392   0.113E+01    0.406E+00
DAV:  15    -0.550295185901E+03   -0.31882E-01   -0.27834E-01132704   0.652E+00    0.227E+00
DAV:  16    -0.550272308570E+03    0.22877E-01   -0.16798E-01129608   0.667E+00    0.141E+00
DAV:  17    -0.550275858045E+03   -0.35495E-02   -0.10240E-01126408   0.270E+00    0.120E+00
DAV:  18    -0.550275004649E+03    0.85340E-03   -0.30258E-02129512   0.251E+00    0.760E-01
DAV:  19    -0.550274515978E+03    0.48867E-03   -0.12120E-02130552   0.105E+00    0.520E-01
DAV:  20    -0.550274578607E+03   -0.62630E-04   -0.63903E-03128472   0.945E-01    0.342E-01
DAV:  21    -0.550275275006E+03   -0.69640E-03   -0.51416E-03132120   0.762E-01    0.247E-01
DAV:  22    -0.550275769047E+03   -0.49404E-03   -0.17206E-03123392   0.511E-01    0.210E-01
DAV:  23    -0.550276276965E+03   -0.50792E-03   -0.14386E-03124064   0.513E-01    0.138E-01
DAV:  24    -0.550276695196E+03   -0.41823E-03   -0.16810E-03127256   0.529E-01    0.931E-02
DAV:  25    -0.550276818435E+03   -0.12324E-03   -0.68968E-04117872   0.326E-01    0.839E-02
DAV:  26    -0.550276893835E+03   -0.75400E-04   -0.21300E-04 70872   0.206E-01    0.475E-02
DAV:  27    -0.550276953745E+03   -0.59911E-04   -0.16930E-04 96208   0.114E-01    0.359E-02
DAV:  28    -0.550276949021E+03    0.47246E-05   -0.44833E-05 55696   0.124E-01
   1 F= -.55027695E+03 E0= -.55025211E+03  d E =-.496820E-01  mag=    19.4615
```

This is critic2's table, with the atoms in order of atomic number. Volumes are in bohr³, each of 0.14818 Å³. The last column has the valence electrons in each basin, and the columns cp, ncp and mult, which label the sites, aren't used. Nor are Pop and Lap, the sums of the whole density and its Laplacian, which the cusps spoil.

```
* Integrated atomic properties
# Integrable properties 1 to 4
# Id   cp   ncp   Name  Z   mult     Volume            Pop             Lap          electrons
  1    1    1      O    8   --   8.95381546E+01  9.34778151E+00 -8.40063155E-02  7.36720799E+00
  2    2    2      O    8   --   8.83059462E+01  9.36687176E+00 -6.84525022E-02  7.36618011E+00
  3    3    3      O    8   --   7.50556076E+01  9.29731197E+00 -2.53757836E-01  7.25031374E+00
  4    4    4      O    8   --   9.47203950E+01  9.40232107E+00  6.66056264E-01  7.40846241E+00
  5    5    5      O    8   --   8.83807686E+01  9.34501949E+00 -1.97394559E+00  7.36595670E+00
  6    6    6      O    8   --   8.98496336E+01  9.37742049E+00 -2.23112612E-01  7.36956168E+00
  7    7    7      O    8   --   8.01024604E+01  9.29370915E+00 -7.08469543E-01  7.30488237E+00
  8    8    8      O    8   --   8.99472834E+01  9.39327726E+00  6.42954300E-02  7.38816207E+00
  9    9    9      O    8   --   9.05052912E+01  9.35273913E+00 -9.50123361E-01  7.36918108E+00
  10   10   10     O    8   --   8.85040421E+01  9.35376712E+00 -2.41996284E-01  7.36868645E+00
  11   11   11     O    8   --   7.31574784E+01  9.27657244E+00  7.73493038E-03  7.25471407E+00
  12   12   12     O    8   --   9.77193696E+01  9.39235790E+00  5.54418018E-01  7.41073485E+00
  13   13   13     O    8   --   9.01958454E+01  9.37280301E+00 -1.67884630E+00  7.37162509E+00
  14   14   14     O    8   --   9.09081563E+01  9.34264161E+00 -7.15379402E-01  7.36965945E+00
  15   15   15     O    8   --   9.96273360E+01  9.39107824E+00  2.22164397E-03  7.41692299E+00
  16   16   16     O    8   --   7.72115314E+01  9.25831652E+00 -1.39417762E+00  7.25943447E+00
  17   17   17     O    8   --   9.12026268E+01  9.36529181E+00  4.14206297E-01  7.37227681E+00
  18   18   18     O    8   --   8.94797877E+01  9.37547253E+00  1.30622117E-01  7.36368021E+00
  19   19   19     O    8   --   7.38167505E+01  9.24776986E+00 -1.59841654E-01  7.26709269E+00
  20   20   20     O    8   --   8.04442193E+01  9.28935502E+00  2.18096157E-01  7.30111026E+00
  21   21   21     O    8   --   8.84161233E+01  9.45392269E+00 -9.82299478E-01  7.36619861E+00
  22   22   22     O    8   --   9.12125981E+01  9.38861206E+00 -4.33366247E-02  7.36902060E+00
  23   23   23     O    8   --   8.40092374E+01  9.33515973E+00  4.72671970E-01  7.35195764E+00
  24   24   24     O    8   --   8.79581687E+01  9.32718884E+00  1.56865964E+00  7.34265480E+00
  25   25   25     Na   11  --   5.08341257E+01  1.00883228E+01 -1.25647087E-02  6.14974119E+00
  26   26   26     Na   11  --   1.21309373E+02  1.03389542E+01  4.48029007E-01  6.39581432E+00
  27   27   27     Na   11  --   7.10447694E+01  1.03635206E+01  1.36700101E-01  6.20137491E+00
  28   28   28     Na   11  --   4.93643698E+01  1.02049110E+01 -2.35635067E-01  6.15237075E+00
  29   29   29     Na   11  --   5.88307955E+01  1.01734991E+01 -5.99212670E-02  6.20480153E+00
  30   30   30     Na   11  --   4.84125598E+01  1.00500795E+01 -1.01822685E-01  6.15384001E+00
  31   31   31     Na   11  --   5.56461779E+01  1.01084223E+01 -1.22498308E+00  6.18965461E+00
  32   32   32     Na   11  --   4.91395904E+01  1.00722202E+01 -1.06630781E-01  6.15234803E+00
  33   33   33     Na   11  --   7.00872646E+01  1.01391608E+01  3.88203404E-02  6.21033904E+00
  34   34   34     Na   11  --   5.10782435E+01  1.00567682E+01 -1.70872411E-01  6.14933057E+00
  35   35   35     Na   11  --   5.18622116E+01  1.00905987E+01 -7.17117684E-02  6.14775821E+00
  36   36   36     Na   11  --   6.84717005E+01  1.01430801E+01  9.15745583E-02  6.20408109E+00
  37   37   37     Fe   26  --   5.31064440E+01  2.40877659E+01  1.24235056E+00  1.41474795E+01
  38   38   38     Fe   26  --   5.13259126E+01  2.34447723E+01  7.88504200E-02  1.41222744E+01
  39   39   39     Fe   26  --   5.27988671E+01  2.33017206E+01  4.40650826E-02  1.41431340E+01
  40   40   40     Fe   26  --   5.31659323E+01  2.34531699E+01  1.64989750E-01  1.41504184E+01
  41   41   41     Fe   26  --   5.19106724E+01  2.73785456E+01  1.52580430E+00  1.41301339E+01
  42   42   42     Fe   26  --   5.14500138E+01  2.39804636E+01  7.41655679E-01  1.41331864E+01
  43   43   43     Fe   26  --   5.17966729E+01  2.45020483E+01  2.51794647E+00  1.41231535E+01
  44   44   44     Fe   26  --   5.51891533E+01  2.38096635E+01  1.21343087E+00  1.42225691E+01
  45   45   45     Fe   26  --   5.20542341E+01  2.39630648E+01 -6.06607323E-02  1.41344210E+01
  46   46   46     Fe   26  --   5.15851239E+01  2.34697621E+01  6.14128311E-02  1.41213794E+01
  47   47   47     Fe   26  --   5.30611972E+01  2.32714198E+01 -2.30839688E-01  1.41460285E+01
  48   48   48     Fe   26  --   5.21374680E+01  2.31332573E+01  1.18144465E-01  1.41215415E+01
  49   49   49     Cu   29  --   7.66971777E+01  2.79502358E+01  1.08321160E-03  1.07535480E+01
  50   50   50     Cu   29  --   1.86931780E+02  2.83989289E+01 -3.27026746E-01  1.15318716E+01
  51   51   51     Cu   29  --   9.18262066E+01  2.87187762E+01  3.46698152E-01  1.07688944E+01
  52   52   52     Cu   29  --   1.09202062E+02  2.82041444E+01 -3.11932662E-02  1.12133967E+01
  53   53   53     Cu   29  --   7.61359320E+01  2.92507141E+01  3.51188855E-01  1.07434902E+01
  54   54   54     Cu   29  --   9.43025997E+01  2.89747895E+01 -6.21095234E-01  1.07564245E+01
  55   55   55     Cu   29  --   9.31579853E+01  2.82679909E+01  1.24909570E+00  1.10747967E+01
  56   56   56     Cu   29  --   9.14829464E+01  2.81227665E+01 -7.65585381E-01  1.08017878E+01
  57   57   57     Cu   29  --   7.66377790E+01  2.84374566E+01 -3.43754520E-01  1.09890024E+01
  58   58   58     Cu   29  --   7.72008529E+01  2.75569547E+01 -4.97841544E-01  1.07600532E+01
  59   59   59     Cu   29  --   1.33766956E+02  3.11719527E+01  7.68301311E-01  1.12087257E+01
  60   60   60     Cu   29  --   1.02161603E+02  2.81946406E+01 -5.58937848E-01  1.08404531E+01
  61    --   --    ??   --  --   4.64858832E+01  1.74733492E-01 -3.40302280E-01  1.74706244E-01
------------------------------------------------------------------------------------------------
  Sum                            4.72192145E+03  9.77396036E+02 -8.42304004E-12  5.52000001E+02
```

critic2 took 14.3 s, reading the grids included, with 16 threads (AMD EPYC).

The basins hold 552.000 of the cell's 552 valence electrons, and fill 699.72 of its 699.72 Å³. An atom's charge is the valence count that the calculation gives it, less the electrons N in its basin. Its radius is that of a sphere of the basin's volume.

The moments are sums of VASP's spin density in soft-edged spheres round the atoms, as large as can be without overlapping (radii O 0.86 Å, Fe 0.91 Å). They miss the spin between the spheres, so they can lie below VASP's projected moments.

| Site | Atoms | Fractional position | Valence | N | Charge (e) | Volume (Å³) | Radius (Å) | Moment in a sphere (μB) |
| --- | --- | --- | --- | --- | --- | --- | --- | --- |
| Na1 | 1 | 0.476 0.923 0.407 | 7 | 6.150 | +0.850 | 7.53 | 1.22 | 0.00 |
| Na2 | 1 | 0.651 0.280 0.371 | 7 | 6.396 | +0.604 | 17.98 | 1.63 | 0.00 |
| Na3 | 1 | 0.292 0.555 0.415 | 7 | 6.201 | +0.799 | 10.53 | 1.36 | 0.00 |
| Na4 | 1 | 0.976 0.925 0.241 | 7 | 6.152 | +0.848 | 7.31 | 1.20 | 0.00 |
| Na5 | 1 | 0.146 0.268 0.196 | 7 | 6.205 | +0.795 | 8.72 | 1.28 | 0.00 |
| Na6 | 1 | 0.473 0.920 0.072 | 7 | 6.154 | +0.846 | 7.17 | 1.20 | 0.00 |
| Na7 | 1 | 0.641 0.260 0.021 | 7 | 6.190 | +0.810 | 8.25 | 1.25 | 0.00 |
| Na8 | 1 | 0.970 0.912 0.899 | 7 | 6.152 | +0.848 | 7.28 | 1.20 | 0.00 |
| Na9 | 1 | 0.789 0.550 0.594 | 7 | 6.210 | +0.790 | 10.39 | 1.35 | 0.00 |
| Na10 | 1 | 0.468 0.908 0.731 | 7 | 6.149 | +0.851 | 7.57 | 1.22 | 0.00 |
| Na11 | 1 | 0.971 0.914 0.569 | 7 | 6.148 | +0.852 | 7.69 | 1.22 | 0.00 |
| Na12 | 1 | 0.150 0.280 0.549 | 7 | 6.204 | +0.796 | 10.15 | 1.34 | 0.00 |
| Fe1 | 1 | 0.065 0.105 0.392 | 16 | 14.148 | +1.852 | 7.87 | 1.23 | +4.01 |
| Fe2 | 1 | 0.889 0.748 0.088 | 16 | 14.122 | +1.878 | 7.61 | 1.22 | -4.01 |
| Fe3 | 1 | 0.562 0.100 0.223 | 16 | 14.143 | +1.857 | 7.82 | 1.23 | +4.01 |
| Fe4 | 1 | 0.883 0.737 0.416 | 16 | 14.150 | +1.850 | 7.88 | 1.23 | +3.99 |
| Fe5 | 1 | 0.058 0.090 0.053 | 16 | 14.130 | +1.870 | 7.69 | 1.22 | +4.03 |
| Fe6 | 1 | 0.390 0.750 0.254 | 16 | 14.133 | +1.867 | 7.62 | 1.22 | -4.01 |
| Fe7 | 1 | 0.556 0.087 0.886 | 16 | 14.123 | +1.877 | 7.68 | 1.22 | +4.03 |
| Fe8 | 1 | 0.378 0.728 0.578 | 16 | 14.223 | +1.777 | 8.18 | 1.25 | +3.91 |
| Fe9 | 1 | 0.059 0.091 0.722 | 16 | 14.134 | +1.866 | 7.71 | 1.23 | +4.01 |
| Fe10 | 1 | 0.385 0.741 0.920 | 16 | 14.121 | +1.879 | 7.64 | 1.22 | -4.01 |
| Fe11 | 1 | 0.563 0.100 0.558 | 16 | 14.146 | +1.854 | 7.86 | 1.23 | +4.00 |
| Fe12 | 1 | 0.879 0.729 0.749 | 16 | 14.121 | +1.879 | 7.73 | 1.23 | -4.02 |
| Cu1 | 1 | 0.290 0.548 0.992 | 11 | 10.754 | +0.246 | 11.37 | 1.39 | -0.02 |
| Cu2 | 1 | 0.734 0.435 0.220 | 11 | 11.532 | -0.532 | 27.70 | 1.88 | 0.00 |
| Cu3 | 1 | 0.296 0.560 0.245 | 11 | 10.769 | +0.231 | 13.61 | 1.48 | -0.01 |
| Cu4 | 1 | 0.231 0.430 0.098 | 11 | 11.213 | -0.213 | 16.18 | 1.57 | 0.00 |
| Cu5 | 1 | 0.793 0.555 0.120 | 11 | 10.743 | +0.257 | 11.28 | 1.39 | -0.03 |
| Cu6 | 1 | 0.660 0.289 0.841 | 11 | 10.756 | +0.244 | 13.97 | 1.49 | +0.03 |
| Cu7 | 1 | 0.728 0.423 0.972 | 11 | 11.075 | -0.075 | 13.80 | 1.49 | 0.00 |
| Cu8 | 1 | 0.159 0.286 0.718 | 11 | 10.802 | +0.198 | 13.56 | 1.48 | +0.03 |
| Cu9 | 1 | 0.224 0.417 0.847 | 11 | 10.989 | +0.011 | 11.36 | 1.39 | 0.00 |
| Cu10 | 1 | 0.788 0.545 0.866 | 11 | 10.760 | +0.240 | 11.44 | 1.40 | -0.03 |
| Cu11 | 1 | 0.723 0.414 0.723 | 11 | 11.209 | -0.209 | 19.82 | 1.68 | 0.00 |
| Cu12 | 1 | 0.287 0.544 0.741 | 11 | 10.841 | +0.159 | 15.14 | 1.53 | -0.02 |
| O1 | 1 | 0.529 0.032 0.320 | 6 | 7.367 | -1.367 | 13.27 | 1.47 | +0.30 |
| O2 | 1 | 0.922 0.816 0.990 | 6 | 7.366 | -1.366 | 13.09 | 1.46 | -0.29 |
| O3 | 1 | 0.352 0.676 0.018 | 6 | 7.250 | -1.250 | 11.12 | 1.38 | -0.28 |
| O4 | 1 | 0.102 0.180 0.295 | 6 | 7.409 | -1.409 | 14.04 | 1.50 | +0.27 |
| O5 | 1 | 0.026 0.025 0.153 | 6 | 7.366 | -1.366 | 13.10 | 1.46 | +0.30 |
| O6 | 1 | 0.924 0.819 0.328 | 6 | 7.370 | -1.370 | 13.31 | 1.47 | -0.10 |
| O7 | 1 | 0.348 0.666 0.342 | 6 | 7.305 | -1.305 | 11.87 | 1.42 | +0.09 |
| O8 | 1 | 0.597 0.168 0.124 | 6 | 7.388 | -1.388 | 13.33 | 1.47 | +0.29 |
| O9 | 1 | 0.028 0.030 0.484 | 6 | 7.369 | -1.369 | 13.41 | 1.47 | +0.29 |
| O10 | 1 | 0.425 0.822 0.161 | 6 | 7.369 | -1.369 | 13.11 | 1.46 | -0.29 |
| O11 | 1 | 0.855 0.679 0.182 | 6 | 7.255 | -1.255 | 10.84 | 1.37 | -0.27 |
| O12 | 1 | 0.603 0.182 0.465 | 6 | 7.411 | -1.411 | 14.48 | 1.51 | +0.27 |
| O13 | 1 | 0.020 0.014 0.811 | 6 | 7.372 | -1.372 | 13.37 | 1.47 | +0.29 |
| O14 | 1 | 0.418 0.807 0.491 | 6 | 7.370 | -1.370 | 13.47 | 1.48 | +0.28 |
| O15 | 1 | 0.840 0.651 0.506 | 6 | 7.417 | -1.417 | 14.76 | 1.52 | +0.25 |
| O16 | 1 | 0.594 0.162 0.796 | 6 | 7.259 | -1.259 | 11.44 | 1.40 | +0.28 |
| O17 | 1 | 0.524 0.020 0.647 | 6 | 7.372 | -1.372 | 13.51 | 1.48 | +0.29 |
| O18 | 1 | 0.417 0.805 0.819 | 6 | 7.364 | -1.364 | 13.26 | 1.47 | -0.29 |
| O19 | 1 | 0.848 0.666 0.850 | 6 | 7.267 | -1.267 | 10.94 | 1.38 | -0.27 |
| O20 | 1 | 0.099 0.172 0.632 | 6 | 7.301 | -1.301 | 11.92 | 1.42 | +0.26 |
| O21 | 1 | 0.521 0.015 0.982 | 6 | 7.366 | -1.366 | 13.10 | 1.46 | +0.30 |
| O22 | 1 | 0.913 0.797 0.652 | 6 | 7.369 | -1.369 | 13.52 | 1.48 | +0.08 |
| O23 | 1 | 0.338 0.646 0.680 | 6 | 7.352 | -1.352 | 12.45 | 1.44 | -0.14 |
| O24 | 1 | 0.091 0.158 0.958 | 6 | 7.343 | -1.343 | 13.03 | 1.46 | +0.32 |

The density also has 1 maxima away from the nuclei, whose 0.17 electrons a cell belong to no atom here. The largest holds 0.17.

For an error bar the charges were found again in r²SCAN+U with lighter settings: 500 eV, a 3×1×1 mesh, a grid of 48×216×216 points and no rVV10.

```
* Integrated atomic properties
# Integrable properties 1 to 4
# Id   cp   ncp   Name  Z   mult     Volume            Pop             Lap          electrons
  1    1    1      O    8   --   8.94541091E+01  9.39187233E+00  2.15031929E-01  7.36954323E+00
  2    2    2      O    8   --   8.81729613E+01  9.38609288E+00  1.20761595E-01  7.36535419E+00
  3    3    3      O    8   --   7.49758654E+01  9.35361078E+00 -6.86379043E-01  7.25070952E+00
  4    4    4      O    8   --   9.48725060E+01  9.46318597E+00 -1.30176822E-01  7.41579674E+00
  5    5    5      O    8   --   8.82812974E+01  9.35524376E+00 -3.26398701E-01  7.36718319E+00
  6    6    6      O    8   --   8.97179354E+01  9.42007971E+00 -3.24435515E-01  7.36848909E+00
  7    7    7      O    8   --   7.98391908E+01  9.33971391E+00 -9.89646732E-02  7.30685869E+00
  8    8    8      O    8   --   9.00023255E+01  9.35407156E+00 -1.12690769E+00  7.39292079E+00
  9    9    9      O    8   --   9.03851920E+01  9.31803793E+00 -1.25638618E+00  7.36928977E+00
  10   10   10     O    8   --   8.83241404E+01  9.33080569E+00 -2.72434270E-01  7.36651141E+00
  11   11   11     O    8   --   7.30204398E+01  9.23119255E+00 -8.89100396E-01  7.25361364E+00
  12   12   12     O    8   --   9.87010209E+01  9.38184145E+00  7.53324870E-02  7.42016605E+00
  13   13   13     O    8   --   9.00808581E+01  9.41913730E+00 -2.42414718E-02  7.37200075E+00
  14   14   14     O    8   --   9.08421395E+01  9.40407765E+00 -4.00398119E-01  7.37069072E+00
  15   15   15     O    8   --   1.00516371E+02  9.39262704E+00 -8.38439075E-01  7.42424327E+00
  16   16   16     O    8   --   7.69938627E+01  9.28894135E+00 -7.58408800E-02  7.25731144E+00
  17   17   17     O    8   --   9.10672980E+01  9.34848197E+00 -8.74182749E-01  7.37200421E+00
  18   18   18     O    8   --   8.93349133E+01  9.47832158E+00 -3.93430744E-02  7.36220362E+00
  19   19   19     O    8   --   7.36590372E+01  9.27148933E+00 -1.71745960E+00  7.26703262E+00
  20   20   20     O    8   --   8.01515292E+01  9.27732092E+00  8.71788095E-01  7.30063998E+00
  21   21   21     O    8   --   8.83037733E+01  9.40557260E+00  2.27387178E-02  7.36637437E+00
  22   22   22     O    8   --   9.09353994E+01  9.42791733E+00  2.57528357E-01  7.36800762E+00
  23   23   23     O    8   --   8.40970826E+01  9.35138464E+00 -2.86076327E-01  7.35510199E+00
  24   24   24     O    8   --   8.80394720E+01  9.37576642E+00 -5.79216057E-01  7.34530909E+00
  25   25   25     Na   11  --   5.09661260E+01  1.00945478E+01  1.06046754E-01  6.14943632E+00
  26   26   26     Na   11  --   8.63745756E+01  1.01741354E+01 -7.91029510E-02  6.24385233E+00
  27   27   27     Na   11  --   7.26130546E+01  1.01598527E+01 -3.56453938E+00  6.20147155E+00
  28   28   28     Na   11  --   4.94696443E+01  1.04474181E+01  7.12215760E-01  6.15240556E+00
  29   29   29     Na   11  --   5.90768846E+01  1.02580659E+01  3.89824447E-01  6.20754595E+00
  30   30   30     Na   11  --   4.85145390E+01  1.00178342E+01  5.12623442E-01  6.15393349E+00
  31   31   31     Na   11  --   5.58081644E+01  1.00976844E+01  8.63363523E-01  6.18636149E+00
  32   32   32     Na   11  --   4.92430004E+01  1.01414340E+01  3.78333154E-02  6.15232512E+00
  33   33   33     Na   11  --   7.21912900E+01  1.01990503E+01  1.40402212E+00  6.20936692E+00
  34   34   34     Na   11  --   5.11638039E+01  1.02098736E+01  6.26257664E-01  6.14885859E+00
  35   35   35     Na   11  --   5.19871025E+01  1.00487855E+01 -8.03500330E-02  6.14805122E+00
  36   36   36     Na   11  --   6.92558574E+01  1.00706331E+01  1.32393574E-01  6.19835500E+00
  37   37   37     Fe   26  --   5.35245083E+01  2.42615304E+01  1.91341646E-01  1.41704166E+01
  38   38   38     Fe   26  --   5.14763646E+01  2.34275411E+01  1.85060455E+00  1.41229123E+01
  39   39   39     Fe   26  --   5.30008508E+01  2.36333067E+01  2.16920881E-01  1.41487215E+01
  40   40   40     Fe   26  --   5.36720797E+01  2.35660299E+01 -1.91172826E-01  1.41747248E+01
  41   41   41     Fe   26  --   5.20091729E+01  2.30039070E+01  5.83170165E-02  1.41291992E+01
  42   42   42     Fe   26  --   5.15975540E+01  2.56769009E+01  1.00550250E+00  1.41314087E+01
  43   43   43     Fe   26  --   5.19278642E+01  2.31171768E+01  7.46068828E-02  1.41238714E+01
  44   44   44     Fe   26  --   5.52541233E+01  2.66437872E+01  3.22745229E-01  1.42220811E+01
  45   45   45     Fe   26  --   5.22057351E+01  2.55056198E+01  1.25723660E+00  1.41344860E+01
  46   46   46     Fe   26  --   5.17188039E+01  2.31507670E+01  3.57970448E-01  1.41226507E+01
  47   47   47     Fe   26  --   5.31940275E+01  2.32100953E+01 -1.67372544E-02  1.41429156E+01
  48   48   48     Fe   26  --   5.23050611E+01  2.32021831E+01 -6.38103910E-03  1.41228252E+01
  49   49   49     Cu   29  --   7.67339123E+01  2.77396416E+01  3.31158711E-02  1.07565027E+01
  50   50   50     Cu   29  --   2.10062646E+02  2.86384843E+01 -2.98582596E+00  1.16333553E+01
  51   51   51     Cu   29  --   9.12477045E+01  3.53569467E+01  2.87036883E+00  1.07475890E+01
  52   52   52     Cu   29  --   1.08080596E+02  3.35376364E+01  2.77106982E-01  1.11757052E+01
  53   53   53     Cu   29  --   7.64217922E+01  3.58843016E+01  2.54645096E+00  1.07513041E+01
  54   54   54     Cu   29  --   9.53247094E+01  2.74964126E+01 -1.64236662E-01  1.07906135E+01
  55   55   55     Cu   29  --   9.23120388E+01  2.83059945E+01 -1.53717561E+00  1.10495701E+01
  56   56   56     Cu   29  --   9.18644372E+01  2.85380166E+01 -9.09529881E-01  1.08178191E+01
  57   57   57     Cu   29  --   7.63847613E+01  3.18499388E+01 -1.14438392E+00  1.09740176E+01
  58   58   58     Cu   29  --   7.75539832E+01  2.88586104E+01  2.14788947E+00  1.07767322E+01
  59   59   59     Cu   29  --   1.39301152E+02  2.80058163E+01  1.44300423E-01  1.12311428E+01
  60   60   60     Cu   29  --   1.04203031E+02  2.78041816E+01  9.01652849E-01  1.08519888E+01
  61    --   --    ??   --  --   4.89689783E+00  1.57410947E-02  3.43205450E-02  1.56997436E-02
  62    --   --    ??   --  --   9.06507146E+00  2.89265039E-02  6.02083782E-02  2.88521415E-02
  63    --   --    ??   --  --   8.97981996E+00  2.82354833E-02  1.61971386E-01  2.81670736E-02
  64    --   --    ??   --  --   4.99339832E+00  1.57016269E-02 -2.35651527E-01  1.56654632E-02
  65    --   --    ??   --  --   3.85364843E+00  1.18032732E-02  5.12579765E-01  1.17813881E-02
  66    --   --    ??   --  --   3.08705607E+00  9.66577500E-03 -9.05264810E-02  9.64262187E-03
  67    --   --    ??   --  --   2.54212166E+00  7.96015999E-03 -7.57470716E-02  7.94233321E-03
  68    --   --    ??   --  --   6.43562877E-01  2.00138203E-03 -7.37219958E-03  1.99696237E-03
  69    --   --    ??   --  --   3.51266270E-01  1.10266502E-03 -1.18007078E-01  1.10020528E-03
  70    --   --    ??   --  --   6.25229005E-01  1.93937537E-03  2.40821729E-02  1.93409288E-03
  71    --   --    ??   --  --   1.23492213E+00  3.77679054E-03 -4.91638344E-02  3.77004966E-03
  72    --   --    ??   --  --   1.27230699E+00  3.77847516E-03  2.95370223E-02  3.77275141E-03
  73    --   --    ??   --  --   1.65252002E+00  5.06895712E-03 -2.09468920E-01  5.05897763E-03
  74    --   --    ??   --  --   4.61737480E-01  1.39486370E-03 -9.93100134E-04  1.39205899E-03
  75    --   --    ??   --  --   4.52217529E-01  1.35789106E-03 -1.38458171E-02  1.35452693E-03
------------------------------------------------------------------------------------------------
  Sum                            4.72192145E+03  9.97239383E+02  4.68156763E-12  5.52000003E+02
```

critic2 took 8.2 s, reading the grids included, with 16 threads (AMD EPYC).

The error bar is the size of the change in each element's mean. It covers the settings, but neither the functional nor the choice of how to divide space.

| Element | First run (e) | Lighter settings (e) | ± |
| --- | --- | --- | --- |
| Na | +0.807 | +0.821 | 0.013 |
| Fe | +1.859 | +1.854 | 0.004 |
| Cu | +0.046 | +0.037 | 0.009 |
| O | -1.349 | -1.350 | 0.001 |

Hirshfeld's rule divides space otherwise. It shares the density at each point among the atoms in proportion to their free, neutral densities, and usually gives smaller charges. Here it was applied to the smooth valence density of the first run.

```
* Integrated atomic properties
# Integrable properties 1 to 4
# Id   cp   ncp   Name  Z   mult     Volume            Pop             Lap          electrons
  1    1    1      O    8   --   5.32832086E+01  8.33302290E+00 -2.48149936E+00  6.35856538E+00
  2    2    2      O    8   --   5.30360651E+01  8.36333685E+00 -2.44270951E+00  6.36870261E+00
  3    3    3      O    8   --   4.83109028E+01  8.36435929E+00 -2.27062094E+00  6.32051020E+00
  4    4    4      O    8   --   5.48078100E+01  8.37976160E+00 -2.44361809E+00  6.39133709E+00
  5    5    5      O    8   --   5.28659502E+01  8.33071975E+00 -2.47335791E+00  6.35780735E+00
  6    6    6      O    8   --   5.34587420E+01  8.36746901E+00 -2.45815150E+00  6.36561276E+00
  7    7    7      O    8   --   5.00204154E+01  8.32111399E+00 -2.32216203E+00  6.33548264E+00
  8    8    8      O    8   --   5.35860067E+01  8.37991508E+00 -2.43932677E+00  6.38055394E+00
  9    9    9      O    8   --   5.36090482E+01  8.33832701E+00 -2.47898531E+00  6.36080882E+00
  10   10   10     O    8   --   5.30825293E+01  8.34965444E+00 -2.44068277E+00  6.37056395E+00
  11   11   11     O    8   --   4.74003674E+01  8.33511436E+00 -2.28430852E+00  6.31632570E+00
  12   12   12     O    8   --   5.57922706E+01  8.37146806E+00 -2.42930832E+00  6.39512009E+00
  13   13   13     O    8   --   5.36593425E+01  8.36493593E+00 -2.45444996E+00  6.36961225E+00
  14   14   14     O    8   --   5.37398329E+01  8.32712436E+00 -2.47318412E+00  6.36018819E+00
  15   15   15     O    8   --   5.62783949E+01  8.36476302E+00 -2.43135737E+00  6.39594989E+00
  16   16   16     O    8   --   4.90667186E+01  8.31240136E+00 -2.28407364E+00  6.31656962E+00
  17   17   17     O    8   --   5.39707484E+01  8.35574374E+00 -2.46398670E+00  6.36856577E+00
  18   18   18     O    8   --   5.34652329E+01  8.37149138E+00 -2.45724823E+00  6.36571528E+00
  19   19   19     O    8   --   4.75907531E+01  8.29808473E+00 -2.31616078E+00  6.32020967E+00
  20   20   20     O    8   --   5.01889033E+01  8.31889315E+00 -2.32729401E+00  6.33372387E+00
  21   21   21     O    8   --   5.29748552E+01  8.44411239E+00 -2.46009738E+00  6.36241776E+00
  22   22   22     O    8   --   5.37298287E+01  8.36925489E+00 -2.49265095E+00  6.35591018E+00
  23   23   23     O    8   --   5.17734006E+01  8.34388888E+00 -2.37259607E+00  6.36364696E+00
  24   24   24     O    8   --   5.37547632E+01  8.35408117E+00 -2.33808281E+00  6.37586318E+00
  25   25   25     Na   11  --   8.16818608E+01  1.07218757E+01  1.69666641E+00  6.78646311E+00
  26   26   26     Na   11  --   1.43343616E+02  1.07555933E+01  9.84974998E-01  6.81358564E+00
  27   27   27     Na   11  --   1.36392606E+02  1.09985084E+01  1.14232635E+00  6.83508384E+00
  28   28   28     Na   11  --   7.90451761E+01  1.08436199E+01  1.68867962E+00  6.79460213E+00
  29   29   29     Na   11  --   1.04490160E+02  1.08215744E+01  1.25746247E+00  6.85066846E+00
  30   30   30     Na   11  --   7.75181004E+01  1.06924737E+01  1.68886194E+00  6.79998161E+00
  31   31   31     Na   11  --   9.43318969E+01  1.07863687E+01  1.44072582E+00  6.86336484E+00
  32   32   32     Na   11  --   7.87905117E+01  1.07131691E+01  1.69631115E+00  6.79691976E+00
  33   33   33     Na   11  --   1.29949181E+02  1.07715994E+01  1.16809273E+00  6.84046628E+00
  34   34   34     Na   11  --   8.20440062E+01  1.06912609E+01  1.70385088E+00  6.78699256E+00
  35   35   35     Na   11  --   8.32765368E+01  1.07200789E+01  1.69529690E+00  6.78027981E+00
  36   36   36     Na   11  --   1.28640906E+02  1.07803149E+01  1.18000485E+00  6.83942372E+00
  37   37   37     Fe   26  --   9.62426500E+01  2.54634522E+01  3.21700819E+00  1.55084140E+01
  38   38   38     Fe   26  --   9.25853868E+01  2.48592332E+01  3.42703669E+00  1.55210785E+01
  39   39   39     Fe   26  --   9.50514231E+01  2.46752557E+01  3.23294306E+00  1.55013279E+01
  40   40   40     Fe   26  --   9.60916145E+01  2.48276239E+01  3.26580030E+00  1.55105365E+01
  41   41   41     Fe   26  --   9.37386341E+01  2.87642347E+01  3.22142646E+00  1.54999101E+01
  42   42   42     Fe   26  --   9.19878314E+01  2.53852277E+01  3.38721449E+00  1.55218644E+01
  43   43   43     Fe   26  --   9.46564615E+01  2.59025530E+01  3.34443236E+00  1.55084793E+01
  44   44   44     Fe   26  --   9.79541843E+01  2.51480186E+01  3.15107711E+00  1.55467181E+01
  45   45   45     Fe   26  --   9.39023065E+01  2.53636973E+01  3.36585302E+00  1.55201513E+01
  46   46   46     Fe   26  --   9.29606259E+01  2.48837508E+01  3.42037107E+00  1.55198528E+01
  47   47   47     Fe   26  --   9.62468521E+01  2.46528265E+01  3.28844136E+00  1.55129522E+01
  48   48   48     Fe   26  --   9.39331887E+01  2.45377006E+01  3.35727294E+00  1.55107158E+01
  49   49   49     Cu   29  --   8.14884343E+01  2.81113654E+01  3.18656180E-01  1.09185211E+01
  50   50   50     Cu   29  --   1.20094784E+02  2.78959781E+01 -4.81671415E-01  1.10336660E+01
  51   51   51     Cu   29  --   9.39866495E+01  2.88381527E+01  2.50826002E-01  1.08955047E+01
  52   52   52     Cu   29  --   9.38253503E+01  2.80045976E+01 -2.59772712E-01  1.10170396E+01
  53   53   53     Cu   29  --   8.08850995E+01  2.94152606E+01  2.96133413E-01  1.09123230E+01
  54   54   54     Cu   29  --   9.60928593E+01  2.90972600E+01  2.08994554E-01  1.08841991E+01
  55   55   55     Cu   29  --   8.91392016E+01  2.82022285E+01 -1.11931476E-01  1.10108005E+01
  56   56   56     Cu   29  --   9.38242814E+01  2.82220058E+01  2.44930484E-01  1.09075762E+01
  57   57   57     Cu   29  --   7.81313696E+01  2.84527405E+01  3.00113713E-02  1.10042268E+01
  58   58   58     Cu   29  --   8.12926619E+01  2.77115458E+01  3.22595716E-01  1.09186763E+01
  59   59   59     Cu   29  --   1.03313422E+02  3.09774086E+01 -2.52645616E-01  1.10163934E+01
  60   60   60     Cu   29  --   9.55455275E+01  2.82484441E+01  2.47655380E-01  1.09014788E+01
------------------------------------------------------------------------------------------------
  Sum                            4.72192145E+03  9.77396036E+02  7.01559921E-11  5.52000001E+02
```

critic2 took 40.2 s, reading the grids included, with 16 threads (AMD EPYC).

| Element | Valence | Mean N | Hirshfeld charge (e) | Bader charge (e) |
| --- | --- | --- | --- | --- |
| Na | 7 | 6.816 | +0.184 | +0.807 |
| Fe | 16 | 15.515 | +0.485 | +1.859 |
| Cu | 11 | 10.952 | +0.048 | +0.046 |
| O | 6 | 6.359 | -0.359 | -1.349 |

The nominal charges are oxidation states that were assumed with the composition, and not calculated, so they need not be this structure's. Against them the mean Bader charges are Na +0.81 for +1 (81%), Fe +1.86 for +2 (93%), Cu +0.05 for +1 (5%) and O -1.35 for -2 (67%).

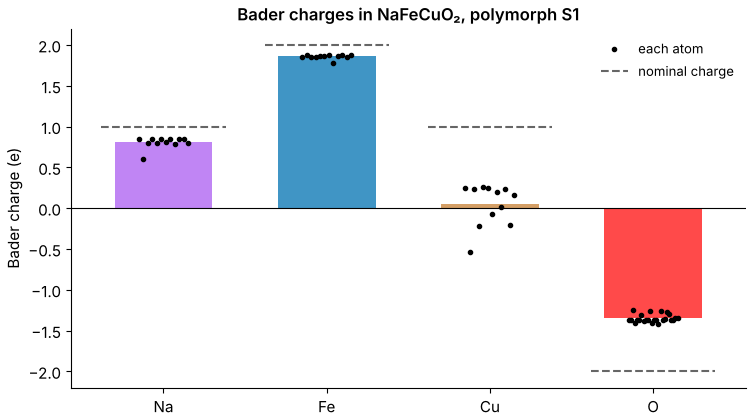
The Bader charge of each atom (dots) and each element's mean (bars), with the assumed nominal charges (dashed).

Neighbours are pairs with no third atom in the sphere that they span, and within 1.2 times either atom's nearest distance, with each distance scaled by the two covalent radii. A contact with under a fifth of the density of the densest one between the same elements is left out, as is one whose line dips twice. Along each pair's straight line the density of all electrons was interpolated, and its least value found. That lies close to the bond critical point of an unbent bond. It is low where closed shells touch, and higher where electrons are shared. Its place divides the distance into two radii.

| Pair | Distance (Å) | In the cell | Least density (e/Å³) | First radius (Å) | Second radius (Å) |
| --- | --- | --- | --- | --- | --- |
| Cu1–O3 | 1.891 | 1 | 0.713 | 0.93 | 0.96 |
| Cu6–O16 | 1.900 | 1 | 0.694 | 0.93 | 0.97 |
| Cu5–O11 | 1.902 | 1 | 0.696 | 0.93 | 0.97 |
| Cu10–O19 | 1.924 | 1 | 0.660 | 0.94 | 0.98 |
| Cu8–O20 | 1.926 | 1 | 0.656 | 0.94 | 0.98 |
| Cu3–O7 | 1.931 | 1 | 0.650 | 0.95 | 0.98 |
| Cu12–O23 | 2.021 | 1 | 0.529 | 0.99 | 1.03 |
| Fe5–O24 | 2.009 | 1 | 0.605 | 0.98 | 1.02 |
| Fe2–O11 | 2.019 | 1 | 0.581 | 0.99 | 1.03 |
| Fe2–O3 | 2.024 | 1 | 0.574 | 0.99 | 1.03 |
| Fe7–O16 | 2.025 | 1 | 0.571 | 0.99 | 1.03 |
| Fe7–O24 | 2.026 | 1 | 0.575 | 0.99 | 1.03 |
| Fe10–O3 | 2.026 | 1 | 0.572 | 0.99 | 1.03 |
| Fe2–O3 | 2.027 | 1 | 0.570 | 0.99 | 1.03 |
| Fe7–O24 | 2.027 | 1 | 0.573 | 0.99 | 1.03 |
| Fe6–O11 | 2.029 | 1 | 0.565 | 0.99 | 1.03 |
| Fe6–O11 | 2.030 | 1 | 0.564 | 0.99 | 1.04 |
| Fe8–O22 | 2.035 | 1 | 0.556 | 1.00 | 1.04 |
| Fe9–O16 | 2.036 | 1 | 0.557 | 1.00 | 1.04 |
| Fe9–O16 | 2.037 | 1 | 0.556 | 1.00 | 1.04 |
| Fe10–O19 | 2.037 | 2 | 0.557 | 1.00 | 1.04 |
| Fe11–O9 | 2.037 | 1 | 0.559 | 1.00 | 1.04 |
| Fe3–O5 | 2.038 | 1 | 0.559 | 1.00 | 1.04 |
| Fe6–O6 | 2.038 | 1 | 0.560 | 1.00 | 1.04 |
| Fe8–O22 | 2.038 | 1 | 0.552 | 1.00 | 1.04 |
| Fe11–O9 | 2.038 | 1 | 0.559 | 1.00 | 1.04 |
| Fe3–O5 | 2.039 | 1 | 0.558 | 1.00 | 1.04 |
| Fe6–O6 | 2.039 | 1 | 0.558 | 1.00 | 1.04 |
| Fe6–O10 | 2.040 | 1 | 0.559 | 1.00 | 1.04 |
| Fe4–O14 | 2.042 | 1 | 0.556 | 1.00 | 1.04 |
| Fe12–O22 | 2.042 | 1 | 0.555 | 1.00 | 1.04 |
| Fe1–O1 | 2.043 | 2 | 0.552 | 1.00 | 1.04 |
| Fe4–O14 | 2.043 | 1 | 0.554 | 1.00 | 1.04 |
| Fe4–O7 | 2.043 | 1 | 0.545 | 1.00 | 1.04 |
| Fe2–O2 | 2.044 | 1 | 0.553 | 1.00 | 1.04 |
| Fe4–O7 | 2.044 | 1 | 0.544 | 1.00 | 1.04 |
| Fe5–O21 | 2.044 | 1 | 0.553 | 1.00 | 1.04 |
| Fe8–O14 | 2.044 | 1 | 0.540 | 1.00 | 1.04 |
| Fe5–O21 | 2.045 | 1 | 0.552 | 1.00 | 1.04 |
| Fe9–O13 | 2.045 | 1 | 0.551 | 1.00 | 1.04 |
| Fe11–O20 | 2.045 | 1 | 0.545 | 1.00 | 1.04 |
| Fe3–O1 | 2.046 | 1 | 0.550 | 1.00 | 1.04 |
| Fe11–O20 | 2.046 | 1 | 0.543 | 1.00 | 1.04 |
| Fe10–O2 | 2.047 | 1 | 0.548 | 1.00 | 1.04 |
| Fe12–O18 | 2.047 | 2 | 0.549 | 1.00 | 1.04 |
| Fe10–O2 | 2.049 | 1 | 0.546 | 1.00 | 1.04 |
| Fe5–O5 | 2.050 | 1 | 0.543 | 1.00 | 1.05 |
| Fe12–O19 | 2.051 | 1 | 0.535 | 1.00 | 1.05 |
| Fe10–O18 | 2.052 | 1 | 0.542 | 1.01 | 1.05 |
| Fe9–O17 | 2.053 | 1 | 0.541 | 1.01 | 1.05 |
| Fe9–O17 | 2.054 | 1 | 0.539 | 1.01 | 1.05 |
| Fe2–O10 | 2.057 | 2 | 0.536 | 1.01 | 1.05 |
| Fe11–O17 | 2.058 | 1 | 0.534 | 1.01 | 1.05 |
| Fe1–O9 | 2.059 | 1 | 0.532 | 1.01 | 1.05 |
| Fe7–O21 | 2.062 | 1 | 0.529 | 1.01 | 1.05 |
| Fe7–O13 | 2.063 | 1 | 0.529 | 1.01 | 1.05 |
| Fe7–O13 | 2.064 | 1 | 0.527 | 1.01 | 1.05 |
| Fe5–O8 | 2.070 | 1 | 0.520 | 1.01 | 1.06 |
| Fe4–O6 | 2.071 | 1 | 0.516 | 1.01 | 1.06 |
| Fe5–O8 | 2.071 | 1 | 0.519 | 1.01 | 1.06 |
| Fe8–O15 | 2.071 | 1 | 0.513 | 1.01 | 1.06 |
| Fe8–O15 | 2.072 | 1 | 0.511 | 1.02 | 1.06 |
| Fe3–O8 | 2.074 | 1 | 0.518 | 1.02 | 1.06 |
| Fe1–O12 | 2.075 | 1 | 0.515 | 1.02 | 1.06 |
| Fe1–O12 | 2.076 | 1 | 0.513 | 1.02 | 1.06 |
| Fe12–O23 | 2.084 | 1 | 0.502 | 1.02 | 1.06 |
| Fe12–O23 | 2.086 | 1 | 0.500 | 1.02 | 1.06 |
| Fe3–O4 | 2.088 | 1 | 0.499 | 1.02 | 1.06 |
| Fe3–O4 | 2.089 | 1 | 0.498 | 1.02 | 1.07 |
| Fe6–O7 | 2.091 | 1 | 0.491 | 1.02 | 1.07 |
| Fe9–O20 | 2.102 | 1 | 0.476 | 1.03 | 1.07 |
| Fe1–O4 | 2.110 | 1 | 0.474 | 1.03 | 1.08 |
| Fe11–O12 | 2.151 | 1 | 0.431 | 1.05 | 1.10 |
| Fe4–O15 | 2.153 | 1 | 0.431 | 1.05 | 1.10 |
| Fe8–O23 | 2.257 | 1 | 0.325 | 1.08 | 1.17 |
| Cu2–Cu3 | 2.388 | 1 | 0.348 | 1.19 | 1.19 |
| Cu2–Cu3 | 2.389 | 1 | 0.347 | 1.19 | 1.19 |
| Cu1–Cu7 | 2.391 | 1 | 0.343 | 1.20 | 1.20 |
| Cu4–Cu5 | 2.391 | 2 | 0.344 | 1.20 | 1.20 |
| Cu1–Cu7 | 2.392 | 1 | 0.342 | 1.20 | 1.20 |
| Cu2–Cu4 | 2.422 | 2 | 0.324 | 1.21 | 1.21 |
| Cu10–Cu9 | 2.426 | 2 | 0.327 | 1.21 | 1.21 |
| Cu11–Cu9 | 2.444 | 1 | 0.309 | 1.22 | 1.22 |
| Cu6–Cu8 | 2.445 | 1 | 0.305 | 1.22 | 1.22 |
| Cu11–Cu9 | 2.445 | 1 | 0.308 | 1.22 | 1.22 |
| Cu6–Cu8 | 2.446 | 1 | 0.304 | 1.22 | 1.22 |
| Cu6–Cu9 | 2.449 | 1 | 0.320 | 1.22 | 1.22 |
| Cu11–Cu12 | 2.450 | 1 | 0.316 | 1.23 | 1.23 |
| Cu6–Cu9 | 2.451 | 1 | 0.319 | 1.23 | 1.23 |
| Cu11–Cu12 | 2.451 | 1 | 0.316 | 1.23 | 1.23 |
| Cu7–Cu9 | 2.453 | 1 | 0.310 | 1.23 | 1.23 |
| Cu7–Cu9 | 2.455 | 1 | 0.309 | 1.23 | 1.23 |
| Cu11–Cu8 | 2.455 | 2 | 0.313 | 1.23 | 1.23 |
| Cu10–Cu12 | 2.461 | 1 | 0.292 | 1.23 | 1.23 |
| Cu10–Cu12 | 2.462 | 1 | 0.291 | 1.23 | 1.23 |
| Cu3–Cu5 | 2.466 | 2 | 0.293 | 1.23 | 1.23 |
| Cu4–Cu7 | 2.469 | 1 | 0.305 | 1.23 | 1.23 |
| Cu4–Cu7 | 2.470 | 1 | 0.304 | 1.24 | 1.24 |
| Cu8–Cu9 | 2.475 | 1 | 0.326 | 1.24 | 1.24 |
| Cu1–Cu10 | 2.480 | 1 | 0.288 | 1.24 | 1.24 |
| Cu1–Cu5 | 2.482 | 1 | 0.288 | 1.24 | 1.24 |
| Cu1–Cu10 | 2.483 | 1 | 0.287 | 1.24 | 1.24 |
| Cu1–Cu5 | 2.484 | 1 | 0.287 | 1.24 | 1.24 |
| Cu6–Cu7 | 2.518 | 1 | 0.298 | 1.26 | 1.26 |
| Cu10–Cu11 | 2.610 | 1 | 0.259 | 1.30 | 1.30 |
| Cu1–Cu9 | 2.651 | 1 | 0.257 | 1.33 | 1.33 |
| Cu3–Cu4 | 2.657 | 1 | 0.262 | 1.33 | 1.33 |
| Cu5–Cu7 | 2.682 | 1 | 0.252 | 1.34 | 1.34 |
| Cu2–Cu5 | 2.697 | 1 | 0.238 | 1.35 | 1.35 |
| Cu1–Cu4 | 2.733 | 1 | 0.233 | 1.37 | 1.37 |
| Cu10–Cu7 | 2.778 | 1 | 0.223 | 1.39 | 1.39 |
| Cu12–Cu9 | 2.842 | 1 | 0.214 | 1.45 | 1.39 |
| Na7–O24 | 2.217 | 1 | 0.192 | 1.00 | 1.22 |
| Na7–O24 | 2.220 | 1 | 0.191 | 1.00 | 1.22 |
| Na5–O8 | 2.237 | 1 | 0.186 | 1.01 | 1.23 |
| Na5–O8 | 2.239 | 1 | 0.185 | 1.01 | 1.23 |
| Na6–O21 | 2.264 | 1 | 0.172 | 1.02 | 1.25 |
| Na2–O4 | 2.267 | 1 | 0.173 | 1.02 | 1.25 |
| Na2–O4 | 2.270 | 1 | 0.172 | 1.02 | 1.25 |
| Na3–O7 | 2.279 | 1 | 0.165 | 1.03 | 1.25 |
| Na6–O10 | 2.281 | 1 | 0.165 | 1.03 | 1.25 |
| Na8–O2 | 2.286 | 1 | 0.163 | 1.03 | 1.26 |
| Na12–O12 | 2.292 | 1 | 0.162 | 1.03 | 1.26 |
| Na5–O4 | 2.296 | 1 | 0.162 | 1.03 | 1.26 |
| Na12–O12 | 2.297 | 1 | 0.160 | 1.03 | 1.26 |
| Na4–O5 | 2.304 | 1 | 0.155 | 1.04 | 1.27 |
| Na9–O23 | 2.304 | 1 | 0.158 | 1.04 | 1.27 |
| Na9–O23 | 2.308 | 1 | 0.156 | 1.04 | 1.27 |
| Na9–O15 | 2.310 | 1 | 0.156 | 1.04 | 1.27 |
| Na8–O13 | 2.311 | 1 | 0.154 | 1.04 | 1.27 |
| Na1–O6 | 2.315 | 1 | 0.152 | 1.04 | 1.27 |
| Na1–O6 | 2.316 | 1 | 0.152 | 1.04 | 1.27 |
| Na4–O10 | 2.318 | 1 | 0.151 | 1.04 | 1.27 |
| Na4–O10 | 2.320 | 1 | 0.151 | 1.04 | 1.28 |
| Na12–O20 | 2.321 | 1 | 0.151 | 1.04 | 1.28 |
| Na1–O9 | 2.328 | 1 | 0.147 | 1.05 | 1.28 |
| Na10–O18 | 2.328 | 1 | 0.147 | 1.05 | 1.28 |
| Na1–O9 | 2.329 | 1 | 0.147 | 1.05 | 1.28 |
| Na6–O2 | 2.329 | 2 | 0.147 | 1.05 | 1.28 |
| Na3–O15 | 2.330 | 1 | 0.149 | 1.05 | 1.28 |
| Na8–O21 | 2.330 | 1 | 0.146 | 1.05 | 1.28 |
| Na8–O21 | 2.331 | 1 | 0.146 | 1.05 | 1.28 |
| Na2–O12 | 2.332 | 1 | 0.149 | 1.05 | 1.28 |
| Na3–O15 | 2.332 | 1 | 0.148 | 1.05 | 1.28 |
| Na11–O17 | 2.332 | 1 | 0.146 | 1.05 | 1.28 |
| Na11–O17 | 2.333 | 1 | 0.146 | 1.05 | 1.28 |
| Na10–O13 | 2.335 | 2 | 0.145 | 1.05 | 1.28 |
| Na11–O14 | 2.336 | 1 | 0.144 | 1.05 | 1.28 |
| Na4–O1 | 2.337 | 2 | 0.144 | 1.05 | 1.29 |
| Na11–O14 | 2.337 | 1 | 0.144 | 1.05 | 1.29 |
| Na6–O5 | 2.341 | 2 | 0.143 | 1.05 | 1.29 |
| Na8–O18 | 2.354 | 1 | 0.139 | 1.06 | 1.29 |
| Na8–O18 | 2.355 | 1 | 0.138 | 1.06 | 1.30 |
| Na4–O6 | 2.365 | 1 | 0.136 | 1.06 | 1.30 |
| Na10–O22 | 2.375 | 1 | 0.132 | 1.07 | 1.31 |
| Na7–O8 | 2.376 | 1 | 0.132 | 1.07 | 1.31 |
| Na10–O22 | 2.376 | 1 | 0.132 | 1.07 | 1.31 |
| Na1–O1 | 2.390 | 1 | 0.127 | 1.08 | 1.31 |
| Na10–O17 | 2.412 | 1 | 0.121 | 1.09 | 1.33 |
| Na1–O14 | 2.456 | 1 | 0.110 | 1.11 | 1.35 |
| Na11–O22 | 2.457 | 1 | 0.109 | 1.11 | 1.35 |
| Na11–O9 | 2.459 | 1 | 0.109 | 1.11 | 1.35 |
| Na7–Fe7 | 2.959 | 1 | 0.085 | 1.21 | 1.75 |
| Na12–Cu8 | 2.622 | 1 | 0.105 | 1.13 | 1.49 |
| Na3–Cu3 | 2.683 | 1 | 0.096 | 1.15 | 1.53 |
| Na9–Cu12 | 2.781 | 1 | 0.085 | 1.17 | 1.61 |
| Na9–Cu12 | 2.782 | 1 | 0.085 | 1.17 | 1.61 |
| Na7–Cu7 | 2.790 | 1 | 0.088 | 1.17 | 1.62 |
| Na5–Cu2 | 2.904 | 1 | 0.080 | 1.19 | 1.71 |
| Na5–Cu2 | 2.918 | 1 | 0.078 | 1.20 | 1.72 |
| Na7–Cu6 | 2.963 | 1 | 0.056 | 1.24 | 1.72 |
| Na7–Cu4 | 2.983 | 1 | 0.075 | 1.22 | 1.76 |
| Na7–Cu4 | 3.002 | 1 | 0.074 | 1.23 | 1.77 |
| Na5–Cu4 | 3.221 | 1 | 0.068 | 1.26 | 1.96 |
| Na9–Cu11 | 3.237 | 1 | 0.061 | 1.26 | 1.97 |
| Na10–Na11 | 2.982 | 1 | 0.032 | 1.49 | 1.49 |
| Na10–Na11 | 2.983 | 1 | 0.032 | 1.49 | 1.49 |
| Na1–Na11 | 2.987 | 1 | 0.031 | 1.49 | 1.49 |
| Na1–Na11 | 2.989 | 1 | 0.031 | 1.49 | 1.49 |
| Na1–Na1 | 3.006 | 1 | 0.039 | 1.50 | 1.50 |
| Na2–Na2 | 3.006 | 1 | 0.039 | 1.50 | 1.50 |
| Na3–Na3 | 3.006 | 1 | 0.031 | 1.50 | 1.50 |
| Na4–Na4 | 3.006 | 1 | 0.038 | 1.50 | 1.50 |
| Na5–Na5 | 3.006 | 1 | 0.044 | 1.50 | 1.50 |
| Na6–Na6 | 3.006 | 1 | 0.037 | 1.50 | 1.50 |
| Na7–Na7 | 3.006 | 1 | 0.042 | 1.50 | 1.50 |
| Na8–Na8 | 3.006 | 1 | 0.036 | 1.50 | 1.50 |
| Na9–Na9 | 3.006 | 1 | 0.035 | 1.50 | 1.50 |
| Na10–Na10 | 3.006 | 1 | 0.035 | 1.50 | 1.50 |
| Na11–Na11 | 3.006 | 1 | 0.038 | 1.50 | 1.50 |
| Na12–Na12 | 3.006 | 1 | 0.034 | 1.50 | 1.50 |
| Na1–Na4 | 3.008 | 1 | 0.035 | 1.50 | 1.50 |
| Na1–Na4 | 3.009 | 1 | 0.035 | 1.50 | 1.50 |
| Na10–Na8 | 3.020 | 2 | 0.038 | 1.51 | 1.51 |
| Na4–Na6 | 3.042 | 2 | 0.041 | 1.52 | 1.52 |
| Na6–Na8 | 3.072 | 1 | 0.043 | 1.54 | 1.54 |
| Na6–Na8 | 3.073 | 1 | 0.043 | 1.54 | 1.54 |
| Na5–Na7 | 3.097 | 1 | 0.037 | 1.58 | 1.52 |
| Na5–Na7 | 3.102 | 1 | 0.037 | 1.58 | 1.52 |
| Na2–Na5 | 3.107 | 1 | 0.039 | 1.55 | 1.55 |
| Na2–Na5 | 3.112 | 1 | 0.039 | 1.56 | 1.56 |
| Na12–Na2 | 3.172 | 1 | 0.038 | 1.59 | 1.59 |
| Na12–Na2 | 3.173 | 1 | 0.038 | 1.59 | 1.59 |
| Na3–Na9 | 3.202 | 1 | 0.037 | 1.57 | 1.63 |
| Na3–Na9 | 3.203 | 1 | 0.037 | 1.60 | 1.60 |

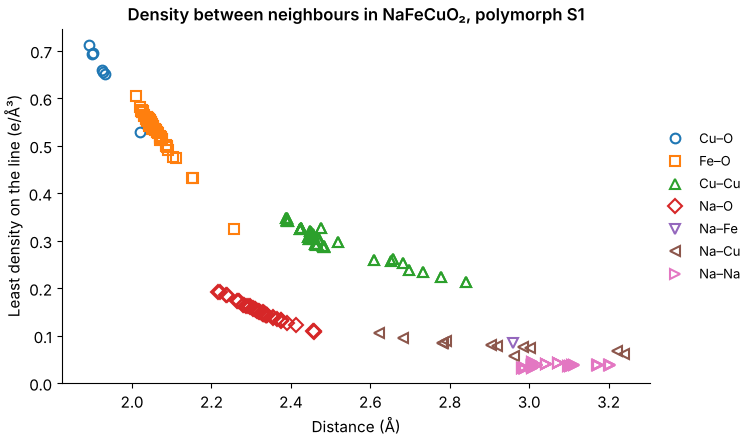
The least electron density on the straight line between each pair of neighbours, against their distance.

This is the density in e/Å³ along the densest contact of each pair of elements, against the share of the way from the first atom to the second.

| Share | Cu–O, 1.89 Å | Fe–O, 2.01 Å | Cu–Cu, 2.39 Å | Na–O, 2.22 Å | Na–Fe, 2.96 Å | Na–Cu, 2.62 Å | Na–Na, 3.01 Å |
| --- | --- | --- | --- | --- | --- | --- | --- |
| 0.15 | 41 | 26 | 25.4 | 12.7 | 5.46 | 8.08 | 5.17 |
| 0.20 | 21.7 | 15.6 | 9.66 | 5.48 | 1.7 | 2.9 | 1.58 |
| 0.25 | 9.85 | 7.76 | 3.6 | 2.28 | 0.547 | 1.04 | 0.502 |
| 0.30 | 4.36 | 3.62 | 1.51 | 0.968 | 0.204 | 0.398 | 0.178 |
| 0.35 | 2.05 | 1.75 | 0.771 | 0.441 | 0.105 | 0.18 | 0.0803 |
| 0.40 | 1.12 | 0.961 | 0.489 | 0.243 | 0.0853 | 0.114 | 0.0522 |
| 0.45 | 0.781 | 0.664 | 0.375 | 0.192 | 0.0902 | 0.107 | 0.0451 |
| 0.50 | 0.716 | 0.607 | 0.348 | 0.225 | 0.104 | 0.132 | 0.0436 |
| 0.55 | 0.817 | 0.696 | 0.378 | 0.324 | 0.127 | 0.181 | 0.0451 |
| 0.60 | 1.09 | 0.926 | 0.494 | 0.509 | 0.164 | 0.274 | 0.0523 |
| 0.65 | 1.56 | 1.34 | 0.782 | 0.837 | 0.246 | 0.476 | 0.0803 |
| 0.70 | 2.3 | 2 | 1.53 | 1.41 | 0.478 | 0.96 | 0.178 |
| 0.75 | 3.41 | 3.04 | 3.63 | 2.35 | 1.23 | 2.32 | 0.502 |
| 0.80 | 4.92 | 4.53 | 9.74 | 3.85 | 3.74 | 6.58 | 1.58 |
| 0.85 | 6.81 | 6.42 | 25.6 | 5.88 | 11.4 | 19.5 | 5.17 |

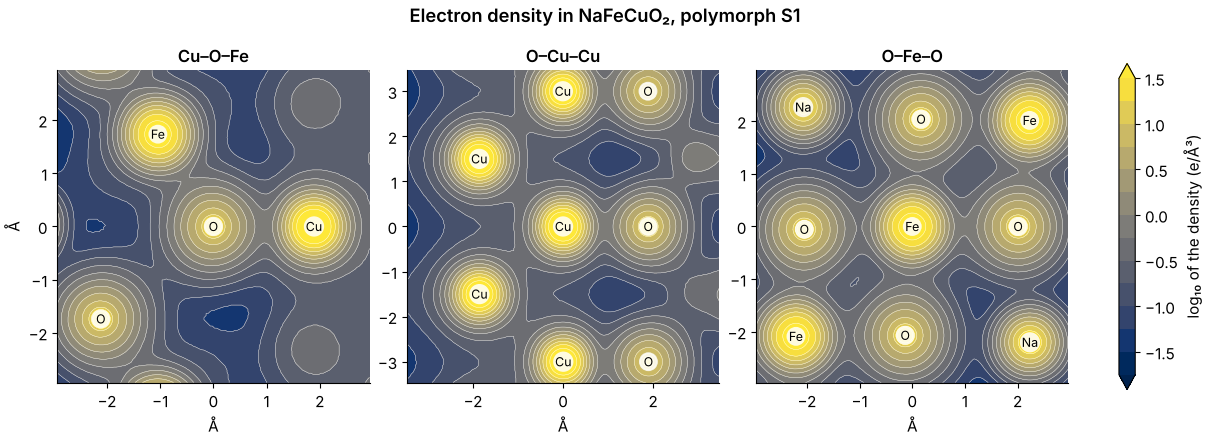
The density of all electrons in planes through Cu–O–Fe, O–Cu–Cu and O–Fe–O, with contours a quarter of a decade apart. Atoms within 0.35 Å of a plane are labelled.

The electron localisation function, ELF, is near 1 where electrons pair, 0.5 in a uniform gas, and near 0 between closed shells. It was found from the smooth valence orbitals, as the mean of the two spins', on a grid of 18×96×96 points, so it is only qualitative near a nucleus, and means nothing inside the cores. These are its values along the same lines.

| Share | Cu–O | Fe–O | Cu–Cu | Na–O | Na–Fe | Na–Cu | Na–Na |
| --- | --- | --- | --- | --- | --- | --- | --- |
| 0.25 | 0.04 | 0.65 | 0.16 | 0.30 | 0.26 | 0.34 | 0.29 |
| 0.30 | 0.08 | 0.53 | 0.22 | 0.29 | 0.06 | 0.19 | 0.10 |
| 0.35 | 0.12 | 0.34 | 0.21 | 0.15 | 0.02 | 0.05 | 0.01 |
| 0.40 | 0.13 | 0.19 | 0.20 | 0.04 | 0.02 | 0.02 | 0.02 |
| 0.45 | 0.14 | 0.16 | 0.22 | 0.03 | 0.04 | 0.05 | 0.03 |
| 0.50 | 0.22 | 0.26 | 0.25 | 0.14 | 0.06 | 0.11 | 0.04 |
| 0.55 | 0.44 | 0.46 | 0.23 | 0.44 | 0.07 | 0.16 | 0.03 |
| 0.60 | 0.70 | 0.67 | 0.20 | 0.69 | 0.07 | 0.18 | 0.02 |
| 0.65 | 0.82 | 0.80 | 0.22 | 0.80 | 0.08 | 0.19 | 0.02 |
| 0.70 | 0.84 | 0.83 | 0.23 | 0.84 | 0.12 | 0.23 | 0.09 |
| 0.75 | 0.82 | 0.82 | 0.17 | 0.85 | 0.27 | 0.20 | 0.29 |

| Pair | Mean ELF where the density is least |
| --- | --- |
| Cu–O | 0.18 |
| Fe–O | 0.22 |
| Cu–Cu | 0.25 |
| Na–O | 0.03 |
| Na–Fe | 0.03 |
| Na–Cu | 0.04 |
| Na–Na | 0.03 |

Its maxima above 0.6 that lie over 0.45 Å from every nucleus mark bonding pairs, lone pairs, or the closed outer shell of an anion or a cation. One this close to a heavy atom can lie inside its core. In a void with almost no density the function is unreliable. This is the highest beside each site.

| Nearest site | ELF | Fractional position | Distance (Å) | Next nearest | Its distance (Å) |
| --- | --- | --- | --- | --- | --- |
| Na2 | 0.88 | 0.556 0.417 0.458 | 2.26 | Na3 | 2.57 |
| Na9 | 0.87 | 0.056 0.417 0.490 | 2.49 | Na12 | 2.54 |
| Na3 | 0.87 | 0.389 0.438 0.479 | 2.31 | Na9 | 2.40 |
| O24 | 0.86 | 0.111 0.198 0.969 | 0.59 | Na7 | 1.86 |
| O10 | 0.86 | 0.444 0.865 0.167 | 0.63 | Na6 | 1.89 |
| O18 | 0.86 | 0.444 0.844 0.823 | 0.58 | Na10 | 1.93 |
| O1 | 0.86 | 0.500 0.990 0.312 | 0.63 | Na4 | 1.97 |
| O17 | 0.86 | 0.500 0.979 0.635 | 0.61 | Na11 | 1.95 |
| O9 | 0.86 | 0.000 0.990 0.469 | 0.61 | Na1 | 1.92 |
| O2 | 0.86 | 0.944 0.854 0.990 | 0.59 | Na8 | 1.85 |
| O6 | 0.86 | 0.944 0.854 0.354 | 0.59 | Na1 | 1.90 |
| O13 | 0.86 | 0.000 0.969 0.802 | 0.66 | Na8 | 1.93 |
| O14 | 0.86 | 0.444 0.844 0.510 | 0.57 | Na11 | 1.92 |
| O5 | 0.86 | 0.056 0.990 0.156 | 0.58 | Na4 | 1.84 |
| O8 | 0.86 | 0.611 0.208 0.135 | 0.60 | Na5 | 1.87 |
| O21 | 0.86 | 0.444 0.979 0.979 | 0.57 | Na6 | 1.90 |
| O4 | 0.86 | 0.111 0.219 0.312 | 0.59 | Na2 | 1.87 |
| O22 | 0.86 | 0.944 0.833 0.677 | 0.59 | Na10 | 1.92 |
| Na12 | 0.86 | 0.056 0.396 0.490 | 2.25 | Na2 | 2.47 |
| O12 | 0.86 | 0.611 0.219 0.490 | 0.59 | Na12 | 1.87 |
| O15 | 0.86 | 0.833 0.615 0.479 | 0.61 | Na3 | 1.89 |
| O23 | 0.85 | 0.278 0.625 0.646 | 0.58 | Na9 | 1.84 |
| O19 | 0.85 | 0.833 0.667 0.812 | 0.60 | Fe12 | 1.53 |
| O11 | 0.85 | 0.000 0.688 0.208 | 0.59 | Fe6 | 1.50 |
| O7 | 0.85 | 0.500 0.667 0.365 | 0.58 | Fe4 | 1.58 |
| O16 | 0.85 | 0.444 0.156 0.771 | 0.58 | Fe9 | 1.52 |
| O20 | 0.85 | 0.278 0.167 0.615 | 0.60 | Fe11 | 1.52 |
| O3 | 0.85 | 0.500 0.688 0.042 | 0.57 | Fe2 | 1.49 |

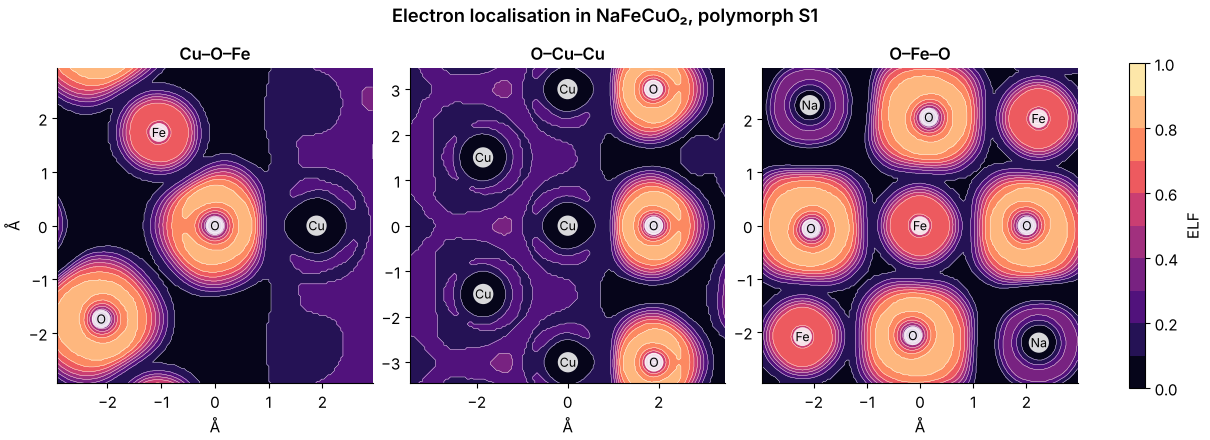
The electron localisation function of the valence electrons in planes through Cu–O–Fe, O–Cu–Cu and O–Fe–O. Atoms within 0.35 Å of a plane are labelled, and values inside their cores mean nothing. Any specks or ragged edges where the density is low are numerical noise.

VASP averages an electron's electrostatic energy in the smooth density over a small sphere round each nucleus. Between atoms of one element, a lower energy tends to bind the core electrons more tightly. It isn't a core level, which also feels exchange and correlation, and the true shape of the atom's own shells inside its sphere. So calculated core levels can split by more or less. These are VASP's values in eV, with the atoms in order of atomic number.

```
 average (electrostatic) potential at core
       1-119.2299       2-119.0455       3-119.4921       4-119.2522       5-119.1738
       6-119.3133       7-119.6978       8-119.1083       9-119.2559      10-119.1094
      11-119.6559      12-119.2399      13-119.0357      14-119.2206      15-119.1523
      16-119.5174      17-119.1598      18-119.1014      19-119.5447      20-119.6257
      21-119.0443      22-119.1903      23-119.4350      24-118.9378      25 -48.5902
      26 -49.5821      27 -49.3221      28 -48.3880      29 -48.9129      30 -48.1820
      31 -48.5643      32 -48.2378      33 -49.3002      34 -48.4778      35 -48.6719
      36 -49.2779      37 -94.0000      38 -93.8080      39 -93.9966      40 -93.9888
      41 -93.8795      42 -93.9780      43 -93.7854      44 -93.3752      45 -93.8627
      46 -93.7988      47 -93.9448      48 -93.9966      49 -59.6087      50 -59.3086
      51 -59.3986      52 -59.5476      53 -59.5313      54 -59.3350      55 -59.5205
      56 -59.4060      57 -59.6955      58 -59.4191      59 -59.3574      60 -59.2916
```

| Site | Energy at the core (eV) | Below the element's mean (eV) | Madelung potential of the Bader charges (V) | Of the nominal charges (V) |
| --- | --- | --- | --- | --- |
| Na1 | -48.590 | -0.20 | -11.28 | -48.04 |
| Na2 | -49.582 | +0.79 | -2.05 | -2.00 |
| Na3 | -49.322 | +0.53 | -5.00 | +1.53 |
| Na4 | -48.388 | -0.40 | -11.69 | -47.18 |
| Na5 | -48.913 | +0.12 | -5.75 | +5.81 |
| Na6 | -48.182 | -0.61 | -12.02 | -45.70 |
| Na7 | -48.564 | -0.23 | -7.02 | +13.96 |
| Na8 | -48.238 | -0.55 | -11.95 | -45.11 |
| Na9 | -49.300 | +0.51 | -4.20 | +3.80 |
| Na10 | -48.478 | -0.31 | -11.54 | -45.85 |
| Na11 | -48.672 | -0.12 | -11.13 | -47.19 |
| Na12 | -49.278 | +0.49 | -3.98 | +2.48 |
| Fe1 | -94.000 | +0.13 | -20.30 | -49.11 |
| Fe2 | -93.808 | -0.06 | -24.46 | -41.42 |
| Fe3 | -93.997 | +0.13 | -20.43 | -47.68 |
| Fe4 | -93.989 | +0.12 | -21.76 | -47.01 |
| Fe5 | -93.879 | +0.01 | -20.96 | -45.34 |
| Fe6 | -93.978 | +0.11 | -23.84 | -44.79 |
| Fe7 | -93.785 | -0.08 | -22.01 | -44.11 |
| Fe8 | -93.375 | -0.49 | -20.28 | -46.25 |
| Fe9 | -93.863 | -0.01 | -22.24 | -44.37 |
| Fe10 | -93.799 | -0.07 | -24.15 | -40.80 |
| Fe11 | -93.945 | +0.08 | -20.95 | -47.22 |
| Fe12 | -93.997 | +0.13 | -22.86 | -42.87 |
| Cu1 | -59.609 | +0.16 | -6.22 | +33.86 |
| Cu2 | -59.309 | -0.14 | +4.35 | +36.45 |
| Cu3 | -59.399 | -0.05 | -6.60 | +16.82 |
| Cu4 | -59.548 | +0.10 | +0.55 | +48.97 |
| Cu5 | -59.531 | +0.08 | -7.45 | +28.67 |
| Cu6 | -59.335 | -0.12 | -3.93 | +27.85 |
| Cu7 | -59.520 | +0.07 | +0.54 | +54.45 |
| Cu8 | -59.406 | -0.05 | -2.87 | +20.99 |
| Cu9 | -59.696 | +0.24 | +0.23 | +53.65 |
| Cu10 | -59.419 | -0.03 | -5.38 | +31.53 |
| Cu11 | -59.357 | -0.09 | +3.83 | +41.69 |
| Cu12 | -59.292 | -0.16 | -2.97 | +20.59 |
| O1 | -119.230 | -0.04 | +16.03 | -9.77 |
| O2 | -119.046 | -0.23 | +13.98 | -4.42 |
| O3 | -119.492 | +0.22 | +11.00 | +24.22 |
| O4 | -119.252 | -0.02 | +18.22 | +11.58 |
| O5 | -119.174 | -0.10 | +15.97 | -7.96 |
| O6 | -119.313 | +0.04 | +14.64 | -8.14 |
| O7 | -119.698 | +0.43 | +13.63 | +15.48 |
| O8 | -119.108 | -0.16 | +17.96 | +15.91 |
| O9 | -119.256 | -0.02 | +15.95 | -9.55 |
| O10 | -119.109 | -0.16 | +14.03 | -5.89 |
| O11 | -119.656 | +0.38 | +10.93 | +20.60 |
| O12 | -119.240 | -0.03 | +18.44 | +11.15 |
| O13 | -119.036 | -0.24 | +15.17 | -6.71 |
| O14 | -119.221 | -0.05 | +15.37 | -8.81 |
| O15 | -119.152 | -0.12 | +17.80 | +12.93 |
| O16 | -119.517 | +0.24 | +13.34 | +19.67 |
| O17 | -119.160 | -0.11 | +15.32 | -7.87 |
| O18 | -119.101 | -0.17 | +14.36 | -5.17 |
| O19 | -119.545 | +0.27 | +11.77 | +23.12 |
| O20 | -119.626 | +0.35 | +15.06 | +16.55 |
| O21 | -119.044 | -0.23 | +15.63 | -6.63 |
| O22 | -119.190 | -0.08 | +15.21 | -7.03 |
| O23 | -119.435 | +0.16 | +15.19 | +18.86 |
| O24 | -118.938 | -0.33 | +16.42 | +18.06 |

The Madelung potentials are Ewald sums over point charges at the other nuclei. A higher one binds electrons more tightly, but it leaves out the atom's own charge and the shapes of its neighbours, so it need not follow small shifts. Their energy, E = ½ Σ qV, is -8.95 eV per atom with the Bader charges and -9.67 with the nominal ones.

Maxima of the density away from the nuclei hold 0.003 electrons per atom, which are counted for no atom.

## Elastic constants of NaFeCuO2, polymorph S1

The elastic tensor says how hard the crystal is to deform in each way, and so whether it is mechanically stable, how stiff a polycrystal or a film of it would be, and how fast sound travels in it. It is found here by straining the cell a little, relaxing the atoms and reading the stress.

The values are for this polymorph's structure S107.

### The set-up

The calculations are in VASP, with the projector augmented-wave method, plane waves up to 600 eV and r²SCAN+rVV10 with a Hubbard U of 2.7 eV on Fe's d shell (fitted to HSE06's moment). The cell has 60 atoms, and its k-mesh is 10×2×2, centred on Γ. Since it is treated as a metal, as this cell has no gap at rest in this functional, the levels are filled by linear tetrahedra, without Blöchl's correction and ignoring SIGMA, and the strains are twice the usual ones. Both lessen the swing of the shear constants with the mesh. There is no spin–orbit coupling. Every distorted cell keeps that mesh and the same Fourier grids, of which the finer is 80×384×400, so that the errors of the grids cancel between cells. VASP calculates one fixed geometry at a time, which is called a point, and a quasi-Newton optimiser outside it moves the atoms between points, with a first guess at the curvatures that it corrects as it goes. The U comes from a separate calculation on this compound, and is held fixed as the cell is strained. No error bar here covers its uncertainty. The spins are in the lowest collinear order that was found for this structure. The cell's moment is 19.82 μB, and the moments within the atoms' spheres are 0.30, -0.29, -0.28, 0.28, 0.30, -0.09, 0.10, 0.29, 0.30, -0.29, -0.28, 0.28, 0.30, 0.29, 0.27, 0.29, 0.29, -0.30, -0.28, 0.27, 0.30, 0.12, -0.11, 0.32 μB on O and 4.01, -4.01, 4.02, 4.00, 4.02, -4.00, 4.02, 4.01, 4.00, -4.01, 4.00, -4.01 μB on Fe.

The U and these settings move the minimum a little, so the cell was relaxed again, from where an earlier relaxation had ended, and then the atoms alone. The points' volumes were 702.72, 702.53, 702.37, 702.49, 702.49, 702.49, 702.49, 702.49, 702.49, 702.49, 702.49, 702.49, 702.49, 702.49, 702.49 and 702.49 Å³. A soft crystal's stress depends strongly on where its atoms sit, so the limit on forces is 3 meV/Å, or 6 after eight points. A relaxation that never meets its limits ends by calculating its best geometry again. VASP's input for the last of these points was:

```
ENCUT = 600
PREC = Normal
LASPH = True
GGA_COMPAT = False
LMAXMIX = 6
LREAL = False
ISIF = 2
ALGO = Normal
EDIFF = 3e-06
NELM = 100
NELMIN = 14
NBANDS = 339
ISMEAR = -4
SIGMA = 0.03
NGXF = 80
NGYF = 384
NGZF = 400
NGX = 20
NGY = 96
NGZ = 100
AMIX = 0.2
AMIX_MAG = 0.6
BMIX_MAG = 0.3
AMIN = 0.03
ISPIN = 2
MAGMOM = 0.0 0.0 0.0 0.0 0.0 0.0 0.0 0.0 0.0 0.0 0.0 0.0 0.0 0.0 0.0 0.0 0.0 0.0 0.0 0.0 0.0 0.0 0.0 0.0 0.0 0.0 0.0 0.0 0.0 0.0 0.0 0.0 0.0 0.0 0.0 0.0 4.072 -4.066 4.077 4.035 4.092 -4.051 4.087 4.023 4.058 -4.067 4.053 -4.068 0.0 0.0 0.0 0.0 0.0 0.0 0.0 0.0 0.0 0.0 0.0 0.0
LDAU = True
LDAUTYPE = 2
LDAUL = -1 -1 2 -1
LDAUU = 0.0 0.0 2.7 0.0
LDAUJ = 0 0 0 0
METAGGA = R2SCAN
LUSE_VDW = True
IVDW_NL = 2
BPARAM = 11.95
CPARAM = 0.0093
```

The run was last resumed at point 15, which starts the electrons afresh. There they settled in these cycles, whose columns are the step, the energy in eV, its change, the change of the band energy, the number of evaluations, and the residuals of the orbitals and of the density:

```
DAV:   1     0.162982885505E+05    0.16298E+05   -0.23233E+05 38430   0.368E+03
DAV:   2     0.445964058091E+04   -0.11839E+05   -0.10955E+05 40365   0.134E+03
DAV:   3     0.453258016755E+03   -0.40064E+04   -0.38085E+04 57750   0.948E+02
DAV:   4    -0.488668573306E+03   -0.94193E+03   -0.84719E+03 64620   0.537E+02
DAV:   5    -0.727761125731E+03   -0.23909E+03   -0.22032E+03 65130   0.357E+02
DAV:   6    -0.796440975212E+03   -0.68680E+02   -0.66183E+02 66225   0.180E+02    0.843E+01
DAV:   7    -0.555696688959E+03    0.24074E+03   -0.58066E+02 63705   0.270E+02    0.442E+01
DAV:   8    -0.548662280021E+03    0.70344E+01   -0.17211E+02 65700   0.140E+02    0.353E+01
DAV:   9    -0.548785277853E+03   -0.12300E+00   -0.57118E+01 65985   0.731E+01    0.293E+01
DAV:  10    -0.549391100498E+03   -0.60582E+00   -0.16909E+01 65700   0.434E+01    0.260E+01
DAV:  11    -0.549646940650E+03   -0.25584E+00   -0.68801E+00 62790   0.238E+01    0.199E+01
DAV:  12    -0.550052579275E+03   -0.40564E+00   -0.47825E+00 59055   0.291E+01    0.974E+00
DAV:  13    -0.550210651350E+03   -0.15807E+00   -0.18868E+00 61245   0.164E+01    0.545E+00
DAV:  14    -0.550294066493E+03   -0.83415E-01   -0.59051E-01 65625   0.695E+00    0.363E+00
DAV:  15    -0.550288436416E+03    0.56301E-02   -0.19823E-01 62955   0.655E+00    0.221E+00
DAV:  16    -0.550272908091E+03    0.15528E-01   -0.11494E-01 63585   0.530E+00    0.137E+00
DAV:  17    -0.550265337545E+03    0.75705E-02   -0.52120E-02 62235   0.256E+00    0.823E-01
DAV:  18    -0.550263894060E+03    0.14435E-02   -0.20892E-02 62025   0.152E+00    0.510E-01
DAV:  19    -0.550263369199E+03    0.52486E-03   -0.69541E-03 63255   0.110E+00    0.326E-01
DAV:  20    -0.550263038985E+03    0.33021E-03   -0.26627E-03 65415   0.497E-01    0.180E-01
DAV:  21    -0.550263082336E+03   -0.43350E-04   -0.13517E-03 62415   0.370E-01    0.118E-01
DAV:  22    -0.550263217179E+03   -0.13484E-03   -0.44630E-04 61545   0.248E-01    0.888E-02
DAV:  23    -0.550263141517E+03    0.75662E-04   -0.22875E-04 61440   0.191E-01    0.686E-02
DAV:  24    -0.550263235841E+03   -0.94324E-04   -0.74440E-05 56940   0.968E-02    0.351E-02
DAV:  25    -0.550263230004E+03    0.58372E-05   -0.31020E-05 44640   0.428E-02    0.225E-02
DAV:  26    -0.550263199967E+03    0.30037E-04   -0.56356E-06 27825   0.337E-02    0.158E-02
DAV:  27    -0.550263231092E+03   -0.31124E-04   -0.75590E-06 30015   0.394E-02    0.189E-02
DAV:  28    -0.550263213619E+03    0.17473E-04   -0.26542E-06 24180   0.258E-02    0.390E-03
DAV:  29    -0.550263220225E+03   -0.66057E-05   -0.22347E-06 23760   0.219E-02    0.536E-03
DAV:  30    -0.550263215645E+03    0.45796E-05   -0.18019E-06 23055   0.163E-02    0.206E-03
DAV:  31    -0.550263213931E+03    0.17138E-05   -0.15141E-06 22650   0.165E-02
```

For each point the next listing has VASP's last cycle, its energy in eV and its stress, and then the largest force. The stress is in kbar, in the order xx, yy, zz, xy, yz, zx, and is positive in compression. Below, stresses are multiplied by −0.1, to be in GPa and positive in tension, and are put in the order xx, yy, zz, yz, xz, xy.

```
point 1
DAV:  26    -0.550255255136E+03    0.69376E-06   -0.16663E-05 38670   0.463E-02
   1 F= -.55025526E+03 E0= -.55025526E+03  d E =0.000000E+00  mag=    19.7895
  in kB     -18.13013   -14.94419   -14.01071    -0.03885    -0.54591    -0.02645
  largest force 74.1 meV/Å
point 2
DAV:  12    -0.550261517066E+03   -0.27477E-06   -0.20213E-05 46155   0.362E-02
   1 F= -.55026152E+03 E0= -.55026152E+03  d E =0.000000E+00  mag=    19.7783
  in kB     -15.72566   -15.74857   -15.72556    -0.01565    -0.22545    -0.01782
  largest force 53.7 meV/Å
point 3
DAV:  11    -0.550262939222E+03   -0.54948E-07   -0.18256E-05 41040   0.433E-02
   1 F= -.55026294E+03 E0= -.55026294E+03  d E =0.000000E+00  mag=    19.7899
  in kB     -15.17940   -15.55109   -15.78224     0.04708     0.06761     0.00891
  largest force 40.3 meV/Å
point 4
DAV:  12    -0.550263000716E+03   -0.23121E-05   -0.78930E-06 32325   0.268E-02
   1 F= -.55026300E+03 E0= -.55026300E+03  d E =0.000000E+00  mag=    19.8056
  in kB     -15.35787   -15.49583   -15.66790    -0.00713     0.10341     0.00065
  largest force 14.7 meV/Å
point 5
DAV:   5    -0.550263003663E+03    0.13721E-06   -0.14720E-06 21480   0.195E-02
   1 F= -.55026300E+03 E0= -.55026300E+03  d E =0.000000E+00  mag=    19.8056
  in kB     -15.43965   -15.57057   -15.75386    -0.00028     0.09692     0.00309
  largest force 15.8 meV/Å
point 6
DAV:  10    -0.550263186333E+03    0.98634E-06   -0.28853E-06 22185   0.210E-02
   1 F= -.55026319E+03 E0= -.55026319E+03  d E =0.000000E+00  mag=    19.8125
  in kB     -15.32457   -15.61292   -15.67811    -0.10512     0.18779    -0.08495
  largest force 7.6 meV/Å
point 7
DAV:  10    -0.550263201918E+03    0.15267E-05   -0.21973E-06 21270   0.199E-02
   1 F= -.55026320E+03 E0= -.55026320E+03  d E =0.000000E+00  mag=    19.8160
  in kB     -15.32433   -15.53228   -15.69897    -0.02524     0.12271    -0.01411
  largest force 8.8 meV/Å
point 8
DAV:   9    -0.550263210995E+03   -0.29768E-05   -0.25664E-06 22320   0.234E-02
   1 F= -.55026321E+03 E0= -.55026321E+03  d E =0.000000E+00  mag=    19.8167
  in kB     -15.30626   -15.57668   -15.67522    -0.06769     0.15107    -0.05175
  largest force 4.8 meV/Å
point 9
DAV:  14    -0.550263201048E+03   -0.26615E-07   -0.91476E-07 18720   0.103E-02
   1 F= -.55026320E+03 E0= -.55026320E+03  d E =0.000000E+00  mag=    19.8179
  in kB     -15.29723   -15.58743   -15.67401    -0.07516     0.15712    -0.03561
  largest force 7.3 meV/Å
point 10
DAV:  14    -0.550263216473E+03   -0.66124E-07   -0.74185E-07 18720   0.100E-02
   1 F= -.55026322E+03 E0= -.55026322E+03  d E =0.000000E+00  mag=    19.8178
  in kB     -15.26807   -15.54313   -15.65075    -0.05844     0.14699    -0.04503
  largest force 7.5 meV/Å
point 11
DAV:  14    -0.550263208923E+03   -0.68059E-07   -0.67958E-07 18720   0.906E-03
   1 F= -.55026321E+03 E0= -.55026321E+03  d E =0.000000E+00  mag=    19.8174
  in kB     -15.28566   -15.50702   -15.65724    -0.04705     0.11530    -0.05008
  largest force 6.6 meV/Å
point 12
DAV:  14    -0.550263210372E+03   -0.10798E-06   -0.79876E-07 18720   0.105E-02
   1 F= -.55026321E+03 E0= -.55026321E+03  d E =0.000000E+00  mag=    19.8181
  in kB     -15.29315   -15.53650   -15.65619    -0.03714     0.15539    -0.02834
  largest force 7.4 meV/Å
point 13
DAV:  14    -0.550263218897E+03   -0.42244E-07   -0.93334E-07 18720   0.111E-02
   1 F= -.55026322E+03 E0= -.55026322E+03  d E =0.000000E+00  mag=    19.8189
  in kB     -15.33268   -15.58796   -15.69869    -0.05103     0.14033    -0.04134
  largest force 6.8 meV/Å
point 14
DAV:  14    -0.550263212712E+03   -0.40309E-07   -0.77758E-07 18720   0.988E-03
   1 F= -.55026321E+03 E0= -.55026321E+03  d E =0.000000E+00  mag=    19.8186
  in kB     -15.30100   -15.60088   -15.65537    -0.07527     0.18294    -0.05077
  largest force 6.9 meV/Å
point 15
DAV:  31    -0.550263213931E+03    0.17138E-05   -0.15141E-06 22650   0.165E-02
   1 F= -.55026321E+03 E0= -.55026321E+03  d E =0.000000E+00  mag=    19.8170
  in kB     -15.29522   -15.56686   -15.67201    -0.05165     0.15224    -0.04569
  largest force 4.8 meV/Å
point 16
DAV:  14    -0.550263212402E+03    0.16693E-06   -0.24236E-07 20880   0.564E-03
   1 F= -.55026321E+03 E0= -.55026321E+03  d E =0.000000E+00  mag=    19.8168
  in kB     -15.31452   -15.59523   -15.68946    -0.05726     0.14950    -0.04845
  largest force 3.2 meV/Å
```

The last point's cell, and its atoms' positions in Å and forces in eV/Å, follow. The atoms are in the order 24 O, 12 Na, 12 Fe and 12 Cu.

```
  volume of cell :      702.49
      direct lattice vectors                 reciprocal lattice vectors
     3.003710300 -0.001508400 -0.000248000     0.332938545  0.032413672  0.008240649
    -1.494057400 15.356513600 -0.040250900     0.000034093  0.065165688  0.016566877
    -0.000010000 -3.874556800 15.240540400     0.000005508  0.000172633  0.065658359

 POSITION                                       TOTAL-FORCE (eV/Angst)
 -----------------------------------------------------------------------------------
      1.54429     -0.74930      4.89475        -0.000787     -0.000769      0.000911
      1.55012      8.71177     15.06008         0.000774     -0.001913     -0.000318
      0.04691     10.34928      0.22917         0.000716      0.000925      0.000753
      0.04370      1.59150      4.51502        -0.000199     -0.001104      0.000495
      0.04335     -0.20013      2.35178        -0.000796      0.000211      0.000589
      1.54941     11.26817      4.97830         0.000551     -0.000760      0.000826
      0.04625      8.93083      5.16257         0.000324      0.002034      0.002434
      1.54651      2.07808      1.90941        -0.000865     -0.001226      0.000729
      0.04249     -1.43097      7.38435        -0.000585     -0.000075     -0.000601
      0.04752     12.01323      2.42472         0.000774     -0.002258     -0.001211
      1.54836      9.74804      2.71747         0.000686      0.001698      0.000066
      1.54523      0.96364      7.10383         0.000466     -0.000480      0.000252
      0.04304     -2.94104     12.38422        -0.000396     -0.000357     -0.000472
      0.04777     10.46352      7.45034         0.000636     -0.000172     -0.001198
      1.54791      8.06180      7.65850         0.000696      0.002622      0.000015
      1.54564     -0.63617     12.14262        -0.000079      0.000183      0.000306
      1.54457     -2.19899      9.86710        -0.000343     -0.000624     -0.000432
      0.04889      9.20067     12.43317         0.000667      0.000078     -0.002028
      1.54894      6.97703     12.91874         0.000791      0.000652     -0.001257
      0.04355      0.16593      9.62799         0.000346      0.000147      0.000057
      1.54581     -3.56943     14.98431        -0.000689     -0.000097      0.000525
      1.55011      9.70366      9.90543         0.000480      0.000502     -0.002726
      0.04732      7.35497     10.29651         0.000253      0.002312     -0.001946
      0.04554     -1.30865     14.62266        -0.000720     -0.000713      0.000503
      0.04897     12.59440      6.16298        -0.000778     -0.000571      0.000511
      1.54507      2.88652      5.68321        -0.000013     -0.000925     -0.000028
      0.04250      6.86538      6.25218        -0.000323      0.000278     -0.000426
      1.54929     13.27591      3.65235        -0.000213      0.000614     -0.000571
      0.04530      3.36526      2.99496         0.000608      0.001222      0.000102
      0.05038     13.85276      1.06645        -0.000262      0.000040      0.000362
      1.55069      3.92454      0.32265         0.000225      0.000276     -0.000281
      1.55436     10.52868     13.67920        -0.000147      0.000243      0.000084
      1.54905      6.10610      8.98465        -0.000217     -0.000781      0.000024
      0.04934     11.11882     11.12100        -0.000023     -0.000788      0.000373
      1.55235     11.82993      8.63447         0.000503     -0.001130     -0.000085
      0.04289      2.19309      8.39460        -0.000411     -0.000392     -0.000691
      0.04330      0.09103      5.99271         0.000455      0.000588      0.000120
      1.54947     11.16533      1.28681        -0.000927      0.000392      0.001335
      1.54579      0.67053      3.41264         0.000247      0.001008      0.000742
      1.54863      9.69603      6.29146         0.000249     -0.000098     -0.000613
      0.04392      1.17718      0.81961         0.000051      0.000812     -0.000352
      0.04713     10.51963      3.80443        -0.000770     -0.000238     -0.000332
      1.54597     -2.10407     13.52211        -0.000400      0.000628     -0.000563
      0.04780      8.92512      8.78759         0.000020     -0.001787      0.001402
      0.04296     -1.39464     11.02520        -0.000078      0.000131     -0.000235
      0.04752      7.82429     13.97830        -0.000763     -0.000056      0.001402
      1.54503     -0.63887      8.52058         0.000394     -0.001087     -0.000666
      1.55031      8.29558     11.39377        -0.000232     -0.001178      0.001564
      0.04556      4.60052     15.07196         0.000056      0.001552     -0.000113
      1.54678      5.80797      3.33624        -0.000034      0.000445     -0.000332
      0.04582      7.62391      3.70138         0.000164      0.000752      0.000279
      0.04495      6.22151      1.48008        -0.000158      0.000357      0.000349
      1.54759      8.05405      1.78884         0.000070      0.001345      0.000148
      1.54546      1.17587     12.81529        -0.000099     -0.001320     -0.000565
      1.54639      2.74341     14.78709        -0.000056     -0.000102     -0.000243
      0.04377      1.61275     10.93979         0.000133     -0.001213     -0.001094
      0.04463      3.12183     12.86664         0.000023     -0.000686      0.000738
      1.54754      5.01967     13.11723         0.000047      0.000818      0.000359
      1.54661      3.56261     10.97062        -0.000021     -0.000254      0.000832
      0.04593      5.47214     11.22129        -0.000023      0.000287      0.000195
 -----------------------------------------------------------------------------------
    total drift:                                0.017611      0.001865      0.014283
```

This is the unstrained structure of polymorph S1. Reduced by its symmetry, with the conventional cell in Å and degrees and one atom of each site, it is:

```
P1; a 3.004, b 15.429, c 15.725, α 75.7, β 90.0, γ 84.4
Na 0.525 0.923 0.593
Na 0.345 0.282 0.626
Na 0.712 0.551 0.588
Na 0.024 0.926 0.758
Na 0.851 0.269 0.803
Na 0.525 0.920 0.928
Na 0.354 0.261 0.978
Na 0.028 0.913 0.100
Na 0.212 0.547 0.409
Na 0.532 0.909 0.268
Na 0.029 0.914 0.431
Na 0.845 0.282 0.448
Fe 0.933 0.105 0.607
Fe 0.112 0.749 0.914
Fe 0.435 0.100 0.776
Fe 0.118 0.736 0.585
Fe 0.940 0.090 0.946
Fe 0.612 0.749 0.748
Fe 0.442 0.087 0.113
Fe 0.622 0.727 0.421
Fe 0.940 0.092 0.276
Fe 0.615 0.741 0.081
Fe 0.436 0.100 0.441
Fe 0.121 0.729 0.250
Cu 0.712 0.549 0.010
Cu 0.269 0.434 0.780
Cu 0.707 0.558 0.756
Cu 0.771 0.430 0.902
Cu 0.209 0.555 0.881
Cu 0.342 0.289 0.158
Cu 0.274 0.424 0.029
Cu 0.843 0.286 0.281
Cu 0.778 0.417 0.155
Cu 0.214 0.544 0.138
Cu 0.279 0.414 0.279
Cu 0.715 0.542 0.262
O 0.470 0.032 0.679
O 0.077 0.817 0.010
O 0.647 0.678 0.983
O 0.897 0.179 0.703
O 0.973 0.026 0.846
O 0.078 0.817 0.671
O 0.653 0.668 0.659
O 0.402 0.167 0.874
O 0.971 0.029 0.515
O 0.575 0.823 0.839
O 0.146 0.680 0.820
O 0.396 0.181 0.533
O 0.979 0.014 0.187
O 0.584 0.805 0.509
O 0.160 0.652 0.496
O 0.406 0.160 0.203
O 0.476 0.020 0.353
O 0.583 0.806 0.182
O 0.152 0.669 0.151
O 0.901 0.170 0.368
O 0.478 0.016 0.017
O 0.088 0.797 0.348
O 0.661 0.650 0.323
O 0.907 0.157 0.040
Na has 3 or 6 O at 2.23–2.49 Å; Fe has 6 O at 2.00–2.18 Å; Cu has 0 or 1 O at 1.92–2.10 Å; Cu–Cu contacts of 2.38–2.50 Å.
```

Tensors and directions refer to the frame that has x along a. In it the conventional cell's vectors, in Å, are:

```
a = -3.0037 0.0015 0.0002
b = -1.4941 15.3565 -0.0403
c = 0.0000 3.8746 -15.2405
```

### The strained cells

Hooke's law in Voigt's notation is σ = C ε, where the indices 1 to 6 stand for xx, yy, zz, yz, xz and xy, and a shear is the engineering strain, twice the tensor's entry. The symmetry of this cell leaves 21 independent constants. Each strain gives six stresses, and 6 strains fix them all. Each is taken with both signs, and half the difference of the two stresses is used, which cancels the stress at rest and the term of second order. In each run the first point has the atoms carried along by the strain, and the later ones relax them at a fixed cell. The last geometry is calculated again, from its own orbitals, since the stress settles later than the energy. The forces' change between such repeats is their noise, and can take them a little over the limit.

Strain 1 is ε₄ = 3%.

```
point 1
DAV:  31    -0.550123349743E+03    0.54218E-06   -0.12558E-06 22680   0.157E-02
   1 F= -.55012335E+03 E0= -.55012335E+03  d E =0.000000E+00  mag=    19.8269
  in kB     -15.12091   -17.78780   -12.17583    -0.05748   -21.30829    -0.05621
  largest force 251.8 meV/Å
point 2
DAV:  19    -0.550204678532E+03    0.16139E-05   -0.24740E-06 22905   0.168E-02
   1 F= -.55020468E+03 E0= -.55020468E+03  d E =0.000000E+00  mag=    19.8420
  in kB     -13.60921   -19.66659    -6.85524     0.13315    -7.90714     0.10596
  largest force 38.5 meV/Å
point 3
DAV:  13    -0.550205587003E+03    0.15089E-05   -0.49673E-06 25350   0.215E-02
   1 F= -.55020559E+03 E0= -.55020559E+03  d E =0.000000E+00  mag=    19.8493
  in kB     -14.32060   -20.91648    -8.07541    -0.21069    -7.93584    -0.28168
  largest force 37.9 meV/Å
point 4
DAV:  11    -0.550206267011E+03    0.10093E-05   -0.59783E-06 27075   0.235E-02
   1 F= -.55020627E+03 E0= -.55020627E+03  d E =0.000000E+00  mag=    19.8514
  in kB     -14.23019   -20.62968    -8.09350     0.12537    -8.36169     0.22004
  largest force 32.7 meV/Å
point 5
DAV:  14    -0.550206694935E+03    0.44267E-06   -0.14368E-06 20880   0.161E-02
   1 F= -.55020669E+03 E0= -.55020669E+03  d E =0.000000E+00  mag=    19.8528
  in kB     -13.91704   -20.13533    -7.56282    -0.02902    -8.14097    -0.10031
  largest force 19.2 meV/Å
point 6
DAV:  14    -0.550206863873E+03    0.11323E-06   -0.15421E-06 20880   0.172E-02
   1 F= -.55020686E+03 E0= -.55020686E+03  d E =0.000000E+00  mag=    19.8545
  in kB     -14.01886   -20.25369    -7.79435     0.02142    -8.36509    -0.02118
  largest force 10.1 meV/Å
point 7
DAV:  14    -0.550206882800E+03   -0.21578E-06   -0.10395E-06 20880   0.132E-02
   1 F= -.55020688E+03 E0= -.55020688E+03  d E =0.000000E+00  mag=    19.8555
  in kB     -14.11854   -20.36627    -7.85696    -0.00979    -8.24490     0.01216
  largest force 9.9 meV/Å
point 8
DAV:  14    -0.550206952750E+03    0.63170E-07   -0.93650E-07 19260   0.134E-02
   1 F= -.55020695E+03 E0= -.55020695E+03  d E =0.000000E+00  mag=    19.8558
  in kB     -14.00804   -20.19876    -7.74765     0.03492    -8.35849    -0.02796
  largest force 10.8 meV/Å
point 9
DAV:  14    -0.550206911508E+03   -0.76878E-07   -0.10192E-06 18945   0.139E-02
   1 F= -.55020691E+03 E0= -.55020691E+03  d E =0.000000E+00  mag=    19.8568
  in kB     -14.08379   -20.32426    -7.81684    -0.02145    -8.28552    -0.00168
  largest force 6.6 meV/Å
point 10
DAV:  14    -0.550206938016E+03   -0.78304E-07   -0.91690E-07 19260   0.129E-02
   1 F= -.55020694E+03 E0= -.55020694E+03  d E =0.000000E+00  mag=    19.8568
  in kB     -14.06662   -20.26722    -7.82818    -0.01044    -8.32956    -0.00674
  largest force 9.6 meV/Å
point 11
DAV:  14    -0.550206957504E+03   -0.75815E-08   -0.68140E-07 18885   0.105E-02
   1 F= -.55020696E+03 E0= -.55020696E+03  d E =0.000000E+00  mag=    19.8571
  in kB     -14.06106   -20.27411    -7.78012     0.00582    -8.30142    -0.01187
  largest force 6.7 meV/Å
point 12
DAV:  31    -0.550206917965E+03   -0.32305E-06   -0.13221E-06 22560   0.161E-02
   1 F= -.55020692E+03 E0= -.55020692E+03  d E =0.000000E+00  mag=    19.8571
  in kB     -14.09032   -20.32504    -7.82757    -0.01534    -8.28681     0.00112
  largest force 4.2 meV/Å
point 13
DAV:  14    -0.550206914945E+03    0.83208E-07   -0.21689E-07 20880   0.525E-03
   1 F= -.55020691E+03 E0= -.55020691E+03  d E =0.000000E+00  mag=    19.8570
  in kB     -14.08518   -20.32866    -7.82100    -0.01824    -8.28648    -0.00026
  largest force 2.9 meV/Å
```

The last point's cell, positions and forces are:

```
  volume of cell :      702.33
      direct lattice vectors                 reciprocal lattice vectors
     3.003710300 -0.001512100 -0.000270600     0.332938545  0.032297329  0.007756189
    -1.494057400 15.355909800  0.190096800     0.000034092  0.064931794  0.015592900
    -0.000010000 -3.645948700 15.182422000     0.000005507 -0.000812425  0.065670546

 POSITION                                       TOTAL-FORCE (eV/Angst)
 -----------------------------------------------------------------------------------
      1.54508     -0.67986      4.85114        -0.000341     -0.001523      0.000038
      1.54998      8.92478     15.21490         0.000525      0.000603     -0.000028
      0.04682     10.32988      0.45738         0.000377      0.000537     -0.000468
      0.04446      1.65712      4.45057        -0.000353     -0.001242      0.000843
      0.04331     -0.17056      2.31328        -0.000494     -0.000587      0.000704
      1.55018     11.33480      5.17057         0.000528     -0.000374      0.000239
      0.04704      8.99083      5.37192         0.000167      0.000035      0.001027
      1.54614      2.10885      1.85650        -0.000274      0.000175      0.002467
      0.04338     -1.30969      7.33646        -0.000562     -0.001890      0.000103
      0.04788     12.03390      2.62676         0.000890      0.000133      0.000374
      1.54872      9.76199      2.93795         0.000764     -0.000785     -0.000394
      1.54599      1.08211      7.03281        -0.000185     -0.001191     -0.000004
      0.04231     -2.74302     12.31246        -0.001002     -0.000438     -0.000089
      0.04874     10.57893      7.63324         0.000261      0.000044     -0.000851
      1.54961      8.17942      7.86306         0.000596      0.000921      0.000140
      1.54536     -0.42764     12.05889        -0.000114     -0.000047      0.000247
      1.54493     -2.03505      9.80767        -0.000797     -0.001319      0.000633
      0.04841      9.38450     12.60294        -0.000124      0.001067     -0.001665
      1.54870      7.15283     13.09849        -0.000024      0.000363     -0.001414
      0.04416      0.33800      9.56031        -0.000478     -0.000579      0.000051
      1.54473     -3.34315     14.89802        -0.000878     -0.001273      0.000391
      1.55030      9.86458     10.08550        -0.000119      0.000813     -0.002748
      0.04702      7.51801     10.48411         0.000334      0.002707     -0.000728
      0.04396     -1.07577     14.52625        -0.000822      0.000716      0.000761
      0.05024     12.68372      6.35145        -0.000206     -0.001057     -0.000212
      1.54688      2.98200      5.59653         0.000560     -0.000983      0.000069
      0.04957      6.95259      6.47001        -0.000038      0.000869      0.000275
      1.55033     13.31979      3.84466         0.000489     -0.001508     -0.000126
      0.04539      3.41758      2.92265         0.001387     -0.000742      0.000758
      0.05043     13.85795      1.26752         0.000049     -0.000479     -0.000204
      1.54696      3.93828      0.27927         0.000776      0.000403      0.000908
      1.55213     10.73272     13.83719         0.000374     -0.001316     -0.000495
      1.54755      6.25352      9.18204         0.000101      0.000675      0.000437
      0.04762     11.29612     11.29125        -0.000105      0.001701     -0.000078
      1.55327     11.96811      8.81539         0.000025      0.000542      0.000275
      0.04292      2.33164      8.32122         0.001463     -0.000283      0.000365
      0.04425      0.18524      5.93440        -0.000582     -0.000512      0.000263
      1.54938     11.16499      1.50089        -0.000014      0.001175     -0.001483
      1.54598      0.71935      3.36146         0.000015     -0.001411      0.001262
      1.54959      9.78292      6.49036        -0.000129      0.000338     -0.001937
      0.04319      1.18898      0.78001        -0.000298     -0.001131      0.001446
      0.04762     10.55966      4.01034        -0.000230     -0.000443     -0.002174
      1.54496     -1.88960     13.43734        -0.001015      0.000087     -0.000401
      0.04843      9.06231      8.98446        -0.000118      0.001285      0.000431
      0.04294     -1.20782     10.95332        -0.000282      0.000228      0.000084
      0.04716      8.01807     14.14575        -0.000230      0.000030      0.000852
      1.54583     -0.49159      8.46009        -0.000218      0.000174      0.000853
      1.54992      8.46615     11.57656        -0.000083      0.000115      0.000058
      0.04476      4.80673     15.23798         0.000291      0.001527      0.000072
      1.54555      5.85103      3.46461         0.000104      0.000105     -0.000652
      0.04436      7.65803      3.91406         0.000049      0.000614     -0.000413
      0.04369      6.24040      1.58595         0.000041      0.000490     -0.000492
      1.54642      8.05774      2.00640         0.000303      0.001023      0.000490
      1.54552      1.38344     12.76356        -0.000833      0.001531      0.000203
      1.54556      2.97520     14.80982         0.000457     -0.000090     -0.000513
      0.04375      1.79999     10.88482         0.000025     -0.000624      0.000424
      0.04418      3.31321     12.88185         0.000244      0.000810     -0.000346
      1.54698      5.18784     13.27589         0.000088      0.000304      0.000213
      1.54628      3.74030     11.00153        -0.000006     -0.000328     -0.000251
      0.04547      5.63341     11.39659        -0.000328      0.000016      0.000410
 -----------------------------------------------------------------------------------
    total drift:                                0.014346     -0.011380     -0.008964
```

Strain 1 reversed is ε₄ = −3%.

```
point 1
DAV:  31    -0.550124689000E+03    0.81655E-06   -0.19749E-06 22500   0.174E-02
   1 F= -.55012469E+03 E0= -.55012469E+03  d E =0.000000E+00  mag=    19.8182
  in kB     -14.13356    -9.98108   -15.21664    -0.04568    21.33083    -0.03446
  largest force 240.3 meV/Å
point 2
DAV:  17    -0.550199545227E+03    0.24634E-05   -0.36782E-06 24570   0.279E-02
   1 F= -.55019955E+03 E0= -.55019955E+03  d E =0.000000E+00  mag=    19.8107
  in kB     -16.94876    -9.75476   -21.34322    -0.02944     9.16215    -0.03454
  largest force 34.0 meV/Å
point 3
DAV:  11    -0.550200692226E+03   -0.21703E-05   -0.11307E-05 33330   0.316E-02
   1 F= -.55020069E+03 E0= -.55020069E+03  d E =0.000000E+00  mag=    19.8043
  in kB     -16.36585    -9.43538   -20.89436    -0.03568     9.40765    -0.01675
  largest force 16.8 meV/Å
point 4
DAV:  10    -0.550200876078E+03    0.81278E-06   -0.13930E-05 38565   0.310E-02
   1 F= -.55020088E+03 E0= -.55020088E+03  d E =0.000000E+00  mag=    19.8028
  in kB     -16.47111    -9.66939   -20.93867    -0.02092     9.67443    -0.03428
  largest force 11.7 meV/Å
point 5
DAV:  14    -0.550200990964E+03   -0.97702E-07   -0.11227E-06 20475   0.138E-02
   1 F= -.55020099E+03 E0= -.55020099E+03  d E =0.000000E+00  mag=    19.8024
  in kB     -16.34274    -9.51940   -20.79079    -0.00915     9.73293     0.00544
  largest force 6.8 meV/Å
point 6
DAV:  14    -0.550201046726E+03   -0.44747E-07   -0.94430E-07 20295   0.132E-02
   1 F= -.55020105E+03 E0= -.55020105E+03  d E =0.000000E+00  mag=    19.8014
  in kB     -16.28763    -9.58860   -20.74546    -0.03073     9.84740    -0.02921
  largest force 5.5 meV/Å
point 7
DAV:  14    -0.550200988032E+03    0.25117E-07   -0.97972E-07 19485   0.137E-02
   1 F= -.55020099E+03 E0= -.55020099E+03  d E =0.000000E+00  mag=    19.8014
  in kB     -16.34566    -9.54436   -20.80396    -0.01800     9.67407    -0.01328
  largest force 6.6 meV/Å
point 8
DAV:  14    -0.550201051118E+03   -0.29802E-07   -0.98459E-07 19320   0.134E-02
   1 F= -.55020105E+03 E0= -.55020105E+03  d E =0.000000E+00  mag=    19.8017
  in kB     -16.34523    -9.57052   -20.76188    -0.01277     9.85759     0.00735
  largest force 7.6 meV/Å
point 9
DAV:  14    -0.550201028748E+03   -0.79977E-07   -0.71697E-07 18870   0.116E-02
   1 F= -.55020103E+03 E0= -.55020103E+03  d E =0.000000E+00  mag=    19.8017
  in kB     -16.32167    -9.57001   -20.76742    -0.03974     9.79292    -0.04779
  largest force 8.1 meV/Å
point 10
DAV:  14    -0.550201041839E+03   -0.65833E-07   -0.70783E-07 18720   0.113E-02
   1 F= -.55020104E+03 E0= -.55020104E+03  d E =0.000000E+00  mag=    19.8015
  in kB     -16.34024    -9.61176   -20.78541    -0.00751     9.78482     0.01022
  largest force 6.0 meV/Å
point 11
DAV:  14    -0.550201043735E+03   -0.60201E-07   -0.70830E-07 18720   0.116E-02
   1 F= -.55020104E+03 E0= -.55020104E+03  d E =0.000000E+00  mag=    19.8017
  in kB     -16.35368    -9.56497   -20.77356    -0.02676     9.84958    -0.01969
  largest force 5.3 meV/Å
point 12
DAV:  14    -0.550201044303E+03   -0.16735E-08   -0.14879E-07 18720   0.444E-03
   1 F= -.55020104E+03 E0= -.55020104E+03  d E =0.000000E+00  mag=    19.8018
  in kB     -16.36562    -9.57338   -20.78509    -0.02702     9.84953    -0.02036
  largest force 3.2 meV/Å
```

The last point's cell, positions and forces are:

```
  volume of cell :      702.33
      direct lattice vectors                 reciprocal lattice vectors
     3.003710300 -0.001504700 -0.000225400     0.332938545  0.032544604  0.008728818
    -1.494057400 15.357117400 -0.270598600     0.000034093  0.065428912  0.017548311
    -0.000010000 -4.103164900 15.298658800     0.000005508  0.001157769  0.065675725

 POSITION                                       TOTAL-FORCE (eV/Angst)
 -----------------------------------------------------------------------------------
      1.54374     -0.81492      4.93092         0.000373      0.000787     -0.000299
      1.54997      8.50014     14.90897         0.000109     -0.001362      0.000116
      0.04692     10.37398      0.01371         0.000454      0.000657     -0.000115
      0.04423      1.53059      4.57245         0.000094      0.001309     -0.000403
      0.04262     -0.22335      2.38435         0.000024      0.000317      0.000452
      1.54944     11.20169      4.79417         0.000433      0.000572      0.000812
      0.04683      8.87101      4.96555         0.000218     -0.000740      0.000510
      1.54573      2.05483      1.95565        -0.000365      0.000459     -0.000646
      0.04147     -1.55473      7.42472         0.000272      0.000861     -0.001023
      0.04751     11.99910      2.22937         0.000365      0.000096     -0.000236
      1.54847      9.74354      2.50783         0.000759      0.002539     -0.001793
      1.54432      0.84319      7.16671         0.000269      0.000966     -0.000038
      0.04238     -3.14131     12.45245        -0.000367     -0.001544     -0.000572
      0.04840     10.34439      7.27493         0.000131      0.000340      0.000421
      1.54943      7.94167      7.46360         0.000109     -0.001184      0.000703
      1.54494     -0.84732     12.21763        -0.000298     -0.000546     -0.000177
      1.54391     -2.36759      9.92214        -0.000105     -0.000268     -0.000876
      0.04904      9.01101     12.26770         0.000109     -0.000404      0.000236
      1.54909      6.79583     12.74933         0.000046     -0.001100      0.000164
      0.04281     -0.01394      9.68459        -0.000002     -0.000110     -0.000055
      1.54504     -3.79272     15.06695        -0.000291     -0.000560     -0.000207
      1.55054      9.53621      9.73168         0.000095      0.000098      0.000655
      0.04759      7.18333     10.11855         0.000087     -0.000203      0.000437
      0.04465     -1.53855     14.71092        -0.000514     -0.000615     -0.000628
      0.04777     12.50771      5.96878         0.001338      0.000651      0.000282
      1.54890      2.78954      5.76846         0.000035      0.000132     -0.000120
      0.04814      6.76891      6.05282        -0.000101      0.000663      0.000651
      1.54895     13.23943      3.45566         0.000130     -0.000570      0.000247
      0.04428      3.32547      3.06326        -0.000699     -0.000443      0.000041
      0.04910     13.85033      0.86348        -0.000017     -0.000198      0.000061
      1.54959      3.92019      0.35062        -0.000572      0.000686     -0.001521
      1.55391     10.32264     13.52198        -0.000117     -0.001037      0.000541
      1.54863      5.95636      8.79613        -0.000125     -0.000418      0.001333
      0.04919     10.93351     10.95213        -0.000135     -0.000763     -0.000216
      1.55230     11.68676      8.45516        -0.000070     -0.000690     -0.000109
      0.04064      2.04813      8.45029         0.000065      0.002075     -0.000071
      0.04278     -0.00283      6.04227         0.001059      0.001690      0.000613
      1.54933     11.17169      1.08216         0.001329      0.000949      0.000189
      1.54539      0.62917      3.45621         0.000288      0.001676      0.000630
      1.54931      9.60844      6.10038         0.001244      0.000039     -0.000610
      0.04319      1.17094      0.85318        -0.000365      0.000285     -0.000160
      0.04717     10.48361      3.60693         0.002121      0.000400     -0.001357
      1.54516     -2.31842     13.60110        -0.000636     -0.001596     -0.000466
      0.04838      8.78576      8.59782         0.000408      0.000039      0.000652
      0.04224     -1.58554     11.09041        -0.000328     -0.001928     -0.000465
      0.04745      7.62866     13.81817         0.000935     -0.000827      0.000366
      1.54411     -0.79115      8.57213         0.000298      0.000081      0.000299
      1.55052      8.11543     11.21784         0.000390     -0.000805     -0.000389
      0.04621      4.40006     14.93137        -0.000927      0.000316      0.001279
      1.54709      5.76645      3.19651        -0.000856     -0.000080     -0.001799
      0.04603      7.58469      3.51097        -0.000632     -0.001563      0.001682
      0.04542      6.21408      1.36140        -0.000872      0.000095     -0.000765
      1.54810      8.05576      1.59738        -0.001099      0.000809      0.001511
      1.54591      0.96885     12.84446        -0.000421      0.000057     -0.000426
      1.54706      2.52340     14.75358        -0.000882      0.000181     -0.000610
      0.04434      1.42375     10.97431        -0.000494      0.000289     -0.000386
      0.04518      2.93066     12.84140        -0.000626     -0.000589     -0.000660
      1.54810      4.85020     12.97514        -0.000669     -0.000090      0.001080
      1.54705      3.37548     10.93013        -0.000521     -0.000125      0.000557
      0.04633      5.29444     11.04954        -0.000481      0.000250      0.000677
 -----------------------------------------------------------------------------------
    total drift:                                0.027579     -0.015595     -0.014663
```

Strain 2 is ε₅ = 3%.

```
point 1
DAV:  31    -0.550099318643E+03    0.92761E-06   -0.14399E-06 22425   0.173E-02
   1 F= -.55009932E+03 E0= -.55009932E+03  d E =0.000000E+00  mag=    19.8186
  in kB     -13.90196   -15.00171   -13.51420    -0.70934     0.28060   -25.07529
  largest force 143.0 meV/Å
point 2
DAV:  14    -0.550134256084E+03    0.13671E-05   -0.24934E-05 42090   0.424E-02
   1 F= -.55013426E+03 E0= -.55013426E+03  d E =0.000000E+00  mag=    19.8157
  in kB     -14.71846   -15.58136   -14.63092     3.67941     0.05636   -19.02307
  largest force 73.6 meV/Å
point 3
DAV:  12    -0.550135201271E+03    0.59814E-06   -0.26844E-05 49545   0.325E-02
   1 F= -.55013520E+03 E0= -.55013520E+03  d E =0.000000E+00  mag=    19.8180
  in kB     -15.17464   -15.54176   -14.97517     3.42945    -0.00209   -19.58618
  largest force 25.2 meV/Å
point 4
DAV:  11    -0.550136146549E+03   -0.51945E-06   -0.16865E-05 42195   0.296E-02
   1 F= -.55013615E+03 E0= -.55013615E+03  d E =0.000000E+00  mag=    19.8167
  in kB     -14.83366   -15.37444   -14.59914     3.42749     0.16856   -19.50785
  largest force 9.8 meV/Å
point 5
DAV:  14    -0.550136206421E+03    0.28725E-07   -0.12146E-06 20250   0.134E-02
   1 F= -.55013621E+03 E0= -.55013621E+03  d E =0.000000E+00  mag=    19.8162
  in kB     -14.81840   -15.25221   -14.60489     3.55693     0.02985   -19.40164
  largest force 8.4 meV/Å
point 6
DAV:  14    -0.550136199561E+03   -0.86002E-07   -0.10249E-06 19275   0.136E-02
   1 F= -.55013620E+03 E0= -.55013620E+03  d E =0.000000E+00  mag=    19.8169
  in kB     -14.77844   -15.32234   -14.56355     3.45122     0.16853   -19.45619
  largest force 7.6 meV/Å
point 7
DAV:  14    -0.550136217920E+03   -0.91532E-08   -0.12593E-06 19335   0.158E-02
   1 F= -.55013622E+03 E0= -.55013622E+03  d E =0.000000E+00  mag=    19.8167
  in kB     -14.77847   -15.24517   -14.56733     3.57391     0.05297   -19.40271
  largest force 7.1 meV/Å
point 8
DAV:  14    -0.550136242422E+03   -0.14488E-06   -0.98419E-07 18855   0.133E-02
   1 F= -.55013624E+03 E0= -.55013624E+03  d E =0.000000E+00  mag=    19.8164
  in kB     -14.82369   -15.33269   -14.59104     3.52642     0.12067   -19.40224
  largest force 6.0 meV/Å
point 9
DAV:  14    -0.550136237463E+03   -0.75859E-07   -0.75362E-07 18720   0.114E-02
   1 F= -.55013624E+03 E0= -.55013624E+03  d E =0.000000E+00  mag=    19.8163
  in kB     -14.76907   -15.23171   -14.56225     3.51154     0.08762   -19.41364
  largest force 5.3 meV/Å
point 10
DAV:  14    -0.550136222846E+03   -0.52547E-07   -0.93268E-07 18855   0.128E-02
   1 F= -.55013622E+03 E0= -.55013622E+03  d E =0.000000E+00  mag=    19.8167
  in kB     -14.85340   -15.35027   -14.61931     3.62161     0.13271   -19.37398
  largest force 5.2 meV/Å
point 11
DAV:  14    -0.550136243650E+03   -0.14421E-07   -0.73935E-07 18720   0.116E-02
   1 F= -.55013624E+03 E0= -.55013624E+03  d E =0.000000E+00  mag=    19.8164
  in kB     -14.78813   -15.28002   -14.56610     3.52202     0.07060   -19.38793
  largest force 5.9 meV/Å
point 12
DAV:  31    -0.550136246521E+03    0.91901E-06   -0.14939E-06 22515   0.165E-02
   1 F= -.55013625E+03 E0= -.55013625E+03  d E =0.000000E+00  mag=    19.8165
  in kB     -14.80422   -15.28777   -14.58411     3.51419     0.07034   -19.39102
  largest force 3.9 meV/Å
point 13
DAV:  14    -0.550136245528E+03    0.10157E-06   -0.23357E-07 20880   0.579E-03
   1 F= -.55013625E+03 E0= -.55013625E+03  d E =0.000000E+00  mag=    19.8164
  in kB     -14.81188   -15.30442   -14.59127     3.51903     0.06910   -19.38903
  largest force 2.1 meV/Å
```

The last point's cell, positions and forces are:

```
  volume of cell :      702.33
      direct lattice vectors                 reciprocal lattice vectors
     3.003706600 -0.001508400  0.044807700     0.332889833  0.032413672  0.003247302
    -1.494661200 15.356513600 -0.062661800    -0.000214459  0.065165688  0.016570094
     0.228598100 -3.874556800 15.240540200    -0.000979589  0.000172633  0.065673053

 POSITION                                       TOTAL-FORCE (eV/Angst)
 -----------------------------------------------------------------------------------
      1.59767     -0.74955      4.91670         0.000036     -0.000220     -0.000067
      1.79643      8.71142     15.08291         0.000455      0.000284     -0.000139
      0.08383     10.34852      0.22815         0.000294     -0.000900     -0.000097
      0.08386      1.59270      4.51745        -0.000164     -0.001001     -0.000001
      0.06170     -0.19917      2.35210        -0.000312     -0.000506      0.000199
      1.63549     11.26876      5.00090         0.000631     -0.000174      0.000835
      0.14975      8.93142      5.16126         0.000442     -0.000257      0.001082
      1.54908      2.07965      1.93399        -0.000749     -0.000868      0.000011
      0.13814     -1.43220      7.38479        -0.000161      0.000013     -0.000037
      0.09965     12.01317      2.42436         0.000445     -0.000021      0.001301
      1.61817      9.74800      2.73915         0.000519     -0.001014      0.001741
      1.61754      0.96267      7.12822        -0.000283     -0.001022      0.000070
      0.22468     -2.94178     12.38561        -0.000802      0.000569     -0.000661
      0.18078     10.46425      7.45138         0.000559     -0.000229      0.000468
      1.70816      8.06239      7.68108         0.000161      0.000066     -0.000202
      1.70791     -0.63643     12.16785        -0.000182     -0.000017     -0.000369
      1.68625     -2.20024      9.89103        -0.000572      0.000126     -0.000239
      0.26246      9.20017     12.43385         0.000332      0.000014     -0.000377
      1.78497      6.97614     12.94056         0.000384      0.000361      0.000094
      0.16678      0.16479      9.63143        -0.000477      0.000028     -0.001159
      1.76191     -3.56925     15.00816        -0.000917      0.000277     -0.000327
      1.72491      9.70332      9.92895         0.000186      0.000243     -0.000984
      0.24757      7.35426     10.29585         0.000616      0.000783     -0.000066
      0.24869     -1.30822     14.62495        -0.000882     -0.000084     -0.000524
      0.14017     12.59549      6.16136         0.000141      0.000070      0.000217
      1.57725      2.88505      5.70929        -0.000248     -0.000412     -0.000113
      0.25957      6.86771      6.24906         0.000445      0.001107      0.000357
      1.60193     13.27710      3.67274         0.000140      0.000622     -0.000268
      0.03462      3.36643      2.99707        -0.000140      0.000276      0.000052
      0.06722     13.85304      1.06649        -0.000355      0.000055     -0.000048
      1.52282      3.92580      0.34577        -0.001055     -0.000352     -0.000024
      1.76838     10.52818     13.70326        -0.000476     -0.000144      0.000170
      1.76256      6.10414      9.00670        -0.000004      0.000100     -0.000095
      0.23036     11.11814     11.12250        -0.000006      0.000391     -0.000551
      1.68981     11.83010      8.65836        -0.000103      0.000094      0.000029
      0.08171      2.18648      8.39704         0.000056     -0.000472     -0.000736
      0.10527      0.09068      5.99323        -0.000095     -0.000545      0.000949
      1.58433     11.16469      1.30810         0.000518     -0.000819      0.000573
      1.56946      0.67157      3.43631        -0.000403     -0.000648      0.001002
      1.66848      9.69839      6.31461         0.000480     -0.000857      0.000031
      0.03900      1.17817      0.82163        -0.000732     -0.000275      0.000418
      0.11975     10.51972      3.80360         0.000934     -0.000736      0.001357
      1.74472     -2.10423     13.54719        -0.001401      0.000298     -0.000301
      0.21686      8.92431      8.78839         0.000353      0.000998     -0.000757
      0.20187     -1.39486     11.02760        -0.000966      0.000204     -0.000583
      0.28169      7.82357     13.97770         0.000145      0.000632     -0.000685
      1.65447     -0.64109      8.54414        -0.000523     -0.000202     -0.000596
      1.75729      8.29514     11.41630         0.000307      0.000822     -0.000257
      0.25195      4.59954     15.07557         0.000402      0.000844     -0.000391
      1.49388      5.81014      3.35367         0.000561     -0.000188      0.000689
     -0.01619      7.62365      3.70771         0.000392      0.001044      0.000612
      0.01181      6.22316      1.47757         0.000341     -0.000590     -0.000343
      1.51399      8.05412      1.81567         0.000613      0.000145     -0.000518
      1.73865      1.17620     12.83664        -0.000231      0.000520     -0.000153
      1.75243      2.74393     14.80856         0.000294     -0.000379     -0.000172
      0.26604      1.61414     10.93802         0.000330      0.000014     -0.000100
      0.25276      3.12208     12.86648         0.000186      0.000067     -0.000156
      1.75566      5.01913     13.14264         0.000151      0.000925      0.000106
      1.76789      3.56417     10.99501         0.000319      0.000197     -0.000447
      0.26103      5.47340     11.22381         0.000071      0.000746      0.000182
 -----------------------------------------------------------------------------------
    total drift:                               -0.001944     -0.015696     -0.001410
```

Strain 2 reversed is ε₅ = −3%.

```
point 1
DAV:  31    -0.550100273155E+03    0.14376E-05   -0.15817E-06 22605   0.180E-02
   1 F= -.55010027E+03 E0= -.55010027E+03  d E =0.000000E+00  mag=    19.8185
  in kB     -13.91173   -14.99062   -13.51535     0.55958     0.27699    25.00992
  largest force 143.4 meV/Å
point 2
DAV:  14    -0.550134441111E+03    0.13832E-05   -0.26146E-05 42060   0.422E-02
   1 F= -.55013444E+03 E0= -.55013444E+03  d E =0.000000E+00  mag=    19.8158
  in kB     -14.80467   -15.59547   -14.61939    -3.76647    -0.02925    18.90023
  largest force 71.6 meV/Å
point 3
DAV:  12    -0.550135758707E+03    0.10544E-06   -0.27439E-05 51120   0.329E-02
   1 F= -.55013576E+03 E0= -.55013576E+03  d E =0.000000E+00  mag=    19.8170
  in kB     -15.22057   -15.49154   -14.93651    -3.26739    -0.00871    19.64459
  largest force 20.6 meV/Å
point 4
DAV:  11    -0.550136469411E+03   -0.14182E-06   -0.15658E-05 41265   0.280E-02
   1 F= -.55013647E+03 E0= -.55013647E+03  d E =0.000000E+00  mag=    19.8165
  in kB     -14.93590   -15.40260   -14.63523    -3.37461     0.13774    19.49328
  largest force 7.3 meV/Å
point 5
DAV:  14    -0.550136500743E+03    0.91415E-07   -0.10547E-06 19785   0.138E-02
   1 F= -.55013650E+03 E0= -.55013650E+03  d E =0.000000E+00  mag=    19.8163
  in kB     -14.87906   -15.24464   -14.60972    -3.42936    -0.00968    19.43531
  largest force 8.0 meV/Å
point 6
DAV:  14    -0.550136501099E+03   -0.18612E-07   -0.95170E-07 19140   0.132E-02
   1 F= -.55013650E+03 E0= -.55013650E+03  d E =0.000000E+00  mag=    19.8168
  in kB     -14.84903   -15.30661   -14.56246    -3.41104     0.15304    19.45126
  largest force 6.0 meV/Å
point 7
DAV:  14    -0.550136516885E+03   -0.83193E-07   -0.11575E-06 19035   0.149E-02
   1 F= -.55013652E+03 E0= -.55013652E+03  d E =0.000000E+00  mag=    19.8163
  in kB     -14.86439   -15.22020   -14.58933    -3.45990     0.01168    19.42449
  largest force 6.1 meV/Å
point 8
DAV:  14    -0.550136522379E+03   -0.69238E-07   -0.95214E-07 18900   0.134E-02
   1 F= -.55013652E+03 E0= -.55013652E+03  d E =0.000000E+00  mag=    19.8162
  in kB     -14.90146   -15.30442   -14.60484    -3.47985     0.08747    19.40386
  largest force 5.7 meV/Å
point 9
DAV:  14    -0.550136524897E+03   -0.63446E-07   -0.83204E-07 18720   0.123E-02
   1 F= -.55013652E+03 E0= -.55013652E+03  d E =0.000000E+00  mag=    19.8162
  in kB     -14.83078   -15.21924   -14.55831    -3.43812     0.08337    19.42608
  largest force 5.2 meV/Å
point 10
DAV:  14    -0.550136523895E+03   -0.23778E-07   -0.77415E-07 18720   0.118E-02
   1 F= -.55013652E+03 E0= -.55013652E+03  d E =0.000000E+00  mag=    19.8164
  in kB     -14.92360   -15.28765   -14.63448    -3.53802     0.06071    19.38798
  largest force 4.9 meV/Å
point 11
DAV:  14    -0.550136523566E+03   -0.15425E-07   -0.17829E-07 18720   0.515E-03
   1 F= -.55013652E+03 E0= -.55013652E+03  d E =0.000000E+00  mag=    19.8164
  in kB     -14.90798   -15.27262   -14.61927    -3.53732     0.06111    19.38774
  largest force 3.0 meV/Å
```

The last point's cell, positions and forces are:

```
  volume of cell :      702.33
      direct lattice vectors                 reciprocal lattice vectors
     3.003714000 -0.001508400 -0.045303700     0.333137113  0.032413671  0.013237705
    -1.493453600 15.356513600 -0.017840000     0.000282660  0.065165688  0.016571117
    -0.228618100 -3.874556800 15.240540600     0.000990607  0.000172633  0.065673218

 POSITION                                       TOTAL-FORCE (eV/Angst)
 -----------------------------------------------------------------------------------
      1.48973     -0.75007      4.87016         0.000075     -0.000044      0.000017
      1.30457      8.71192     15.03640         0.001115     -0.000100     -0.000233
      0.01010     10.34871      0.22614         0.001072      0.000447      0.000168
      0.00265      1.59250      4.51647        -0.000062     -0.000188     -0.000002
      0.02331     -0.19923      2.35075        -0.000297      0.000043      0.000049
      1.46370     11.26838      4.95420         0.001425     -0.000223     -0.000413
     -0.05607      8.93118      5.15980         0.001006      0.000036      0.000453
      1.54168      2.07947      1.88785        -0.000780      0.000025      0.000186
     -0.05391     -1.43283      7.38353        -0.000202      0.000196     -0.000271
     -0.00448     12.01290      2.42286         0.001195     -0.000631     -0.000411
      1.47849      9.74751      2.69242         0.001199      0.000893     -0.000439
      1.47242      0.96184      7.08174         0.000012     -0.000089     -0.000303
     -0.13905     -2.94106     12.38454        -0.001247      0.000187      0.000154
     -0.08389     10.46427      7.44966         0.000879     -0.000461     -0.000223
      1.39005      8.06254      7.63460         0.000839     -0.000131     -0.000610
      1.38326     -0.63581     12.12162        -0.001092      0.000227      0.000265
      1.40265     -2.20012      9.84499        -0.000954      0.000056     -0.000263
     -0.16411      9.20087     12.43215         0.000593     -0.000184     -0.000128
      1.31445      6.97695     12.89379         0.001139      0.000308     -0.000151
     -0.08003      0.16459      9.63017        -0.000706     -0.000040      0.000303
      1.32827     -3.56898     14.96164        -0.000998      0.000331      0.000326
      1.37664      9.70387      9.88224         0.000403     -0.000195     -0.000582
     -0.15179      7.35472     10.29409         0.000221      0.000483     -0.000479
     -0.16007     -1.30778     14.62395        -0.001468      0.000247      0.000136
     -0.04217     12.59466      6.15986         0.000438     -0.000122     -0.000038
      1.51497      2.88615      5.66333        -0.000178     -0.000346     -0.000145
     -0.16899      6.86786      6.24699        -0.000959      0.000938      0.002252
      1.49732     13.27671      3.62589         0.000251      0.000043     -0.000120
      0.05097      3.36569      2.99625         0.000100      0.000028      0.000145
      0.03310     13.85325      1.06522        -0.000196      0.000001     -0.000040
      1.57193      3.92549      0.30095         0.000138     -0.000111     -0.000141
      1.33619     10.52862     13.65624        -0.000077      0.000174      0.000518
      1.33567      6.10359      8.95937        -0.000126     -0.000087     -0.000157
     -0.13189     11.11914     11.12139        -0.000153      0.000714      0.000282
      1.41396     11.83058      8.61144        -0.000059     -0.000429      0.000084
      0.00544      2.18295      8.39644        -0.000273     -0.000202     -0.000637
     -0.02030      0.09022      5.99173        -0.001336     -0.001959      0.000560
      1.51390     11.16451      1.26122         0.002556     -0.001043      0.001067
      1.51964      0.67139      3.39013        -0.001404     -0.001368      0.000377
      1.43051      9.69814      6.26804         0.001625     -0.001523      0.000185
      0.04887      1.17807      0.82026        -0.001980      0.000199      0.001180
     -0.02592     10.51943      3.80200         0.002212     -0.000679     -0.000360
      1.34609     -2.10354     13.50105        -0.002256      0.001627      0.000844
     -0.11966      8.92456      8.78681         0.001277     -0.000262      0.000024
     -0.11575     -1.39440     11.02650        -0.001648      0.001629      0.000137
     -0.18479      7.82430     13.97590         0.001564      0.000775      0.000199
      1.43459     -0.64172      8.49773        -0.001871     -0.001164      0.000136
      1.34427      8.29570     11.36940         0.001011      0.000732      0.000256
     -0.15992      4.59982     15.07308        -0.000030      0.000089     -0.000329
      1.59904      5.80988      3.30894         0.000214     -0.000127     -0.001726
      0.10732      7.62402      3.70548         0.000254     -0.000355     -0.000194
      0.07792      6.22255      1.47751        -0.000052      0.000304     -0.000982
      1.58118      8.05388      1.76815         0.000199      0.000225      0.000188
      1.35417      1.17655     12.79132        -0.000650      0.000329     -0.000626
      1.34143      2.74377     14.76318        -0.000341     -0.000216     -0.000651
     -0.17691      1.61392     10.93773        -0.000170      0.000302     -0.000467
     -0.16197      3.12247     12.86578        -0.000308      0.000248     -0.000307
      1.34081      5.01992     13.09516        -0.000200     -0.000089      0.000292
      1.32690      3.56408     10.94886        -0.000460      0.000306     -0.000184
     -0.16775      5.47364     11.22130        -0.000480      0.000223      0.000829
 -----------------------------------------------------------------------------------
    total drift:                                0.003996     -0.027863      0.004613
```

Strain 3 is ε₆ = 3%.

```
point 1
DAV:  31    -0.550112499526E+03    0.83988E-06   -0.13381E-06 22530   0.167E-02
   1 F= -.55011250E+03 E0= -.55011250E+03  d E =0.000000E+00  mag=    19.8215
  in kB     -14.44537   -14.14923   -15.04418   -22.94571     0.56295    -0.76453
  largest force 223.5 meV/Å
point 2
DAV:  18    -0.550204983054E+03    0.21806E-05   -0.30540E-06 22470   0.177E-02
   1 F= -.55020498E+03 E0= -.55020498E+03  d E =0.000000E+00  mag=    19.8188
  in kB     -15.23091   -15.31477   -15.36821    -8.71270     0.87327     3.58690
  largest force 41.8 meV/Å
point 3
DAV:  12    -0.550205919112E+03    0.11328E-05   -0.62368E-06 24615   0.232E-02
   1 F= -.55020592E+03 E0= -.55020592E+03  d E =0.000000E+00  mag=    19.8181
  in kB     -15.53026   -15.56020   -15.54735    -8.12231     0.69311     3.63702
  largest force 13.7 meV/Å
point 4
DAV:  12    -0.550205967462E+03    0.10197E-06   -0.33628E-06 21540   0.225E-02
   1 F= -.55020597E+03 E0= -.55020597E+03  d E =0.000000E+00  mag=    19.8166
  in kB     -15.55707   -15.48458   -15.56732    -8.61530     0.61218     3.43649
  largest force 11.5 meV/Å
point 5
DAV:  14    -0.550206141664E+03    0.11991E-06   -0.14559E-06 20130   0.157E-02
   1 F= -.55020614E+03 E0= -.55020614E+03  d E =0.000000E+00  mag=    19.8167
  in kB     -15.44074   -15.39342   -15.43572    -8.36503     0.76495     3.61176
  largest force 8.1 meV/Å
point 6
DAV:  14    -0.550206138572E+03   -0.33120E-07   -0.11313E-06 18930   0.145E-02
   1 F= -.55020614E+03 E0= -.55020614E+03  d E =0.000000E+00  mag=    19.8165
  in kB     -15.48371   -15.39042   -15.49543    -8.42570     0.63494     3.55125
  largest force 7.1 meV/Å
point 7
DAV:  14    -0.550206114141E+03   -0.47963E-07   -0.10180E-06 19755   0.133E-02
   1 F= -.55020611E+03 E0= -.55020611E+03  d E =0.000000E+00  mag=    19.8169
  in kB     -15.47588   -15.50315   -15.46958    -8.45955     0.78984     3.51533
  largest force 5.8 meV/Å
point 8
DAV:  14    -0.550206154933E+03   -0.70198E-07   -0.10492E-06 19290   0.141E-02
   1 F= -.55020615E+03 E0= -.55020615E+03  d E =0.000000E+00  mag=    19.8164
  in kB     -15.47701   -15.38296   -15.48152    -8.38370     0.67776     3.58256
  largest force 7.2 meV/Å
point 9
DAV:  14    -0.550206152752E+03   -0.27823E-07   -0.75833E-07 18765   0.116E-02
   1 F= -.55020615E+03 E0= -.55020615E+03  d E =0.000000E+00  mag=    19.8166
  in kB     -15.49046   -15.45685   -15.47560    -8.41862     0.73846     3.55959
  largest force 5.6 meV/Å
point 10
DAV:  14    -0.550206152904E+03   -0.21872E-07   -0.17499E-07 18720   0.470E-03
   1 F= -.55020615E+03 E0= -.55020615E+03  d E =0.000000E+00  mag=    19.8166
  in kB     -15.49128   -15.45747   -15.47627    -8.41864     0.73861     3.55956
  largest force 3.6 meV/Å
```

The last point's cell, positions and forces are:

```
  volume of cell :      702.33
      direct lattice vectors                 reciprocal lattice vectors
     3.003687700  0.043547300 -0.000248000     0.332527155  0.027425764  0.008240650
    -1.263709700 15.334102700 -0.040250900    -0.000943606  0.065179842  0.016566877
    -0.058128400 -3.874556900 15.240540400     0.000002919  0.000172589  0.065658359

 POSITION                                       TOTAL-FORCE (eV/Angst)
 -----------------------------------------------------------------------------------
      1.49455     -0.72371      4.89174        -0.002001     -0.000775     -0.000034
      1.69433      8.73168     15.05789        -0.000485      0.000384     -0.000400
      0.26770     10.34700      0.22993        -0.001275      0.000136     -0.000782
     -0.02725      1.59481      4.51067        -0.001602     -0.000241      0.000505
      0.00711     -0.19786      2.34791        -0.001639     -0.000338      0.000159
      1.73492     11.29613      4.97896        -0.000937      0.000244     -0.000274
      0.24524      8.93785      5.16575         0.000185     -0.000366     -0.000104
      1.49397      2.10213      1.90302        -0.000579      0.000714      0.000457
     -0.01101     -1.42868      7.38248        -0.001186     -0.000357      0.000650
      0.24201     12.01524      2.42276        -0.001367      0.000099     -0.000341
      1.76248      9.77359      2.72054        -0.000615     -0.000858     -0.001116
      1.46478      0.98867      7.10170        -0.002207     -0.001233      0.000149
     -0.02378     -2.94135     12.38031         0.000278     -0.000168      0.001206
      0.22319     10.46643      7.45224         0.000804      0.000341     -0.000182
      1.74744      8.08679      7.65901         0.001875      0.000628     -0.000611
      1.47108     -0.61068     12.13998         0.000677      0.000225      0.000904
      1.48984     -2.17585      9.86542        -0.000053     -0.000202      0.000596
      0.19956      9.19791     12.43272         0.001029      0.000193     -0.000354
      1.72361      6.99527     12.91733         0.000190     -0.000072     -0.000323
     -0.01446      0.16743      9.62795        -0.000613     -0.000606      0.000448
      1.46259     -3.54726     14.98006        -0.000237      0.000290      0.000340
      1.71204      9.72574      9.90587         0.001785     -0.000068      0.000413
      0.21832      7.35404     10.29607         0.001539      0.000455     -0.000724
     -0.06142     -1.30929     14.61656         0.000710     -0.000084      0.001409
      0.22998     12.59859      6.16207        -0.000806      0.000096      0.000125
      1.45509      2.91053      5.68230        -0.000494     -0.000312      0.000539
      0.27187      6.86975      6.25224        -0.001425     -0.000581     -0.000774
      1.73913     13.30327      3.64838        -0.000103      0.000782      0.000126
     -0.00547      3.36605      2.98716        -0.000029      0.000091      0.000083
      0.25006     13.85278      1.06263        -0.000003      0.000052      0.000115
      1.47728      3.94595      0.31177         0.000745      0.000989     -0.000105
      1.70552     10.54908     13.67723         0.000079      0.000432     -0.000208
      1.71636      6.12682      8.98489         0.001274      0.000439     -0.000058
      0.21594     11.11731     11.11904         0.000391     -0.000338      0.000722
      1.72745     11.85500      8.63419         0.000263     -0.000242      0.000309
     -0.07837      2.18633      8.39826         0.000133      0.000373     -0.000377
     -0.01917      0.09402      5.98991        -0.002960     -0.000649      0.001863
      1.75983     11.18763      1.28659        -0.001337      0.000316     -0.001321
      1.49559      0.69597      3.40958        -0.002735     -0.000489      0.001023
      1.73732      9.72355      6.29365         0.000564     -0.000131     -0.000624
      0.00440      1.17740      0.81542        -0.000624      0.000596      0.000232
      0.25025     10.52591      3.80607        -0.001547      0.000312     -0.000653
      1.45649     -2.08303     13.51722        -0.000223     -0.000010      0.002172
      0.22487      8.92544      8.78826         0.002583      0.000338     -0.000043
     -0.02581     -1.39394     11.02100         0.000423      0.000488      0.001418
      0.20723      7.82070     13.97752         0.000217      0.000051     -0.000581
      1.48505     -0.61484      8.51726        -0.001626     -0.000694      0.001166
      1.71368      8.31639     11.39326         0.002206      0.000536     -0.000382
      0.14603      4.59718     15.07442         0.000264     -0.000173     -0.001004
      1.68510      5.84051      3.35483         0.000906      0.000098     -0.001643
      0.16857      7.63510      3.70448         0.000882     -0.000489      0.000073
      0.19539      6.22500      1.49559         0.001163      0.000179     -0.000618
      1.68395      8.08075      1.79094         0.000383     -0.000569     -0.000144
      1.66166      1.19344     12.81906         0.000929     -0.000044     -0.000343
      1.66819      2.76012     14.79750         0.001374      0.000660     -0.000489
      0.15842      1.60898     10.94013         0.000770     -0.000449      0.000072
      0.15590      3.11526     12.87569         0.001367      0.000376     -0.000502
      1.64932      5.03769     13.12136         0.000646     -0.000358     -0.001129
      1.65173      3.58159     10.98042         0.001227      0.000249     -0.000468
      0.15162      5.47094     11.22619         0.000845     -0.000265     -0.000563
 -----------------------------------------------------------------------------------
    total drift:                                0.000714     -0.016499      0.004884
```

Strain 3 reversed is ε₆ = −3%.

```
point 1
DAV:  31    -0.550115682982E+03    0.10766E-05   -0.15591E-06 22470   0.175E-02
   1 F= -.55011568E+03 E0= -.55011568E+03  d E =0.000000E+00  mag=    19.8212
  in kB     -14.40009   -14.13154   -15.02813    22.79508     0.54967     0.66327
  largest force 221.8 meV/Å
point 2
DAV:  18    -0.550206538329E+03    0.21096E-05   -0.30236E-06 22455   0.178E-02
   1 F= -.55020654E+03 E0= -.55020654E+03  d E =0.000000E+00  mag=    19.8187
  in kB     -15.29093   -15.35740   -15.48304     8.71989     0.72219    -3.56360
  largest force 43.6 meV/Å
point 3
DAV:  12    -0.550207337611E+03    0.14133E-05   -0.61426E-06 23520   0.238E-02
   1 F= -.55020734E+03 E0= -.55020734E+03  d E =0.000000E+00  mag=    19.8168
  in kB     -15.62596   -15.49080   -15.57501     8.13805     0.65486    -3.70191
  largest force 10.6 meV/Å
point 4
DAV:  12    -0.550207332684E+03   -0.40061E-07   -0.32686E-06 21405   0.232E-02
   1 F= -.55020733E+03 E0= -.55020733E+03  d E =0.000000E+00  mag=    19.8155
  in kB     -15.63040   -15.41832   -15.56504     8.56505     0.55634    -3.50402
  largest force 13.2 meV/Å
point 5
DAV:  14    -0.550207458037E+03   -0.38592E-07   -0.12967E-06 19890   0.148E-02
   1 F= -.55020746E+03 E0= -.55020746E+03  d E =0.000000E+00  mag=    19.8159
  in kB     -15.52830   -15.37058   -15.47314     8.35461     0.69854    -3.62958
  largest force 8.1 meV/Å
point 6
DAV:  14    -0.550207444079E+03   -0.21275E-07   -0.10230E-06 18900   0.139E-02
   1 F= -.55020744E+03 E0= -.55020744E+03  d E =0.000000E+00  mag=    19.8157
  in kB     -15.53940   -15.31744   -15.49137     8.43626     0.59552    -3.59526
  largest force 6.2 meV/Å
point 7
DAV:  14    -0.550207432390E+03   -0.42768E-07   -0.11070E-06 19155   0.145E-02
   1 F= -.55020743E+03 E0= -.55020743E+03  d E =0.000000E+00  mag=    19.8160
  in kB     -15.54904   -15.45014   -15.47899     8.46997     0.69897    -3.54629
  largest force 5.5 meV/Å
point 8
DAV:  14    -0.550207449507E+03   -0.61991E-08   -0.10838E-06 19140   0.141E-02
   1 F= -.55020745E+03 E0= -.55020745E+03  d E =0.000000E+00  mag=    19.8155
  in kB     -15.52742   -15.31007   -15.48183     8.38089     0.60416    -3.60444
  largest force 6.0 meV/Å
point 9
DAV:  14    -0.550207449301E+03    0.20038E-07   -0.87251E-07 18885   0.128E-02
   1 F= -.55020745E+03 E0= -.55020745E+03  d E =0.000000E+00  mag=    19.8157
  in kB     -15.52332   -15.35907   -15.45004     8.43637     0.69763    -3.59879
  largest force 4.8 meV/Å
point 10
DAV:  14    -0.550207450954E+03   -0.53027E-07   -0.82104E-07 18780   0.125E-02
   1 F= -.55020745E+03 E0= -.55020745E+03  d E =0.000000E+00  mag=    19.8158
  in kB     -15.54947   -15.41284   -15.49737     8.41863     0.62761    -3.57761
  largest force 5.9 meV/Å
point 11
DAV:  31    -0.550207453497E+03    0.88777E-06   -0.20509E-06 22770   0.186E-02
   1 F= -.55020745E+03 E0= -.55020745E+03  d E =0.000000E+00  mag=    19.8162
  in kB     -15.58079   -15.43888   -15.53018     8.39830     0.62872    -3.58585
  largest force 4.8 meV/Å
point 12
DAV:  14    -0.550207453250E+03    0.24027E-06   -0.31659E-07 20880   0.642E-03
   1 F= -.55020745E+03 E0= -.55020745E+03  d E =0.000000E+00  mag=    19.8159
  in kB     -15.55942   -15.42631   -15.50791     8.41242     0.62692    -3.58041
  largest force 2.4 meV/Å
```

The last point's cell, positions and forces are:

```
  volume of cell :      702.33
      direct lattice vectors                 reciprocal lattice vectors
     3.003732900 -0.046564100 -0.000248000     0.333499791  0.037416169  0.008240648
    -1.724405100 15.378924500 -0.040250900     0.001011807  0.065180865  0.016566877
     0.058108400 -3.874556600 15.240540400     0.000008099  0.000172754  0.065658359

 POSITION                                       TOTAL-FORCE (eV/Angst)
 -----------------------------------------------------------------------------------
      1.59483     -0.76967      4.89257         0.000409     -0.000579      0.000366
      1.40837      8.68586     15.05795         0.000255     -0.001916      0.000074
     -0.17066     10.34625      0.22984        -0.000443      0.000451      0.001074
      0.11509      1.59401      4.51255        -0.000052     -0.001378     -0.000001
      0.07858     -0.19797      2.34905         0.000298     -0.000569      0.000134
      1.36706     11.24979      4.97882        -0.000418     -0.000457     -0.000601
     -0.15031      8.93627      5.16471        -0.000437      0.001072      0.000667
      1.59625      2.05686      1.90436         0.000247     -0.001600     -0.000383
      0.09608     -1.43090      7.38310         0.000173      0.000296     -0.000007
     -0.14283     12.01483      2.42281         0.000212     -0.002176     -0.000733
      1.33784      9.72795      2.72005         0.000113      0.000577     -0.000064
      1.62594      0.94155      7.10337        -0.000102      0.000521     -0.000538
      0.10807     -2.94332     12.38151         0.000304      0.000264      0.000028
     -0.12612     10.46426      7.45168        -0.000439     -0.000142      0.000118
      1.35024      8.03969      7.65787        -0.000650      0.001442      0.000559
      1.61877     -0.65784     12.14045         0.000933     -0.000071     -0.000435
      1.59829     -2.22369      9.86621         0.000347      0.000541      0.000532
     -0.10129      9.19622     12.43251        -0.000008     -0.000339     -0.000777
      1.37607      6.94889     12.91747        -0.000152      0.000281     -0.000256
      0.10094      0.16450      9.62883        -0.000108      0.000092     -0.000202
      1.62698     -3.59276     14.98135         0.000245      0.000104     -0.000151
      1.38852      9.67819      9.90529        -0.000442     -0.000110     -0.000550
     -0.12370      7.35184     10.29577        -0.000116      0.000873     -0.000457
      0.14836     -1.30995     14.61729         0.000304     -0.000533      0.000046
     -0.13005     12.59750      6.16180        -0.000095     -0.000132      0.000103
      1.63916      2.86387      5.68508        -0.000514      0.000048     -0.000745
     -0.18252      6.86769      6.24984        -0.000045      0.002080      0.000102
      1.36540     13.25811      3.64839         0.000173     -0.000664     -0.000362
      0.09010      3.36447      2.99040         0.000273     -0.000513     -0.000495
     -0.14768     13.85270      1.06326         0.000150      0.000320     -0.000107
      1.61412      3.90042      0.31246         0.000342     -0.000804      0.000007
      1.40071     10.50231     13.67838         0.000030      0.000081      0.000005
      1.37947      6.08105      8.98354         0.000686      0.000286      0.000323
     -0.11887     11.11496     11.11946         0.000165      0.000112      0.000453
      1.37568     11.80771      8.63400         0.000209      0.001159      0.000051
      0.16495      2.18466      8.40002        -0.000576      0.000055     -0.000059
      0.10546      0.09260      5.99130         0.000226      0.001639      0.000757
      1.34239     11.14218      1.28639        -0.000727     -0.001686      0.000707
      1.59411      0.65037      3.41106         0.000159     -0.001614      0.000401
      1.36222      9.67664      6.29286        -0.000735     -0.000407      0.000931
      0.08274      1.17739      0.81671        -0.000022     -0.001055      0.000153
     -0.15241     10.52516      3.80569        -0.000908     -0.000533      0.000643
      1.63357     -2.12947     13.51830         0.000254     -0.000646     -0.000982
     -0.12877      8.92333      8.78747        -0.000311      0.000720     -0.000538
      0.11107     -1.39667     11.02178         0.000215      0.000958     -0.001711
     -0.11030      7.81950     13.97735        -0.000515     -0.000979      0.000534
      1.60424     -0.66243      8.51815         0.000252      0.002132     -0.001079
      1.38707      8.26925     11.39305         0.000012      0.000023     -0.000151
     -0.05517      4.59665     15.07297        -0.000133      0.000445      0.000091
      1.40625      5.79464      3.35098         0.000709      0.000881      0.000441
     -0.07881      7.63373      3.70309         0.000227      0.000691     -0.000600
     -0.10721      6.22536      1.49274         0.000429      0.000055     -0.000068
      1.41020      8.03554      1.78975        -0.000055      0.000633      0.000148
      1.42871      1.14648     12.81935        -0.000267      0.000447      0.000167
      1.42392      2.71476     14.79542         0.000484     -0.000629      0.000696
     -0.07157      1.60614     10.94065        -0.000390      0.000066      0.000258
     -0.06739      3.11399     12.87402         0.000209      0.000063      0.000797
      1.44520      4.99134     13.11947        -0.000164      0.000192      0.000836
      1.44064      3.53407     10.97883         0.000035     -0.000590      0.000274
     -0.06067      5.46831     11.22404        -0.000255      0.000523     -0.000425
 -----------------------------------------------------------------------------------
    total drift:                                0.005617      0.002319      0.006883
```

Strain 4 is ε₁ = 2%.

```
point 1
DAV:  27    -0.550068449534E+03    0.17936E-05   -0.92676E-06 31965   0.469E-02
   1 F= -.55006845E+03 E0= -.55006845E+03  d E =0.000000E+00  mag=    19.8159
  in kB     -59.10237   -33.12206   -35.34659    -0.10518     0.53244    -0.04417
  largest force 181.5 meV/Å
point 2
DAV:  14    -0.550104752455E+03    0.19785E-06   -0.66333E-06 28260   0.293E-02
   1 F= -.55010475E+03 E0= -.55010475E+03  d E =0.000000E+00  mag=    19.8116
  in kB     -50.98464   -26.03168   -29.20889    -0.06033     1.01082    -0.08277
  largest force 31.3 meV/Å
point 3
DAV:  13    -0.550105030338E+03    0.11212E-06   -0.31307E-06 22455   0.191E-02
   1 F= -.55010503E+03 E0= -.55010503E+03  d E =0.000000E+00  mag=    19.8112
  in kB     -50.82012   -26.30217   -29.43017    -0.03597     1.15885    -0.05498
  largest force 19.7 meV/Å
point 4
DAV:  10    -0.550105352259E+03    0.76523E-06   -0.17946E-05 42645   0.315E-02
   1 F= -.55010535E+03 E0= -.55010535E+03  d E =0.000000E+00  mag=    19.8093
  in kB     -50.73668   -26.35869   -29.43324    -0.01763     1.07097    -0.05550
  largest force 9.1 meV/Å
point 5
DAV:  14    -0.550105452894E+03   -0.18769E-06   -0.10062E-06 19575   0.130E-02
   1 F= -.55010545E+03 E0= -.55010545E+03  d E =0.000000E+00  mag=    19.8071
  in kB     -50.52543   -26.16438   -29.12920    -0.00495     1.18345    -0.05101
  largest force 9.0 meV/Å
point 6
DAV:  14    -0.550105418340E+03   -0.96217E-07   -0.92696E-07 19005   0.135E-02
   1 F= -.55010542E+03 E0= -.55010542E+03  d E =0.000000E+00  mag=    19.8057
  in kB     -50.50399   -26.12077   -29.17003    -0.01325     1.02920    -0.05233
  largest force 10.0 meV/Å
point 7
DAV:  14    -0.550105459790E+03   -0.11202E-06   -0.85571E-07 18810   0.115E-02
   1 F= -.55010546E+03 E0= -.55010546E+03  d E =0.000000E+00  mag=    19.8047
  in kB     -50.49878   -26.25034   -29.18640    -0.00359     1.13080    -0.05295
  largest force 7.3 meV/Å
point 8
DAV:  14    -0.550105485249E+03   -0.98080E-07   -0.65831E-07 18885   0.113E-02
   1 F= -.55010549E+03 E0= -.55010549E+03  d E =0.000000E+00  mag=    19.8029
  in kB     -50.44792   -26.11024   -29.11620    -0.00512     1.12507    -0.04644
  largest force 6.9 meV/Å
point 9
DAV:  14    -0.550105492958E+03   -0.13287E-06   -0.89934E-07 18960   0.100E-02
   1 F= -.55010549E+03 E0= -.55010549E+03  d E =0.000000E+00  mag=    19.8019
  in kB     -50.48482   -26.20440   -29.16552     0.00179     1.07599    -0.04825
  largest force 8.7 meV/Å
point 10
DAV:  14    -0.550105494312E+03   -0.11937E-06   -0.82533E-07 18765   0.109E-02
   1 F= -.55010549E+03 E0= -.55010549E+03  d E =0.000000E+00  mag=    19.8007
  in kB     -50.42005   -26.18192   -29.11339    -0.00983     1.13152    -0.04751
  largest force 7.9 meV/Å
point 11
DAV:  14    -0.550105518922E+03    0.11564E-06   -0.76844E-07 18720   0.104E-02
   1 F= -.55010552E+03 E0= -.55010552E+03  d E =0.000000E+00  mag=    19.7996
  in kB     -50.42028   -26.14972   -29.10632     0.01046     1.12134    -0.04728
  largest force 6.6 meV/Å
point 12
DAV:  14    -0.550105519219E+03   -0.12104E-06   -0.10035E-06 19170   0.113E-02
   1 F= -.55010552E+03 E0= -.55010552E+03  d E =0.000000E+00  mag=    19.7986
  in kB     -50.44546   -26.20026   -29.13539    -0.00931     1.10690    -0.03226
  largest force 6.0 meV/Å
point 13
DAV:  28    -0.550105526807E+03    0.25913E-06   -0.13835E-05 36885   0.413E-02
   1 F= -.55010553E+03 E0= -.55010553E+03  d E =0.000000E+00  mag=    19.7985
  in kB     -50.65788   -26.43160   -29.35892    -0.03716     1.12096    -0.04611
  largest force 5.1 meV/Å
point 14
DAV:  14    -0.550105519976E+03   -0.40294E-07   -0.53932E-07 20880   0.864E-03
   1 F= -.55010552E+03 E0= -.55010552E+03  d E =0.000000E+00  mag=    19.7987
  in kB     -50.43622   -26.19535   -29.12935    -0.02522     1.11126    -0.04093
  largest force 4.0 meV/Å
point 15
DAV:  14    -0.550105520731E+03   -0.11714E-07   -0.14417E-07 20295   0.442E-03
   1 F= -.55010552E+03 E0= -.55010552E+03  d E =0.000000E+00  mag=    19.7986
  in kB     -50.42799   -26.18777   -29.12008    -0.01834     1.11025    -0.03701
  largest force 3.4 meV/Å
```

The last point's cell, positions and forces are:

```
  volume of cell :      716.54
      direct lattice vectors                 reciprocal lattice vectors
     3.063784500 -0.001508400 -0.000248000     0.326410339  0.032413671  0.008240649
    -1.523938500 15.356513600 -0.040250900     0.000033424  0.065165688  0.016566877
    -0.000010200 -3.874556800 15.240540400     0.000005400  0.000172633  0.065658359

 POSITION                                       TOTAL-FORCE (eV/Angst)
 -----------------------------------------------------------------------------------
      1.57565     -0.75549      4.89249         0.000556     -0.000071      0.000416
      1.58099      8.70394     15.06814        -0.000277      0.000223      0.001643
      0.04820     10.35818      0.24261        -0.000803      0.000429      0.000460
      0.04549      1.57159      4.51442         0.000269     -0.000215      0.000589
      0.04264     -0.19850      2.34991         0.000525      0.000315      0.000972
      1.58133     11.25179      4.98525        -0.000153     -0.001508     -0.000403
      0.04830      8.92751      5.16339        -0.000214     -0.000437     -0.000674
      1.57489      2.06787      1.91437         0.000672      0.000047      0.000531
      0.04416     -1.43507      7.39007         0.000493     -0.000133     -0.000928
      0.04947     12.00295      2.43180        -0.000210     -0.000614      0.000687
      1.58022      9.75889      2.72823        -0.000561     -0.000976     -0.000482
      1.57818      0.93671      7.10178        -0.000038     -0.000123     -0.000039
      0.04339     -2.92727     12.38980         0.000526      0.001571      0.000308
      0.04973     10.45103      7.45255        -0.000050     -0.000261     -0.001848
      1.58004      8.06835      7.66386        -0.000111     -0.002170     -0.001634
      1.57690     -0.63463     12.14822         0.000504      0.000944     -0.000712
      1.57635     -2.18630      9.87663         0.000324      0.000957     -0.001052
      0.04895      9.19199     12.44338        -0.000184      0.000509      0.000987
      1.58018      6.98452     12.93569        -0.000402      0.000319      0.001513
      0.04556      0.15929      9.62698        -0.000098      0.000363     -0.000752
      1.57439     -3.55999     14.98624         0.000583      0.001532      0.000472
      1.58109      9.69527      9.91831        -0.000226      0.000508      0.000360
      0.04814      7.35295     10.31571        -0.000259     -0.001283      0.001089
      0.04343     -1.31263     14.62798         0.000820      0.000775      0.000478
      0.05007     12.57965      6.16844        -0.000036      0.000670      0.000456
      1.58063      2.84623      5.67436        -0.000488      0.000208     -0.000572
      0.04670      6.87646      6.27211        -0.000475      0.000701      0.001192
      1.58265     13.26425      3.65300         0.000520      0.000200      0.000464
      0.04123      3.36332      2.98315        -0.000200      0.000260     -0.000695
      0.04884     13.84846      1.06745         0.000221     -0.000031     -0.000233
      1.57434      3.93750      0.29914        -0.000507     -0.000365     -0.000520
      1.58022     10.52842     13.68576        -0.000389     -0.000267     -0.000157
      1.57953      6.12106      9.01977        -0.000032      0.000747     -0.000426
      0.04985     11.12145     11.13062         0.000248     -0.000729     -0.000374
      1.58445     11.82530      8.64521        -0.000364      0.000132      0.000334
      0.04974      2.16829      8.37272        -0.001037     -0.000019     -0.000035
      0.04463      0.07052      5.98950        -0.000671     -0.000705     -0.000640
      1.58037     11.16386      1.29084         0.000380     -0.001691     -0.000478
      1.57538      0.65913      3.40889        -0.001095     -0.000601     -0.000410
      1.58080      9.68463      6.29772         0.000246      0.000208      0.003424
      0.04361      1.17737      0.82182        -0.001148      0.000578     -0.001148
      0.04871     10.51177      3.80955         0.000715     -0.000810      0.001647
      1.57584     -2.10017     13.52849        -0.000800     -0.000485      0.000133
      0.04850      8.92638      8.79806         0.000218      0.001275      0.000348
      0.04504     -1.38334     11.03555        -0.000872      0.000755     -0.000908
      0.04885      7.82209     13.98287         0.000620     -0.002406     -0.000033
      1.57693     -0.64526      8.52383        -0.001177      0.000435     -0.000519
      1.58011      8.29530     11.40332         0.000266      0.000992     -0.001198
      0.04655      4.60987     15.07945         0.000928     -0.000225     -0.000412
      1.57695      5.84181      3.22558         0.000346      0.000576      0.000432
      0.04613      7.61471      3.69402         0.000463      0.000479     -0.000243
      0.04529      6.26886      1.40766         0.000488      0.000427     -0.000290
      1.57828      8.06989      1.79230         0.000211      0.000261     -0.000162
      1.57747      1.20287     12.76934        -0.001045      0.000193     -0.000313
      1.57744      2.78614     14.74767         0.001283     -0.000295     -0.000213
      0.04534      1.62706     10.92331         0.000248      0.000311     -0.000559
      0.04603      3.14088     12.85631         0.000465     -0.000238      0.000222
      1.57882      5.02296     13.13322         0.000385     -0.000767      0.000093
      1.57814      3.55531     10.99759         0.000133     -0.000090     -0.000635
      0.04718      5.45620     11.24699         0.000267     -0.000381      0.000447
 -----------------------------------------------------------------------------------
    total drift:                               -0.018831     -0.042655      0.007957
```

Strain 4 reversed is ε₁ = −2%.

```
point 1
DAV:  26    -0.550041171516E+03   -0.71015E-06   -0.56951E-06 28275   0.346E-02
   1 F= -.55004117E+03 E0= -.55004117E+03  d E =0.000000E+00  mag=    19.8051
  in kB      35.37665     3.21591     5.75147    -0.05726     1.15918    -0.03778
  largest force 190.4 meV/Å
point 2
DAV:  23    -0.549579215081E+03   -0.23634E-05   -0.41635E-06 24285   0.218E-02
   1 F= -.54957922E+03 E0= -.54957922E+03  d E =0.000000E+00  mag=    19.8878
  in kB      19.26283   -15.35300   -10.40262     0.01349    -3.80423     0.00372
  largest force 1559.1 meV/Å
point 3
DAV:  16    -0.550050709237E+03    0.17936E-05   -0.44928E-06 25995   0.307E-02
   1 F= -.55005071E+03 E0= -.55005071E+03  d E =0.000000E+00  mag=    19.7860
  in kB      26.58847    -6.14941    -1.82926    -0.04287     0.10199    -0.06109
  largest force 386.4 meV/Å
point 4
DAV:  16    -0.550016855236E+03    0.27813E-05   -0.17329E-06 21600   0.193E-02
   1 F= -.55001686E+03 E0= -.55001686E+03  d E =0.000000E+00  mag=    19.7663
  in kB      24.98375    -5.99839    -2.40847     0.00586    -0.66668    -0.01670
  largest force 604.7 meV/Å
point 5
DAV:  14    -0.550070610366E+03    0.63216E-06   -0.26114E-06 23880   0.198E-02
   1 F= -.55007061E+03 E0= -.55007061E+03  d E =0.000000E+00  mag=    19.7914
  in kB      28.64288    -3.41003     0.29070    -0.03399     0.17300    -0.05602
  largest force 117.9 meV/Å
point 6
DAV:  14    -0.550068733046E+03    0.15550E-05   -0.20491E-06 21975   0.160E-02
   1 F= -.55006873E+03 E0= -.55006873E+03  d E =0.000000E+00  mag=    19.7850
  in kB      28.90751    -2.63399     0.34055    -0.01864     0.10848    -0.03823
  largest force 202.8 meV/Å
point 7
DAV:  14    -0.550073848228E+03   -0.21217E-07   -0.17544E-06 21195   0.174E-02
   1 F= -.55007385E+03 E0= -.55007385E+03  d E =0.000000E+00  mag=    19.7899
  in kB      28.42388    -3.32550     0.09594    -0.02775     0.16067    -0.04850
  largest force 38.1 meV/Å
point 8
DAV:  14    -0.550075101012E+03    0.63781E-07   -0.94679E-07 20880   0.134E-02
   1 F= -.55007510E+03 E0= -.55007510E+03  d E =0.000000E+00  mag=    19.7843
  in kB      28.24337    -3.40954    -0.11028    -0.02193     0.05669    -0.04029
  largest force 34.2 meV/Å
point 9
DAV:  14    -0.550076171277E+03   -0.24249E-06   -0.12567E-06 20880   0.140E-02
   1 F= -.55007617E+03 E0= -.55007617E+03  d E =0.000000E+00  mag=    19.7883
  in kB      27.79223    -3.57476    -0.52196    -0.02690    -0.13190    -0.03820
  largest force 37.0 meV/Å
point 10
DAV:  14    -0.550076961764E+03   -0.24073E-06   -0.11839E-06 20880   0.134E-02
   1 F= -.55007696E+03 E0= -.55007696E+03  d E =0.000000E+00  mag=    19.7861
  in kB      27.57161    -3.74652    -0.73756    -0.07223    -0.14910    -0.06472
  largest force 21.4 meV/Å
point 11
DAV:  28    -0.550076969280E+03    0.17973E-05   -0.32466E-06 24720   0.208E-02
   1 F= -.55007697E+03 E0= -.55007697E+03  d E =0.000000E+00  mag=    19.7863
  in kB      27.53930    -3.74784    -0.76681    -0.07559    -0.14933    -0.06630
  largest force 20.2 meV/Å
point 12
DAV:  14    -0.550075874903E+03    0.20674E-06   -0.21541E-06 21495   0.145E-02
   1 F= -.55007587E+03 E0= -.55007587E+03  d E =0.000000E+00  mag=    19.7870
  in kB      26.63965    -3.95603    -1.46581    -0.03988    -0.73498    -0.07560
  largest force 120.2 meV/Å
point 13
DAV:  14    -0.550077497320E+03    0.24760E-06   -0.19061E-06 21555   0.137E-02
   1 F= -.55007750E+03 E0= -.55007750E+03  d E =0.000000E+00  mag=    19.7865
  in kB      27.35467    -3.64646    -0.90458    -0.05546    -0.35361    -0.06544
  largest force 21.1 meV/Å
point 14
DAV:  14    -0.550077337407E+03   -0.12503E-06   -0.15545E-06 20880   0.165E-02
   1 F= -.55007734E+03 E0= -.55007734E+03  d E =0.000000E+00  mag=    19.7848
  in kB      26.81565    -4.08171    -1.41220    -0.02437    -0.74615    -0.06683
  largest force 54.1 meV/Å
point 15
DAV:  14    -0.550072821716E+03    0.28656E-05   -0.21534E-06 21465   0.171E-02
   1 F= -.55007282E+03 E0= -.55007282E+03  d E =0.000000E+00  mag=    19.7851
  in kB      27.06406    -2.76273    -0.68279     0.00854    -0.95603    -0.06944
  largest force 175.0 meV/Å
point 16
DAV:  14    -0.550077250066E+03   -0.13345E-05   -0.21788E-06 21240   0.173E-02
   1 F= -.55007725E+03 E0= -.55007725E+03  d E =0.000000E+00  mag=    19.7882
  in kB      26.73404    -4.12147    -1.43781    -0.03559    -0.68984    -0.06198
  largest force 88.2 meV/Å
point 17
DAV:  14    -0.550077832506E+03    0.29879E-06   -0.11111E-06 20880   0.136E-02
   1 F= -.55007783E+03 E0= -.55007783E+03  d E =0.000000E+00  mag=    19.7858
  in kB      26.86595    -3.99869    -1.31831    -0.02967    -0.75145    -0.07003
  largest force 23.0 meV/Å
point 18
DAV:  14    -0.550077891825E+03   -0.12713E-06   -0.88217E-07 20880   0.127E-02
   1 F= -.55007789E+03 E0= -.55007789E+03  d E =0.000000E+00  mag=    19.7859
  in kB      26.89211    -3.86263    -1.23155    -0.02466    -0.71886    -0.06390
  largest force 28.8 meV/Å
point 19
DAV:  14    -0.550077968821E+03   -0.96392E-07   -0.67130E-07 20865   0.942E-03
   1 F= -.55007797E+03 E0= -.55007797E+03  d E =0.000000E+00  mag=    19.7846
  in kB      26.93835    -3.90783    -1.21154    -0.01005    -0.70344    -0.05232
  largest force 10.7 meV/Å
point 20
DAV:  14    -0.550077977563E+03    0.56170E-08   -0.79001E-07 20715   0.114E-02
   1 F= -.55007798E+03 E0= -.55007798E+03  d E =0.000000E+00  mag=    19.7844
  in kB      26.85470    -3.82763    -1.24080    -0.02035    -0.84861    -0.06247
  largest force 14.7 meV/Å
point 21
DAV:  14    -0.550077969114E+03   -0.82247E-07   -0.85495E-07 20655   0.121E-02
   1 F= -.55007797E+03 E0= -.55007797E+03  d E =0.000000E+00  mag=    19.7846
  in kB      26.97094    -3.87660    -1.18161    -0.01233    -0.70330    -0.05317
  largest force 13.6 meV/Å
point 22
DAV:  25    -0.550077965887E+03    0.26922E-05   -0.26417E-05 45540   0.418E-02
   1 F= -.55007797E+03 E0= -.55007797E+03  d E =0.000000E+00  mag=    19.7843
  in kB      26.44061    -4.34575    -1.71458     0.00042    -0.70370    -0.04793
  largest force 8.7 meV/Å
point 23
DAV:  14    -0.550077973302E+03    0.29372E-06   -0.41684E-07 20880   0.778E-03
   1 F= -.55007797E+03 E0= -.55007797E+03  d E =0.000000E+00  mag=    19.7847
  in kB      26.93708    -3.91120    -1.21724    -0.00389    -0.70601    -0.04886
  largest force 10.8 meV/Å
point 24
DAV:  14    -0.550077971666E+03    0.14501E-06   -0.12033E-07 20745   0.405E-03
   1 F= -.55007797E+03 E0= -.55007797E+03  d E =0.000000E+00  mag=    19.7846
  in kB      26.94934    -3.90078    -1.20395    -0.00738    -0.70520    -0.05052
  largest force 10.1 meV/Å
```

The last point's cell, positions and forces are:

```
  volume of cell :      688.44
      direct lattice vectors                 reciprocal lattice vectors
     2.943636100 -0.001508400 -0.000248000     0.339733208  0.032413673  0.008240649
    -1.464176300 15.356513600 -0.040250900     0.000034788  0.065165688  0.016566877
    -0.000009800 -3.874556800 15.240540400     0.000005620  0.000172633  0.065658359

 POSITION                                       TOTAL-FORCE (eV/Angst)
 -----------------------------------------------------------------------------------
      1.51388     -0.74542      4.89745         0.000028     -0.001599      0.001248
      1.51978      8.71774     15.04858         0.000042     -0.004185     -0.006981
      0.04693     10.33928      0.20669         0.000020     -0.001048     -0.007637
      0.04271      1.60866      4.52011        -0.000177      0.001713      0.002458
      0.04187     -0.20354      2.35369         0.000065     -0.003510      0.002062
      1.52012     11.28394      4.96663         0.000158      0.000849     -0.001401
      0.04665      8.93420      5.15262         0.000639      0.001515     -0.000934
      1.51474      2.08611      1.90925         0.000055      0.002068      0.002469
      0.04206     -1.42686      7.38134         0.000060     -0.000403     -0.000003
      0.04837     12.01918      2.41234        -0.000025      0.002056      0.002639
      1.51889      9.73565      2.70022         0.000126     -0.003052      0.000376
      1.51409      0.98816      7.11106         0.000010      0.000741      0.000952
      0.04152     -2.95210     12.38009         0.000129      0.007066      0.006843
      0.04729     10.47982      7.44249        -0.000008     -0.000146     -0.001527
      1.51758      8.05747      7.64407        -0.000118      0.001012     -0.000824
      1.51461     -0.63329     12.14450        -0.000010     -0.005521      0.003231
      1.51340     -2.20787      9.86106         0.000040      0.000125      0.000184
      0.04685      9.21121     12.42156        -0.000024     -0.004478      0.002207
      1.51824      6.96991     12.89174        -0.000058      0.005484      0.004964
      0.04260      0.17517      9.63643        -0.000060      0.000575      0.000570
      1.51342     -3.57959     14.98306        -0.000020      0.002905     -0.005433
      1.51841      9.71836      9.89491         0.000030     -0.000090     -0.001628
      0.04486      7.35867     10.27208        -0.000054     -0.000021     -0.001576
      0.04244     -1.30423     14.62381        -0.000148     -0.003791     -0.009319
      0.05039     12.60549      6.15747        -0.000188     -0.000357     -0.000246
      1.51506      2.91882      5.70011        -0.000223      0.000580      0.000679
      0.04518      6.86107      6.23838        -0.000624      0.000691     -0.000334
      1.52192     13.28467      3.64726         0.000169     -0.001431      0.000539
      0.04371      3.36699      3.00762        -0.000238     -0.001150      0.001216
      0.04925     13.85389      1.06255         0.000280     -0.001003      0.000553
      1.51399      3.91692      0.34518         0.000227      0.000570      0.000970
      1.51937     10.52734     13.67110        -0.000102     -0.000589     -0.000269
      1.51298      6.09688      8.95060        -0.000371     -0.000080     -0.000334
      0.04782     11.11850     11.11023         0.000182      0.000417      0.000063
      1.51919     11.83229      8.62675        -0.000053     -0.000323      0.001075
      0.04140      2.20728      8.42440        -0.000223     -0.000623      0.001387
      0.04208      0.10896      5.99822         0.000046     -0.000665      0.000633
      1.51929     11.16227      1.27492         0.000039      0.000614     -0.001728
      1.51388      0.67950      3.41785         0.000048      0.000045      0.001474
      1.51894      9.70597      6.28306         0.000265      0.001253     -0.000334
      0.04251      1.17619      0.82019         0.000003     -0.000696     -0.002108
      0.04757     10.52567      3.79458        -0.000085      0.000947     -0.002563
      1.51404     -2.10757     13.51984         0.000209      0.000777     -0.002436
      0.04592      8.92689      8.77351        -0.000178     -0.000343     -0.000938
      0.04244     -1.40101     11.02042         0.000030     -0.001660      0.001405
      0.04723      7.82578     13.96521         0.000059     -0.000802     -0.000455
      1.51393     -0.63362      8.52191        -0.000081      0.001067     -0.000243
      1.51762      8.30193     11.37570        -0.000042      0.000491      0.000604
      0.04573      4.59123     15.05461         0.000077      0.001241      0.000732
      1.51677      5.77206      3.44307         0.000184     -0.000345      0.002500
      0.04596      7.62781      3.70304         0.000088      0.000485     -0.000359
      0.04490      6.17341      1.55344         0.000015     -0.000116      0.001937
      1.51774      8.03873      1.77641        -0.000074      0.001624      0.000366
      1.51545      1.15121     12.86795         0.000049     -0.000255      0.000396
      1.51661      2.70209     14.83383         0.000132     -0.000008      0.000735
      0.04366      1.60133     10.96536        -0.000133      0.000058     -0.000071
      0.04451      3.10280     12.89063        -0.000051      0.000164      0.000285
      1.51712      5.01864     13.09676         0.000043     -0.000228      0.000477
      1.51610      3.56891     10.96184        -0.000092      0.000278      0.000406
      0.04470      5.49229     11.19366        -0.000085      0.001106      0.001043
 -----------------------------------------------------------------------------------
    total drift:                               -0.013997     -0.003885      0.014404
```

Strain 5 is ε₂ = 2%.

```
point 1
DAV:  25    -0.550053551866E+03    0.19281E-05   -0.27693E-05 45060   0.438E-02
   1 F= -.55005355E+03 E0= -.55005355E+03  d E =0.000000E+00  mag=    19.8214
  in kB     -32.57246   -61.87273   -31.26180    -0.04773    -2.90511    -0.03618
  largest force 260.1 meV/Å
point 2
DAV:  17    -0.550132684207E+03   -0.25936E-06   -0.28833E-06 22815   0.239E-02
   1 F= -.55013268E+03 E0= -.55013268E+03  d E =0.000000E+00  mag=    19.8006
  in kB     -24.49209   -42.36252   -23.65114    -0.01687    -3.35888    -0.04859
  largest force 40.0 meV/Å
point 3
DAV:  12    -0.550133637842E+03    0.16263E-05   -0.28073E-06 20940   0.223E-02
   1 F= -.55013364E+03 E0= -.55013364E+03  d E =0.000000E+00  mag=    19.8083
  in kB     -25.14859   -43.36305   -24.33566    -0.02977    -3.35304    -0.06101
  largest force 17.5 meV/Å
point 4
DAV:  10    -0.550133657173E+03    0.23746E-05   -0.27299E-05 48630   0.352E-02
   1 F= -.55013366E+03 E0= -.55013366E+03  d E =0.000000E+00  mag=    19.8113
  in kB     -25.26525   -43.90308   -24.47812     0.08098    -3.03185    -0.01710
  largest force 13.8 meV/Å
point 5
DAV:  14    -0.550133823990E+03   -0.19936E-07   -0.95505E-07 19290   0.130E-02
   1 F= -.55013382E+03 E0= -.55013382E+03  d E =0.000000E+00  mag=    19.8093
  in kB     -24.96870   -43.33172   -24.17834     0.00832    -3.20045    -0.03304
  largest force 9.0 meV/Å
point 6
DAV:  14    -0.550133792144E+03    0.30268E-08   -0.11013E-06 20040   0.144E-02
   1 F= -.55013379E+03 E0= -.55013379E+03  d E =0.000000E+00  mag=    19.8109
  in kB     -25.01387   -43.53025   -24.21022     0.04125    -3.09070    -0.02417
  largest force 7.6 meV/Å
point 7
DAV:  14    -0.550133801845E+03   -0.82335E-07   -0.90907E-07 19500   0.126E-02
   1 F= -.55013380E+03 E0= -.55013380E+03  d E =0.000000E+00  mag=    19.8113
  in kB     -25.01031   -43.49047   -24.21842     0.02964    -3.15354    -0.03859
  largest force 7.8 meV/Å
point 8
DAV:  14    -0.550133815033E+03    0.79599E-08   -0.92604E-07 19185   0.126E-02
   1 F= -.55013382E+03 E0= -.55013382E+03  d E =0.000000E+00  mag=    19.8108
  in kB     -25.02890   -43.45745   -24.21981     0.02194    -3.12425    -0.03015
  largest force 6.0 meV/Å
point 9
DAV:  26    -0.550133822517E+03    0.13361E-05   -0.56910E-06 28425   0.369E-02
   1 F= -.55013382E+03 E0= -.55013382E+03  d E =0.000000E+00  mag=    19.8105
  in kB     -25.34594   -43.72442   -24.53934     0.02051    -3.11757    -0.03085
  largest force 2.8 meV/Å
point 10
DAV:  14    -0.550133815263E+03   -0.20445E-07   -0.94611E-07 20880   0.135E-02
   1 F= -.55013382E+03 E0= -.55013382E+03  d E =0.000000E+00  mag=    19.8108
  in kB     -25.08163   -43.47059   -24.29308    -0.00269    -3.26160    -0.04247
  largest force 5.5 meV/Å
point 11
DAV:  14    -0.550133822929E+03   -0.49869E-07   -0.84854E-07 20880   0.128E-02
   1 F= -.55013382E+03 E0= -.55013382E+03  d E =0.000000E+00  mag=    19.8110
  in kB     -25.05861   -43.50290   -24.25300     0.01213    -3.14096    -0.03602
  largest force 5.2 meV/Å
point 12
DAV:  14    -0.550133845651E+03   -0.53871E-07   -0.70525E-07 19305   0.109E-02
   1 F= -.55013385E+03 E0= -.55013385E+03  d E =0.000000E+00  mag=    19.8108
  in kB     -25.00530   -43.35687   -24.21143     0.02646    -3.19023    -0.03105
  largest force 5.8 meV/Å
point 13
DAV:  14    -0.550133820838E+03   -0.55894E-07   -0.84057E-07 19050   0.124E-02
   1 F= -.55013382E+03 E0= -.55013382E+03  d E =0.000000E+00  mag=    19.8113
  in kB     -25.10171   -43.53446   -24.31768     0.00455    -3.23968    -0.04080
  largest force 6.5 meV/Å
point 14
DAV:  14    -0.550133839339E+03   -0.76994E-07   -0.68790E-07 18720   0.108E-02
   1 F= -.55013384E+03 E0= -.55013384E+03  d E =0.000000E+00  mag=    19.8110
  in kB     -25.03425   -43.42853   -24.23942     0.02174    -3.17120    -0.03263
  largest force 5.3 meV/Å
point 15
DAV:  14    -0.550133840060E+03   -0.18801E-07   -0.15498E-07 18720   0.496E-03
   1 F= -.55013384E+03 E0= -.55013384E+03  d E =0.000000E+00  mag=    19.8110
  in kB     -25.04931   -43.43889   -24.25370     0.02188    -3.17219    -0.03258
  largest force 3.2 meV/Å
```

The last point's cell, positions and forces are:

```
  volume of cell :      716.54
      direct lattice vectors                 reciprocal lattice vectors
     3.003710300 -0.001538600 -0.000248000     0.332938545  0.031778109  0.008240649
    -1.494057400 15.663643900 -0.040250900     0.000034093  0.063887929  0.016566877
    -0.000010000 -3.952047900 15.240540400     0.000005508  0.000169248  0.065658359

 POSITION                                       TOTAL-FORCE (eV/Angst)
 -----------------------------------------------------------------------------------
      1.54396     -0.79551      4.89834         0.000279      0.000938     -0.000277
      1.55057      8.87034     15.04915        -0.000141      0.000016      0.000046
      0.04780     10.56620      0.20619        -0.000118      0.000397      0.000538
      0.04258      1.55733      4.52868         0.000226      0.000870      0.000661
      0.04216     -0.22347      2.35428         0.000242      0.000651      0.000536
      1.55075     11.49060      4.96473        -0.000076      0.000718     -0.000431
      0.04760      9.14913      5.14852         0.000194      0.000512     -0.001072
      1.54515      2.07548      1.93747         0.000147      0.000777     -0.000354
      0.04218     -1.47956      7.40248         0.000196      0.000098     -0.000167
      0.04892     12.23879      2.40908        -0.000039      0.000807     -0.001054
      1.54980      9.95987      2.69486        -0.000047      0.001041     -0.000938
      1.54474      0.91386      7.11344         0.000187      0.000062      0.000127
      0.04157     -2.98595     12.40573         0.000131     -0.000823      0.000806
      0.04902     10.68884      7.44705        -0.000128     -0.000429      0.000102
      1.54962      8.28454      7.65472        -0.000347     -0.000027     -0.000871
      1.54457     -0.65377     12.18613         0.000058     -0.000134      0.000680
      1.54400     -2.23196      9.89691         0.000167     -0.000089      0.000147
      0.04859      9.38077     12.43501        -0.000220     -0.001131     -0.000050
      1.54922      7.12648     12.89895        -0.000146     -0.000958      0.000877
      0.04311      0.13801      9.65479         0.000165     -0.000400      0.000624
      1.54352     -3.64403     14.99573         0.000151      0.000169      0.000734
      1.55069      9.91652      9.91162        -0.000244     -0.001174      0.000329
      0.04746      7.54976     10.28517        -0.000300     -0.001837      0.000021
      0.04317     -1.36497     14.65894         0.000240     -0.001001     -0.000138
      0.04949     12.83299      6.16326         0.000607      0.000907     -0.000413
      1.54323      2.83292      5.69939        -0.000241      0.001372      0.000126
      0.04679      7.09722      6.24922        -0.000246     -0.000018     -0.000463
      1.55102     13.52479      3.63655        -0.000046      0.000579      0.000523
      0.04491      3.40071      3.00329        -0.000393      0.001164      0.000501
      0.05004     14.11601      1.05592        -0.000016      0.000235     -0.000081
      1.54725      4.00715      0.30215        -0.000074     -0.000829     -0.000283
      1.55012     10.73416     13.68976        -0.000156     -0.000560      0.000022
      1.54750      6.31511      8.98811        -0.000070     -0.000980     -0.000443
      0.04834     11.34964     11.14558        -0.000129     -0.000495      0.000856
      1.55315     12.07563      8.65490         0.000267      0.000115      0.000383
      0.04238      2.14158      8.39856        -0.000365     -0.000197     -0.000029
      0.04287      0.03589      6.00144         0.000798      0.001218      0.000788
      1.55036     11.38703      1.26528        -0.000086      0.003134     -0.000818
      1.54459      0.64638      3.41863         0.000696      0.002501      0.001103
      1.54988      9.92307      6.28116        -0.000192      0.000789     -0.002060
      0.04211      1.18165      0.83723         0.000699      0.001627     -0.000614
      0.04857     10.73679      3.78354        -0.000089      0.002031     -0.001706
      1.54399     -2.15391     13.54763         0.000579     -0.000903     -0.000173
      0.04870      9.14542      8.79149        -0.000649     -0.002028     -0.000913
      0.04198     -1.41416     11.06193         0.000244     -0.001886      0.000197
      0.04767      7.97626     13.96195        -0.000234     -0.000278      0.000236
      1.54453     -0.68391      8.54767         0.000482     -0.001314      0.001111
      1.55035      8.47307     11.39197        -0.000476     -0.003026     -0.000084
      0.04669      4.72372     15.04869        -0.000151     -0.000222     -0.000173
      1.54765      5.96385      3.31177        -0.000087     -0.000330      0.000508
      0.04673      7.80681      3.69128        -0.000155     -0.000479     -0.000602
      0.04582      6.39412      1.46152        -0.000137      0.000280      0.000851
      1.54863      8.24386      1.77748        -0.000211      0.000056     -0.000314
      1.54623      1.20492     12.80988         0.000067      0.000066      0.000084
      1.54754      2.83698     14.76937        -0.000247      0.000493      0.000328
      0.04459      1.64573     10.94036        -0.000061     -0.000881      0.000456
      0.04554      3.19297     12.84686        -0.000107     -0.000487      0.000871
      1.54841      5.13321     13.08307        -0.000203      0.000254     -0.000743
      1.54740      3.64146     10.95053        -0.000167     -0.000436      0.000325
      0.04650      5.58244     11.19799        -0.000025     -0.000525     -0.000232
 -----------------------------------------------------------------------------------
    total drift:                                0.002808      0.018619      0.000828
```

Strain 5 reversed is ε₂ = −2%.

```
point 1
DAV:  31    -0.550044763132E+03    0.22694E-05   -0.14603E-06 22410   0.159E-02
   1 F= -.55004476E+03 E0= -.55004476E+03  d E =0.000000E+00  mag=    19.8043
  in kB       4.29058    35.61201     2.19774    -0.04170     2.25554    -0.05043
  largest force 273.8 meV/Å
point 2
DAV:  17    -0.549707521765E+03   -0.21090E-05   -0.24017E-05 32280   0.537E-02
   1 F= -.54970752E+03 E0= -.54970752E+03  d E =0.000000E+00  mag=    19.7652
  in kB      -8.13148     7.39442   -12.34090    -0.10641     2.08850    -0.05181
  largest force 1736.5 meV/Å
point 3
DAV:  18    -0.550086210360E+03    0.17012E-05   -0.19604E-05 32985   0.275E-02
   1 F= -.55008621E+03 E0= -.55008621E+03  d E =0.000000E+00  mag=    19.8027
  in kB      -3.86078    19.39617    -5.09468    -0.04318     3.04702    -0.04922
  largest force 304.4 meV/Å
point 4
DAV:  18    -0.550040819879E+03    0.64784E-06   -0.22939E-06 21840   0.168E-02
   1 F= -.55004082E+03 E0= -.55004082E+03  d E =0.000000E+00  mag=    19.7650
  in kB      -3.50425    13.94859    -5.02283     0.04205     4.01041     0.04099
  largest force 770.6 meV/Å
point 5
DAV:  15    -0.550108740279E+03   -0.48593E-06   -0.69367E-06 27165   0.270E-02
   1 F= -.55010874E+03 E0= -.55010874E+03  d E =0.000000E+00  mag=    19.7984
  in kB      -2.57641    20.89429    -3.99583    -0.01572     3.25014    -0.03907
  largest force 143.5 meV/Å
point 6
DAV:  16    -0.550114617362E+03    0.20613E-05   -0.14096E-06 21015   0.172E-02
   1 F= -.55011462E+03 E0= -.55011462E+03  d E =0.000000E+00  mag=    19.8097
  in kB      -2.09184    20.47158    -3.81293    -0.02116     3.33040    -0.03248
  largest force 141.7 meV/Å
point 7
DAV:  16    -0.550116821182E+03    0.29720E-05   -0.24652E-06 21180   0.193E-02
   1 F= -.55011682E+03 E0= -.55011682E+03  d E =0.000000E+00  mag=    19.8140
  in kB      -3.07089    17.15350    -4.91792     0.03378     4.18393     0.04511
  largest force 87.6 meV/Å
point 8
DAV:  14    -0.550119009329E+03    0.24211E-06   -0.20114E-06 21270   0.168E-02
   1 F= -.55011901E+03 E0= -.55011901E+03  d E =0.000000E+00  mag=    19.8151
  in kB      -2.95557    18.23472    -4.74394     0.00458     3.92089     0.00256
  largest force 56.7 meV/Å
point 9
DAV:  14    -0.550118658621E+03    0.51368E-08   -0.13079E-06 20880   0.159E-02
   1 F= -.55011866E+03 E0= -.55011866E+03  d E =0.000000E+00  mag=    19.8141
  in kB      -2.74664    18.54249    -4.53815     0.04490     4.06324     0.06281
  largest force 64.5 meV/Å
point 10
DAV:  27    -0.550119004363E+03   -0.20725E-05   -0.83900E-06 25755   0.385E-02
   1 F= -.55011900E+03 E0= -.55011900E+03  d E =0.000000E+00  mag=    19.8166
  in kB      -3.20480    18.02909    -4.98744     0.08413     3.92951     0.03683
  largest force 55.1 meV/Å
point 11
DAV:  14    -0.550119545784E+03    0.15953E-06   -0.11533E-06 20880   0.132E-02
   1 F= -.55011955E+03 E0= -.55011955E+03  d E =0.000000E+00  mag=    19.8167
  in kB      -2.88108    18.13425    -4.66483     0.04772     4.06875     0.05690
  largest force 32.0 meV/Å
point 12
DAV:  14    -0.550119649116E+03    0.25619E-06   -0.10213E-06 20880   0.135E-02
   1 F= -.55011965E+03 E0= -.55011965E+03  d E =0.000000E+00  mag=    19.8165
  in kB      -2.82516    18.42061    -4.60565     0.01438     3.91542     0.02693
  largest force 22.3 meV/Å
point 13
DAV:  14    -0.550119624042E+03   -0.12407E-06   -0.11251E-06 20880   0.136E-02
   1 F= -.55011962E+03 E0= -.55011962E+03  d E =0.000000E+00  mag=    19.8180
  in kB      -2.87698    18.15897    -4.66378     0.04809     4.13554     0.03931
  largest force 20.8 meV/Å
point 14
DAV:  14    -0.550119694024E+03    0.52241E-08   -0.99085E-07 20520   0.133E-02
   1 F= -.55011969E+03 E0= -.55011969E+03  d E =0.000000E+00  mag=    19.8174
  in kB      -2.89580    18.18468    -4.70173     0.01664     3.92988     0.03160
  largest force 11.9 meV/Å
point 15
DAV:  14    -0.550119642963E+03    0.18867E-06   -0.95946E-07 20880   0.131E-02
   1 F= -.55011964E+03 E0= -.55011964E+03  d E =0.000000E+00  mag=    19.8172
  in kB      -2.84495    18.28580    -4.61097     0.02839     4.08689     0.04142
  largest force 20.3 meV/Å
point 16
DAV:  32    -0.550119693028E+03    0.27507E-06   -0.40471E-06 23460   0.169E-02
   1 F= -.55011969E+03 E0= -.55011969E+03  d E =0.000000E+00  mag=    19.8179
  in kB      -2.91252    18.16907    -4.71794     0.03601     3.92867     0.03949
  largest force 7.9 meV/Å
point 17
DAV:  14    -0.550119685507E+03    0.11334E-06   -0.88617E-07 20880   0.127E-02
   1 F= -.55011969E+03 E0= -.55011969E+03  d E =0.000000E+00  mag=    19.8179
  in kB      -2.82371    18.34674    -4.57826     0.04589     4.10803     0.04646
  largest force 13.8 meV/Å
point 18
DAV:  14    -0.550119713470E+03   -0.80923E-07   -0.86429E-07 20640   0.129E-02
   1 F= -.55011971E+03 E0= -.55011971E+03  d E =0.000000E+00  mag=    19.8177
  in kB      -2.81961    18.36097    -4.60251     0.02292     3.95803     0.03260
  largest force 8.0 meV/Å
point 19
DAV:  14    -0.550119651704E+03   -0.21410E-06   -0.84803E-07 20880   0.126E-02
   1 F= -.55011965E+03 E0= -.55011965E+03  d E =0.000000E+00  mag=    19.8183
  in kB      -2.99662    18.00249    -4.80160     0.02697     4.04057     0.04006
  largest force 23.6 meV/Å
point 20
DAV:  14    -0.550119730397E+03   -0.67084E-08   -0.61419E-07 19935   0.104E-02
   1 F= -.55011973E+03 E0= -.55011973E+03  d E =0.000000E+00  mag=    19.8176
  in kB      -2.86713    18.27566    -4.64534     0.02914     4.01262     0.03818
  largest force 13.6 meV/Å
point 21
DAV:  14    -0.550119692728E+03   -0.10247E-06   -0.73494E-07 19170   0.107E-02
   1 F= -.55011969E+03 E0= -.55011969E+03  d E =0.000000E+00  mag=    19.8174
  in kB      -2.91172    18.16626    -4.71753     0.02378     3.93090     0.03526
  largest force 7.5 meV/Å
point 22
DAV:  14    -0.550119693465E+03   -0.96508E-07   -0.19151E-07 18720   0.498E-03
   1 F= -.55011969E+03 E0= -.55011969E+03  d E =0.000000E+00  mag=    19.8174
  in kB      -2.91433    18.16311    -4.72039     0.02146     3.92989     0.03420
  largest force 5.9 meV/Å
```

The last point's cell, positions and forces are:

```
  volume of cell :      688.44
      direct lattice vectors                 reciprocal lattice vectors
     3.003710300 -0.001478200 -0.000248000     0.332938545  0.033075175  0.008240649
    -1.494057400 15.049383300 -0.040250900     0.000034092  0.066495600  0.016566877
    -0.000010000 -3.797065700 15.240540400     0.000005508  0.000176156  0.065658359

 POSITION                                       TOTAL-FORCE (eV/Angst)
 -----------------------------------------------------------------------------------
      1.54313     -0.71476      4.89051        -0.000231      0.000058     -0.000111
      1.55014      8.55210     15.06744         0.000158     -0.005305      0.000725
      0.04719     10.13515      0.24969         0.000221      0.003814      0.002670
      0.04467      1.61107      4.50215         0.000080      0.000237     -0.000748
      0.04224     -0.18489      2.34566        -0.000188      0.001722     -0.002177
      1.54992     11.04496      4.98997         0.000143     -0.001033     -0.000360
      0.04727      8.71581      5.17978         0.000196      0.001011      0.000672
      1.54569      2.07007      1.88399         0.000039     -0.002649     -0.003900
      0.04112     -1.39040      7.36652        -0.000100      0.000339      0.000667
      0.04813     11.78646      2.43766         0.000142     -0.004016     -0.003678
      1.54896      9.53781      2.73996         0.000179      0.002888     -0.001542
      1.54659      1.00227      7.09299         0.000236      0.000959     -0.000305
      0.04134     -2.89116     12.36360        -0.000233      0.002579      0.002093
      0.04906     10.24491      7.45011         0.000075      0.000101      0.001498
      1.55007      7.84931      7.66445        -0.000331      0.000586      0.001065
      1.54502     -0.61670     12.09547         0.000111     -0.002203      0.003955
      1.54362     -2.16625      9.83728         0.000092      0.001137      0.001209
      0.04864      9.02619     12.43180        -0.000014     -0.002028      0.001137
      1.54898      6.83184     12.93124         0.000070      0.001110      0.002049
      0.04442      0.18996      9.59871         0.000281      0.000279      0.000949
      1.54423     -3.49427     14.96935        -0.000270      0.003476      0.000029
      1.55044      9.50662      9.89969        -0.000103     -0.000381      0.000808
      0.04782      7.17953     10.30325        -0.000039      0.000294      0.000143
      0.04415     -1.24955     14.58859        -0.000460     -0.004921     -0.003275
      0.04802     12.34654      6.16456         0.000314      0.001606      0.000993
      1.54760      2.91878      5.67039        -0.000441     -0.000023     -0.003080
      0.04968      6.64999      6.26707        -0.000073     -0.000609     -0.000226
      1.55039     13.02042      3.66389         0.000257      0.000299     -0.000940
      0.04455      3.32119      2.98230        -0.000000      0.002117     -0.004187
      0.04989     13.58571      1.06983         0.000131      0.000256     -0.000203
      1.54906      3.85064      0.33360        -0.001568     -0.002969     -0.002221
      1.55216     10.32332     13.66739        -0.000228     -0.001071     -0.000025
      1.55036      5.91542      8.99351         0.000229     -0.000053      0.000236
      0.04679     10.89404     11.09743        -0.000088      0.000271      0.000725
      1.55357     11.58337      8.61623         0.001208      0.001323      0.001046
      0.04343      2.22403      8.39266        -0.000054      0.000498     -0.000691
      0.04349      0.13376      5.98202         0.000344      0.001441     -0.001132
      1.54973     10.94355      1.30604         0.000285     -0.000518     -0.000813
      1.54605      0.68338      3.40478         0.000073     -0.000070     -0.002550
      1.54995      9.47277      6.30290         0.000494      0.001372      0.000017
      0.04303      1.16870      0.80036        -0.000269     -0.001294     -0.003443
      0.04773     10.30318      3.82401         0.000482      0.000488     -0.001648
      1.54438     -2.05024     13.49641        -0.000838     -0.003638     -0.002111
      0.04867      8.71596      8.78728         0.000028      0.000811      0.001692
      0.04184     -1.37385     10.98669        -0.000372      0.001145      0.001727
      0.04742      7.67204     13.99034         0.000183     -0.001517      0.003369
      1.54491     -0.60036      8.49209         0.000095      0.001590      0.000918
      1.55027      8.12844     11.39361         0.000045     -0.000537      0.002617
      0.04512      4.47977     15.09897        -0.000055     -0.000144      0.000375
      1.54603      5.65653      3.36210         0.000122      0.000310      0.002397
      0.04484      7.44458      3.71364        -0.000027      0.000950     -0.000522
      0.04427      6.05618      1.49903        -0.000068     -0.000358      0.000918
      1.54696      7.86714      1.80145         0.000024     -0.000736      0.000775
      1.54538      1.14673     12.82550        -0.000178     -0.000438     -0.000092
      1.54590      2.65611     14.80378         0.000031      0.000049      0.001182
      0.04393      1.57563     10.94294        -0.000036      0.000741     -0.000916
      0.04437      3.05035     12.88680         0.000033      0.000096      0.000813
      1.54723      4.90549     13.15828        -0.000040     -0.000014      0.000570
      1.54653      3.48246     10.99090         0.000016      0.000150      0.000569
      0.04595      5.35772     11.25476        -0.000115      0.000419      0.000287
 -----------------------------------------------------------------------------------
    total drift:                                0.026132     -0.037043     -0.007363
```

Strain 6 is ε₃ = 2%.

```
point 1
DAV:  27    -0.550046304459E+03   -0.12260E-05   -0.83496E-06 30195   0.439E-02
   1 F= -.55004630E+03 E0= -.55004630E+03  d E =0.000000E+00  mag=    19.7909
  in kB     -34.25351   -30.76478   -64.09905    -0.01430     0.75143    -0.00781
  largest force 182.2 meV/Å
point 2
DAV:  14    -0.550093497004E+03   -0.86031E-07   -0.12841E-05 34995   0.336E-02
   1 F= -.55009350E+03 E0= -.55009350E+03  d E =0.000000E+00  mag=    19.7779
  in kB     -28.43377   -24.49781   -53.34381    -0.01711     4.25178    -0.01920
  largest force 49.6 meV/Å
point 3
DAV:  12    -0.550094479000E+03   -0.25570E-05   -0.51425E-06 24495   0.238E-02
   1 F= -.55009448E+03 E0= -.55009448E+03  d E =0.000000E+00  mag=    19.7741
  in kB     -28.22335   -24.08256   -53.32952    -0.10394     4.29122    -0.14083
  largest force 35.1 meV/Å
point 4
DAV:  10    -0.550094953588E+03   -0.78112E-06   -0.26957E-05 46065   0.396E-02
   1 F= -.55009495E+03 E0= -.55009495E+03  d E =0.000000E+00  mag=    19.7686
  in kB     -28.22947   -24.19524   -53.13085     0.04073     4.29778     0.02206
  largest force 15.6 meV/Å
point 5
DAV:  14    -0.550095129083E+03    0.18146E-06   -0.92027E-07 19575   0.126E-02
   1 F= -.55009513E+03 E0= -.55009513E+03  d E =0.000000E+00  mag=    19.7668
  in kB     -28.05416   -24.18894   -52.82774     0.06234     4.30943     0.01246
  largest force 9.9 meV/Å
point 6
DAV:  14    -0.550095135534E+03   -0.76863E-07   -0.10603E-06 20580   0.137E-02
   1 F= -.55009514E+03 E0= -.55009514E+03  d E =0.000000E+00  mag=    19.7638
  in kB     -28.00835   -24.05885   -52.79272     0.01671     4.20938    -0.02025
  largest force 12.6 meV/Å
point 7
DAV:  14    -0.550095240141E+03   -0.11816E-06   -0.11620E-06 19650   0.151E-02
   1 F= -.55009524E+03 E0= -.55009524E+03  d E =0.000000E+00  mag=    19.7623
  in kB     -28.03111   -24.16267   -52.75407     0.04938     4.37062     0.00049
  largest force 8.2 meV/Å
point 8
DAV:  14    -0.550095214493E+03    0.12660E-07   -0.80323E-07 18975   0.121E-02
   1 F= -.55009521E+03 E0= -.55009521E+03  d E =0.000000E+00  mag=    19.7615
  in kB     -28.06186   -24.18185   -52.83134     0.04519     4.23716     0.01230
  largest force 7.7 meV/Å
point 9
DAV:  14    -0.550095263324E+03   -0.15271E-06   -0.95368E-07 19080   0.128E-02
   1 F= -.55009526E+03 E0= -.55009526E+03  d E =0.000000E+00  mag=    19.7605
  in kB     -28.00499   -24.19785   -52.72753     0.03921     4.26254    -0.01472
  largest force 6.4 meV/Å
point 10
DAV:  31    -0.550095265910E+03    0.91772E-06   -0.15272E-06 22695   0.160E-02
   1 F= -.55009527E+03 E0= -.55009527E+03  d E =0.000000E+00  mag=    19.7604
  in kB     -28.03907   -24.23428   -52.76322     0.06056     4.26882    -0.00330
  largest force 4.6 meV/Å
point 11
DAV:  14    -0.550095265205E+03    0.50932E-08   -0.53290E-07 20880   0.663E-03
   1 F= -.55009527E+03 E0= -.55009527E+03  d E =0.000000E+00  mag=    19.7604
  in kB     -28.02279   -24.22357   -52.74533     0.05375     4.26541    -0.00693
  largest force 4.8 meV/Å
```

The last point's cell, positions and forces are:

```
  volume of cell :      716.54
      direct lattice vectors                 reciprocal lattice vectors
     3.003710300 -0.001508400 -0.000253000     0.332938545  0.032413672  0.008079067
    -1.494057400 15.356513600 -0.041055900     0.000034093  0.065165688  0.016242036
    -0.000010000 -3.874556800 15.545351200     0.000005509  0.000172633  0.064370940

 POSITION                                       TOTAL-FORCE (eV/Angst)
 -----------------------------------------------------------------------------------
      1.54387     -0.75388      4.99056        -0.000792      0.000320     -0.001124
      1.55026      8.70477     15.36919         0.000132     -0.001759     -0.000010
      0.04752     10.35450      0.25674         0.000059     -0.001325      0.000015
      0.04309      1.58091      4.57451        -0.000140      0.003451     -0.002721
      0.04257     -0.19791      2.39669        -0.000287     -0.000200     -0.001298
      1.55064     11.25903      5.07235        -0.000146     -0.000029      0.000375
      0.04807      8.92647      5.28483        -0.001550      0.000087     -0.000500
      1.54591      2.07197      1.92705        -0.000113      0.000418     -0.002540
      0.04207     -1.44286      7.54250        -0.000225     -0.000662      0.002877
      0.04836     12.00830      2.47198        -0.000236     -0.000903     -0.000579
      1.54959      9.75918      2.78955        -0.000230     -0.000609      0.000545
      1.54518      0.94236      7.22213         0.000069      0.001909      0.002045
      0.04146     -2.93492     12.64506         0.000119      0.000047     -0.001522
      0.04905     10.46201      7.59919        -0.000025      0.000476      0.001017
      1.55014      8.07041      7.84831         0.000574     -0.000141      0.001057
      1.54441     -0.64456     12.37359         0.000411     -0.000587      0.000506
      1.54364     -2.19709     10.07925         0.000283      0.001097      0.000730
      0.04840      9.19481     12.69495         0.000368     -0.000665      0.000386
      1.54896      6.97983     13.21163         0.000189     -0.001042      0.000157
      0.04318      0.15928      9.80454         0.000320     -0.000021      0.002145
      1.54407     -3.56382     15.29015         0.000071     -0.000774     -0.000993
      1.55042      9.69542     10.11228         0.000495     -0.000989      0.001178
      0.04715      7.35210     10.55709         0.000354     -0.000607      0.000584
      0.04339     -1.31439     14.90338         0.000141     -0.000620     -0.001288
      0.04912     12.59079      6.28032         0.000516      0.001263      0.001128
      1.54363      2.84141      5.77598         0.000456     -0.001508     -0.000294
      0.05062      6.88641      6.41748        -0.000095     -0.001113     -0.000156
      1.54917     13.27658      3.71439        -0.001345      0.000794      0.000091
      0.04641      3.36128      3.02984        -0.000721      0.000781     -0.000336
      0.04958     13.85298      1.08632        -0.000333      0.000569      0.001123
      1.54729      3.93043      0.29928        -0.000049     -0.001200      0.000097
      1.55165     10.52783     13.96542        -0.000067      0.000542     -0.000126
      1.54740      6.12977      9.22909        -0.000703      0.000068      0.000010
      0.04771     11.11660     11.36279         0.000115      0.000251     -0.000264
      1.55200     11.82938      8.81527         0.000143      0.000818      0.000140
      0.04261      2.15894      8.54217        -0.000608     -0.000010     -0.001214
      0.04317      0.07120      6.10328        -0.000209      0.000619     -0.000054
      1.55008     11.16437      1.32636         0.000069      0.000572      0.000366
      1.54530      0.66407      3.46838        -0.000001     -0.001587      0.002990
      1.55032      9.70136      6.42195        -0.000461      0.001265      0.000303
      0.04262      1.18016      0.82789         0.000279     -0.000569      0.002013
      0.04832     10.51858      3.88728         0.000398     -0.000542      0.001171
      1.54410     -2.09937     13.78995         0.000178      0.000042      0.000536
      0.04865      8.94598      8.97247         0.000539      0.000733     -0.000246
      0.04176     -1.39514     11.24497         0.000229     -0.000639     -0.002546
      0.04743      7.81885     14.28065         0.000151     -0.001153     -0.000691
      1.54455     -0.65426      8.68717         0.000285      0.002223     -0.004263
      1.54998      8.29106     11.64936         0.000393      0.000261     -0.001488
      0.04629      4.60272     15.40821         0.000067      0.000649     -0.000057
      1.54753      5.84655      3.26772         0.000131     -0.000309      0.002852
      0.04643      7.62299      3.80437        -0.000011     -0.001327     -0.001403
      0.04558      6.26119      1.41486         0.000037      0.000262     -0.000315
      1.54833      8.06703      1.85809        -0.000117      0.001441     -0.000173
      1.54589      1.18085     13.01892         0.000080     -0.000472     -0.000443
      1.54715      2.76264     15.01689        -0.000062     -0.000040      0.000203
      0.04421      1.61476     11.12658         0.000148     -0.000349     -0.001433
      0.04511      3.12658     13.09118         0.000127     -0.000278      0.000647
      1.54798      5.01736     13.41349         0.000111      0.000443      0.000760
      1.54696      3.56861     11.20503         0.000202     -0.000101     -0.000406
      0.04603      5.47976     11.50061         0.000285      0.000732      0.000439
 -----------------------------------------------------------------------------------
    total drift:                                0.001158      0.016957     -0.008680
```

Strain 6 reversed is ε₃ = −2%.

```
point 1
DAV:  31    -0.550036669161E+03    0.88746E-06   -0.13517E-06 22530   0.159E-02
   1 F= -.55003667E+03 E0= -.55003667E+03  d E =0.000000E+00  mag=    19.8494
  in kB       7.00120     2.19186    36.51279    -0.06877    -1.33921    -0.04577
  largest force 191.4 meV/Å
point 2
DAV:  22    -0.549267239551E+03    0.75190E-07   -0.40074E-06 25785   0.197E-02
   1 F= -.54926724E+03 E0= -.54926724E+03  d E =0.000000E+00  mag=    20.0693
  in kB      -6.46400   -18.04898    19.18109    -0.08568    -6.26467    -0.03756
  largest force 1648.0 meV/Å
point 3
DAV:  18    -0.550043345416E+03    0.17210E-05   -0.24357E-06 23325   0.188E-02
   1 F= -.55004335E+03 E0= -.55004335E+03  d E =0.000000E+00  mag=    19.8502
  in kB      -0.54721    -6.91823    26.40680    -0.06619    -3.59067    -0.04849
  largest force 423.6 meV/Å
point 4
DAV:  17    -0.550004547530E+03    0.28844E-05   -0.12552E-06 21075   0.140E-02
   1 F= -.55000455E+03 E0= -.55000455E+03  d E =0.000000E+00  mag=    19.8458
  in kB      -0.85385    -5.51275    25.16181    -0.00707    -5.35432    -0.02429
  largest force 671.2 meV/Å
point 5
DAV:  14    -0.550069218913E+03   -0.20515E-06   -0.27141E-06 24330   0.220E-02
   1 F= -.55006922E+03 E0= -.55006922E+03  d E =0.000000E+00  mag=    19.8547
  in kB       1.12701    -4.40311    28.34804    -0.06364    -3.67682    -0.04425
  largest force 140.9 meV/Å
point 6
DAV:  15    -0.550064287181E+03    0.55753E-06   -0.17833E-06 21270   0.173E-02
   1 F= -.55006429E+03 E0= -.55006429E+03  d E =0.000000E+00  mag=    19.8541
  in kB       1.92496    -2.77099    29.32712    -0.02187    -3.45972    -0.02517
  largest force 222.7 meV/Å
point 7
DAV:  14    -0.550073330304E+03   -0.38020E-06   -0.24051E-06 22380   0.160E-02
   1 F= -.55007333E+03 E0= -.55007333E+03  d E =0.000000E+00  mag=    19.8566
  in kB       1.27830    -3.87101    28.57247    -0.06092    -3.62794    -0.04128
  largest force 44.5 meV/Å
point 8
DAV:  14    -0.550075138144E+03    0.28068E-06   -0.10210E-06 20880   0.141E-02
   1 F= -.55007514E+03 E0= -.55007514E+03  d E =0.000000E+00  mag=    19.8550
  in kB       1.09243    -3.90019    28.37639    -0.05041    -3.69677    -0.03444
  largest force 38.0 meV/Å
point 9
DAV:  26    -0.550075125044E+03   -0.23684E-05   -0.53499E-06 28335   0.398E-02
   1 F= -.55007513E+03 E0= -.55007513E+03  d E =0.000000E+00  mag=    19.8549
  in kB       0.73905    -4.20993    28.01974    -0.06199    -3.69527    -0.03965
  largest force 33.1 meV/Å
point 10
DAV:  14    -0.550075724871E+03    0.96188E-07   -0.21910E-06 21750   0.184E-02
   1 F= -.55007572E+03 E0= -.55007572E+03  d E =0.000000E+00  mag=    19.8639
  in kB      -0.94273    -5.74833    26.36091     0.01138    -4.19651     0.00530
  largest force 85.2 meV/Å
point 11
DAV:  14    -0.550074612012E+03    0.25990E-05   -0.14182E-06 20925   0.158E-02
   1 F= -.55007461E+03 E0= -.55007461E+03  d E =0.000000E+00  mag=    19.8646
  in kB      -0.01258    -4.16536    27.65973    -0.06377    -4.10104    -0.03994
  largest force 128.5 meV/Å
point 12
DAV:  14    -0.550076810459E+03   -0.91012E-06   -0.12999E-06 20880   0.145E-02
   1 F= -.55007681E+03 E0= -.55007681E+03  d E =0.000000E+00  mag=    19.8625
  in kB      -0.34185    -5.04182    27.00584     0.00222    -4.23950     0.00388
  largest force 30.0 meV/Å
point 13
DAV:  14    -0.550076701556E+03    0.42714E-06   -0.93812E-07 20880   0.114E-02
   1 F= -.55007670E+03 E0= -.55007670E+03  d E =0.000000E+00  mag=    19.8665
  in kB      -0.08446    -4.55483    27.37164    -0.08183    -4.24486    -0.03110
  largest force 63.7 meV/Å
point 14
DAV:  14    -0.550077003756E+03   -0.45492E-06   -0.10402E-06 20880   0.136E-02
   1 F= -.55007700E+03 E0= -.55007700E+03  d E =0.000000E+00  mag=    19.8638
  in kB      -0.22378    -5.10391    27.13390    -0.15258    -4.12897    -0.07668
  largest force 27.1 meV/Å
point 15
DAV:  25    -0.550077001116E+03   -0.89964E-06   -0.23379E-05 44280   0.511E-02
   1 F= -.55007700E+03 E0= -.55007700E+03  d E =0.000000E+00  mag=    19.8625
  in kB      -0.49403    -5.34283    26.85255    -0.15683    -4.12530    -0.07813
  largest force 22.3 meV/Å
point 16
DAV:  14    -0.550075869572E+03    0.43282E-06   -0.13715E-06 20880   0.155E-02
   1 F= -.55007587E+03 E0= -.55007587E+03  d E =0.000000E+00  mag=    19.8670
  in kB      -0.15189    -4.81362    27.19202    -0.06210    -4.22031     0.00670
  largest force 117.5 meV/Å
point 17
DAV:  14    -0.550077140270E+03    0.12100E-06   -0.12434E-06 20880   0.139E-02
   1 F= -.55007714E+03 E0= -.55007714E+03  d E =0.000000E+00  mag=    19.8636
  in kB      -0.06860    -4.86309    27.31325    -0.12065    -4.13203    -0.05206
  largest force 24.3 meV/Å
point 18
DAV:  14    -0.550076987522E+03   -0.92594E-07   -0.82202E-07 20880   0.125E-02
   1 F= -.55007699E+03 E0= -.55007699E+03  d E =0.000000E+00  mag=    19.8646
  in kB      -0.07700    -4.83990    27.27549    -0.07139    -4.17436    -0.01443
  largest force 41.3 meV/Å
point 19
DAV:  14    -0.550077187939E+03   -0.65629E-07   -0.53969E-07 20430   0.803E-03
   1 F= -.55007719E+03 E0= -.55007719E+03  d E =0.000000E+00  mag=    19.8643
  in kB      -0.13423    -4.91774    27.22894    -0.09847    -4.15925    -0.02565
  largest force 6.8 meV/Å
point 20
DAV:  14    -0.550077133493E+03    0.14639E-07   -0.71582E-07 20535   0.104E-02
   1 F= -.55007713E+03 E0= -.55007713E+03  d E =0.000000E+00  mag=    19.8626
  in kB      -0.06877    -4.86331    27.27023    -0.08111    -4.22809    -0.02998
  largest force 24.0 meV/Å
point 21
DAV:  14    -0.550077166434E+03   -0.23138E-06   -0.53382E-07 20070   0.802E-03
   1 F= -.55007717E+03 E0= -.55007717E+03  d E =0.000000E+00  mag=    19.8640
  in kB      -0.16030    -4.99919    27.17484    -0.10841    -4.14256    -0.03867
  largest force 12.0 meV/Å
point 22
DAV:  14    -0.550077107638E+03    0.40022E-06   -0.64838E-07 20880   0.106E-02
   1 F= -.55007711E+03 E0= -.55007711E+03  d E =0.000000E+00  mag=    19.8642
  in kB      -0.02602    -4.68226    27.37134    -0.09836    -4.22704    -0.03129
  largest force 31.0 meV/Å
point 23
DAV:  31    -0.550077192248E+03    0.57038E-06   -0.12765E-06 22380   0.156E-02
   1 F= -.55007719E+03 E0= -.55007719E+03  d E =0.000000E+00  mag=    19.8643
  in kB      -0.16507    -4.94530    27.19413    -0.09880    -4.15944    -0.02602
  largest force 5.9 meV/Å
point 24
DAV:  14    -0.550077190530E+03    0.30422E-06   -0.20592E-07 20880   0.568E-03
   1 F= -.55007719E+03 E0= -.55007719E+03  d E =0.000000E+00  mag=    19.8643
  in kB      -0.14114    -4.92784    27.22039    -0.09867    -4.16103    -0.02586
  largest force 6.9 meV/Å
```

The last point's cell, positions and forces are:

```
  volume of cell :      688.44
      direct lattice vectors                 reciprocal lattice vectors
     3.003710300 -0.001508400 -0.000243000     0.332938545  0.032413672  0.008408825
    -1.494057400 15.356513600 -0.039445900     0.000034092  0.065165688  0.016904977
    -0.000010000 -3.874556800 14.935729600     0.000005507  0.000172633  0.066998326

 POSITION                                       TOTAL-FORCE (eV/Angst)
 -----------------------------------------------------------------------------------
      1.54428     -0.74115      4.79363        -0.000074     -0.000230      0.000221
      1.54941      8.71980     14.75653         0.000158     -0.000051      0.003460
      0.04632     10.34352      0.21272        -0.000061     -0.000044      0.003036
      0.04413      1.61156      4.44440        -0.000164     -0.000285      0.000041
      0.04259     -0.19568      2.30196        -0.000161     -0.003661      0.003060
      1.54986     11.27607      4.88933         0.000138     -0.001996     -0.002682
      0.04692      8.92926      5.05117         0.000113      0.002180     -0.001552
      1.54565      2.09272      1.88088        -0.000224      0.004574      0.004427
      0.04312     -1.42542      7.22421         0.000034      0.000269      0.000102
      0.04721     12.02156      2.38219         0.000177     -0.003107     -0.001990
      1.54829      9.74086      2.65489        -0.000163      0.002830     -0.000932
      1.54664      0.98300      6.97965         0.000011     -0.000450      0.000071
      0.04340     -2.94883     12.12034         0.000016     -0.002093     -0.002156
      0.04891     10.46324      7.30757         0.000050     -0.001023     -0.000365
      1.54975      8.04953      7.48459         0.000055      0.000377     -0.000085
      1.54579     -0.62798     11.90310         0.000183      0.002393     -0.001642
      1.54522     -2.20377      9.65279         0.000036      0.000464      0.000167
      0.04844      9.20318     12.17701         0.000007      0.001408     -0.000758
      1.54842      6.96818     12.64081         0.000104     -0.000664     -0.001278
      0.04425      0.17003      9.44346        -0.000041     -0.000600      0.000246
      1.54467     -3.57165     14.67522        -0.000095     -0.006228     -0.002921
      1.55112      9.70744      9.70380         0.000151     -0.000334     -0.000444
      0.04774      7.34569     10.05718        -0.000009      0.000460     -0.000060
      0.04493     -1.29912     14.33119        -0.000055      0.005865     -0.001092
      0.04972     12.59907      6.04117        -0.000235     -0.000998     -0.000296
      1.54699      2.92549      5.58985         0.000142     -0.000376     -0.000042
      0.04845      6.84211      6.12282        -0.001784      0.000791      0.001096
      1.54882     13.28326      3.58505        -0.000240     -0.000412      0.000072
      0.04423      3.37877      2.95104         0.000348      0.000612      0.000829
      0.04905     13.85797      1.04579        -0.000697     -0.000427     -0.000068
      1.55026      3.92505      0.32929        -0.000026      0.001039     -0.000529
      1.55155     10.52891     13.39422         0.000142     -0.000070     -0.000326
      1.55005      6.07874      8.75886         0.000669     -0.000059      0.001327
      0.05229     11.11808     10.88041         0.000083     -0.000420      0.000282
      1.55378     11.82912      8.45250         0.000145      0.000257     -0.000551
      0.04721      2.21796      8.23648         0.000083     -0.000488      0.000226
      0.04376      0.11020      5.87680        -0.000184     -0.000928      0.000885
      1.54877     11.16885      1.25590         0.000366      0.000458      0.001843
      1.54543      0.68505      3.35077        -0.000250     -0.001199      0.002100
      1.54958      9.69011      6.16492         0.000222      0.001050     -0.000165
      0.04306      1.18128      0.80443        -0.000157     -0.001636      0.000588
      0.04710     10.52081      3.72813         0.000523     -0.000652      0.001102
      1.54551     -2.10815     13.24716        -0.000085     -0.000040     -0.001871
      0.04874      8.90891      8.60744         0.000326      0.000932     -0.000941
      0.04337     -1.39637     10.79861        -0.000087      0.000746     -0.001012
      0.04675      7.82756     13.68675         0.000186      0.000561      0.000207
      1.54588     -0.62723      8.34671        -0.000103     -0.001841     -0.000571
      1.55023      8.29261     11.14926         0.000301      0.000728     -0.001493
      0.04421      4.59648     14.75996         0.000088      0.000519     -0.000177
      1.54516      5.77576      3.36686         0.000118     -0.001026     -0.000512
      0.04394      7.60802      3.62659         0.000078      0.001013      0.000421
      0.04341      6.19243      1.50871        -0.000088      0.000784     -0.001050
      1.54605      8.04116      1.74675        -0.000006      0.002010      0.000281
      1.54414      1.17174     12.59355        -0.000117     -0.000785     -0.000269
      1.54492      2.73162     14.52858         0.000034      0.000342     -0.000390
      0.04233      1.61080     10.73778        -0.000059     -0.000372      0.000867
      0.04336      3.12068     12.62161        -0.000007      0.000262     -0.000228
      1.54641      5.01781     12.83866         0.000174     -0.000311     -0.000076
      1.54553      3.55636     10.72409        -0.000088      0.000523      0.000520
      0.04519      5.45916     10.95925         0.000001     -0.000640      0.001054
 -----------------------------------------------------------------------------------
    total drift:                                0.031742      0.012164      0.017483
```

### From the stresses to their changes

With a finite basis, VASP's normal stresses carry an offset, which its energies don't, and which falls as one over the volume. It can be read from any strain that changes the volume, provided that both its cells settled and stayed in the same state. Between the two signs, Simpson's rule gives the work per volume as (σ₊ + 4σ₀ + σ₋)·ε/3, and the excess of that over the rise in energy per volume, divided by the change in relative volume, is the offset.

| strain | work (MPa) | rise in energy (MPa) | change in relative volume | offset (GPa) |
| --- | --- | --- | --- | --- |
| 4 | 56.49 | -6.28 | 0.040 | 1.569 |
| 5 | 58.44 | -3.23 | 0.040 | 1.542 |
| 6 | 58.86 | -4.12 | 0.040 | 1.574 |

Their median, 1.569 GPa, times the unstrained volume over the cell's own, is taken off every normal stress from here on. The values span 0.033 GPa. That leaves the unstrained cell with a stress of -0.038 -0.010 0.000 -0.015 0.005 0.006 GPa.

Strain 1. Less the offset, the relaxed stress is -0.161 0.463 -0.788 0.829 0.000 0.002 GPa, and the opposite strain's 0.067 -0.612 0.509 -0.985 0.002 0.003. Half their difference is -0.114 0.538 -0.648 0.907 -0.001 0.000 GPa. From the first points, with the atoms clamped, it is 0.049 0.390 -0.152 2.132 0.001 0.001 GPa. The atoms relaxed away from where the strain put them. Taking half the difference between the two signs, the root mean square and the largest shift of each element are, in mÅ: O 57.5 and 84.9; Na 77.8 and 129.7; Fe 52.9 and 59.8; Cu 65.3 and 91.5.

Strain 2. Less the offset, the relaxed stress is -0.089 -0.039 -0.111 -0.007 1.939 -0.352 GPa, and the opposite strain's -0.079 -0.042 -0.108 -0.006 -1.939 0.354. Half their difference is -0.005 0.002 -0.001 0.000 1.939 -0.353 GPa. From the first points, with the atoms clamped, it is 0.000 0.001 0.000 0.000 2.504 0.063 GPa. The atoms relaxed away from where the strain put them. Taking half the difference between the two signs, the root mean square and the largest shift of each element are, in mÅ: O 25.4 and 45.2; Na 54.3 and 120.5; Fe 23.0 and 36.4; Cu 58.1 and 117.3.

Strain 3. Less the offset, the relaxed stress is -0.021 -0.024 -0.022 -0.074 -0.356 0.842 GPa, and the opposite strain's -0.014 -0.027 -0.019 -0.063 0.358 -0.841. Half their difference is -0.003 0.002 -0.002 -0.006 -0.357 0.842 GPa. From the first points, with the atoms clamped, it is 0.002 0.001 0.001 -0.001 0.071 2.287 GPa. The atoms relaxed away from where the strain put them. Taking half the difference between the two signs, the root mean square and the largest shift of each element are, in mÅ: O 55.3 and 95.0; Na 86.5 and 154.6; Fe 49.4 and 63.7; Cu 57.9 and 98.8.

Strain 4. Less the offset, the relaxed stress is 3.504 1.080 1.373 -0.111 0.004 0.002 GPa, and the opposite strain's -4.296 -1.211 -1.481 0.071 0.005 0.001. Half their difference is 3.900 1.146 1.427 -0.091 -0.001 0.001 GPa. From the first points, with the atoms clamped, it is 4.755 1.848 2.086 0.031 0.000 0.002 GPa. The atoms relaxed away from where the strain put them. Taking half the difference between the two signs, the root mean square and the largest shift of each element are, in mÅ: O 14.5 and 26.2; Na 21.6 and 38.6; Fe 11.1 and 19.7; Cu 50.8 and 114.2.

Strain 5. Less the offset, the relaxed stress is 0.966 2.805 0.887 0.317 0.003 -0.002 GPa, and the opposite strain's -1.310 -3.418 -1.129 -0.393 -0.003 -0.002. Half their difference is 1.138 3.111 1.008 0.355 0.003 0.000 GPa. From the first points, with the atoms clamped, it is 1.875 4.906 1.704 0.258 -0.001 0.000 GPa. The atoms relaxed away from where the strain put them. Taking half the difference between the two signs, the root mean square and the largest shift of each element are, in mÅ: O 34.5 and 64.3; Na 53.3 and 101.7; Fe 31.3 and 51.7; Cu 32.6 and 48.3.

Strain 6. Less the offset, the relaxed stress is 1.264 0.884 3.736 -0.427 0.001 -0.005 GPa, and the opposite strain's -1.587 -1.109 -4.323 0.416 0.003 0.010. Half their difference is 1.425 0.996 4.030 -0.421 -0.001 -0.008 GPa. From the first points, with the atoms clamped, it is 2.094 1.679 5.062 -0.105 -0.002 -0.003 GPa. The atoms relaxed away from where the strain put them. Taking half the difference between the two signs, the root mean square and the largest shift of each element are, in mÅ: O 18.5 and 44.1; Na 28.4 and 61.0; Fe 13.6 and 22.2; Cu 52.0 and 121.6.

### Checks

The energies give a second estimate of each strain's stiffness, ε·Cε/|ε|², which owes nothing to the stresses. It can be much noisier, since the number of plane waves changes in steps with the cell, and so is only a check against gross errors. The sag is the work done on a cell, by the trapezoid rule, less its rise in energy, as a mean over the two signs. It is near zero if the response is linear, and large if the atoms or electrons fell into another state.

| strain | stiffness from the stresses (GPa) | from the energies (GPa) | mean sag (meV/atom) | largest shift of an atom (mÅ) | largest stress that the fit misses (GPa) |
| --- | --- | --- | --- | --- | --- |
| 1 | 30.2 | 30.0 | 0.007 | 130.4 | 0.007 |
| 2 | 64.6 | 64.3 | 0.011 | 123.4 | 0.002 |
| 3 | 28.1 | 28.6 | -0.018 | 155.2 | 0.003 |
| 4 | 195.0 | 195.5 | -0.008 | 115.7 | 0.010 |
| 5 | 155.6 | 155.6 | 0.000 | 112.5 | 0.006 |
| 6 | 201.5 | 201.8 | -0.005 | 140.6 | 0.007 |

To test the strain's size, strain 3 was repeated at half of it.

For ε₆ = 1.5%, the points were:

```
point 1
DAV:  25    -0.550226839513E+03    0.25777E-05   -0.27082E-05 45195   0.519E-02
   1 F= -.55022684E+03 E0= -.55022684E+03  d E =0.000000E+00  mag=    19.8182
  in kB     -15.40965   -15.52679   -15.84535   -11.42330     0.23938    -0.36982
  largest force 111.6 meV/Å
point 2
DAV:  17    -0.550249682979E+03    0.66357E-06   -0.32632E-06 22485   0.182E-02
   1 F= -.55024968E+03 E0= -.55024968E+03  d E =0.000000E+00  mag=    19.8187
  in kB     -15.33368   -15.58442   -15.66840    -4.51680     0.30632     1.87528
  largest force 23.3 meV/Å
point 3
DAV:  11    -0.550249851007E+03    0.22041E-05   -0.64387E-06 22905   0.234E-02
   1 F= -.55024985E+03 E0= -.55024985E+03  d E =0.000000E+00  mag=    19.8184
  in kB     -15.31555   -15.46591   -15.60369    -4.09815     0.26256     1.86196
  largest force 13.4 meV/Å
point 4
DAV:  10    -0.550249960424E+03    0.27548E-05   -0.60718E-06 28305   0.235E-02
   1 F= -.55024996E+03 E0= -.55024996E+03  d E =0.000000E+00  mag=    19.8180
  in kB     -15.42719   -15.53715   -15.68568    -4.42331     0.20685     1.64718
  largest force 9.3 meV/Å
point 5
DAV:  14    -0.550250016228E+03   -0.12410E-06   -0.71603E-07 18810   0.968E-03
   1 F= -.55025002E+03 E0= -.55025002E+03  d E =0.000000E+00  mag=    19.8179
  in kB     -15.36130   -15.50700   -15.62316    -4.45152     0.28437     1.70062
  largest force 8.0 meV/Å
point 6
DAV:  31    -0.550250020931E+03   -0.41100E-06   -0.25983E-06 22935   0.182E-02
   1 F= -.55025002E+03 E0= -.55025002E+03  d E =0.000000E+00  mag=    19.8185
  in kB     -15.37084   -15.51087   -15.63779    -4.41416     0.28265     1.71857
  largest force 5.7 meV/Å
point 7
DAV:  14    -0.550250021060E+03   -0.15381E-07   -0.70788E-07 20880   0.102E-02
   1 F= -.55025002E+03 E0= -.55025002E+03  d E =0.000000E+00  mag=    19.8175
  in kB     -15.33878   -15.38477   -15.58318    -4.45715     0.23322     1.65020
  largest force 6.9 meV/Å
point 8
DAV:  14    -0.550250020760E+03   -0.16837E-07   -0.74672E-07 20415   0.113E-02
   1 F= -.55025002E+03 E0= -.55025002E+03  d E =0.000000E+00  mag=    19.8179
  in kB     -15.31472   -15.43078   -15.55140    -4.39860     0.31476     1.68822
  largest force 6.4 meV/Å
point 9
DAV:  14    -0.550250030768E+03   -0.67506E-07   -0.71621E-07 18885   0.110E-02
   1 F= -.55025003E+03 E0= -.55025003E+03  d E =0.000000E+00  mag=    19.8180
  in kB     -15.35133   -15.48059   -15.62690    -4.48066     0.22088     1.68356
  largest force 8.7 meV/Å
point 10
DAV:  14    -0.550250050918E+03   -0.25102E-07   -0.66747E-07 18720   0.105E-02
   1 F= -.55025005E+03 E0= -.55025005E+03  d E =0.000000E+00  mag=    19.8178
  in kB     -15.36081   -15.47196   -15.61990    -4.43754     0.25713     1.64718
  largest force 5.4 meV/Å
point 11
DAV:  31    -0.550250055391E+03    0.19894E-06   -0.21294E-06 23040   0.182E-02
   1 F= -.55025006E+03 E0= -.55025006E+03  d E =0.000000E+00  mag=    19.8183
  in kB     -15.39562   -15.50020   -15.65899    -4.39975     0.25696     1.66673
  largest force 4.5 meV/Å
point 12
DAV:  14    -0.550250052933E+03    0.80167E-07   -0.34620E-07 20880   0.752E-03
   1 F= -.55025005E+03 E0= -.55025005E+03  d E =0.000000E+00  mag=    19.8180
  in kB     -15.37907   -15.49079   -15.64119    -4.42536     0.25624     1.65483
  largest force 1.8 meV/Å
```

For ε₆ = −1.5%, the points were:

```
point 1
DAV:  31    -0.550226545904E+03    0.84388E-06   -0.14788E-06 22470   0.169E-02
   1 F= -.55022655E+03 E0= -.55022655E+03  d E =0.000000E+00  mag=    19.8190
  in kB     -15.06359   -15.21882   -15.51378    11.28244     0.23922     0.25596
  largest force 109.9 meV/Å
point 2
DAV:  17    -0.550248373561E+03    0.81644E-06   -0.33329E-06 22320   0.181E-02
   1 F= -.55024837E+03 E0= -.55024837E+03  d E =0.000000E+00  mag=    19.8176
  in kB     -15.23964   -15.32226   -15.55289     4.44338     0.29636    -1.95086
  largest force 22.7 meV/Å
point 3
DAV:  12    -0.550248680905E+03   -0.40857E-06   -0.48246E-06 22680   0.196E-02
   1 F= -.55024868E+03 E0= -.55024868E+03  d E =0.000000E+00  mag=    19.8181
  in kB     -15.43432   -15.52425   -15.69423     4.03418     0.23652    -1.93144
  largest force 13.0 meV/Å
point 4
DAV:  12    -0.550248734041E+03   -0.46323E-06   -0.30119E-06 20985   0.201E-02
   1 F= -.55024873E+03 E0= -.55024873E+03  d E =0.000000E+00  mag=    19.8180
  in kB     -15.41547   -15.55108   -15.70953     4.45005     0.20275    -1.65058
  largest force 16.7 meV/Å
point 5
DAV:  14    -0.550248800237E+03   -0.60871E-07   -0.96702E-07 20145   0.133E-02
   1 F= -.55024880E+03 E0= -.55024880E+03  d E =0.000000E+00  mag=    19.8176
  in kB     -15.31877   -15.40790   -15.59422     4.34552     0.28743    -1.86031
  largest force 12.0 meV/Å
point 6
DAV:  14    -0.550248887552E+03   -0.12990E-06   -0.85241E-07 19845   0.127E-02
   1 F= -.55024889E+03 E0= -.55024889E+03  d E =0.000000E+00  mag=    19.8176
  in kB     -15.34196   -15.39274   -15.62701     4.34650     0.23922    -1.75081
  largest force 8.6 meV/Å
point 7
DAV:  14    -0.550248882486E+03   -0.35201E-07   -0.99123E-07 18810   0.137E-02
   1 F= -.55024888E+03 E0= -.55024888E+03  d E =0.000000E+00  mag=    19.8180
  in kB     -15.33109   -15.50496   -15.60902     4.37478     0.28963    -1.77420
  largest force 5.5 meV/Å
point 8
DAV:  14    -0.550248871672E+03   -0.14261E-07   -0.94152E-07 18930   0.134E-02
   1 F= -.55024887E+03 E0= -.55024887E+03  d E =0.000000E+00  mag=    19.8175
  in kB     -15.33179   -15.36498   -15.62604     4.36755     0.19918    -1.80978
  largest force 5.6 meV/Å
point 9
DAV:  14    -0.550248891445E+03   -0.72076E-07   -0.96042E-07 18900   0.133E-02
   1 F= -.55024889E+03 E0= -.55024889E+03  d E =0.000000E+00  mag=    19.8178
  in kB     -15.32218   -15.42881   -15.59151     4.37101     0.32593    -1.75496
  largest force 5.5 meV/Å
point 10
DAV:  14    -0.550248893364E+03   -0.87632E-07   -0.78907E-07 18765   0.117E-02
   1 F= -.55024889E+03 E0= -.55024889E+03  d E =0.000000E+00  mag=    19.8178
  in kB     -15.34947   -15.47241   -15.64570     4.37509     0.22169    -1.77315
  largest force 6.0 meV/Å
point 11
DAV:  31    -0.550248894689E+03   -0.10477E-07   -0.21545E-06 22695   0.180E-02
   1 F= -.55024889E+03 E0= -.55024889E+03  d E =0.000000E+00  mag=    19.8182
  in kB     -15.33130   -15.42929   -15.60173     4.33670     0.32612    -1.77190
  largest force 2.7 meV/Å
point 12
DAV:  14    -0.550248893907E+03    0.10677E-06   -0.32924E-07 20880   0.745E-03
   1 F= -.55024889E+03 E0= -.55024889E+03  d E =0.000000E+00  mag=    19.8179
  in kB     -15.32702   -15.43337   -15.59767     4.35786     0.32448    -1.76241
  largest force 2.8 meV/Å
```

Less the offset, the relaxed stress is -0.032 -0.020 -0.005 -0.026 -0.165 0.443 GPa, and the opposite strain's -0.037 -0.026 -0.010 -0.032 0.176 -0.436. Half their difference is 0.003 0.003 0.002 0.003 -0.171 0.439 GPa. Doubled, that is 0.005 0.006 0.004 0.007 -0.342 0.878 GPa, against the whole strain's -0.003 0.002 -0.002 -0.006 -0.357 0.842. The difference has a part of 0.0062 GPa that is common to the three normal stresses, and at most 0.0368 GPa besides. The first is read as noise in the pressure, which any strain would have, and over a normal strain of 2% it is 0.31 GPa in a constant. The second holds noise as well as any curvature, and over the whole strain's smallest component, 3%, it is 1.23 GPa.

### The tensor

A least-squares fit of a tensor with the crystal's symmetry to all these stresses has 15 to spare. It leaves at most 0.51 GPa unexplained in a constant, and a standard deviation of 0.24 GPa. With the atoms relaxed it is, in GPa:

```
   195.0     57.1     71.3     -4.0     -0.1     -0.1
    57.1    155.6     50.1     17.9      0.1      0.0
    71.3     50.1    201.5    -21.4      0.0     -0.2
    -4.0     17.9    -21.4     30.2      0.0     -0.1
    -0.1      0.1      0.0      0.0     64.6    -11.8
    -0.1      0.0     -0.2     -0.1    -11.8     28.1
```

With the atoms clamped it is:

```
   237.8     93.1    104.5      1.6      0.0      0.1
    93.1    245.3     84.6     13.0      0.0      0.0
   104.5     84.6    253.1     -5.1      0.0      0.0
     1.6     13.0     -5.1     71.1      0.0      0.0
     0.0      0.0      0.0      0.0     83.5      2.2
     0.1      0.0      0.0      0.0      2.2     76.2
```

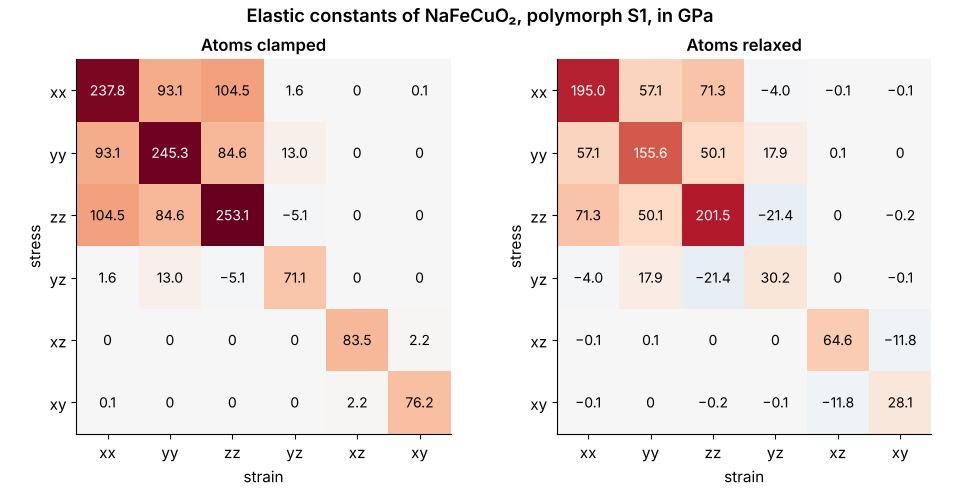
The elastic constants of polymorph S1 in GPa, with the atoms carried along by the strain (left) and after they relax (right). The atoms' own relaxation lowers the six diagonal constants by 18 to 63%.

The error bar of a constant is taken as the root of the summed squares of the fit's scatter and the change with the size of the strain, which is √(0.24² + 1.23²) = 1.25 GPa. A constant with an index of 1, 2 or 3 also has the noise in the pressure, which makes √(1.25² + 0.31²) = 1.29 GPa. It covers those alone, as far as the runs here test them. It leaves out the k-mesh, which wasn't tested, the cutoff, the Fourier grids, the limit on forces, the stress left in the unstrained cell, the functional's error and the effect of temperature.

A crystal is mechanically stable if every strain costs energy, which needs all six eigenvalues to be positive in Kelvin's form, where each shear's row and column is multiplied by √2. They are 42.1, 49.1, 118.6, 136.2, 143.9 and 308.0 GPa. It is mechanically stable, since the tensor's least eigenvalue is 42.1 GPa, for a strain in the proportions ε₂ = −0.26, ε₃ = 0.2, ε₄ = 1. This tests uniform strains only. The atoms relax within each strained cell's own size and symmetry, so an unstable vibration need not show.

In 1 of the 15 cells the relaxation stopped above the limit on forces, at up to 10 meV/Å.

### A polycrystal's moduli

The compliance is the tensor's inverse. In 1/TPa it is:

```
    6.30    -1.85    -1.69     0.74     0.02     0.02
   -1.85     8.62    -2.22    -6.92    -0.03    -0.07
   -1.69    -2.22     6.74     5.87     0.02     0.06
    0.74    -6.92     5.87    41.44     0.07     0.22
    0.02    -0.03     0.02     0.07    16.77     7.07
    0.02    -0.07     0.06     0.22     7.07    38.63
```

Voigt's bound gives every grain the same strain. With A = C₁₁ + C₂₂ + C₃₃ = 552.1, B = C₁₂ + C₁₃ + C₂₃ = 178.5 and D = C₄₄ + C₅₅ + C₆₆ = 122.9 GPa, the bulk modulus is (A + 2B)/9 = 101.0 GPa and the shear modulus (A − B + 3D)/15 = 49.5 GPa. Reuss's bound gives every grain the same stress. The same sums of the compliance are A′ = 21.66, B′ = -5.77 and D′ = 96.84 per TPa, so the bulk modulus is 1/(A′ + 2B′) = 98.8 GPa and the shear modulus 15/(4A′ − 4B′ + 3D′) = 37.5 GPa.

Hill's means of the two bounds are K = 99.9 GPa and G = 43.5 GPa. Young's modulus is then 9KG/(3K + G) = 113.9 GPa, and Poisson's ratio (3K − 2G)/(6K + 2G) = 0.310. The universal index of anisotropy comes from the ratios of the bounds, as 5 × 49.485/37.476 + 101.013/98.770 − 6 = 1.62, where an isotropic solid has 0.

Pugh's ratio K/G is 2.30. The larger it is, the more easily the crystal shears for its resistance to compression.

### How it depends on direction

Written with four indices, C_ijkl is the entry of Voigt's matrix, and S_ijkl is that of the compliance above, halved for each of its two pairs of indices that is a shear. Along a unit vector n, Young's modulus is 1/(S_ijkl n_i n_j n_k n_l), and the linear compressibility, by which a pressure shortens that direction, is S_ijkk n_i n_j. The shear modulus and Poisson's ratio also depend on a second direction at right angles, so the table has their ranges. The squares of the three sound speeds are the eigenvalues of C_ijkl n_j n_l over the density. The directions are those of the conventional cell.

| direction | Young's modulus (GPa) | linear compressibility (1/TPa) | shear modulus (GPa) | Poisson's ratio | sound speeds (km/s) |
| --- | --- | --- | --- | --- | --- |
| [1 0 0] | 158.6 | 2.76 | 24.6 to 68.1 | 0.22 to 0.34 | 2.23, 3.71, 6.28 |
| [0 1 0] | 113.2 | 4.52 | 23.8 to 27.1 | 0.16 to 0.32 | 2.30, 2.52, 5.64 |
| [0 0 1] | 176.8 | 3.00 | 21.2 to 67.9 | 0.14 to 0.33 | 2.07, 3.71, 6.51 |
| [1 1 0] | 100.5 | 4.40 | 23.6 to 33.8 | 0.09 to 0.47 | 2.30, 2.90, 5.54 |
| [1 −1 0] | 113.5 | 4.53 | 23.6 to 27.3 | 0.17 to 0.32 | 2.29, 2.53, 5.64 |
| [1 0 1] | 177.2 | 2.99 | 21.2 to 67.5 | 0.13 to 0.34 | 2.07, 3.70, 6.51 |
| [1 0 −1] | 177.2 | 2.99 | 21.3 to 67.5 | 0.13 to 0.34 | 2.08, 3.70, 6.51 |
| [0 1 1] | 67.1 | 4.03 | 42.9 to 65.2 | 0.14 to 0.59 | 3.29, 3.61, 5.37 |
| [0 1 −1] | 73.5 | 3.29 | 31.8 to 68.2 | 0.10 to 0.65 | 2.85, 3.81, 5.32 |
| [1 1 1] | 68.4 | 3.99 | 42.4 to 63.3 | 0.14 to 0.59 | 3.26, 3.58, 5.42 |
| [1 1 −1] | 73.5 | 3.26 | 32.7 to 69.3 | 0.11 to 0.65 | 2.90, 3.80, 5.33 |
| [1 −1 1] | 73.4 | 3.29 | 31.9 to 68.2 | 0.10 to 0.65 | 2.85, 3.81, 5.32 |
| [1 −1 −1] | 67.1 | 4.03 | 42.9 to 65.2 | 0.14 to 0.59 | 3.29, 3.61, 5.37 |

Over all directions, given as Cartesian unit vectors, Young's modulus runs from 64.7 GPa along (-0.01, 0.85, -0.52) to 180.4 GPa along (0.00, -0.19, 0.98), and the linear compressibility runs from 2.76 per TPa along (1.00, -0.01, -0.05) to 4.56 per TPa along (0.00, 1.00, -0.09). The shear modulus runs from 21.1 to 72.1 GPa, and Poisson's ratio from 0.06 to 0.67.

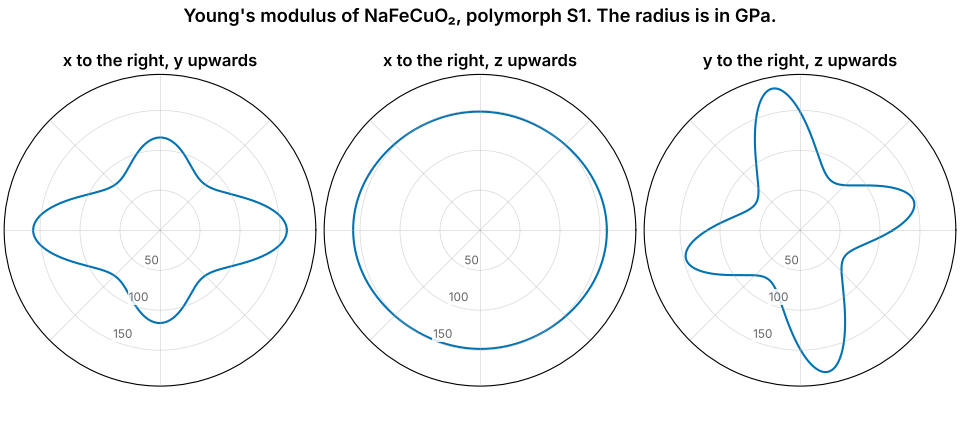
Young's modulus of polymorph S1 along each direction in the three Cartesian planes. An isotropic solid would give three equal circles. Over all directions, in these planes or not, it runs from 64.7 to 180.4 GPa.

### Sound and the Debye temperature

With the standard atomic masses, the cell's 2092.55 u in 702.49 Å³ make a density ρ of 4.946 g/cm³. In a polycrystal the longitudinal speed is √((K + 4G/3)/ρ) = 5.649 km/s and the transverse √(G/ρ) = 2.965 km/s. With these as v_l and v_t, Debye's mean speed is v = [(2/v_t³ + 1/v_l³)/3]^(−1/3) = 3.316 km/s. Averaging the single crystal's own 1/v³ over directions gives 3.229 km/s instead. With 60 atoms in the cell, Debye's wave number is k_D = (6π² N/V)^(1/3) = 1.7165 per Å, and the Debye temperature is ħ k_D v/k_B = 435 K. It governs the lattice's heat capacity at low temperatures, and ignores the optical branches.

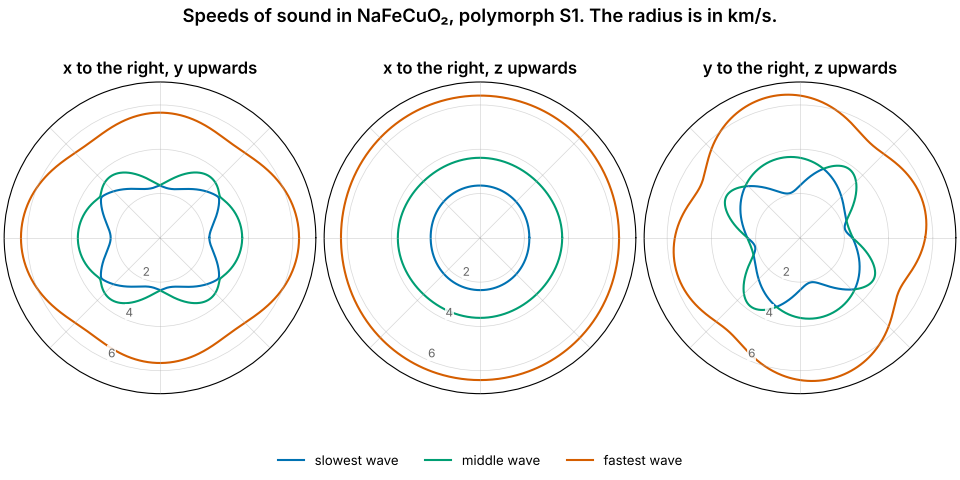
The phase speeds of the three sound waves of polymorph S1 along each direction in the three Cartesian planes. In these planes the slowest falls to 2.07 km/s, and the fastest reaches 6.52 km/s.

For error bars, the working above was repeated on 1,000 tensors. In each, every independent constant was shifted by a Gaussian draw with a standard deviation of 1.25 GPa. The noise in the pressure, 0.31 GPa, was drawn once for all the constants whose indices are both at most 3, and separately for each that has one such index. Half the range that holds the middle 68% of the results gives K = 99.9 ± 0.6 GPa, G = 43.5 ± 0.7 GPa, a Young's modulus of 113.9 ± 1.6 GPa, a Poisson's ratio of 0.310 ± 0.003, a longitudinal speed of 5.65 ± 0.02 km/s, a transverse speed of 2.96 ± 0.02 km/s and a Debye temperature of 435 ± 3 K. These leave out the uncertainty of Hill's mean itself, which the bounds put within ±1.1 GPa for K and ±6.0 GPa for G.

### Films

A film that is held to a substrate has an equal strain e in its plane and no stress on its faces. Its energy per volume is M e², where M is the plane's biaxial modulus, and its strain along the normal is proportional to e. The tensor gives these for the low-index planes:

| plane | biaxial modulus (GPa) | normal strain over e | energy at a misfit of 2% (meV/atom) |
| --- | --- | --- | --- |
| (1 0 0) | 183.4 | -0.69 | 5.4 |
| (0 1 0) | 244.6 | -0.59 | 7.1 |
| (0 0 1) | 182.6 | -0.71 | 5.3 |
| (1 1 0) | 183.3 | -0.69 | 5.4 |
| (1 0 1) | 179.2 | -0.72 | 5.2 |
| (1 0 −1) | 187.5 | -0.65 | 5.5 |
| (1 −1 0) | 168.1 | -0.83 | 4.9 |
| (0 1 1) | 135.4 | -1.20 | 4.0 |
| (0 1 −1) | 142.6 | -1.09 | 4.2 |
| (1 1 1) | 187.3 | -0.66 | 5.5 |
| (1 1 −1) | 179.2 | -0.72 | 5.2 |
| (1 −1 1) | 161.8 | -0.88 | 4.7 |
| (1 −1 −1) | 176.3 | -0.77 | 5.2 |

### How far to trust it

These are the constants of a perfect crystal at 0 K without vibrations. Warming usually softens a crystal, and pores soften a polycrystal much more. No error bar here covers the functional's own error.

## Compression and biaxial strain of NaFeCuO2, polymorph S1

The elastic constants hold for small strains. These calculations go further, to see how the crystal stiffens under pressure, which of its bonds give way, and what it would cost to hold it to a substrate.

The values are for this polymorph's structure S107.

### The set-up

The settings and the unstrained structure are those of the elastic constants: VASP with plane waves up to 600 eV and r²SCAN+rVV10 with a Hubbard U of 2.7 eV on Fe's d shell (fitted to HSE06's moment), in a cell of 60 atoms with a 10×2×2 k-mesh. In this calculation the cell at rest has no gap, so every cell's levels are filled by linear tetrahedra, whether or not its distortion opens one. There is no spin–orbit coupling. The spins are in the lowest collinear order that was found for this structure. Normal stresses first have the finite basis's offset taken off, which the strained cells put at 1.569 GPa, with tension positive, times the unstrained volume over the cell's own. The unstrained cell keeps a stress of -0.038 -0.010 0.000 -0.015 0.005 0.006 GPa, with tension positive and in the order xx, yy, zz, yz, xz, xy. All pressures, stresses and energies here are counted from the unstrained cell's. A relaxation starts from a guess in the open learned potential PET-OMat, as far as that stays near the start, and DFT takes it to forces under 10 meV/Å, or 20 after eight points. One that doesn't get there may end by repeating its best geometry. For each point the listings have VASP's last cycle, its energy in eV and its stress, and then the largest force. The stress is in kbar, in the order xx, yy, zz, xy, yz, zx, and is positive in compression, so a tenth of the mean of the first three is a pressure in GPa. The unstrained cell's last point was:

```
DAV:  14    -0.550263212402E+03    0.16693E-06   -0.24236E-07 20880   0.564E-03
   1 F= -.55026321E+03 E0= -.55026321E+03  d E =0.000000E+00  mag=    19.8168
  in kB     -15.31452   -15.59523   -15.68946    -0.05726     0.14950    -0.04845
```

### Under pressure

At each pressure the cell and the atoms relax to the least enthalpy, E + PV. The cell keeps its atoms and whatever symmetry it has, so a transition that needs a larger or less symmetric one would not show. Space groups are those found within 0.01 Å.

At a target of 2.00 GPa the points were:

```
point 1
DAV:  27    -0.546664918588E+03   -0.83505E-06   -0.87706E-06 29100   0.310E-02
   1 F= -.54666492E+03 E0= -.54666492E+03  d E =0.000000E+00  mag=    19.8976
  in kB     155.43294   113.72643   152.65512    -0.40667    -4.13409    -0.83504
  largest force 1970.1 meV/Å
point 2
DAV:  15    -0.548967601909E+03   -0.77685E-06   -0.13007E-05 33390   0.333E-02
   1 F= -.54896760E+03 E0= -.54896760E+03  d E =0.000000E+00  mag=    19.8369
  in kB      85.75689    53.44765    83.09500    -0.17839    -4.17183    -0.54463
  largest force 882.6 meV/Å
point 3
DAV:  19    -0.549807794135E+03    0.28667E-05   -0.19086E-06 21540   0.171E-02
   1 F= -.54980779E+03 E0= -.54980779E+03  d E =0.000000E+00  mag=    19.8313
  in kB      39.13351    15.48325    36.04194    -0.08852    -3.55850    -0.36887
  largest force 259.6 meV/Å
point 4
DAV:  31    -0.549807787145E+03    0.61264E-06   -0.15269E-06 22530   0.172E-02
   1 F= -.54980779E+03 E0= -.54980779E+03  d E =0.000000E+00  mag=    19.8314
  in kB      39.10961    15.47696    36.01773    -0.09648    -3.55296    -0.37287
  largest force 257.1 meV/Å
point 5
DAV:  23    -0.549752961514E+03   -0.80514E-06   -0.68933E-06 24540   0.157E-02
   1 F= -.54975296E+03 E0= -.54975296E+03  d E =0.000000E+00  mag=    19.7925
  in kB       6.57451    -5.05380     4.10853    -0.02801    -2.63572    -0.18008
  largest force 1227.0 meV/Å
point 6
DAV:  18    -0.549941542774E+03   -0.24874E-05   -0.44579E-06 24870   0.233E-02
   1 F= -.54994154E+03 E0= -.54994154E+03  d E =0.000000E+00  mag=    19.8309
  in kB      27.01929     6.74284    24.03472    -0.01191    -3.21914    -0.26958
  largest force 174.9 meV/Å
point 7
DAV:  18    -0.550068119731E+03    0.14201E-05   -0.14512E-06 20880   0.168E-02
   1 F= -.55006812E+03 E0= -.55006812E+03  d E =0.000000E+00  mag=    19.8349
  in kB      15.60705     2.17654    12.98915    -0.06973    -2.04010    -0.21175
  largest force 155.4 meV/Å
point 8
DAV:  17    -0.550096914146E+03    0.29294E-05   -0.33537E-06 23265   0.192E-02
   1 F= -.55009691E+03 E0= -.55009691E+03  d E =0.000000E+00  mag=    19.8255
  in kB       5.08688     4.01603     3.89689    -0.02190     0.02919    -0.06446
  largest force 736.4 meV/Å
point 9
DAV:  18    -0.550107887703E+03   -0.12073E-05   -0.14158E-06 21165   0.156E-02
   1 F= -.55010789E+03 E0= -.55010789E+03  d E =0.000000E+00  mag=    19.8351
  in kB      11.12207     0.81187     8.83692    -0.06248    -1.51860    -0.16457
  largest force 148.2 meV/Å
point 10
DAV:  15    -0.550149302308E+03    0.16733E-05   -0.21514E-06 21150   0.192E-02
   1 F= -.55014930E+03 E0= -.55014930E+03  d E =0.000000E+00  mag=    19.8449
  in kB       6.90296     1.55190     5.19528    -0.03501    -0.56076    -0.09908
  largest force 109.6 meV/Å
point 11
DAV:  16    -0.550164095054E+03    0.13018E-05   -0.23499E-06 21555   0.174E-02
   1 F= -.55016410E+03 E0= -.55016410E+03  d E =0.000000E+00  mag=    19.8341
  in kB       5.27733     4.34609     4.46774    -0.04185     0.13366    -0.03029
  largest force 207.6 meV/Å
point 12
DAV:  16    -0.550153298728E+03   -0.11628E-06   -0.32913E-06 23250   0.227E-02
   1 F= -.55015330E+03 E0= -.55015330E+03  d E =0.000000E+00  mag=    19.8035
  in kB       3.89476     5.14552     4.24935    -0.08025     0.46867    -0.04679
  largest force 272.2 meV/Å
point 13
DAV:  33    -0.550164090903E+03    0.20218E-06   -0.34749E-06 22005   0.222E-02
   1 F= -.55016409E+03 E0= -.55016409E+03  d E =0.000000E+00  mag=    19.8343
  in kB       5.26295     4.32309     4.45910    -0.04668     0.13086    -0.03327
  largest force 208.7 meV/Å
point 14
DAV:  17    -0.550186969400E+03    0.27043E-05   -0.23176E-06 21630   0.186E-02
   1 F= -.55018697E+03 E0= -.55018697E+03  d E =0.000000E+00  mag=    19.8413
  in kB       0.26125     0.10154    -0.28000    -0.04443     0.12938    -0.04758
  largest force 259.5 meV/Å
point 15
DAV:  14    -0.550067582601E+03    0.15057E-05   -0.10899E-05 32340   0.347E-02
   1 F= -.55006758E+03 E0= -.55006758E+03  d E =0.000000E+00  mag=    19.8539
  in kB      12.72999    10.87860    13.35535    -0.08248    -0.24641    -0.11236
  largest force 600.0 meV/Å
point 16
DAV:  17    -0.550181594362E+03    0.14634E-05   -0.22235E-06 21330   0.189E-02
   1 F= -.55018159E+03 E0= -.55018159E+03  d E =0.000000E+00  mag=    19.8293
  in kB       4.57808     4.59982     4.26531    -0.07700     0.16883    -0.07035
  largest force 135.0 meV/Å
point 17
DAV:  12    -0.550181463727E+03   -0.10519E-05   -0.42739E-06 23355   0.227E-02
   1 F= -.55018146E+03 E0= -.55018146E+03  d E =0.000000E+00  mag=    19.8326
  in kB       4.74905     4.09123     4.21086    -0.05420     0.12122    -0.04665
  largest force 49.2 meV/Å
point 18
DAV:  12    -0.550182424489E+03    0.51838E-06   -0.23093E-06 21210   0.199E-02
   1 F= -.55018242E+03 E0= -.55018242E+03  d E =0.000000E+00  mag=    19.8346
  in kB       4.26667     3.98743     3.89312    -0.04242     0.16615    -0.04115
  largest force 58.0 meV/Å
point 19
DAV:  12    -0.550182954115E+03    0.31985E-07   -0.19373E-06 20880   0.184E-02
   1 F= -.55018295E+03 E0= -.55018295E+03  d E =0.000000E+00  mag=    19.8319
  in kB       4.53167     4.06362     4.08015    -0.05108     0.12159    -0.04338
  largest force 13.8 meV/Å
```

The last point's cell, positions and forces are:

```
  volume of cell :      689.21
      direct lattice vectors                 reciprocal lattice vectors
     2.987554123 -0.001131942 -0.000150725     0.334734752  0.032638176  0.008263330
    -1.484050705 15.229164286 -0.034948615     0.000025734  0.065704167  0.016634882
    -0.000002086 -3.837538474 15.157442756     0.000003388  0.000151819  0.066012627

 POSITION                                       TOTAL-FORCE (eV/Angst)
 -----------------------------------------------------------------------------------
      1.53541     -0.73163      4.86625         0.001651      0.000599     -0.000668
      1.54379      8.65567     14.98144        -0.001067      0.009195      0.001656
      0.04934     10.25765      0.23132        -0.001625     -0.010687      0.001155
      0.04260      1.60971      4.49242         0.001384      0.004332      0.001199
      0.04163     -0.19274      2.33626         0.001805      0.003797     -0.002197
      1.54425     11.18327      4.95914        -0.001320      0.000479      0.001735
      0.04949      8.84381      5.14026        -0.001272     -0.000820     -0.001329
      1.53601      2.08248      1.89177         0.001496     -0.000575     -0.004365
      0.04218     -1.41003      7.33328         0.001124     -0.000483     -0.001541
      0.05008     11.92416      2.41810        -0.001297      0.008563      0.010737
      1.54335      9.65735      2.70780        -0.001658     -0.003743      0.007949
      1.53661      0.99233      7.06706         0.001033      0.002386      0.000998
      0.04182     -2.92039     12.30289         0.001218      0.000016      0.001799
      0.05059     10.37859      7.41318        -0.001340     -0.002031      0.000693
      1.54328      7.97132      7.61441        -0.000941     -0.005835     -0.002223
      1.53664     -0.61941     12.05866         0.000721     -0.002613      0.000028
      1.53603     -2.18605      9.79568         0.000756     -0.002368     -0.002725
      0.05000      9.13600     12.36355        -0.001064      0.004669     -0.003354
      1.54283      6.91757     12.84687        -0.001322     -0.004439     -0.008899
      0.04344      0.18261      9.56808         0.000724      0.000012     -0.000763
      1.53516     -3.53546     14.89329         0.001612      0.005161      0.005606
      1.54409      9.62914      9.84899        -0.001144      0.000700     -0.003052
      0.04870      7.28337     10.23191        -0.001461     -0.002509     -0.002957
      0.04250     -1.27430     14.52919         0.002237     -0.002630      0.002664
      0.05116     12.49632      6.13512        -0.000163     -0.000688      0.001449
      1.53623      2.92169      5.65909         0.000208     -0.000573     -0.000493
      0.04936      6.77031      6.22122         0.002795     -0.002867     -0.000611
      1.54347     13.17391      3.64137        -0.000721      0.000485      0.001156
      0.04241      3.35298      2.98231         0.000837      0.002764      0.001995
      0.05086     13.74530      1.06488         0.000479      0.001505      0.002164
      1.53742      3.89429      0.33467         0.002178      0.002160      0.002749
      1.54410     10.44942     13.59869        -0.000036      0.000720     -0.000550
      1.53929      6.01499      8.92021        -0.001711     -0.004073      0.001009
      0.05132     11.02949     11.04693         0.000397      0.000557     -0.003548
      1.54586     11.72990      8.58046        -0.001844     -0.003198     -0.003083
      0.04177      2.21753      8.35612        -0.000008      0.001416     -0.000850
      0.04254      0.11877      5.95807         0.001671      0.001895      0.000117
      1.54363     11.07560      1.28670        -0.001088     -0.000031      0.006202
      1.53618      0.68293      3.39420         0.001338      0.003883     -0.000353
      1.54375      9.60645      6.26288        -0.001481     -0.003967      0.001956
      0.04166      1.17604      0.80795         0.001649      0.002922     -0.000211
      0.05010     10.43294      3.79187        -0.001259      0.000181      0.006720
      1.53572     -2.07800     13.43620         0.001663     -0.000403      0.002538
      0.05009      8.83575      8.73915        -0.000813     -0.004203     -0.002318
      0.04231     -1.38369     10.94690         0.001133     -0.002179      0.000239
      0.04928      7.76837     13.90507        -0.001189     -0.001504     -0.002383
      1.53677     -0.61598      8.46258         0.000737     -0.000413      0.000046
      1.54363      8.23007     11.32725        -0.001246      0.002743     -0.005463
      0.04739      4.55303     14.99719        -0.000286      0.000331      0.000925
      1.53987      5.72762      3.39141        -0.000428      0.001005     -0.005628
      0.04691      7.54790      3.68959        -0.000238      0.002232     -0.000296
      0.04636      6.13300      1.52127        -0.000366      0.000926     -0.003762
      1.54098      7.97006      1.78282        -0.000390      0.001716      0.000415
      1.53941      1.16215     12.77351         0.000005     -0.000585     -0.000214
      1.54040      2.69927     14.73977        -0.000415     -0.001158     -0.001779
      0.04589      1.59848     10.89247        -0.000326     -0.000796     -0.000627
      0.04650      3.09184     12.81620        -0.000377     -0.000928     -0.000164
      1.54106      4.97658     13.05601        -0.000156     -0.001016     -0.000359
      1.54027      3.53377     10.91015        -0.000389     -0.001104     -0.000329
      0.04717      5.43024     11.15978        -0.000409      0.001066      0.001195
 -----------------------------------------------------------------------------------
    total drift:                                0.002714     -0.022046      0.013624
```

At a target of 5.00 GPa the points were:

```
point 1
DAV:  28    -0.545628659011E+03   -0.33341E-06   -0.32160E-06 24135   0.220E-02
   1 F= -.54562866E+03 E0= -.54562866E+03  d E =0.000000E+00  mag=    19.9100
  in kB     190.17601   148.31569   186.97064    -0.44817    -3.78910    -0.91327
  largest force 2021.6 meV/Å
point 2
DAV:  19    -0.548249887386E+03    0.29409E-05   -0.18283E-06 22080   0.159E-02
   1 F= -.54824989E+03 E0= -.54824989E+03  d E =0.000000E+00  mag=    19.8459
  in kB     115.06669    83.38363   112.06923    -0.20108    -3.67640    -0.61285
  largest force 875.8 meV/Å
point 3
DAV:  15    -0.549322803509E+03   -0.63631E-06   -0.11461E-05 30090   0.407E-02
   1 F= -.54932280E+03 E0= -.54932280E+03  d E =0.000000E+00  mag=    19.8322
  in kB      67.03966    44.48596    63.85334    -0.11578    -3.04422    -0.37295
  largest force 230.6 meV/Å
point 4
DAV:  19    -0.549766886066E+03    0.17879E-05   -0.23198E-06 22980   0.177E-02
   1 F= -.54976689E+03 E0= -.54976689E+03  d E =0.000000E+00  mag=    19.8360
  in kB      38.04645    32.25948    36.09731    -0.07364    -0.63751    -0.11930
  largest force 64.5 meV/Å
point 5
DAV:  16    -0.549801749451E+03    0.24137E-05   -0.24494E-06 21555   0.214E-02
   1 F= -.54980175E+03 E0= -.54980175E+03  d E =0.000000E+00  mag=    19.8424
  in kB      33.95837    33.36226    33.04542    -0.05926     0.13593    -0.07244
  largest force 38.7 meV/Å
point 6
DAV:  12    -0.549805480540E+03    0.11896E-05   -0.44229E-06 22815   0.229E-02
   1 F= -.54980548E+03 E0= -.54980548E+03  d E =0.000000E+00  mag=    19.8398
  in kB      33.73898    33.83520    33.40322    -0.06887     0.23671    -0.02126
  largest force 21.4 meV/Å
point 7
DAV:  10    -0.549808328064E+03    0.12435E-05   -0.22931E-05 45405   0.361E-02
   1 F= -.54980833E+03 E0= -.54980833E+03  d E =0.000000E+00  mag=    19.8368
  in kB      33.49696    33.51535    33.35272    -0.05936     0.17553    -0.04640
  largest force 13.7 meV/Å
point 8
DAV:  10    -0.549805034587E+03   -0.27840E-05   -0.39961E-06 22290   0.282E-02
   1 F= -.54980503E+03 E0= -.54980503E+03  d E =0.000000E+00  mag=    19.8374
  in kB      34.23460    33.92516    33.91469    -0.03989     0.16463    -0.05506
  largest force 9.9 meV/Å
```

The last point's cell, positions and forces are:

```
  volume of cell :      671.78
      direct lattice vectors                 reciprocal lattice vectors
     2.965200518 -0.000382646  0.000160768     0.337249119  0.032906969  0.008267070
    -1.469150005 15.063012112 -0.025224106     0.000007665  0.066416521  0.016713987
     0.000629186 -3.786641014 15.047009400    -0.000003590  0.000110986  0.066486319

 POSITION                                       TOTAL-FORCE (eV/Angst)
 -----------------------------------------------------------------------------------
      1.52448     -0.70957      4.82907        -0.001905      0.000206      0.001758
      1.53802      8.58381     14.87991         0.000106      0.001196     -0.000231
      0.05449     10.13604      0.23513         0.000143      0.000003     -0.000081
      0.04161      1.63093      4.46003        -0.000895      0.003397      0.002303
      0.04132     -0.18608      2.31512        -0.001529     -0.001384      0.001061
      1.53792     11.07428      4.93583         0.000467      0.002203     -0.001757
      0.05411      8.73211      5.11364         0.000768      0.000020     -0.002702
      1.52305      2.08414      1.86854        -0.001269      0.001668      0.001630
      0.04178     -1.38158      7.26579        -0.001218     -0.001395      0.001350
      0.05541     11.80657      2.41340         0.000279      0.001497      0.000363
      1.53749      9.53720      2.69897         0.000463     -0.001085     -0.000749
      1.52446      1.03246      7.01763        -0.000291      0.002055      0.004119
      0.04016     -2.89043     12.19665         0.000623     -0.001812      0.001218
      0.05418     10.27378      7.36553         0.000097      0.001380      0.002124
      1.53708      7.85878      7.55764         0.000387      0.000084     -0.000524
      1.52369     -0.59536     11.94681         0.000353     -0.001188      0.001847
      1.52316     -2.16618      9.70135         0.000208     -0.000798      0.001435
      0.05406      9.05553     12.27462        -0.000181     -0.000446      0.000500
      1.53711      6.84268     12.75133         0.000053     -0.004098     -0.000773
      0.04220      0.20690      9.48747         0.000412     -0.000576      0.001730
      1.52310     -3.48968     14.77328         0.000884     -0.001857      0.000755
      1.53623      9.53842      9.77604         0.000029     -0.002108      0.001048
      0.05255      7.19579     10.14886         0.000235     -0.003996     -0.000513
      0.03991     -1.22794     14.40632         0.000834     -0.000046      0.001375
      0.05666     12.37068      6.09775         0.000088      0.001106      0.000305
      1.52336      2.96103      5.62005        -0.001430     -0.002495      0.001653
      0.05860      6.65254      6.18418        -0.000311      0.002571     -0.001676
      1.53948     13.04053      3.63143        -0.000276      0.000336     -0.000547
      0.03940      3.33310      2.96268        -0.003445      0.001768      0.002008
      0.05635     13.60243      1.06836        -0.000359      0.000073     -0.000492
      1.52030      3.85226      0.35076         0.008896     -0.000738      0.001769
      1.53667     10.34727     13.49765        -0.000813     -0.000255     -0.000651
      1.53115      5.91358      8.84031        -0.001338     -0.000327     -0.004272
      0.05313     10.91594     10.95644        -0.000033     -0.001182     -0.000189
      1.53554     11.60539      8.51298        -0.001149     -0.001309      0.000705
      0.04038      2.25295      8.30756        -0.001299     -0.001491      0.003373
      0.04196      0.15534      5.91275        -0.000864     -0.003320      0.001209
      1.53743     10.95637      1.28926         0.001228     -0.000822     -0.005333
      1.52409      0.69598      3.36932        -0.001012      0.000998      0.002816
      1.53703      9.49498      6.22782         0.000603     -0.004786     -0.000041
      0.04049      1.17147      0.79287        -0.001774      0.000692      0.004717
      0.05529     10.31838      3.77872         0.000295      0.009884     -0.000157
      1.52283     -2.04180     13.32297        -0.000468     -0.000973      0.005344
      0.05376      8.72672      8.67608        -0.000078      0.002815     -0.004656
      0.04084     -1.36744     10.84270        -0.001568     -0.004473      0.004674
      0.05472      7.69707     13.80903         0.000749     -0.002044     -0.005167
      1.52440     -0.58391      8.38503        -0.000866     -0.000003      0.002597
      1.53614      8.14944     11.24101         0.000492      0.003358     -0.008282
      0.04935      4.49274     14.89937         0.000737     -0.000583     -0.002487
      1.52853      5.62523      3.46302         0.000884      0.001931     -0.002591
      0.04635      7.44905      3.67640         0.000648      0.000592     -0.002068
      0.04679      6.01981      1.57193         0.001167      0.000452     -0.002082
      1.53024      7.86050      1.77776         0.000544     -0.000459     -0.003228
      1.53086      1.14356     12.72020         0.000291      0.001249      0.002119
      1.53158      2.64455     14.67468         0.000852      0.000994     -0.001093
      0.04856      1.57876     10.83166         0.000101      0.001690      0.002044
      0.04880      3.05365     12.74757         0.000347      0.000848     -0.000596
      1.53194      4.92170     12.97602         0.000268      0.001908     -0.004382
      1.53137      3.49679     10.82849        -0.000035     -0.000835      0.001183
      0.04930      5.37571     11.08077        -0.000128     -0.000087     -0.003812
 -----------------------------------------------------------------------------------
    total drift:                               -0.006360     -0.054178      0.029509
```

At a target of 10.00 GPa the points were:

```
point 1
DAV:  31    -0.543849053293E+03    0.18520E-06   -0.15598E-06 22305   0.131E-02
   1 F= -.54384905E+03 E0= -.54384905E+03  d E =0.000000E+00  mag=    19.9105
  in kB     240.68666   201.11392   236.91309    -0.41624    -3.40586    -0.91298
  largest force 2025.9 meV/Å
point 2
DAV:  19    -0.546902691571E+03    0.23616E-05   -0.18922E-06 21750   0.177E-02
   1 F= -.54690269E+03 E0= -.54690269E+03  d E =0.000000E+00  mag=    19.8554
  in kB     158.36604   129.83420   154.60386    -0.19284    -2.83366    -0.56289
  largest force 815.4 meV/Å
point 3
DAV:  14    -0.548236134887E+03   -0.50908E-06   -0.16339E-05 36975   0.448E-02
   1 F= -.54823613E+03 E0= -.54823613E+03  d E =0.000000E+00  mag=    19.8244
  in kB     108.02097    90.44077   105.09036    -0.09153    -2.05041    -0.29315
  largest force 187.7 meV/Å
point 4
DAV:  19    -0.548712254928E+03    0.20289E-05   -0.15818E-06 20955   0.161E-02
   1 F= -.54871225E+03 E0= -.54871225E+03  d E =0.000000E+00  mag=    19.8239
  in kB      83.54239    80.62167    82.17978    -0.03639     0.00775    -0.09327
  largest force 63.9 meV/Å
point 5
DAV:  12    -0.548693165431E+03   -0.20361E-05   -0.38680E-06 23040   0.277E-02
   1 F= -.54869317E+03 E0= -.54869317E+03  d E =0.000000E+00  mag=    19.8155
  in kB      82.68462    82.53949    82.09314    -0.13610     0.20862    -0.09029
  largest force 41.0 meV/Å
point 6
DAV:   9    -0.548677283307E+03   -0.24649E-05   -0.29804E-05 49035   0.482E-02
   1 F= -.54867728E+03 E0= -.54867728E+03  d E =0.000000E+00  mag=    19.8129
  in kB      83.84056    83.94259    83.66210    -0.02422     0.18562    -0.05154
  largest force 15.9 meV/Å
point 7
DAV:   9    -0.548690344957E+03    0.28624E-07   -0.13049E-05 28335   0.307E-02
   1 F= -.54869034E+03 E0= -.54869034E+03  d E =0.000000E+00  mag=    19.8112
  in kB      82.62791    82.42349    82.35304    -0.02647     0.19664    -0.05172
  largest force 13.5 meV/Å
point 8
DAV:  10    -0.548683253899E+03   -0.19381E-05   -0.53084E-06 20880   0.235E-02
   1 F= -.54868325E+03 E0= -.54868325E+03  d E =0.000000E+00  mag=    19.8087
  in kB      83.44842    83.08930    83.05541    -0.02896     0.18548    -0.04656
  largest force 8.6 meV/Å
```

The last point's cell, positions and forces are:

```
  volume of cell :      647.53
      direct lattice vectors                 reciprocal lattice vectors
     2.932036890 -0.000393161 -0.000019404     0.341064364  0.033414134  0.008325318
    -1.452861737 14.830673224 -0.004172266     0.000009153  0.067433442  0.016789741
    -0.000252684 -3.707942875 14.892389376     0.000000447  0.000018936  0.067153107

 POSITION                                       TOTAL-FORCE (eV/Angst)
 -----------------------------------------------------------------------------------
      1.50634     -0.67748      4.77828        -0.003552     -0.000398      0.000718
      1.51874      8.49263     14.74896         0.000172      0.002637     -0.000342
      0.05242      9.97104      0.25512        -0.000309      0.000304     -0.001379
      0.04183      1.66205      4.41432         0.000356      0.002592      0.000834
      0.04024     -0.17451      2.28497        -0.002134     -0.000883     -0.001359
      1.51845     10.92275      4.91444         0.000500      0.001921     -0.001125
      0.05163      8.57556      5.08302         0.000046     -0.000724     -0.002762
      1.50666      2.08584      1.83545        -0.000000      0.002510      0.000092
      0.03982     -1.34031      7.17163        -0.003709     -0.003609     -0.001524
      0.05289     11.64731      2.41963         0.000135      0.001308     -0.000473
      1.51824      9.37357      2.69679         0.000340     -0.001856     -0.002911
      1.50807      1.09133      6.94861         0.001234     -0.000830      0.001235
      0.03927     -2.84237     12.04416        -0.000095     -0.002387      0.000935
      0.05169     10.12596      7.30634         0.000685      0.001323      0.000933
      1.51747      7.70002      7.48582         0.000606     -0.002757     -0.001616
      1.50616     -0.55504     11.78256         0.002492      0.004634      0.002380
      1.50499     -2.13613      9.56500        -0.001209     -0.000503     -0.000395
      0.05174      8.94690     12.15971         0.000512      0.001063     -0.001169
      1.51827      6.74259     12.63160        -0.000692      0.000174      0.002061
      0.04142      0.24534      9.37194         0.003363      0.002531      0.004194
      1.50521     -3.41607     14.60238        -0.000627     -0.000837      0.000394
      1.51793      9.40958      9.68050         0.000289      0.000669      0.001039
      0.05156      7.07116     10.04443         0.000889     -0.000875      0.001357
      0.03918     -1.15249     14.22867         0.000932      0.002623      0.001355
      0.05314     12.19849      6.05390         0.000811      0.001882      0.000577
      1.50872      3.00639      5.56950        -0.002483      0.002895      0.003512
      0.05165      6.49826      6.13894         0.001653     -0.002352      0.001260
      1.52002     12.85799      3.62837         0.000384     -0.000218      0.000341
      0.04070      3.30663      2.93277        -0.001412     -0.000118      0.001361
      0.05404     13.40621      1.07988        -0.000230     -0.000851      0.000086
      1.50475      3.79547      0.36786        -0.000985     -0.000944      0.000171
      1.51717     10.21116     13.36275         0.000214     -0.000780      0.000946
      1.51875      5.77523      8.74162        -0.002241     -0.000749     -0.001375
      0.05307     10.75965     10.83110         0.001184     -0.001908      0.000239
      1.51696     11.43397      8.41805        -0.001378     -0.001319      0.001169
      0.04193      2.30041      8.23955         0.000097     -0.000108     -0.003128
      0.04129      0.20760      5.84971         0.000757     -0.001327      0.002364
      1.51861     10.79585      1.30476         0.000991      0.002756     -0.002469
      1.50690      0.71476      3.33452         0.000934     -0.001153      0.004372
      1.51789      9.33729      6.18560         0.000354      0.000589      0.002487
      0.04040      1.16792      0.76984         0.000621     -0.002642      0.002777
      0.05245     10.16277      3.77036         0.000287      0.007360     -0.002709
      1.50524     -1.98516     13.15878        -0.000478     -0.004304      0.007432
      0.05155      8.57488      8.59516         0.002502      0.001617     -0.005283
      0.03972     -1.34109     10.69139        -0.002059     -0.005771      0.003269
      0.05245      7.60511     13.68551         0.001766     -0.000439     -0.005936
      1.50648     -0.53571      8.27457        -0.000930     -0.003438      0.001183
      1.51749      8.03662     11.12975         0.002116      0.000736     -0.008002
      0.04853      4.42390     14.76816         0.000278     -0.001167     -0.000361
      1.51188      5.49165      3.55208        -0.000087      0.000537     -0.001648
      0.04633      7.31400      3.65999        -0.000030     -0.000334      0.000855
      0.04686      5.87413      1.63088        -0.000616      0.001595     -0.000982
      1.51336      7.71541      1.77537         0.000588      0.000863      0.000586
      1.51602      1.11748     12.65040        -0.000700     -0.000870     -0.000631
      1.51472      2.58564     14.57718        -0.000891      0.001343     -0.000398
      0.05020      1.54716     10.75211        -0.000724      0.001486     -0.001908
      0.04940      3.00548     12.64842        -0.000312     -0.000169     -0.000714
      1.51536      4.84950     12.86847         0.000362     -0.001609     -0.001373
      1.51583      3.44117     10.71344        -0.000265      0.000287      0.000348
      0.05021      5.29491     10.97777        -0.000299     -0.000005     -0.000891
 -----------------------------------------------------------------------------------
    total drift:                                0.000055      0.011041      0.012110
```

Together, the points are:

| pressure (GPa) | volume (Å³/atom) | energy (meV/atom) | a, b, c (Å) | space group | cell's moment (μB) | largest atom's moment (μB) | Cu–O (Å) | Fe–O (Å) | Na–O (Å) |
| --- | --- | --- | --- | --- | --- | --- | --- | --- | --- |
| 0.000 | 11.708 | 0.00 | 3.0037, 15.4291, 15.7253 | P1 | 19.82 | 4.02 | 1.9656 | 2.0504 | 2.3431 |
| 2.006 | 11.487 | 1.34 | 2.9876, 15.3013, 15.6357 | Cm | 19.83 | 4.02 | 1.9514 | 2.0429 | 2.3283 |
| 5.028 | 11.196 | 7.64 | 2.9652, 15.1345, 15.5162 | P1 | 19.84 | 4.01 | 1.9340 | 2.0327 | 2.3073 |
| 10.006 | 10.792 | 26.33 | 2.9320, 14.9017, 15.3471 | P1 | 19.81 | 4.00 | 1.9104 | 2.0182 | 2.2768 |

By 10.01 GPa the crystal's lengths have changed by -2.68% on average, and its mean bond lengths by -2.81% for Cu–O, -1.57% for Fe–O and -2.83% for Na–O. The columns of bonds follow the same pairs of atoms at every pressure, those that at rest are within 1.2 times an atom's nearest distance and under 1 Å longer than the sum of the covalent radii, or else under 1.1 times that sum, counting only a cation's distances to anions.

The Birch–Murnaghan equation of third order is P = (3K/2)(x⁷ − x⁵)[1 + (3/4)(K′ − 4)(x² − 1)], with x = (V₀/V)^(1/3). With V₀ held at 11.708 Å³/atom, a fit to 4 points gives K = 100.8 ± 0.4 GPa and K′ = 4.84 ± 0.12, where the error bars are the standard errors of the fit. It returns the pressures 0.000 2.015 5.021 10.008 GPa, and misses none by more than 0.009. A single crystal under pressure has the same stress everywhere, so K should equal Reuss's bound from the elastic tensor, which is 98.8 GPa.

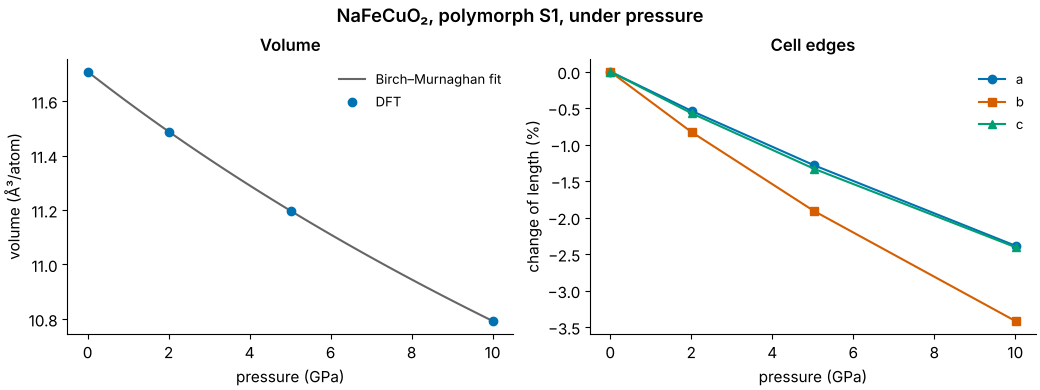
The volume of polymorph S1 against pressure (left), and the change in its cell's edges (right). That is the conventional P1 cell of these runs, whose a, b and c at rest are 3.00, 15.43 and 15.73 Å. At 10.01 GPa the volume is 7.8% smaller than at rest.

### As a strained film

The (0 0 1) planes are the lattice's most widely spaced, with the normal (0.00, 0.00, 1.00), and are the one orientation tried for a film. That plane is stretched or squeezed equally in all directions, as a substrate would hold it, with a positive misfit for a stretch, while the atoms, the thickness and the tilt of the cell's third axis relax. The cell is bulk crystal, with no surface or interface.

At a misfit of -2.0% the points were:

```
point 1
DAV:  31    -0.547528679329E+03    0.14882E-05   -0.14202E-06 22920   0.134E-02
   1 F= -.54752868E+03 E0= -.54752868E+03  d E =0.000000E+00  mag=    19.9172
  in kB     110.23060   105.29046   124.62787    -0.16552    -6.72328    -0.76507
  largest force 1931.1 meV/Å
point 2
DAV:  16    -0.549132022873E+03    0.23749E-05   -0.61096E-06 25395   0.219E-02
   1 F= -.54913202E+03 E0= -.54913202E+03  d E =0.000000E+00  mag=    19.8638
  in kB      72.54003    68.89497    71.00949    -0.02136    -3.45665    -0.51031
  largest force 845.9 meV/Å
point 3
DAV:  19    -0.549621581888E+03    0.96038E-06   -0.16335E-06 21465   0.167E-02
   1 F= -.54962158E+03 E0= -.54962158E+03  d E =0.000000E+00  mag=    19.8355
  in kB      52.69527    46.75889    36.46144     0.05316    -2.36544    -0.36308
  largest force 300.7 meV/Å
point 4
DAV:  18    -0.549826345908E+03    0.28942E-05   -0.19676E-06 20925   0.163E-02
   1 F= -.54982635E+03 E0= -.54982635E+03  d E =0.000000E+00  mag=    19.8147
  in kB      39.71710    31.80582     9.17908     0.08607    -1.31474    -0.23613
  largest force 116.5 meV/Å
point 5
DAV:  19    -0.549916596657E+03    0.26185E-06   -0.49488E-06 21240   0.181E-02
   1 F= -.54991660E+03 E0= -.54991660E+03  d E =0.000000E+00  mag=    19.8009
  in kB      30.91635    20.66541   -12.40535     0.01089    -0.33855    -0.11062
  largest force 47.0 meV/Å
point 6
DAV:  16    -0.549926535356E+03    0.10618E-05   -0.72884E-06 22755   0.210E-02
   1 F= -.54992654E+03 E0= -.54992654E+03  d E =0.000000E+00  mag=    19.7995
  in kB      29.08738    17.65172   -16.11257     0.08947    -0.01810    -0.09199
  largest force 26.7 meV/Å
point 7
DAV:  11    -0.549927523807E+03    0.12393E-05   -0.12517E-05 30510   0.388E-02
   1 F= -.54992752E+03 E0= -.54992752E+03  d E =0.000000E+00  mag=    19.7983
  in kB      28.95304    17.37056   -16.12905    -0.00715     0.12166    -0.09991
  largest force 14.9 meV/Å
point 8
DAV:  10    -0.549927460385E+03    0.10798E-05   -0.78617E-06 28065   0.268E-02
   1 F= -.54992746E+03 E0= -.54992746E+03  d E =0.000000E+00  mag=    19.7973
  in kB      28.80158    17.52586   -16.36571     0.07632     0.07893    -0.06798
  largest force 11.1 meV/Å
point 9
DAV:  10    -0.549927665819E+03    0.22491E-05   -0.53007E-06 24120   0.265E-02
   1 F= -.54992767E+03 E0= -.54992767E+03  d E =0.000000E+00  mag=    19.7984
  in kB      28.75562    17.22459   -16.26739    -0.02452     0.09199    -0.10014
  largest force 7.4 meV/Å
```

The last point's cell, positions and forces are:

```
  volume of cell :      685.40
      direct lattice vectors                 reciprocal lattice vectors
     2.943635646 -0.001477404 -0.000036792     0.339732600  0.032970407  0.007665549
    -1.464230285 15.049950965  0.162252858     0.000033460  0.066281997  0.015458520
     0.001086931 -3.599364653 15.433109590     0.000000458 -0.000696764  0.064633254

 POSITION                                       TOTAL-FORCE (eV/Angst)
 -----------------------------------------------------------------------------------
      1.51511     -0.65559      4.93389         0.003133     -0.001178      0.000644
      1.52078      8.73771     15.44497         0.000219      0.000864     -0.000663
      0.04715     10.11272      0.45299         0.000739      0.000755     -0.000743
      0.04191      1.67322      4.50245        -0.001698      0.001792      0.000197
      0.04173     -0.16448      2.35335         0.000621      0.000174      0.001085
      1.52089     11.10906      5.23080         0.001108     -0.000047     -0.002167
      0.04770      8.76642      5.45552         0.000910     -0.001445     -0.000832
      1.51359      2.09457      1.85455        -0.000992      0.000935      0.001139
      0.04342     -1.28666      7.44628         0.003193     -0.002289      0.004156
      0.04900     11.80539      2.64851         0.000989     -0.000411     -0.000057
      1.51960      9.54704      2.97973         0.000764      0.001321     -0.000547
      1.51256      1.11559      7.13138        -0.003038      0.001432      0.002465
      0.04288     -2.72526     12.50557        -0.000343     -0.000192      0.002816
      0.04869     10.35743      7.72961         0.000899     -0.000371      0.000808
      1.51976      7.95222      7.98397         0.001489     -0.000996      0.000760
      1.51493     -0.43936     12.21184        -0.002108      0.000005      0.003102
      1.51498     -2.02949      9.94907         0.001245     -0.002576      0.005350
      0.04821      9.19115     12.78399         0.000521     -0.001540     -0.002094
      1.51960      6.98032     13.30063         0.000496      0.000804     -0.000274
      0.04173      0.34433      9.68865        -0.003749     -0.002057      0.003181
      1.51413     -3.30609     15.13790        -0.000369     -0.000128      0.002721
      1.52022      9.65322     10.21903         0.000745     -0.002647      0.001992
      0.04742      7.32522     10.65165         0.000568     -0.001552      0.003560
      0.04345     -1.05181     14.73112        -0.001567     -0.001207      0.001298
      0.05082     12.43184      6.42371         0.000400     -0.000377     -0.000323
      1.51550      3.00892      5.67426        -0.002321      0.000807     -0.003610
      0.05016      6.73514      6.57453         0.000523      0.001940     -0.000958
      1.52363     13.06293      3.88899         0.000226      0.000953      0.000478
      0.04117      3.35881      2.95775        -0.001217      0.000533      0.002842
      0.04791     13.59171      1.26666        -0.000594      0.000220      0.000882
      1.51453      3.85760      0.29721        -0.001556      0.000027      0.000602
      1.51934     10.49910     14.03075         0.000255     -0.000311      0.000695
      1.51947      6.05166      9.33258         0.000063     -0.001257     -0.004133
      0.04959     11.04753     11.43356         0.000236     -0.001176      0.000025
      1.52074     11.70811      8.91629         0.000389      0.000281      0.000517
      0.04085      2.34659      8.46746         0.000183     -0.001622     -0.002188
      0.04157      0.21974      6.02641        -0.002443     -0.001028      0.003386
      1.51956     10.93997      1.51936         0.000975     -0.000353     -0.001911
      1.51300      0.72425      3.41308        -0.003888     -0.000325      0.005795
      1.52023      9.55927      6.58213         0.000992      0.001399     -0.004955
      0.04183      1.17713      0.77543        -0.002530     -0.000948      0.006295
      0.04843     10.34057      4.06788         0.000767      0.005054     -0.005329
      1.51519     -1.86614     13.63515        -0.000469      0.000392      0.004042
      0.04785      8.84722      9.10196         0.000833      0.003808     -0.004321
      0.04350     -1.21696     11.09656         0.000760     -0.005356      0.002561
      0.04844      7.83883     14.37170         0.000899     -0.001421     -0.000577
      1.51397     -0.47637      8.57489        -0.000492      0.000757      0.000698
      1.51942      8.28027     11.74459         0.000636      0.001654     -0.004168
      0.04555      4.64622     15.51921         0.000499      0.000399     -0.002894
      1.51449      5.69059      3.48323         0.000487      0.000909     -0.000582
      0.04345      7.46920      3.99781         0.000556     -0.001180      0.001518
      0.04312      6.06166      1.57061         0.000559      0.000386     -0.002333
      1.51589      7.86133      2.05557         0.000603      0.000456     -0.001837
      1.51538      1.30916     12.98845         0.000207      0.001100     -0.000870
      1.51638      2.83926     15.01330         0.000391      0.001625     -0.003258
      0.04360      1.73060     11.05965        -0.000463      0.001098     -0.001359
      0.04463      3.21679     13.06616         0.000309      0.002097     -0.002625
      1.51749      5.05089     13.53694         0.000287      0.001138     -0.003168
      1.51659      3.65472     11.16190        -0.000042     -0.000394     -0.002884
      0.04601      5.51993     11.62274         0.000208     -0.000729     -0.003951
 -----------------------------------------------------------------------------------
    total drift:                               -0.008144     -0.004393      0.010265
```

At a misfit of +2.0% the points were:

```
point 1
DAV:  30    -0.549958782922E+03   -0.23451E-05   -0.19016E-06 23400   0.191E-02
   1 F= -.54995878E+03 E0= -.54995878E+03  d E =0.000000E+00  mag=    19.8770
  in kB     -52.49158   -43.70751   -14.95574    -0.11194     0.90708    -0.02279
  largest force 87.0 meV/Å
point 2
DAV:  12    -0.549963476322E+03   -0.11082E-05   -0.17198E-05 41910   0.388E-02
   1 F= -.54996348E+03 E0= -.54996348E+03  d E =0.000000E+00  mag=    19.8902
  in kB     -52.14234   -43.99195   -15.26596    -0.08857     0.22572    -0.03627
  largest force 18.2 meV/Å
point 3
DAV:  11    -0.549963789550E+03   -0.85968E-06   -0.96837E-06 31485   0.290E-02
   1 F= -.54996379E+03 E0= -.54996379E+03  d E =0.000000E+00  mag=    19.8967
  in kB     -51.97033   -43.69278   -15.38242    -0.13026     0.21811    -0.03368
  largest force 18.2 meV/Å
point 4
DAV:  10    -0.549963814964E+03    0.55344E-06   -0.95706E-06 32610   0.279E-02
   1 F= -.54996381E+03 E0= -.54996381E+03  d E =0.000000E+00  mag=    19.8995
  in kB     -51.94812   -43.88392   -15.22929    -0.09684     0.22070    -0.05078
  largest force 9.4 meV/Å
```

The last point's cell, positions and forces are:

```
  volume of cell :      721.01
      direct lattice vectors                 reciprocal lattice vectors
     3.063784495 -0.001539062 -0.000405732     0.326410859  0.031852574  0.008642722
    -1.523945730 15.663210670 -0.171373766     0.000034464  0.064036918  0.017337652
    -0.000868427 -4.080125573 15.070016406     0.000009180  0.000729075  0.066554322

 POSITION                                       TOTAL-FORCE (eV/Angst)
 -----------------------------------------------------------------------------------
      1.57524     -0.83194      4.85165         0.000068     -0.001307      0.001516
      1.58001      8.74989     14.76909        -0.000101     -0.001131      0.000267
      0.04789     10.58491      0.08533        -0.000226      0.001105      0.000270
      0.04528      1.51512      4.51820         0.000071     -0.001435      0.001314
      0.04323     -0.23253      2.34056        -0.000115      0.000521      0.002314
      1.58026     11.44390      4.80890        -0.000179     -0.000601      0.002624
      0.04711      9.11148      4.95941        -0.000222     -0.001134      0.001854
      1.57619      2.05976      1.95336        -0.000166     -0.002166      0.001763
      0.04354     -1.54643      7.32526        -0.000024     -0.000622     -0.001366
      0.04868     12.22696      2.27791         0.000024     -0.000504      0.001354
      1.57938      9.96412      2.54424        -0.000060      0.000915     -0.000132
      1.57753      0.83547      7.06801         0.000066     -0.000026     -0.000791
      0.04333     -3.09049     12.27488        -0.000126     -0.001284     -0.000729
      0.04790     10.60638      7.25579        -0.000236      0.000206     -0.000391
      1.57713      8.21345      7.43037        -0.000166      0.004471      0.001831
      1.57671     -0.76561     12.07689        -0.000117      0.001490      0.001049
      1.57552     -2.31740      9.79533        -0.000016     -0.001746     -0.001846
      0.04790      9.26721     12.17800        -0.000357     -0.000082     -0.002870
      1.57907      7.02809     12.63212         0.000014      0.001789     -0.001001
      0.04497      0.03343      9.56551        -0.000005      0.001710      0.000064
      1.57435     -3.76205     14.83981        -0.000077      0.000324      0.001382
      1.57965      9.81389      9.68540        -0.000333      0.001304     -0.003768
      0.04657      7.45245     10.03405        -0.000284      0.001533     -0.001556
      0.04381     -1.49258     14.52259        -0.000421      0.000180      0.001724
      0.04937     12.77733      5.97859         0.000165      0.000638     -0.001582
      1.57959      2.76662      5.67779         0.000812     -0.001757     -0.001275
      0.03835      7.03217      6.04974         0.000896     -0.001886      0.002122
      1.58125     13.49758      3.48431         0.000083     -0.000520     -0.000209
      0.04395      3.37892      3.00515        -0.000275      0.000955      0.003275
      0.04940     14.11363      0.92993        -0.000390     -0.000578      0.000690
      1.57602      4.01475      0.30440         0.001008      0.005988     -0.001244
      1.57927     10.61808     13.41608         0.002040      0.000762      0.000071
      1.57729      6.22259      8.76446        -0.001388      0.004142     -0.008300
      0.04992     11.24640     10.89674        -0.000141      0.002245      0.000650
      1.58180     11.99478      8.43699         0.000261     -0.003582     -0.000736
      0.04851      2.06464      8.30839         0.000961     -0.002274     -0.003480
      0.04402     -0.02245      5.95234         0.000475     -0.004402      0.003597
      1.58005     11.39232      1.13199        -0.000309     -0.000386     -0.005662
      1.57564      0.61981      3.40266         0.000405     -0.004160      0.000344
      1.57921      9.85862      6.09222        -0.000893     -0.004432     -0.006368
      0.04434      1.17890      0.85200         0.000014     -0.001380      0.001389
      0.04772     10.71146      3.62553        -0.000455     -0.001794     -0.004952
      1.57587     -2.27416     13.41746        -0.000486      0.001271      0.006839
      0.04665      9.05356      8.57175        -0.001013     -0.002046     -0.002162
      0.04454     -1.51341     10.95987        -0.000111      0.002548      0.006194
      0.04793      7.86764     13.67994        -0.000175      0.003114     -0.002668
      1.57622     -0.76358      8.46670         0.000254     -0.001834      0.006833
      1.57892      8.36778     11.13589        -0.000868      0.002627      0.000088
      0.04736      4.61770     14.76551         0.000299      0.000017      0.000182
      1.57942      5.95650      3.13628         0.000407      0.001160      0.000519
      0.04892      7.77188      3.51742         0.000145      0.002159      0.000217
      0.04742      6.42098      1.33402         0.000454     -0.000505     -0.001051
      1.58035      8.25475      1.63976         0.000390     -0.002300     -0.001098
      1.57713      1.10986     12.64088         0.000445     -0.001387      0.000950
      1.57841      2.75057     14.52963        -0.000014      0.000278      0.000788
      0.04515      1.54223     10.81490        -0.000223      0.000777     -0.000434
      0.04632      3.10861     12.64978         0.000048      0.000561      0.000606
      1.57905      5.04400     12.83163         0.000143      0.000414      0.000248
      1.57810      3.51410     10.77965        -0.000006      0.001457      0.001714
      0.04686      5.43708     10.95207         0.000033      0.000602     -0.000974
 -----------------------------------------------------------------------------------
    total drift:                               -0.020973     -0.019270     -0.027000
```

The stress that the unstrained cell keeps does work on any strain, which would favour one sign. So the strain energy is the energy less V₀ σ₀:ε, where ε is the whole strain of the relaxed cell. Together, the points are:

| misfit (%) | energy (meV/atom) | strain energy (meV/atom) | from the elastic tensor (meV/atom) | mean tension in the plane (GPa) | strain along the normal (%) | space group | cell's moment (μB) | largest atom's moment (μB) |
| --- | --- | --- | --- | --- | --- | --- | --- | --- |
| -2.0 | 5.59 | 5.55 | 5.34 | -3.884 | 1.59 | P1 | 19.80 | 4.01 |
| 0.0 | 0.00 | 0.00 | 0.00 | 0.000 | 0.00 | P1 | 19.82 | 4.02 |
| 2.0 | 4.99 | 5.04 | 5.34 | 3.286 | -1.35 | P1 | 19.90 | 4.02 |

The elastic tensor gives this plane a biaxial modulus M of 182.6 GPa, an energy of M e² per volume, and a strain along the normal of -0.71 e. The strain energies depart from that as the response stops being linear.

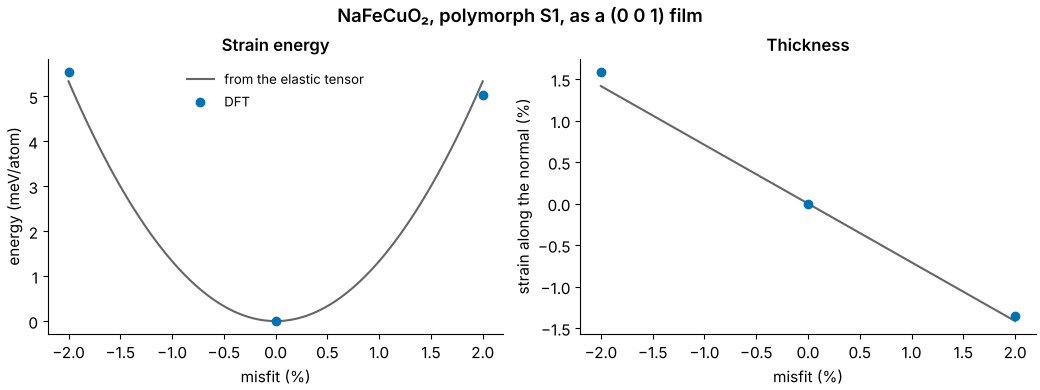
The strain energy of polymorph S1 when its (0 0 1) plane is stretched or squeezed equally in all directions (left), and its strain along the normal (right). The grey lines are what the elastic tensor predicts.

### How far to trust it

The error bars are those of the fits, and leave out the functional's error and the effect of temperature. These runs follow this polymorph alone, in its own cell and symmetry, so they would miss most transitions.

## Vibrations at the zone centre, in DFT: polymorph S1 of NaFeCuO2

The state of this polymorph that was run is S107.

### The relaxed cell

A calculation with spin can converge on a state that isn't the lowest. With a U, here 4.9 eV on Fe, several fillings of a partly filled shell can each be self-consistent too. So a single point in r²SCAN+rVV10+U came before the relaxation, on a coarse k-mesh and with scf.lower_state_search set to standard. At that setting our DFT code can try other magnetic orders of the same cell and keep a lower one. It doesn't always try any, and no setting proves that a state is the lowest.

That run ended at an energy of -164871.6553 eV, with a net moment of 19.05 μB in its cell. The magnetic atoms kept the relative signs that they started with. The relaxed cell has a net moment of 19.01 μB, with opposed moments (8 Fe up, 4 Fe down). The table has each atom that was given a starting moment or ended either run with at least 0.3 μB. These moments needn't add up to the cell's.

| Atom | Start (μB) | After the single point (μB) | Relaxed (μB) |
|---|---:|---:|---:|
| O1 | 0.01 | 0.29 | 0.29 |
| O2 | 0.01 | -0.27 | -0.27 |
| O3 | 0.01 | -0.24 | -0.24 |
| O4 | 0.01 | 0.26 | 0.26 |
| O5 | 0.01 | 0.29 | 0.29 |
| O6 | 0.01 | -0.14 | -0.13 |
| O7 | 0.01 | 0.05 | 0.05 |
| O8 | 0.01 | 0.27 | 0.27 |
| O9 | 0.01 | 0.29 | 0.29 |
| O10 | 0.01 | -0.27 | -0.27 |
| O11 | 0.01 | -0.24 | -0.23 |
| O12 | 0.01 | 0.26 | 0.26 |
| O13 | 0.01 | 0.28 | 0.28 |
| O14 | 0.01 | 0.24 | 0.24 |
| O15 | 0.01 | 0.16 | 0.16 |
| O16 | 0.01 | 0.25 | 0.26 |
| O17 | 0.01 | 0.29 | 0.29 |
| O18 | 0.01 | -0.27 | -0.27 |
| O19 | 0.01 | -0.23 | -0.23 |
| O20 | 0.01 | 0.24 | 0.24 |
| O21 | 0.01 | 0.29 | 0.29 |
| O22 | 0.01 | -0.07 | -0.07 |
| O23 | 0.01 | -0.15 | -0.15 |
| O24 | 0.01 | 0.30 | 0.30 |
| Fe1 | 4.06 | 4.08 | 4.08 |
| Fe2 | -4.04 | -4.04 | -4.04 |
| Fe3 | 4.06 | 4.07 | 4.07 |
| Fe4 | 4.06 | 4.05 | 4.05 |
| Fe5 | 4.06 | 4.05 | 4.05 |
| Fe6 | -4.04 | -4.05 | -4.06 |
| Fe7 | 4.06 | 4.07 | 4.07 |
| Fe8 | 3.44 | 3.44 | 3.44 |
| Fe9 | 4.06 | 4.07 | 4.07 |
| Fe10 | -4.04 | -4.05 | -4.05 |
| Fe11 | 4.06 | 4.06 | 4.07 |
| Fe12 | -4.04 | -4.01 | -4.01 |

Frequencies are curvatures of the energy at its minimum, and a low one moves a lot with a small error in the structure. So the cell and the atoms were relaxed again with the settings that give the forces: r²SCAN+rVV10 with a Hubbard U of 4.9 eV on Fe in our DFT code, with projector-augmented waves up to 500 eV and a mesh of 12×3×3 k-points through Γ. All the runs here are without spin–orbit coupling. Our DFT code's steps follow, between which the energy can also shift slightly as the basis follows the cell. The aim was forces under 0.004 eV/Å and stresses under 0.01 GPa.

| Step | Energy above the lowest (meV/atom) | Largest force component (eV/Å) | Pressure (GPa) |
| --- | --- | --- | --- |
| 1 | 0.423 | 0.2177 | -0.321 |
| 2 | 0.108 | 0.0938 | -0.053 |
| 3 | 0.017 | 0.0236 | -0.003 |
| 4 | 0.002 | 0.0126 | 0.000 |
| 5 | 0.000 | 0.0032 | -0.002 |

The volume went from 11.917 to 11.888 Å³ per atom. The total energy at rest is -2747.8596 eV per atom, which compares only with runs of the same build and settings and the same U. The space group is P1 and the point group 1. The primitive cell that it returned, averaged over that symmetry, has these vectors, as rows in Å. They fix the Cartesian axes x, y and z of every tensor below:

```
 3.0320   0.0005   0.0005
-1.4990  15.3449  -0.0144
-0.0525  -4.0267  15.3345
```

| Atom | Fractional coordinates in the primitive cell | Moment (μB) |
| --- | --- | --- |
| O1 | 0.53239 0.03412 0.32149 | 0.29 |
| O2 | 0.92077 0.81671 0.99127 | -0.27 |
| O3 | 0.35282 0.67700 0.01672 | -0.24 |
| O4 | 0.10403 0.17939 0.29780 | 0.26 |
| O5 | 0.02786 0.02751 0.15488 | 0.29 |
| O6 | 0.93058 0.81795 0.32436 | -0.13 |
| O7 | 0.35906 0.66783 0.33567 | 0.05 |
| O8 | 0.59745 0.16832 0.12704 | 0.27 |
| O9 | 0.03115 0.03133 0.48476 | 0.29 |
| O10 | 0.42819 0.82273 0.15952 | -0.27 |
| O11 | 0.85913 0.68008 0.17824 | -0.23 |
| O12 | 0.60540 0.18092 0.46764 | 0.26 |
| O13 | 0.01884 0.01490 0.81360 | 0.28 |
| O14 | 0.42963 0.80926 0.48264 | 0.24 |
| O15 | 0.87518 0.64931 0.49484 | 0.16 |
| O16 | 0.59230 0.15967 0.79761 | 0.26 |
| O17 | 0.52452 0.02111 0.64782 | 0.29 |
| O18 | 0.40967 0.80412 0.82158 | -0.27 |
| O19 | 0.84345 0.66699 0.85222 | -0.23 |
| O20 | 0.09877 0.16973 0.63317 | 0.24 |
| O21 | 0.52108 0.01713 0.98396 | 0.29 |
| O22 | 0.89420 0.79750 0.65949 | -0.07 |
| O23 | 0.32697 0.64271 0.68628 | -0.15 |
| O24 | 0.09098 0.15783 0.96104 | 0.30 |
| Na1 | 0.47966 0.92058 0.40659 | 0.00 |
| Na2 | 0.65595 0.28230 0.37531 | 0.00 |
| Na3 | 0.32549 0.55515 0.41015 | 0.00 |
| Na4 | 0.97925 0.92505 0.24127 | 0.00 |
| Na5 | 0.14936 0.27081 0.19859 | 0.00 |
| Na6 | 0.47348 0.91989 0.07178 | 0.00 |
| Na7 | 0.64340 0.26252 0.02266 | 0.00 |
| Na8 | 0.96561 0.91116 0.90002 | 0.00 |
| Na9 | 0.78509 0.55735 0.59054 | 0.00 |
| Na10 | 0.45624 0.90476 0.73314 | 0.00 |
| Na11 | 0.97446 0.90730 0.57025 | 0.00 |
| Na12 | 0.15731 0.28226 0.55259 | 0.00 |
| Fe1 | 0.06799 0.10549 0.39388 | 4.08 |
| Fe2 | 0.88992 0.74892 0.08613 | -4.04 |
| Fe3 | 0.56503 0.10117 0.22460 | 4.07 |
| Fe4 | 0.89221 0.73586 0.41671 | 4.05 |
| Fe5 | 0.05863 0.09124 0.05482 | 4.05 |
| Fe6 | 0.39539 0.74971 0.25210 | -4.06 |
| Fe7 | 0.55555 0.08743 0.88860 | 4.07 |
| Fe8 | 0.38602 0.72743 0.57751 | 3.44 |
| Fe9 | 0.05779 0.09041 0.72416 | 4.07 |
| Fe10 | 0.38124 0.74055 0.91871 | -4.05 |
| Fe11 | 0.56412 0.09887 0.55974 | 4.07 |
| Fe12 | 0.87210 0.72849 0.74800 | -4.01 |
| Cu1 | 0.28713 0.54922 0.99039 | -0.01 |
| Cu2 | 0.73296 0.43462 0.21193 | 0.00 |
| Cu3 | 0.29422 0.55875 0.24224 | -0.01 |
| Cu4 | 0.22992 0.43140 0.09320 | 0.00 |
| Cu5 | 0.79187 0.55581 0.11758 | -0.01 |
| Cu6 | 0.65667 0.28896 0.84057 | 0.01 |
| Cu7 | 0.72490 0.42413 0.96904 | 0.01 |
| Cu8 | 0.15316 0.28607 0.71847 | 0.02 |
| Cu9 | 0.21966 0.41705 0.84559 | 0.00 |
| Cu10 | 0.78312 0.54512 0.86364 | -0.01 |
| Cu11 | 0.71558 0.41240 0.72382 | 0.00 |
| Cu12 | 0.27852 0.53971 0.73866 | -0.01 |

The spins are collinear and not all parallel, with 19.0 μB in the cell: opposed moments (8 Fe up, 4 Fe down); started from the lowest order of the magnetic calculations.

The U is the same as in the magnetic calculations, where it is calculated by linear response but marked as unsettled. A U belongs to its program's projectors, so this one is our DFT code's alone.

The tensors are averaged over the crystal's symmetry without its spins, which this order may break slightly.

On the 12×3×3 k-mesh, r²SCAN+rVV10+U gives this structure no gap. The levels are filled as a metal's, with a Gaussian smearing of 0.05 eV, and the frequencies can depend on both that width and the mesh. The response to an electric field wasn't calculated, as that is done here only for gaps above 0.3 eV.

### Displaced cells and force constants

Each atom that symmetry doesn't relate to an earlier one was moved by 0.015 Å, in as many directions as its site's symmetry needs, and in both senses unless symmetry turns one into the other. That takes 360 cells, where there would be 360 without symmetry. Our DFT code returned these energies in eV (at zero smearing) and forces along x, y and z in eV/Å, with the shifts in Å:

```
at rest; energy -164871.575180
O1 0.00004 0.00017 0.00069
O2 0.00005 0.00076 -0.00083
O3 -0.00015 -0.00156 -0.00022
O4 0.00006 0.00087 0.00104
O5 0.00004 0.00072 -0.00155
O6 0.00004 -0.00079 0.00074
O7 0.00056 -0.00009 0.00091
O8 -0.00004 -0.00066 -0.00252
O9 0.00000 0.00144 0.00216
O10 -0.00011 -0.00060 -0.00133
O11 0.00021 -0.00184 -0.00143
O12 -0.00003 0.00170 0.00193
O13 -0.00002 -0.00049 -0.00029
O14 0.00045 -0.00083 0.00029
O15 0.00006 0.00046 0.00198
O16 0.00008 0.00181 0.00149
O17 -0.00006 -0.00053 0.00219
O18 -0.00005 0.00136 -0.00098
O19 -0.00014 0.00030 0.00091
O20 0.00013 0.00182 0.00292
O21 -0.00001 0.00075 0.00105
O22 0.00014 0.00079 0.00102
O23 0.00002 0.00039 0.00276
O24 -0.00010 -0.00115 0.00145
Na1 -0.00005 0.00065 -0.00040
Na2 0.00003 -0.00275 -0.00077
Na3 -0.00016 -0.00098 -0.00011
Na4 0.00002 -0.00006 0.00103
Na5 -0.00004 -0.00041 0.00093
Na6 -0.00003 -0.00037 0.00050
Na7 0.00011 -0.00082 0.00044
Na8 -0.00005 0.00007 0.00078
Na9 -0.00011 -0.00074 -0.00098
Na10 0.00008 -0.00015 -0.00010
Na11 -0.00001 0.00028 0.00002
Na12 0.00006 -0.00133 -0.00092
Fe1 -0.00012 -0.00049 -0.00242
Fe2 0.00010 0.00223 0.00195
Fe3 -0.00009 0.00029 -0.00038
Fe4 -0.00023 0.00174 -0.00151
Fe5 0.00008 -0.00153 0.00208
Fe6 -0.00008 0.00162 0.00052
Fe7 0.00001 -0.00121 -0.00252
Fe8 -0.00034 -0.00025 -0.00117
Fe9 0.00003 -0.00106 -0.00157
Fe10 -0.00001 0.00022 -0.00025
Fe11 -0.00007 -0.00086 -0.00319
Fe12 0.00021 -0.00175 -0.00086
Cu1 0.00015 -0.00219 0.00128
Cu2 -0.00001 -0.00023 0.00059
Cu3 -0.00032 0.00027 -0.00066
Cu4 -0.00016 -0.00017 -0.00118
Cu5 -0.00017 -0.00032 -0.00001
Cu6 0.00001 0.00307 -0.00181
Cu7 0.00024 0.00067 0.00080
Cu8 -0.00004 0.00111 -0.00191
Cu9 0.00005 -0.00017 -0.00150
Cu10 -0.00004 0.00126 -0.00101
Cu11 -0.00006 -0.00091 0.00095
Cu12 -0.00014 0.00046 -0.00095

O1 moved by 0.01500 0.00000 0.00000; energy -164871.574321
O1 -0.11451 -0.00224 -0.00266
O2 0.00005 0.00077 -0.00082
O3 -0.00015 -0.00155 -0.00021
O4 0.01711 0.00116 0.00084
O5 0.00744 0.00073 -0.00153
O6 0.00092 -0.00075 0.00073
O7 0.00061 -0.00008 0.00091
O8 0.00073 -0.00073 -0.00246
O9 0.00753 0.00128 0.00250
O10 -0.00022 -0.00057 -0.00131
O11 0.00022 -0.00182 -0.00142
O12 0.00578 0.00164 0.00179
O13 -0.00001 -0.00050 -0.00026
O14 0.00045 -0.00084 0.00028
O15 0.00006 0.00046 0.00198
O16 0.00010 0.00181 0.00151
O17 0.00012 -0.00054 0.00223
O18 -0.00005 0.00136 -0.00097
O19 -0.00014 0.00030 0.00092
O20 0.00042 0.00184 0.00297
O21 0.00017 0.00075 0.00108
O22 0.00014 0.00078 0.00102
O23 0.00002 0.00039 0.00276
O24 0.00001 -0.00116 0.00148
Na1 0.00174 0.00067 -0.00036
Na2 0.00018 -0.00276 -0.00075
Na3 -0.00016 -0.00098 -0.00011
Na4 0.01420 -0.00016 0.00096
Na5 -0.00002 -0.00039 0.00094
Na6 0.00004 -0.00038 0.00049
Na7 0.00012 -0.00081 0.00044
Na8 -0.00005 0.00007 0.00077
Na9 -0.00011 -0.00074 -0.00098
Na10 0.00008 -0.00014 -0.00010
Na11 0.00000 0.00030 0.00002
Na12 0.00004 -0.00135 -0.00094
Fe1 0.04644 0.00185 0.00093
Fe2 0.00011 0.00221 0.00194
Fe3 0.01175 0.00041 -0.00038
Fe4 -0.00020 0.00174 -0.00149
Fe5 0.00025 -0.00152 0.00201
Fe6 -0.00008 0.00160 0.00052
Fe7 0.00000 -0.00120 -0.00256
Fe8 -0.00034 -0.00025 -0.00117
Fe9 0.00004 -0.00105 -0.00162
Fe10 -0.00001 0.00021 -0.00026
Fe11 -0.00052 -0.00088 -0.00325
Fe12 0.00021 -0.00175 -0.00087
Cu1 0.00015 -0.00219 0.00128
Cu2 -0.00001 -0.00024 0.00059
Cu3 -0.00033 0.00026 -0.00066
Cu4 -0.00016 -0.00017 -0.00118
Cu5 -0.00016 -0.00032 -0.00001
Cu6 0.00001 0.00307 -0.00181
Cu7 0.00024 0.00068 0.00080
Cu8 -0.00004 0.00110 -0.00192
Cu9 0.00005 -0.00017 -0.00149
Cu10 -0.00005 0.00126 -0.00101
Cu11 -0.00006 -0.00091 0.00096
Cu12 -0.00013 0.00045 -0.00095

O1 moved by -0.01500 0.00000 0.00000; energy -164871.574321
O1 0.11452 -0.00033 -0.00012
O2 0.00006 0.00078 -0.00082
O3 -0.00014 -0.00155 -0.00021
O4 -0.01698 0.00118 0.00085
O5 -0.00735 0.00077 -0.00167
O6 -0.00083 -0.00082 0.00072
O7 0.00050 -0.00009 0.00090
O8 -0.00082 -0.00074 -0.00243
O9 -0.00753 0.00140 0.00224
O10 0.00001 -0.00056 -0.00131
O11 0.00021 -0.00182 -0.00144
O12 -0.00584 0.00172 0.00191
O13 -0.00004 -0.00049 -0.00026
O14 0.00044 -0.00084 0.00029
O15 0.00006 0.00046 0.00198
O16 0.00006 0.00180 0.00151
O17 -0.00024 -0.00053 0.00222
O18 -0.00005 0.00136 -0.00097
O19 -0.00013 0.00030 0.00092
O20 -0.00017 0.00184 0.00295
O21 -0.00018 0.00075 0.00108
O22 0.00014 0.00078 0.00103
O23 0.00002 0.00039 0.00276
O24 -0.00021 -0.00116 0.00148
Na1 -0.00184 0.00070 -0.00040
Na2 -0.00013 -0.00275 -0.00075
Na3 -0.00016 -0.00098 -0.00011
Na4 -0.01416 -0.00087 0.00031
Na5 -0.00006 -0.00039 0.00094
Na6 -0.00009 -0.00039 0.00048
Na7 0.00011 -0.00080 0.00044
Na8 -0.00005 0.00007 0.00077
Na9 -0.00011 -0.00073 -0.00098
Na10 0.00008 -0.00015 -0.00011
Na11 -0.00003 0.00029 0.00002
Na12 0.00009 -0.00135 -0.00094
Fe1 -0.04666 0.00058 -0.00079
Fe2 0.00009 0.00221 0.00194
Fe3 -0.01193 0.00027 -0.00022
Fe4 -0.00025 0.00175 -0.00151
Fe5 -0.00008 -0.00154 0.00201
Fe6 -0.00009 0.00159 0.00054
Fe7 0.00002 -0.00120 -0.00256
Fe8 -0.00034 -0.00025 -0.00118
Fe9 0.00003 -0.00105 -0.00162
Fe10 -0.00001 0.00021 -0.00026
Fe11 0.00038 -0.00087 -0.00327
Fe12 0.00021 -0.00175 -0.00087
Cu1 0.00015 -0.00219 0.00128
Cu2 -0.00001 -0.00024 0.00059
Cu3 -0.00032 0.00027 -0.00066
Cu4 -0.00015 -0.00017 -0.00118
Cu5 -0.00017 -0.00032 -0.00001
Cu6 0.00001 0.00307 -0.00181
Cu7 0.00024 0.00068 0.00080
Cu8 -0.00005 0.00110 -0.00192
Cu9 0.00005 -0.00018 -0.00149
Cu10 -0.00004 0.00126 -0.00101
Cu11 -0.00006 -0.00091 0.00096
Cu12 -0.00014 0.00045 -0.00095

O1 moved by -0.00146 0.01493 -0.00001; energy -164871.573857
O1 0.01051 -0.17659 -0.00617
O2 0.00005 -0.00080 0.00123
O3 -0.00015 0.00065 0.00282
O4 -0.00167 0.03802 -0.00505
O5 -0.00071 -0.01116 -0.00717
O6 -0.00003 0.01491 0.00203
O7 0.00056 0.00553 0.00154
O8 -0.00012 0.00330 -0.01094
O9 -0.00076 -0.00968 -0.01187
O10 -0.00010 0.00457 0.00748
O11 0.00021 0.00292 0.00222
O12 -0.00066 0.00640 0.02470
O13 -0.00003 -0.00075 -0.00222
O14 0.00040 0.00201 -0.00243
O15 -0.00004 0.00311 0.00049
O16 0.00008 0.00222 0.00004
O17 -0.00008 -0.00129 0.00004
O18 -0.00004 0.00093 -0.00118
O19 -0.00014 0.00114 0.00143
O20 0.00010 -0.00069 0.00211
O21 -0.00002 -0.00036 -0.00203
O22 0.00008 0.00120 -0.00064
O23 0.00000 0.00154 0.00225
O24 -0.00011 -0.00035 -0.00159
Na1 -0.00024 0.00086 0.00467
Na2 0.00001 -0.00738 -0.00355
Na3 -0.00016 -0.00196 -0.00035
Na4 -0.00093 0.01174 -0.00002
Na5 -0.00004 -0.00441 0.00201
Na6 -0.00003 0.00295 -0.00117
Na7 0.00011 -0.00243 0.00115
Na8 -0.00005 0.00122 0.00137
Na9 -0.00010 -0.00136 -0.00068
Na10 0.00008 0.00032 0.00067
Na11 -0.00002 0.00029 0.00211
Na12 0.00006 -0.00252 -0.00243
Fe1 -0.00438 0.07328 0.02561
Fe2 0.00010 -0.00012 -0.00505
Fe3 -0.00111 0.05490 -0.01879
Fe4 -0.00018 -0.00513 0.00267
Fe5 0.00007 0.00039 0.00854
Fe6 -0.00006 -0.00881 -0.00637
Fe7 0.00001 -0.00161 0.00112
Fe8 -0.00018 -0.00112 0.00080
Fe9 0.00004 -0.00073 0.00078
Fe10 -0.00001 0.00030 -0.00192
Fe11 0.00000 0.00900 -0.00070
Fe12 0.00021 -0.00257 0.00003
Cu1 0.00015 -0.00342 0.00108
Cu2 0.00000 0.00085 0.00051
Cu3 -0.00033 -0.00200 -0.00164
Cu4 -0.00016 0.00024 -0.00119
Cu5 -0.00017 -0.00193 -0.00096
Cu6 0.00001 0.00283 -0.00181
Cu7 0.00024 0.00087 0.00086
Cu8 -0.00004 0.00114 -0.00174
Cu9 0.00005 -0.00009 -0.00151
Cu10 -0.00004 0.00070 -0.00117
Cu11 -0.00006 -0.00088 0.00108
Cu12 -0.00014 -0.00019 -0.00098

O1 moved by 0.00146 -0.01493 0.00001; energy -164871.573862
O1 -0.00991 0.17528 0.00934
O2 0.00005 0.00233 -0.00290
O3 -0.00014 -0.00379 -0.00327
O4 0.00168 -0.03551 0.00700
O5 0.00079 0.01249 0.00415
O6 0.00012 -0.01659 -0.00056
O7 0.00055 -0.00574 0.00028
O8 0.00003 -0.00458 0.00584
O9 0.00078 0.01264 0.01608
O10 -0.00011 -0.00580 -0.01018
O11 0.00022 -0.00662 -0.00509
O12 0.00060 -0.00306 -0.02065
O13 -0.00002 -0.00023 0.00164
O14 0.00049 -0.00368 0.00304
O15 0.00017 -0.00221 0.00348
O16 0.00008 0.00139 0.00292
O17 -0.00004 0.00025 0.00431
O18 -0.00005 0.00179 -0.00079
O19 -0.00014 -0.00054 0.00039
O20 0.00015 0.00432 0.00368
O21 0.00001 0.00186 0.00412
O22 0.00020 0.00038 0.00269
O23 0.00003 -0.00076 0.00327
O24 -0.00009 -0.00195 0.00448
Na1 0.00014 -0.00030 -0.00499
Na2 0.00004 0.00188 0.00198
Na3 -0.00016 0.00001 0.00013
Na4 0.00113 -0.01240 0.00145
Na5 -0.00004 0.00357 -0.00014
Na6 -0.00002 -0.00370 0.00218
Na7 0.00011 0.00079 -0.00026
Na8 -0.00005 -0.00107 0.00019
Na9 -0.00011 -0.00011 -0.00128
Na10 0.00007 -0.00063 -0.00087
Na11 -0.00001 0.00025 -0.00207
Na12 0.00006 -0.00011 0.00060
Fe1 0.00347 -0.07423 -0.02920
Fe2 0.00009 0.00460 0.00898
Fe3 0.00101 -0.05208 0.01513
Fe4 -0.00027 0.00865 -0.00573
Fe5 0.00010 -0.00342 -0.00437
Fe6 -0.00010 0.01212 0.00745
Fe7 0.00001 -0.00081 -0.00614
Fe8 -0.00050 0.00062 -0.00315
Fe9 0.00003 -0.00138 -0.00389
Fe10 -0.00001 0.00013 0.00143
Fe11 -0.00014 -0.01070 -0.00557
Fe12 0.00021 -0.00093 -0.00175
Cu1 0.00015 -0.00095 0.00148
Cu2 -0.00001 -0.00131 0.00066
Cu3 -0.00032 0.00254 0.00033
Cu4 -0.00016 -0.00058 -0.00118
Cu5 -0.00016 0.00130 0.00095
Cu6 0.00001 0.00331 -0.00180
Cu7 0.00024 0.00047 0.00075
Cu8 -0.00004 0.00109 -0.00208
Cu9 0.00005 -0.00026 -0.00148
Cu10 -0.00005 0.00182 -0.00085
Cu11 -0.00006 -0.00095 0.00083
Cu12 -0.00014 0.00110 -0.00092

O1 moved by -0.00005 -0.00381 0.01451; energy -164871.573838
O1 -0.00053 0.03467 -0.17655
O2 0.00005 0.00433 0.00131
O3 -0.00015 0.00075 0.00071
O4 0.00002 -0.01683 -0.02600
O5 0.00009 -0.00672 0.02730
O6 0.00003 -0.00443 -0.00434
O7 0.00054 -0.00114 -0.00074
O8 -0.00006 -0.01289 0.00703
O9 0.00011 -0.00304 0.03468
O10 -0.00012 0.00730 -0.00111
O11 0.00021 -0.00017 -0.00347
O12 -0.00009 0.02634 0.02112
O13 -0.00003 -0.00187 0.00662
O14 0.00046 -0.00501 -0.00009
O15 0.00008 -0.00073 0.00237
O16 0.00008 0.00057 0.00760
O17 -0.00006 -0.00317 0.01117
O18 -0.00004 0.00211 0.00101
O19 -0.00014 0.00119 0.00205
O20 0.00012 0.00526 0.01391
O21 -0.00001 -0.00009 0.01051
O22 0.00018 -0.00051 0.00273
O23 0.00001 0.00023 0.00369
O24 -0.00010 -0.00504 0.00983
Na1 -0.00003 0.00289 0.00684
Na2 0.00003 -0.00348 0.00390
Na3 -0.00016 -0.00068 -0.00005
Na4 0.00020 -0.00208 0.01644
Na5 -0.00004 0.00455 0.00217
Na6 -0.00003 -0.00529 -0.00394
Na7 0.00011 0.00278 -0.00080
Na8 -0.00005 -0.00124 -0.00163
Na9 -0.00011 -0.00026 -0.00105
Na10 0.00008 0.00052 -0.00182
Na11 -0.00001 0.00377 -0.00195
Na12 0.00006 -0.00551 -0.00327
Fe1 0.00034 -0.00648 0.06821
Fe2 0.00011 -0.00238 0.00104
Fe3 -0.00018 -0.01317 0.04156
Fe4 -0.00022 0.00475 -0.00002
Fe5 0.00010 0.00540 -0.01606
Fe6 -0.00008 0.00003 0.00677
Fe7 0.00002 0.00177 -0.01429
Fe8 -0.00037 0.00073 -0.00239
Fe9 0.00004 0.00082 -0.01290
Fe10 -0.00001 -0.00177 -0.00271
Fe11 -0.00010 -0.00295 -0.02474
Fe12 0.00020 -0.00146 -0.00318
Cu1 0.00015 -0.00305 0.00098
Cu2 -0.00001 -0.00154 0.00063
Cu3 -0.00031 0.00083 -0.00037
Cu4 -0.00016 -0.00072 -0.00105
Cu5 -0.00017 -0.00082 0.00001
Cu6 0.00001 0.00319 -0.00193
Cu7 0.00024 0.00075 0.00046
Cu8 -0.00002 -0.00118 -0.00402
Cu9 0.00005 -0.00021 -0.00138
Cu10 -0.00004 0.00095 -0.00080
Cu11 -0.00007 -0.00067 0.00152
Cu12 -0.00014 0.00007 -0.00143

O1 moved by 0.00005 0.00381 -0.01451; energy -164871.573788
O1 0.00061 -0.03955 0.18077
O2 0.00006 -0.00285 -0.00298
O3 -0.00014 -0.00389 -0.00114
O4 0.00011 0.01850 0.02857
O5 -0.00001 0.00824 -0.03098
O6 0.00005 0.00296 0.00581
O7 0.00057 0.00098 0.00256
O8 -0.00003 0.01176 -0.01216
O9 -0.00010 0.00580 -0.02995
O10 -0.00010 -0.00853 -0.00150
O11 0.00022 -0.00350 0.00064
O12 0.00003 -0.02266 -0.01719
O13 -0.00002 0.00090 -0.00723
O14 0.00043 0.00333 0.00066
O15 0.00005 0.00165 0.00157
O16 0.00008 0.00308 -0.00464
O17 -0.00007 0.00211 -0.00679
O18 -0.00005 0.00059 -0.00298
O19 -0.00013 -0.00061 -0.00023
O20 0.00013 -0.00156 -0.00806
O21 0.00000 0.00159 -0.00850
O22 0.00010 0.00208 -0.00070
O23 0.00002 0.00055 0.00183
O24 -0.00010 0.00280 -0.00700
Na1 -0.00006 -0.00216 -0.00725
Na2 0.00003 -0.00199 -0.00542
Na3 -0.00016 -0.00128 -0.00018
Na4 -0.00015 0.00173 -0.01457
Na5 -0.00004 -0.00539 -0.00035
Na6 -0.00003 0.00461 0.00498
Na7 0.00011 -0.00445 0.00169
Na8 -0.00005 0.00141 0.00321
Na9 -0.00011 -0.00121 -0.00090
Na10 0.00008 -0.00081 0.00163
Na11 -0.00001 -0.00321 0.00200
Na12 0.00007 0.00287 0.00143
Fe1 -0.00059 0.00704 -0.07230
Fe2 0.00009 0.00686 0.00283
Fe3 0.00002 0.01794 -0.04652
Fe4 -0.00023 -0.00129 -0.00297
Fe5 0.00007 -0.00857 0.02039
Fe6 -0.00009 0.00316 -0.00579
Fe7 0.00000 -0.00423 0.00934
Fe8 -0.00030 -0.00122 0.00006
Fe9 0.00003 -0.00296 0.00977
Fe10 -0.00002 0.00223 0.00222
Fe11 -0.00003 0.00114 0.01836
Fe12 0.00022 -0.00203 0.00147
Cu1 0.00015 -0.00133 0.00157
Cu2 0.00000 0.00107 0.00055
Cu3 -0.00033 -0.00031 -0.00095
Cu4 -0.00016 0.00039 -0.00132
Cu5 -0.00016 0.00017 -0.00002
Cu6 0.00002 0.00293 -0.00169
Cu7 0.00024 0.00060 0.00114
Cu8 -0.00006 0.00339 0.00019
Cu9 0.00005 -0.00014 -0.00160
Cu10 -0.00004 0.00158 -0.00122
Cu11 -0.00006 -0.00116 0.00039
Cu12 -0.00013 0.00085 -0.00047

O2 moved by 0.01500 0.00000 0.00000; energy -164871.574396
O1 0.00004 0.00017 0.00068
O2 -0.10452 0.00245 0.00135
O3 0.01764 -0.00186 -0.00006
O4 0.00006 0.00086 0.00103
O5 -0.00006 0.00069 -0.00157
O6 0.00024 -0.00078 0.00071
O7 0.00068 -0.00007 0.00089
O8 -0.00003 -0.00067 -0.00252
O9 0.00000 0.00144 0.00216
O10 0.00675 -0.00058 -0.00137
O11 0.00113 -0.00174 -0.00148
O12 -0.00003 0.00170 0.00192
O13 -0.00002 -0.00049 -0.00027
O14 0.00045 -0.00083 0.00028
O15 0.00005 0.00046 0.00196
O16 0.00010 0.00180 0.00149
O17 -0.00005 -0.00052 0.00219
O18 0.00661 0.00143 -0.00126
O19 0.00576 0.00037 0.00105
O20 0.00013 0.00182 0.00292
O21 0.00146 0.00073 0.00106
O22 0.00037 0.00080 0.00099
O23 0.00036 0.00036 0.00274
O24 -0.00002 -0.00116 0.00146
Na1 -0.00005 0.00065 -0.00039
Na2 0.00003 -0.00274 -0.00076
Na3 -0.00016 -0.00098 -0.00011
Na4 0.00011 -0.00005 0.00105
Na5 -0.00004 -0.00040 0.00093
Na6 0.01992 0.00010 0.00097
Na7 0.00012 -0.00081 0.00044
Na8 0.00095 -0.00001 0.00081
Na9 -0.00011 -0.00073 -0.00097
Na10 0.00009 -0.00017 -0.00010
Na11 -0.00001 0.00027 0.00003
Na12 0.00006 -0.00132 -0.00092
Fe1 -0.00012 -0.00048 -0.00240
Fe2 0.01128 0.00214 0.00194
Fe3 -0.00008 0.00031 -0.00036
Fe4 -0.00021 0.00173 -0.00148
Fe5 0.00009 -0.00150 0.00208
Fe6 0.00003 0.00159 0.00057
Fe7 0.00005 -0.00120 -0.00254
Fe8 -0.00033 -0.00025 -0.00115
Fe9 0.00002 -0.00106 -0.00158
Fe10 0.03117 -0.00174 -0.00284
Fe11 -0.00007 -0.00087 -0.00318
Fe12 -0.00020 -0.00171 -0.00083
Cu1 0.00108 -0.00219 0.00128
Cu2 0.00001 -0.00024 0.00059
Cu3 -0.00036 0.00026 -0.00066
Cu4 -0.00018 -0.00017 -0.00118
Cu5 -0.00028 -0.00033 -0.00002
Cu6 -0.00004 0.00307 -0.00181
Cu7 0.00031 0.00067 0.00080
Cu8 -0.00003 0.00111 -0.00191
Cu9 0.00011 -0.00018 -0.00149
Cu10 0.00003 0.00128 -0.00100
Cu11 -0.00006 -0.00091 0.00096
Cu12 -0.00012 0.00047 -0.00095

O2 moved by -0.01500 0.00000 0.00000; energy -164871.574395
O1 0.00004 0.00017 0.00069
O2 0.10466 0.00143 -0.00013
O3 -0.01793 -0.00197 -0.00007
O4 0.00007 0.00086 0.00104
O5 0.00015 0.00069 -0.00156
O6 -0.00016 -0.00078 0.00072
O7 0.00043 -0.00008 0.00089
O8 -0.00005 -0.00067 -0.00251
O9 0.00000 0.00144 0.00216
O10 -0.00696 -0.00064 -0.00122
O11 -0.00071 -0.00173 -0.00151
O12 -0.00003 0.00170 0.00192
O13 -0.00003 -0.00048 -0.00028
O14 0.00044 -0.00083 0.00028
O15 0.00007 0.00047 0.00197
O16 0.00007 0.00181 0.00149
O17 -0.00007 -0.00052 0.00218
O18 -0.00671 0.00141 -0.00107
O19 -0.00603 0.00028 0.00095
O20 0.00013 0.00182 0.00291
O21 -0.00148 0.00078 0.00106
O22 -0.00009 0.00079 0.00100
O23 -0.00032 0.00038 0.00275
O24 -0.00018 -0.00115 0.00146
Na1 -0.00005 0.00065 -0.00039
Na2 0.00003 -0.00274 -0.00077
Na3 -0.00016 -0.00098 -0.00011
Na4 -0.00006 -0.00005 0.00105
Na5 -0.00004 -0.00040 0.00093
Na6 -0.01997 0.00029 0.00112
Na7 0.00011 -0.00082 0.00044
Na8 -0.00105 0.00000 0.00081
Na9 -0.00011 -0.00073 -0.00097
Na10 0.00006 -0.00016 -0.00009
Na11 -0.00001 0.00027 0.00003
Na12 0.00006 -0.00132 -0.00092
Fe1 -0.00012 -0.00049 -0.00241
Fe2 -0.01109 0.00228 0.00179
Fe3 -0.00009 0.00031 -0.00037
Fe4 -0.00024 0.00173 -0.00149
Fe5 0.00008 -0.00151 0.00206
Fe6 -0.00020 0.00162 0.00057
Fe7 -0.00003 -0.00121 -0.00252
Fe8 -0.00034 -0.00025 -0.00115
Fe9 0.00005 -0.00106 -0.00157
Fe10 -0.03118 -0.00079 -0.00165
Fe11 -0.00007 -0.00087 -0.00318
Fe12 0.00061 -0.00175 -0.00081
Cu1 -0.00077 -0.00219 0.00129
Cu2 -0.00002 -0.00024 0.00059
Cu3 -0.00029 0.00025 -0.00066
Cu4 -0.00013 -0.00017 -0.00118
Cu5 -0.00005 -0.00035 -0.00002
Cu6 0.00007 0.00307 -0.00181
Cu7 0.00017 0.00067 0.00080
Cu8 -0.00005 0.00111 -0.00191
Cu9 0.00000 -0.00018 -0.00149
Cu10 -0.00012 0.00128 -0.00100
Cu11 -0.00006 -0.00091 0.00096
Cu12 -0.00015 0.00047 -0.00094

O2 moved by -0.00146 0.01493 -0.00001; energy -164871.573700
O1 0.00004 -0.00140 0.00398
O2 0.01055 -0.19759 0.00512
O3 -0.00177 0.04186 -0.00585
O4 0.00007 0.00326 0.00538
O5 0.00005 0.00574 0.00764
O6 0.00003 -0.00219 -0.00075
O7 0.00054 -0.00031 -0.00076
O8 -0.00004 0.00415 0.00146
O9 0.00000 0.00100 0.00311
O10 -0.00073 -0.01234 -0.00522
O11 0.00011 0.00216 -0.00793
O12 -0.00003 0.00285 0.00359
O13 -0.00001 0.00327 -0.00565
O14 0.00043 -0.00154 -0.00103
O15 0.00003 0.00000 0.00090
O16 0.00010 0.00698 -0.00111
O17 -0.00006 0.00031 0.00064
O18 -0.00068 -0.01092 -0.01323
O19 -0.00069 0.00890 0.02248
O20 0.00013 0.00400 0.00312
O21 -0.00015 0.01972 0.00009
O22 0.00003 -0.00039 -0.00138
O23 -0.00003 -0.00361 0.00256
O24 -0.00011 0.00494 -0.00086
Na1 -0.00005 0.00181 -0.00020
Na2 0.00003 -0.00443 -0.00169
Na3 -0.00016 -0.00072 0.00018
Na4 0.00001 0.00306 -0.00128
Na5 -0.00004 -0.00303 -0.00012
Na6 -0.00216 0.01470 0.00315
Na7 0.00011 -0.00389 0.00021
Na8 -0.00014 0.01357 -0.00346
Na9 -0.00011 -0.00009 -0.00082
Na10 0.00008 -0.00009 0.00238
Na11 -0.00002 0.00073 0.00081
Na12 0.00006 -0.00240 -0.00139
Fe1 -0.00013 -0.00018 -0.00607
Fe2 -0.00111 0.05817 -0.02151
Fe3 -0.00009 -0.00178 -0.00891
Fe4 -0.00024 0.00225 0.00040
Fe5 0.00008 -0.01289 -0.00457
Fe6 -0.00010 0.00424 0.00376
Fe7 -0.00001 -0.00980 0.00723
Fe8 -0.00015 0.00069 0.00048
Fe9 0.00002 -0.00468 0.00210
Fe10 -0.00320 0.06973 0.02418
Fe11 -0.00007 -0.00172 -0.00360
Fe12 0.00022 0.00805 0.00182
Cu1 0.00005 -0.00875 -0.00044
Cu2 -0.00001 0.00030 0.00063
Cu3 -0.00031 -0.00038 -0.00012
Cu4 -0.00015 0.00070 -0.00119
Cu5 -0.00015 -0.00226 -0.00029
Cu6 0.00002 0.00086 -0.00201
Cu7 0.00024 0.00102 0.00076
Cu8 -0.00004 -0.00009 -0.00231
Cu9 0.00005 0.00025 -0.00144
Cu10 -0.00005 -0.00141 -0.00155
Cu11 -0.00006 -0.00101 0.00114
Cu12 -0.00014 0.00061 -0.00244

O2 moved by 0.00146 -0.01493 0.00001; energy -164871.573669
O1 0.00004 0.00173 -0.00258
O2 -0.01089 0.20085 -0.00831
O3 0.00161 -0.04588 0.00556
O4 0.00006 -0.00152 -0.00327
O5 0.00004 -0.00429 -0.01069
O6 0.00005 0.00062 0.00223
O7 0.00057 0.00014 0.00258
O8 -0.00004 -0.00545 -0.00648
O9 0.00000 0.00186 0.00121
O10 0.00053 0.01124 0.00248
O11 0.00032 -0.00587 0.00512
O12 -0.00003 0.00056 0.00028
O13 -0.00004 -0.00426 0.00504
O14 0.00047 -0.00013 0.00162
O15 0.00010 0.00092 0.00307
O16 0.00007 -0.00334 0.00407
O17 -0.00006 -0.00137 0.00372
O18 0.00058 0.01357 0.01143
O19 0.00041 -0.00827 -0.02091
O20 0.00013 -0.00035 0.00271
O21 0.00013 -0.01809 0.00199
O22 0.00024 0.00195 0.00345
O23 0.00006 0.00442 0.00299
O24 -0.00010 -0.00721 0.00375
Na1 -0.00005 -0.00050 -0.00059
Na2 0.00003 -0.00107 0.00015
Na3 -0.00016 -0.00124 -0.00040
Na4 0.00003 -0.00316 0.00334
Na5 -0.00004 0.00221 0.00197
Na6 0.00189 -0.01491 -0.00141
Na7 0.00011 0.00223 0.00068
Na8 0.00007 -0.01220 0.00393
Na9 -0.00010 -0.00139 -0.00113
Na10 0.00007 -0.00017 -0.00257
Na11 -0.00001 -0.00016 -0.00076
Na12 0.00006 -0.00025 -0.00046
Fe1 -0.00012 -0.00080 0.00122
Fe2 0.00124 -0.05618 0.02868
Fe3 -0.00008 0.00237 0.00812
Fe4 -0.00021 0.00124 -0.00344
Fe5 0.00009 0.00977 0.00869
Fe6 -0.00006 -0.00103 -0.00272
Fe7 0.00003 0.00735 -0.01221
Fe8 -0.00053 -0.00120 -0.00285
Fe9 0.00005 0.00257 -0.00523
Fe10 0.00377 -0.06960 -0.02607
Fe11 -0.00006 0.00000 -0.00277
Fe12 0.00020 -0.01161 -0.00364
Cu1 0.00026 0.00442 0.00301
Cu2 -0.00001 -0.00077 0.00055
Cu3 -0.00034 0.00091 -0.00120
Cu4 -0.00016 -0.00104 -0.00118
Cu5 -0.00018 0.00164 0.00027
Cu6 0.00000 0.00528 -0.00160
Cu7 0.00024 0.00033 0.00085
Cu8 -0.00004 0.00230 -0.00151
Cu9 0.00006 -0.00060 -0.00155
Cu10 -0.00004 0.00390 -0.00045
Cu11 -0.00006 -0.00081 0.00077
Cu12 -0.00013 0.00028 0.00054

O2 moved by -0.00005 -0.00381 0.01451; energy -164871.573706
O1 0.00004 0.00260 0.00253
O2 0.00098 0.06028 -0.18225
O3 -0.00021 -0.02566 -0.02409
O4 0.00007 0.00257 0.00168
O5 0.00005 0.00755 -0.00173
O6 0.00003 -0.00344 0.00772
O7 0.00058 -0.00467 0.00560
O8 -0.00004 0.00035 -0.00524
O9 0.00000 0.00156 0.00385
O10 -0.00021 -0.01108 0.02708
O11 0.00026 -0.01803 0.00672
O12 -0.00003 0.00237 0.00312
O13 -0.00004 -0.00542 0.00064
O14 0.00056 -0.00196 0.00481
O15 0.00029 -0.00061 0.00662
O16 0.00008 -0.00057 0.00199
O17 -0.00007 -0.00224 0.00379
O18 -0.00014 0.00215 0.02913
O19 -0.00016 0.03275 0.02012
O20 0.00013 0.00093 0.00355
O21 -0.00001 -0.00446 -0.00449
O22 0.00036 -0.00136 0.00898
O23 0.00002 0.00652 0.00888
O24 -0.00010 -0.00220 0.00026
Na1 -0.00005 0.00003 -0.00244
Na2 0.00003 -0.00340 -0.00093
Na3 -0.00016 -0.00035 -0.00074
Na4 0.00003 -0.00372 -0.00323
Na5 -0.00004 -0.00080 0.00104
Na6 -0.00016 0.00074 0.01873
Na7 0.00011 -0.00063 0.00073
Na8 -0.00005 -0.00862 0.01626
Na9 -0.00010 -0.00182 -0.00224
Na10 0.00008 0.00348 -0.00222
Na11 -0.00001 0.00137 -0.00177
Na12 0.00006 -0.00163 -0.00105
Fe1 -0.00013 -0.00166 -0.00464
Fe2 0.00010 -0.01696 0.05070
Fe3 -0.00009 -0.00346 -0.00071
Fe4 -0.00021 0.00535 -0.00900
Fe5 0.00008 -0.00235 0.00928
Fe6 -0.00012 0.01238 -0.01254
Fe7 0.00001 0.00259 -0.00225
Fe8 -0.00094 -0.00055 -0.00726
Fe9 0.00005 0.00158 -0.00367
Fe10 -0.00051 -0.01442 0.05421
Fe11 -0.00007 -0.00021 -0.00547
Fe12 0.00022 -0.00873 -0.01723
Cu1 0.00016 0.00295 0.00194
Cu2 -0.00001 0.00003 0.00064
Cu3 -0.00035 0.00275 -0.00066
Cu4 -0.00016 -0.00071 -0.00149
Cu5 -0.00015 0.00446 0.00201
Cu6 0.00001 0.00387 -0.00193
Cu7 0.00024 0.00021 0.00137
Cu8 -0.00005 0.00073 -0.00163
Cu9 0.00005 0.00014 -0.00211
Cu10 -0.00005 -0.00593 0.00024
Cu11 -0.00006 -0.00082 0.00125
Cu12 -0.00013 -0.00382 -0.00234

O2 moved by 0.00005 0.00381 -0.01451; energy -164871.573823
O1 0.00004 -0.00221 -0.00114
O2 -0.00090 -0.05431 0.17794
O3 -0.00008 0.02259 0.02319
O4 0.00006 -0.00083 0.00039
O5 0.00004 -0.00608 -0.00142
O6 0.00006 0.00184 -0.00617
O7 0.00053 0.00443 -0.00374
O8 -0.00005 -0.00168 0.00018
O9 0.00000 0.00132 0.00048
O10 -0.00001 0.00977 -0.02915
O11 0.00017 0.01410 -0.00952
O12 -0.00003 0.00105 0.00074
O13 -0.00001 0.00444 -0.00119
O14 0.00034 0.00029 -0.00419
O15 -0.00016 0.00150 -0.00265
O16 0.00009 0.00417 0.00100
O17 -0.00006 0.00119 0.00060
O18 0.00005 0.00058 -0.03147
O19 -0.00011 -0.03241 -0.01830
O20 0.00012 0.00271 0.00229
O21 0.00000 0.00583 0.00661
O22 -0.00008 0.00294 -0.00693
O23 0.00002 -0.00575 -0.00335
O24 -0.00010 -0.00014 0.00265
Na1 -0.00005 0.00125 0.00163
Na2 0.00003 -0.00209 -0.00061
Na3 -0.00016 -0.00160 0.00052
Na4 0.00002 0.00354 0.00526
Na5 -0.00004 -0.00001 0.00082
Na6 0.00010 -0.00118 -0.01749
Na7 0.00011 -0.00101 0.00015
Na8 -0.00005 0.01012 -0.01565
Na9 -0.00011 0.00036 0.00028
Na10 0.00008 -0.00378 0.00201
Na11 -0.00002 -0.00082 0.00181
Na12 0.00006 -0.00102 -0.00079
Fe1 -0.00012 0.00066 -0.00019
Fe2 0.00011 0.01691 -0.04241
Fe3 -0.00008 0.00403 0.00000
Fe4 -0.00024 -0.00182 0.00592
Fe5 0.00009 -0.00065 -0.00505
Fe6 -0.00005 -0.00899 0.01345
Fe7 0.00001 -0.00497 -0.00285
Fe8 0.00026 0.00005 0.00490
Fe9 0.00002 -0.00368 0.00050
Fe10 0.00051 0.01359 -0.05542
Fe11 -0.00007 -0.00152 -0.00091
Fe12 0.00020 0.00532 0.01547
Cu1 0.00014 -0.00732 0.00060
Cu2 0.00000 -0.00050 0.00054
Cu3 -0.00029 -0.00217 -0.00066
Cu4 -0.00015 0.00036 -0.00088
Cu5 -0.00018 -0.00504 -0.00199
Cu6 0.00001 0.00228 -0.00167
Cu7 0.00024 0.00113 0.00025
Cu8 -0.00004 0.00149 -0.00220
Cu9 0.00005 -0.00049 -0.00088
Cu10 -0.00004 0.00844 -0.00226
Cu11 -0.00006 -0.00100 0.00065
Cu12 -0.00014 0.00474 0.00045

O3 moved by 0.01500 0.00000 0.00000; energy -164871.574294
O1 0.00004 0.00018 0.00070
O2 0.01784 0.00116 -0.00101
O3 -0.11780 -0.00431 -0.00269
O4 0.00006 0.00087 0.00104
O5 0.00005 0.00074 -0.00155
O6 0.00036 -0.00079 0.00076
O7 0.00070 -0.00011 0.00092
O8 -0.00004 -0.00065 -0.00252
O9 0.00000 0.00144 0.00217
O10 0.00577 -0.00062 -0.00134
O11 0.00724 -0.00191 -0.00134
O12 -0.00003 0.00170 0.00193
O13 0.00000 -0.00050 -0.00029
O14 0.00045 -0.00084 0.00031
O15 0.00006 0.00045 0.00199
O16 0.00035 0.00179 0.00148
O17 -0.00005 -0.00053 0.00219
O18 0.00077 0.00131 -0.00089
O19 0.00654 0.00045 0.00073
O20 0.00004 0.00183 0.00292
O21 0.00007 0.00076 0.00104
O22 0.00025 0.00079 0.00104
O23 0.00019 0.00040 0.00277
O24 -0.00013 -0.00115 0.00145
Na1 -0.00005 0.00065 -0.00040
Na2 0.00003 -0.00275 -0.00077
Na3 -0.00016 -0.00097 -0.00011
Na4 0.00002 -0.00007 0.00102
Na5 -0.00004 -0.00041 0.00093
Na6 0.00003 -0.00038 0.00051
Na7 0.00017 -0.00083 0.00044
Na8 -0.00003 0.00008 0.00079
Na9 -0.00010 -0.00074 -0.00098
Na10 0.00008 -0.00014 -0.00010
Na11 -0.00001 0.00028 0.00002
Na12 0.00007 -0.00133 -0.00092
Fe1 -0.00012 -0.00049 -0.00242
Fe2 0.06489 0.00396 0.00418
Fe3 -0.00008 0.00028 -0.00038
Fe4 -0.00022 0.00175 -0.00153
Fe5 0.00009 -0.00154 0.00208
Fe6 -0.00041 0.00164 0.00046
Fe7 0.00002 -0.00121 -0.00251
Fe8 -0.00032 -0.00025 -0.00119
Fe9 0.00002 -0.00105 -0.00157
Fe10 0.00764 0.00006 -0.00001
Fe11 -0.00006 -0.00087 -0.00319
Fe12 0.00042 -0.00180 -0.00090
Cu1 0.00528 -0.00143 0.00149
Cu2 0.00002 -0.00023 0.00060
Cu3 -0.00037 0.00027 -0.00066
Cu4 -0.00060 -0.00018 -0.00117
Cu5 0.00037 -0.00029 -0.00001
Cu6 -0.00051 0.00306 -0.00179
Cu7 0.00219 0.00070 0.00081
Cu8 0.00021 0.00111 -0.00191
Cu9 -0.00041 -0.00016 -0.00152
Cu10 -0.00025 0.00127 -0.00097
Cu11 -0.00006 -0.00091 0.00094
Cu12 -0.00042 0.00045 -0.00094

O3 moved by -0.01500 0.00000 0.00000; energy -164871.574300
O1 0.00004 0.00018 0.00070
O2 -0.01773 0.00106 -0.00100
O3 0.11741 -0.00417 -0.00354
O4 0.00007 0.00088 0.00105
O5 0.00004 0.00074 -0.00155
O6 -0.00027 -0.00079 0.00077
O7 0.00041 -0.00011 0.00093
O8 -0.00005 -0.00065 -0.00252
O9 0.00001 0.00144 0.00217
O10 -0.00599 -0.00069 -0.00142
O11 -0.00681 -0.00201 -0.00114
O12 -0.00003 0.00171 0.00194
O13 -0.00004 -0.00049 -0.00029
O14 0.00044 -0.00084 0.00031
O15 0.00007 0.00045 0.00199
O16 -0.00018 0.00181 0.00148
O17 -0.00008 -0.00053 0.00219
O18 -0.00087 0.00132 -0.00095
O19 -0.00681 0.00033 0.00090
O20 0.00021 0.00183 0.00292
O21 -0.00008 0.00076 0.00104
O22 0.00003 0.00078 0.00104
O23 -0.00015 0.00039 0.00277
O24 -0.00008 -0.00115 0.00145
Na1 -0.00005 0.00065 -0.00040
Na2 0.00003 -0.00275 -0.00077
Na3 -0.00016 -0.00097 -0.00011
Na4 0.00003 -0.00008 0.00102
Na5 -0.00004 -0.00041 0.00093
Na6 -0.00008 -0.00039 0.00051
Na7 0.00006 -0.00082 0.00044
Na8 -0.00007 0.00008 0.00079
Na9 -0.00011 -0.00073 -0.00098
Na10 0.00007 -0.00014 -0.00010
Na11 -0.00001 0.00028 0.00002
Na12 0.00006 -0.00133 -0.00093
Fe1 -0.00012 -0.00050 -0.00243
Fe2 -0.06471 0.00471 0.00510
Fe3 -0.00009 0.00028 -0.00038
Fe4 -0.00023 0.00176 -0.00154
Fe5 0.00008 -0.00154 0.00208
Fe6 0.00025 0.00164 0.00047
Fe7 0.00000 -0.00121 -0.00251
Fe8 -0.00035 -0.00025 -0.00119
Fe9 0.00005 -0.00105 -0.00157
Fe10 -0.00767 0.00025 -0.00018
Fe11 -0.00008 -0.00087 -0.00319
Fe12 0.00000 -0.00176 -0.00087
Cu1 -0.00497 -0.00214 0.00130
Cu2 -0.00003 -0.00023 0.00059
Cu3 -0.00028 0.00029 -0.00066
Cu4 0.00029 -0.00017 -0.00118
Cu5 -0.00070 -0.00029 0.00002
Cu6 0.00053 0.00307 -0.00180
Cu7 -0.00171 0.00068 0.00081
Cu8 -0.00029 0.00111 -0.00191
Cu9 0.00052 -0.00017 -0.00150
Cu10 0.00016 0.00125 -0.00101
Cu11 -0.00006 -0.00091 0.00096
Cu12 0.00015 0.00046 -0.00095

O3 moved by -0.00146 0.01493 -0.00001; energy -164871.573123
O1 0.00004 0.00239 0.00366
O2 -0.00169 0.04506 -0.01424
O3 0.01177 -0.26741 -0.02396
O4 0.00007 0.00334 0.00293
O5 0.00004 0.00576 0.00096
O6 0.00001 -0.00474 0.00439
O7 0.00055 -0.00512 0.00083
O8 -0.00004 0.00328 -0.00107
O9 0.00000 0.00238 0.00387
O10 -0.00064 0.00692 0.03127
O11 -0.00041 -0.01853 -0.00311
O12 -0.00003 0.00339 0.00371
O13 -0.00002 0.00306 -0.00191
O14 0.00041 -0.00143 0.00003
O15 0.00003 -0.00202 0.00083
O16 0.00007 0.00534 -0.00006
O17 -0.00006 0.00131 0.00175
O18 -0.00020 0.00467 -0.01457
O19 -0.00075 -0.01694 -0.01339
O20 0.00013 0.00444 0.00414
O21 -0.00001 0.00736 0.00090
O22 0.00001 0.00105 -0.00307
O23 0.00002 -0.00545 -0.00128
O24 -0.00010 0.00148 0.00072
Na1 -0.00005 0.00013 -0.00184
Na2 0.00003 -0.00444 -0.00138
Na3 -0.00016 0.00059 0.00059
Na4 0.00003 -0.00266 -0.00249
Na5 -0.00004 -0.00243 0.00045
Na6 -0.00003 -0.00702 -0.00263
Na7 0.00011 -0.00279 -0.00018
Na8 -0.00005 -0.00506 0.00314
Na9 -0.00012 0.00134 -0.00027
Na10 0.00008 -0.00232 0.00117
Na11 -0.00001 -0.00060 0.00022
Na12 0.00006 -0.00257 -0.00156
Fe1 -0.00013 -0.00200 -0.00568
Fe2 -0.00700 0.06161 0.01562
Fe3 -0.00009 -0.00338 -0.00362
Fe4 -0.00028 0.00480 -0.00199
Fe5 0.00008 -0.00677 0.00064
Fe6 -0.00009 0.01611 -0.00745
Fe7 0.00000 -0.00561 0.00068
Fe8 -0.00008 0.00100 0.00112
Fe9 0.00003 -0.00451 -0.00013
Fe10 -0.00082 0.04854 -0.00594
Fe11 -0.00008 -0.00254 -0.00470
Fe12 0.00020 0.00357 0.00993
Cu1 -0.00013 0.10841 0.02576
Cu2 -0.00002 0.00036 0.00131
Cu3 -0.00032 0.00262 0.00024
Cu4 -0.00011 0.00187 -0.00174
Cu5 -0.00015 0.00505 -0.00177
Cu6 0.00006 0.00143 -0.00025
Cu7 0.00004 0.00482 0.00113
Cu8 -0.00006 -0.00012 -0.00241
Cu9 0.00011 0.00112 -0.00160
Cu10 -0.00002 0.00776 0.00174
Cu11 -0.00006 -0.00086 0.00027
Cu12 -0.00011 0.00499 0.00042

O3 moved by 0.00146 -0.01493 0.00001; energy -164871.573194
O1 0.00004 -0.00205 -0.00228
O2 0.00166 -0.04266 0.01234
O3 -0.01102 0.27203 0.02799
O4 0.00006 -0.00160 -0.00083
O5 0.00004 -0.00432 -0.00404
O6 0.00007 0.00316 -0.00293
O7 0.00056 0.00495 0.00097
O8 -0.00004 -0.00459 -0.00396
O9 0.00000 0.00048 0.00045
O10 0.00042 -0.00815 -0.03359
O11 0.00086 0.01502 0.00017
O12 -0.00003 0.00002 0.00015
O13 -0.00003 -0.00404 0.00132
O14 0.00048 -0.00024 0.00055
O15 0.00009 0.00293 0.00312
O16 0.00010 -0.00171 0.00304
O17 -0.00006 -0.00236 0.00263
O18 0.00010 -0.00191 0.01249
O19 0.00047 0.01736 0.01528
O20 0.00012 -0.00083 0.00169
O21 0.00000 -0.00583 0.00120
O22 0.00027 0.00053 0.00510
O23 0.00002 0.00623 0.00680
O24 -0.00011 -0.00378 0.00217
Na1 -0.00005 0.00118 0.00105
Na2 0.00003 -0.00105 -0.00017
Na3 -0.00016 -0.00254 -0.00082
Na4 0.00001 0.00256 0.00456
Na5 -0.00004 0.00162 0.00141
Na6 -0.00002 0.00625 0.00360
Na7 0.00012 0.00115 0.00106
Na8 -0.00005 0.00518 -0.00157
Na9 -0.00010 -0.00281 -0.00167
Na10 0.00008 0.00203 -0.00137
Na11 -0.00001 0.00116 -0.00017
Na12 0.00006 -0.00009 -0.00028
Fe1 -0.00012 0.00102 0.00084
Fe2 0.00639 -0.05682 -0.01031
Fe3 -0.00008 0.00398 0.00286
Fe4 -0.00017 -0.00131 -0.00102
Fe5 0.00009 0.00370 0.00352
Fe6 -0.00008 -0.01283 0.00855
Fe7 0.00002 0.00318 -0.00569
Fe8 -0.00059 -0.00150 -0.00345
Fe9 0.00004 0.00241 -0.00303
Fe10 0.00085 -0.04575 0.00247
Fe11 -0.00006 0.00082 -0.00167
Fe12 0.00021 -0.00703 -0.01164
Cu1 0.00024 -0.12384 -0.02603
Cu2 0.00000 -0.00084 -0.00009
Cu3 -0.00033 -0.00211 -0.00155
Cu4 -0.00021 -0.00229 -0.00059
Cu5 -0.00018 -0.00568 0.00168
Cu6 -0.00004 0.00472 -0.00334
Cu7 0.00044 -0.00367 0.00043
Cu8 -0.00002 0.00234 -0.00144
Cu9 0.00000 -0.00151 -0.00144
Cu10 -0.00007 -0.00520 -0.00371
Cu11 -0.00006 -0.00096 0.00161
Cu12 -0.00016 -0.00407 -0.00231

O3 moved by -0.00005 -0.00381 0.01451; energy -164871.573882
O1 0.00004 0.00257 0.00163
O2 -0.00001 -0.01600 -0.02232
O3 0.00069 0.03820 -0.15901
O4 0.00007 0.00197 0.00103
O5 0.00005 0.00270 -0.00321
O6 0.00002 -0.00145 0.00710
O7 0.00057 -0.00442 0.00511
O8 -0.00004 -0.00041 -0.00362
O9 0.00000 0.00199 0.00344
O10 -0.00011 0.01812 0.01667
O11 0.00009 -0.01442 0.02393
O12 -0.00003 0.00229 0.00266
O13 -0.00003 -0.00302 -0.00008
O14 0.00053 -0.00172 0.00398
O15 0.00023 -0.00080 0.00557
O16 0.00008 -0.00056 0.00150
O17 -0.00007 -0.00138 0.00286
O18 0.00003 -0.00527 0.00858
O19 -0.00025 0.00617 0.02811
O20 0.00012 0.00264 0.00336
O21 -0.00001 -0.00146 -0.00028
O22 0.00031 -0.00115 0.00667
O23 0.00002 0.00373 0.00746
O24 -0.00010 -0.00162 0.00109
Na1 -0.00004 -0.00026 -0.00209
Na2 0.00003 -0.00320 -0.00082
Na3 -0.00016 -0.00012 -0.00048
Na4 0.00003 -0.00327 -0.00031
Na5 -0.00004 -0.00064 0.00090
Na6 -0.00003 -0.00139 0.00493
Na7 0.00011 -0.00079 0.00059
Na8 -0.00005 0.00322 0.00157
Na9 -0.00011 -0.00133 -0.00195
Na10 0.00007 0.00220 -0.00097
Na11 -0.00001 0.00092 -0.00133
Na12 0.00006 -0.00157 -0.00123
Fe1 -0.00013 -0.00172 -0.00358
Fe2 -0.00048 0.01153 0.06555
Fe3 -0.00009 -0.00158 0.00041
Fe4 -0.00022 0.00493 -0.00801
Fe5 0.00008 -0.00112 0.00461
Fe6 -0.00008 0.00486 -0.01328
Fe7 0.00001 0.00060 -0.00277
Fe8 -0.00079 -0.00025 -0.00561
Fe9 0.00004 0.00010 -0.00195
Fe10 0.00004 -0.03193 0.04298
Fe11 -0.00007 -0.00094 -0.00485
Fe12 0.00015 -0.00087 -0.01312
Cu1 0.00016 -0.00541 -0.00052
Cu2 -0.00001 -0.00002 0.00054
Cu3 -0.00036 0.00362 -0.00101
Cu4 -0.00016 -0.00224 -0.00076
Cu5 -0.00019 0.00415 0.00379
Cu6 0.00001 0.00331 -0.00228
Cu7 0.00024 0.00014 0.00089
Cu8 -0.00003 0.00016 -0.00051
Cu9 0.00005 0.00107 -0.00076
Cu10 -0.00004 -0.00528 0.00067
Cu11 -0.00006 -0.00086 0.00104
Cu12 -0.00013 -0.00271 -0.00239

O3 moved by 0.00005 0.00381 -0.01451; energy -164871.573982
O1 0.00004 -0.00222 -0.00025
O2 0.00012 0.01751 0.02109
O3 -0.00098 -0.04882 0.16246
O4 0.00006 -0.00023 0.00106
O5 0.00004 -0.00126 0.00012
O6 0.00006 -0.00009 -0.00562
O7 0.00054 0.00422 -0.00328
O8 -0.00004 -0.00091 -0.00141
O9 0.00000 0.00090 0.00088
O10 -0.00011 -0.01909 -0.01931
O11 0.00033 0.01074 -0.02619
O12 -0.00003 0.00113 0.00120
O13 -0.00002 0.00206 -0.00049
O14 0.00036 0.00005 -0.00340
O15 -0.00011 0.00169 -0.00163
O16 0.00009 0.00415 0.00146
O17 -0.00006 0.00034 0.00151
O18 -0.00013 0.00808 -0.01065
O19 -0.00002 -0.00550 -0.02699
O20 0.00013 0.00100 0.00246
O21 0.00000 0.00296 0.00239
O22 -0.00004 0.00275 -0.00468
O23 0.00001 -0.00298 -0.00201
O24 -0.00010 -0.00069 0.00182
Na1 -0.00005 0.00156 0.00130
Na2 0.00003 -0.00230 -0.00073
Na3 -0.00016 -0.00182 0.00027
Na4 0.00002 0.00317 0.00239
Na5 -0.00004 -0.00018 0.00096
Na6 -0.00003 0.00067 -0.00393
Na7 0.00011 -0.00085 0.00029
Na8 -0.00005 -0.00309 -0.00004
Na9 -0.00011 -0.00012 0.00002
Na10 0.00008 -0.00252 0.00078
Na11 -0.00002 -0.00038 0.00138
Na12 0.00006 -0.00109 -0.00061
Fe1 -0.00012 0.00073 -0.00125
Fe2 0.00064 -0.00572 -0.06136
Fe3 -0.00008 0.00218 -0.00117
Fe4 -0.00023 -0.00144 0.00500
Fe5 0.00008 -0.00193 -0.00047
Fe6 -0.00008 -0.00174 0.01430
Fe7 0.00001 -0.00302 -0.00228
Fe8 0.00012 -0.00025 0.00330
Fe9 0.00003 -0.00222 -0.00118
Fe10 -0.00009 0.03703 -0.04810
Fe11 -0.00007 -0.00080 -0.00151
Fe12 0.00027 -0.00270 0.01155
Cu1 0.00015 0.00202 0.00312
Cu2 -0.00001 -0.00045 0.00065
Cu3 -0.00029 -0.00305 -0.00031
Cu4 -0.00015 0.00190 -0.00160
Cu5 -0.00014 -0.00471 -0.00385
Cu6 0.00001 0.00284 -0.00130
Cu7 0.00024 0.00120 0.00072
Cu8 -0.00005 0.00204 -0.00331
Cu9 0.00005 -0.00138 -0.00223
Cu10 -0.00005 0.00792 -0.00261
Cu11 -0.00006 -0.00097 0.00086
Cu12 -0.00014 0.00369 0.00056

O4 moved by 0.01500 0.00000 0.00000; energy -164871.574436
O1 0.01709 -0.00015 0.00089
O2 0.00005 0.00075 -0.00084
O3 -0.00015 -0.00157 -0.00022
O4 -0.09920 0.00136 0.00137
O5 0.00611 0.00072 -0.00152
O6 0.00009 -0.00079 0.00075
O7 0.00056 -0.00009 0.00091
O8 0.00641 -0.00061 -0.00262
O9 0.00068 0.00149 0.00209
O10 -0.00010 -0.00062 -0.00133
O11 0.00021 -0.00184 -0.00143
O12 0.00629 0.00164 0.00206
O13 0.00000 -0.00049 -0.00031
O14 0.00045 -0.00083 0.00030
O15 0.00006 0.00046 0.00198
O16 0.00010 0.00182 0.00147
O17 0.00001 -0.00052 0.00216
O18 -0.00005 0.00135 -0.00099
O19 -0.00014 0.00029 0.00091
O20 0.00031 0.00181 0.00290
O21 0.00028 0.00074 0.00102
O22 0.00014 0.00079 0.00102
O23 0.00002 0.00039 0.00276
O24 0.00011 -0.00114 0.00142
Na1 0.00001 0.00064 -0.00041
Na2 0.02381 -0.00206 -0.00014
Na3 -0.00016 -0.00098 -0.00011
Na4 0.00007 -0.00005 0.00102
Na5 0.00155 -0.00045 0.00093
Na6 -0.00006 -0.00035 0.00051
Na7 0.00014 -0.00084 0.00045
Na8 -0.00005 0.00008 0.00078
Na9 -0.00011 -0.00074 -0.00098
Na10 0.00008 -0.00015 -0.00009
Na11 -0.00001 0.00027 0.00003
Na12 0.00015 -0.00131 -0.00091
Fe1 0.01225 -0.00056 -0.00246
Fe2 0.00010 0.00224 0.00195
Fe3 0.02414 -0.00052 -0.00156
Fe4 -0.00023 0.00174 -0.00152
Fe5 -0.00034 -0.00152 0.00215
Fe6 -0.00008 0.00163 0.00051
Fe7 0.00001 -0.00122 -0.00247
Fe8 -0.00034 -0.00025 -0.00117
Fe9 0.00003 -0.00106 -0.00154
Fe10 -0.00001 0.00022 -0.00024
Fe11 0.00009 -0.00084 -0.00313
Fe12 0.00021 -0.00175 -0.00085
Cu1 0.00016 -0.00219 0.00128
Cu2 0.00001 -0.00023 0.00059
Cu3 -0.00034 0.00027 -0.00066
Cu4 -0.00017 -0.00017 -0.00118
Cu5 -0.00017 -0.00032 -0.00001
Cu6 0.00001 0.00307 -0.00181
Cu7 0.00024 0.00067 0.00081
Cu8 -0.00004 0.00111 -0.00191
Cu9 0.00005 -0.00017 -0.00150
Cu10 -0.00004 0.00126 -0.00101
Cu11 -0.00006 -0.00091 0.00095
Cu12 -0.00013 0.00046 -0.00095

O4 moved by -0.01500 0.00000 0.00000; energy -164871.574434
O1 -0.01701 -0.00013 0.00088
O2 0.00006 0.00075 -0.00084
O3 -0.00014 -0.00157 -0.00023
O4 0.09943 0.00240 0.00284
O5 -0.00602 0.00081 -0.00143
O6 -0.00001 -0.00080 0.00074
O7 0.00055 -0.00009 0.00091
O8 -0.00650 -0.00055 -0.00279
O9 -0.00067 0.00149 0.00213
O10 -0.00011 -0.00062 -0.00133
O11 0.00022 -0.00184 -0.00143
O12 -0.00636 0.00172 0.00188
O13 -0.00005 -0.00049 -0.00031
O14 0.00044 -0.00083 0.00030
O15 0.00006 0.00046 0.00198
O16 0.00007 0.00182 0.00147
O17 -0.00014 -0.00052 0.00216
O18 -0.00005 0.00135 -0.00099
O19 -0.00013 0.00029 0.00091
O20 -0.00006 0.00182 0.00289
O21 -0.00029 0.00074 0.00101
O22 0.00014 0.00079 0.00102
O23 0.00002 0.00039 0.00276
O24 -0.00031 -0.00113 0.00141
Na1 -0.00010 0.00065 -0.00041
Na2 -0.02375 -0.00214 -0.00019
Na3 -0.00016 -0.00098 -0.00011
Na4 -0.00003 -0.00004 0.00102
Na5 -0.00162 -0.00049 0.00097
Na6 0.00001 -0.00035 0.00052
Na7 0.00009 -0.00084 0.00045
Na8 -0.00005 0.00008 0.00079
Na9 -0.00011 -0.00074 -0.00098
Na10 0.00008 -0.00015 -0.00009
Na11 -0.00002 0.00027 0.00003
Na12 -0.00002 -0.00132 -0.00091
Fe1 -0.01249 -0.00061 -0.00244
Fe2 0.00010 0.00225 0.00196
Fe3 -0.02433 -0.00159 -0.00275
Fe4 -0.00023 0.00175 -0.00152
Fe5 0.00051 -0.00152 0.00215
Fe6 -0.00009 0.00163 0.00051
Fe7 0.00001 -0.00122 -0.00246
Fe8 -0.00034 -0.00025 -0.00117
Fe9 0.00004 -0.00107 -0.00154
Fe10 -0.00001 0.00023 -0.00024
Fe11 -0.00023 -0.00088 -0.00314
Fe12 0.00021 -0.00175 -0.00085
Cu1 0.00015 -0.00218 0.00128
Cu2 -0.00003 -0.00023 0.00059
Cu3 -0.00031 0.00027 -0.00066
Cu4 -0.00014 -0.00017 -0.00118
Cu5 -0.00016 -0.00032 0.00000
Cu6 0.00001 0.00307 -0.00181
Cu7 0.00024 0.00067 0.00080
Cu8 -0.00004 0.00111 -0.00191
Cu9 0.00006 -0.00017 -0.00150
Cu10 -0.00004 0.00127 -0.00101
Cu11 -0.00006 -0.00091 0.00095
Cu12 -0.00014 0.00046 -0.00095

O4 moved by -0.00146 0.01493 -0.00001; energy -164871.573972
O1 -0.00158 0.03655 -0.00774
O2 0.00005 0.00316 0.00155
O3 -0.00015 0.00091 0.00156
O4 0.00905 -0.15960 -0.01220
O5 -0.00057 0.00678 0.02505
O6 0.00003 0.00497 0.00154
O7 0.00056 0.00324 0.00157
O8 -0.00070 -0.01366 -0.00916
O9 -0.00006 0.00605 -0.01051
O10 -0.00011 0.00425 0.00125
O11 0.00021 0.00083 0.00013
O12 -0.00069 -0.00940 -0.00818
O13 -0.00003 -0.00076 -0.00033
O14 0.00043 0.00202 0.00007
O15 0.00003 0.00246 0.00154
O16 0.00007 -0.00133 0.00023
O17 -0.00008 0.00003 -0.00204
O18 -0.00004 0.00258 -0.00047
O19 -0.00014 0.00285 0.00181
O20 0.00011 -0.00110 -0.00320
O21 -0.00004 -0.00156 0.00412
O22 0.00014 0.00228 0.00036
O23 0.00002 0.00195 0.00267
O24 -0.00013 -0.00360 0.00256
Na1 -0.00005 -0.00431 0.00101
Na2 -0.00238 0.01466 0.00627
Na3 -0.00016 -0.00089 -0.00010
Na4 0.00002 -0.00593 -0.00197
Na5 -0.00015 0.00779 -0.00109
Na6 -0.00002 -0.00292 -0.00256
Na7 0.00011 0.00043 0.00070
Na8 -0.00005 -0.00063 -0.00017
Na9 -0.00010 -0.00145 -0.00085
Na10 0.00008 -0.00094 0.00008
Na11 -0.00001 -0.00177 0.00110
Na12 0.00006 0.00153 0.00020
Fe1 -0.00129 0.03586 0.00430
Fe2 0.00010 -0.00129 -0.00131
Fe3 -0.00174 0.06753 0.01176
Fe4 -0.00020 -0.00198 -0.00101
Fe5 0.00014 0.00949 -0.00409
Fe6 -0.00007 -0.00332 -0.00105
Fe7 0.00001 0.00079 -0.00441
Fe8 -0.00034 -0.00139 -0.00054
Fe9 0.00004 0.00028 0.00239
Fe10 -0.00001 -0.00200 -0.00242
Fe11 -0.00006 0.00080 0.00868
Fe12 0.00022 -0.00380 -0.00059
Cu1 0.00015 -0.00344 0.00099
Cu2 0.00000 0.00332 -0.00100
Cu3 -0.00033 -0.00217 -0.00071
Cu4 -0.00015 -0.00083 -0.00136
Cu5 -0.00017 -0.00046 -0.00109
Cu6 0.00001 0.00471 -0.00138
Cu7 0.00024 0.00068 0.00113
Cu8 -0.00005 0.00305 -0.00017
Cu9 0.00005 -0.00023 -0.00169
Cu10 -0.00004 0.00014 -0.00125
Cu11 -0.00006 -0.00103 0.00067
Cu12 -0.00013 -0.00014 -0.00056

O4 moved by 0.00146 -0.01493 0.00001; energy -164871.573967
O1 0.00177 -0.03697 0.00926
O2 0.00006 -0.00162 -0.00320
O3 -0.00014 -0.00403 -0.00200
O4 -0.00927 0.16321 0.01343
O5 0.00066 -0.00534 -0.02842
O6 0.00005 -0.00656 -0.00006
O7 0.00055 -0.00341 0.00025
O8 0.00061 0.01226 0.00424
O9 0.00006 -0.00323 0.01490
O10 -0.00010 -0.00545 -0.00391
O11 0.00022 -0.00453 -0.00298
O12 0.00063 0.01294 0.01200
O13 -0.00002 -0.00022 -0.00023
O14 0.00046 -0.00370 0.00052
O15 0.00010 -0.00158 0.00241
O16 0.00009 0.00494 0.00276
O17 -0.00005 -0.00109 0.00643
O18 -0.00005 0.00014 -0.00149
O19 -0.00013 -0.00224 0.00001
O20 0.00014 0.00475 0.00904
O21 0.00002 0.00306 -0.00199
O22 0.00014 -0.00070 0.00167
O23 0.00001 -0.00117 0.00284
O24 -0.00008 0.00129 0.00038
Na1 -0.00004 0.00564 -0.00181
Na2 0.00218 -0.01960 -0.00704
Na3 -0.00016 -0.00103 -0.00013
Na4 0.00002 0.00583 0.00407
Na5 0.00009 -0.00778 0.00219
Na6 -0.00003 0.00216 0.00356
Na7 0.00012 -0.00205 0.00018
Na8 -0.00005 0.00077 0.00171
Na9 -0.00011 -0.00001 -0.00108
Na10 0.00008 0.00065 -0.00028
Na11 -0.00001 0.00233 -0.00106
Na12 0.00007 -0.00420 -0.00205
Fe1 0.00101 -0.03884 -0.00702
Fe2 0.00009 0.00575 0.00519
Fe3 0.00208 -0.06738 -0.01376
Fe4 -0.00025 0.00549 -0.00203
Fe5 0.00003 -0.01259 0.00818
Fe6 -0.00009 0.00657 0.00210
Fe7 0.00000 -0.00320 -0.00067
Fe8 -0.00034 0.00089 -0.00179
Fe9 0.00003 -0.00238 -0.00556
Fe10 -0.00002 0.00242 0.00191
Fe11 -0.00008 -0.00255 -0.01507
Fe12 0.00020 0.00029 -0.00111
Cu1 0.00015 -0.00094 0.00155
Cu2 -0.00001 -0.00376 0.00216
Cu3 -0.00032 0.00268 -0.00059
Cu4 -0.00016 0.00049 -0.00102
Cu5 -0.00016 -0.00016 0.00106
Cu6 0.00001 0.00143 -0.00223
Cu7 0.00024 0.00068 0.00049
Cu8 -0.00003 -0.00083 -0.00366
Cu9 0.00005 -0.00011 -0.00130
Cu10 -0.00004 0.00237 -0.00076
Cu11 -0.00006 -0.00079 0.00124
Cu12 -0.00014 0.00105 -0.00133

O4 moved by -0.00005 -0.00381 0.01451; energy -164871.574024
O1 -0.00001 -0.01505 -0.02620
O2 0.00005 0.00436 0.00031
O3 -0.00015 -0.00037 -0.00021
O4 -0.00014 0.03093 -0.15139
O5 0.00000 0.02148 0.01373
O6 0.00004 -0.00294 -0.00113
O7 0.00055 -0.00082 0.00010
O8 0.00001 -0.00494 0.02535
O9 -0.00002 -0.00752 0.01212
O10 -0.00011 0.00220 -0.00336
O11 0.00021 -0.00107 -0.00270
O12 0.00005 -0.00446 0.02906
O13 -0.00003 -0.00171 0.00635
O14 0.00046 -0.00318 0.00001
O15 0.00007 -0.00027 0.00236
O16 0.00008 -0.00010 0.00705
O17 -0.00006 -0.00309 0.00951
O18 -0.00004 0.00247 0.00057
O19 -0.00014 0.00132 0.00169
O20 0.00013 0.00271 0.01224
O21 -0.00001 0.00179 0.01039
O22 0.00017 0.00004 0.00226
O23 0.00001 0.00049 0.00350
O24 -0.00010 -0.00478 0.01031
Na1 -0.00005 0.00395 0.00082
Na2 -0.00003 0.00030 0.01650
Na3 -0.00016 -0.00047 -0.00024
Na4 0.00002 -0.00132 0.00637
Na5 -0.00008 -0.00178 0.01240
Na6 -0.00003 -0.00499 -0.00101
Na7 0.00011 0.00363 -0.00137
Na8 -0.00005 -0.00162 -0.00143
Na9 -0.00011 -0.00023 -0.00077
Na10 0.00007 0.00019 -0.00162
Na11 -0.00001 0.00268 -0.00114
Na12 0.00006 -0.00599 -0.00514
Fe1 -0.00016 -0.00150 0.02359
Fe2 0.00010 -0.00041 0.00306
Fe3 0.00025 -0.01448 0.06127
Fe4 -0.00023 0.00350 -0.00090
Fe5 0.00008 -0.00294 -0.01650
Fe6 -0.00008 0.00164 0.00340
Fe7 0.00002 0.00171 -0.01445
Fe8 -0.00037 0.00031 -0.00202
Fe9 0.00004 0.00114 -0.01129
Fe10 -0.00001 -0.00181 -0.00179
Fe11 -0.00007 0.00523 -0.02008
Fe12 0.00020 -0.00197 -0.00253
Cu1 0.00015 -0.00267 0.00088
Cu2 -0.00001 -0.00285 0.00097
Cu3 -0.00032 0.00093 -0.00055
Cu4 -0.00016 -0.00086 -0.00105
Cu5 -0.00016 -0.00075 0.00026
Cu6 0.00001 0.00357 -0.00195
Cu7 0.00024 0.00082 0.00036
Cu8 -0.00003 -0.00054 -0.00367
Cu9 0.00005 -0.00019 -0.00122
Cu10 -0.00004 0.00102 -0.00085
Cu11 -0.00006 -0.00068 0.00120
Cu12 -0.00014 -0.00009 -0.00130

O4 moved by 0.00005 0.00381 -0.01451; energy -164871.574024
O1 0.00009 0.01547 0.02711
O2 0.00006 -0.00283 -0.00197
O3 -0.00014 -0.00276 -0.00023
O4 0.00032 -0.02614 0.15231
O5 0.00009 -0.02029 -0.01688
O6 0.00004 0.00137 0.00260
O7 0.00056 0.00063 0.00172
O8 -0.00010 0.00365 -0.03079
O9 0.00002 0.01024 -0.00771
O10 -0.00010 -0.00340 0.00070
O11 0.00022 -0.00261 -0.00015
O12 -0.00012 0.00773 -0.02467
O13 -0.00002 0.00072 -0.00691
O14 0.00044 0.00149 0.00056
O15 0.00005 0.00117 0.00160
O16 0.00008 0.00374 -0.00405
O17 -0.00006 0.00200 -0.00508
O18 -0.00005 0.00024 -0.00253
O19 -0.00013 -0.00073 0.00013
O20 0.00013 0.00096 -0.00630
O21 -0.00001 -0.00032 -0.00830
O22 0.00011 0.00152 -0.00022
O23 0.00002 0.00028 0.00201
O24 -0.00010 0.00249 -0.00742
Na1 -0.00004 -0.00263 -0.00157
Na2 0.00008 -0.00547 -0.01788
Na3 -0.00016 -0.00148 0.00001
Na4 0.00003 0.00118 -0.00432
Na5 0.00000 0.00198 -0.01137
Na6 -0.00003 0.00424 0.00201
Na7 0.00011 -0.00528 0.00226
Na8 -0.00005 0.00178 0.00298
Na9 -0.00011 -0.00123 -0.00117
Na10 0.00008 -0.00047 0.00142
Na11 -0.00001 -0.00210 0.00119
Na12 0.00006 0.00328 0.00323
Fe1 -0.00009 -0.00232 -0.02554
Fe2 0.00010 0.00488 0.00084
Fe3 -0.00042 0.01387 -0.06266
Fe4 -0.00023 0.00000 -0.00211
Fe5 0.00008 -0.00003 0.02067
Fe6 -0.00008 0.00160 -0.00237
Fe7 0.00000 -0.00414 0.00942
Fe8 -0.00030 -0.00080 -0.00032
Fe9 0.00003 -0.00325 0.00808
Fe10 -0.00002 0.00225 0.00129
Fe11 -0.00007 -0.00685 0.01355
Fe12 0.00021 -0.00152 0.00081
Cu1 0.00015 -0.00171 0.00167
Cu2 0.00000 0.00235 0.00022
Cu3 -0.00033 -0.00039 -0.00076
Cu4 -0.00016 0.00052 -0.00132
Cu5 -0.00017 0.00011 -0.00027
Cu6 0.00002 0.00255 -0.00166
Cu7 0.00024 0.00054 0.00124
Cu8 -0.00006 0.00272 -0.00018
Cu9 0.00005 -0.00016 -0.00177
Cu10 -0.00004 0.00150 -0.00116
Cu11 -0.00006 -0.00114 0.00072
Cu12 -0.00013 0.00100 -0.00060

O5 moved by 0.01500 0.00000 0.00000; energy -164871.574312
O1 0.00744 0.00006 0.00097
O2 -0.00005 0.00080 -0.00081
O3 -0.00014 -0.00155 -0.00022
O4 0.00613 0.00083 0.00095
O5 -0.11572 -0.00126 -0.00399
O6 0.00004 -0.00079 0.00073
O7 0.00056 -0.00009 0.00091
O8 0.01927 -0.00037 -0.00272
O9 0.00019 0.00142 0.00221
O10 0.00118 -0.00058 -0.00134
O11 0.00028 -0.00183 -0.00143
O12 0.00027 0.00172 0.00197
O13 0.00014 -0.00050 -0.00026
O14 0.00045 -0.00084 0.00029
O15 0.00006 0.00046 0.00198
O16 0.00018 0.00179 0.00152
O17 -0.00004 -0.00053 0.00221
O18 -0.00005 0.00137 -0.00097
O19 -0.00014 0.00031 0.00092
O20 0.00015 0.00182 0.00294
O21 0.00638 0.00075 0.00106
O22 0.00014 0.00079 0.00103
O23 0.00002 0.00039 0.00276
O24 0.00079 -0.00122 0.00151
Na1 -0.00003 0.00067 -0.00040
Na2 0.00003 -0.00277 -0.00078
Na3 -0.00016 -0.00098 -0.00011
Na4 0.00134 0.00000 0.00103
Na5 0.00014 -0.00042 0.00094
Na6 0.01341 -0.00078 0.00011
Na7 0.00016 -0.00081 0.00045
Na8 0.00000 0.00006 0.00076
Na9 -0.00011 -0.00074 -0.00098
Na10 0.00008 -0.00015 -0.00011
Na11 -0.00001 0.00028 0.00002
Na12 0.00006 -0.00134 -0.00093
Fe1 -0.00055 -0.00050 -0.00247
Fe2 0.00010 0.00220 0.00195
Fe3 0.04761 0.00243 0.00243
Fe4 -0.00023 0.00175 -0.00151
Fe5 0.01128 -0.00142 0.00210
Fe6 -0.00004 0.00161 0.00053
Fe7 0.00013 -0.00120 -0.00259
Fe8 -0.00034 -0.00025 -0.00118
Fe9 0.00003 -0.00104 -0.00161
Fe10 0.00000 0.00020 -0.00026
Fe11 -0.00007 -0.00086 -0.00324
Fe12 0.00021 -0.00176 -0.00087
Cu1 0.00015 -0.00219 0.00128
Cu2 0.00000 -0.00023 0.00059
Cu3 -0.00033 0.00026 -0.00066
Cu4 -0.00015 -0.00017 -0.00118
Cu5 -0.00016 -0.00032 -0.00001
Cu6 0.00002 0.00308 -0.00180
Cu7 0.00024 0.00067 0.00080
Cu8 -0.00004 0.00111 -0.00191
Cu9 0.00005 -0.00018 -0.00150
Cu10 -0.00005 0.00126 -0.00101
Cu11 -0.00006 -0.00091 0.00096
Cu12 -0.00014 0.00045 -0.00095

O5 moved by -0.01500 0.00000 0.00000; energy -164871.574310
O1 -0.00736 0.00012 0.00082
O2 0.00016 0.00080 -0.00082
O3 -0.00015 -0.00155 -0.00023
O4 -0.00600 0.00087 0.00099
O5 0.11586 -0.00073 -0.00307
O6 0.00004 -0.00080 0.00073
O7 0.00055 -0.00009 0.00091
O8 -0.01936 -0.00026 -0.00276
O9 -0.00019 0.00142 0.00220
O10 -0.00140 -0.00063 -0.00135
O11 0.00015 -0.00184 -0.00143
O12 -0.00034 0.00172 0.00197
O13 -0.00019 -0.00049 -0.00026
O14 0.00045 -0.00084 0.00030
O15 0.00006 0.00046 0.00198
O16 -0.00001 0.00179 0.00152
O17 -0.00008 -0.00053 0.00221
O18 -0.00004 0.00137 -0.00097
O19 -0.00013 0.00031 0.00092
O20 0.00010 0.00182 0.00294
O21 -0.00639 0.00079 0.00097
O22 0.00014 0.00079 0.00103
O23 0.00002 0.00039 0.00276
O24 -0.00100 -0.00123 0.00154
Na1 -0.00006 0.00067 -0.00040
Na2 0.00003 -0.00277 -0.00078
Na3 -0.00016 -0.00098 -0.00011
Na4 -0.00129 0.00002 0.00101
Na5 -0.00021 -0.00041 0.00094
Na6 -0.01346 -0.00083 0.00009
Na7 0.00007 -0.00080 0.00046
Na8 -0.00011 0.00006 0.00076
Na9 -0.00011 -0.00074 -0.00098
Na10 0.00008 -0.00015 -0.00011
Na11 -0.00001 0.00028 0.00002
Na12 0.00006 -0.00133 -0.00093
Fe1 0.00030 -0.00050 -0.00249
Fe2 0.00010 0.00221 0.00197
Fe3 -0.04777 0.00182 0.00172
Fe4 -0.00023 0.00175 -0.00151
Fe5 -0.01111 -0.00150 0.00219
Fe6 -0.00012 0.00163 0.00052
Fe7 -0.00011 -0.00122 -0.00260
Fe8 -0.00034 -0.00025 -0.00118
Fe9 0.00004 -0.00104 -0.00161
Fe10 -0.00002 0.00020 -0.00026
Fe11 -0.00007 -0.00086 -0.00324
Fe12 0.00021 -0.00176 -0.00087
Cu1 0.00015 -0.00219 0.00128
Cu2 -0.00001 -0.00023 0.00059
Cu3 -0.00032 0.00027 -0.00066
Cu4 -0.00016 -0.00017 -0.00119
Cu5 -0.00017 -0.00032 -0.00001
Cu6 0.00001 0.00308 -0.00180
Cu7 0.00024 0.00067 0.00080
Cu8 -0.00004 0.00111 -0.00191
Cu9 0.00005 -0.00018 -0.00150
Cu10 -0.00004 0.00126 -0.00101
Cu11 -0.00006 -0.00091 0.00096
Cu12 -0.00014 0.00045 -0.00095

O5 moved by -0.00146 0.01493 -0.00001; energy -164871.573773
O1 -0.00069 -0.01162 -0.01020
O2 0.00006 0.00577 0.00748
O3 -0.00015 0.00346 0.00314
O4 -0.00057 0.00692 0.02423
O5 0.01140 -0.18777 -0.00353
O6 0.00004 0.00236 -0.00241
O7 0.00054 0.00288 -0.00002
O8 -0.00205 0.03773 -0.01153
O9 -0.00002 0.00050 0.00067
O10 -0.00024 0.01699 -0.00076
O11 0.00020 0.00448 -0.00148
O12 -0.00006 -0.00064 0.00202
O13 -0.00004 -0.00129 -0.00348
O14 0.00043 -0.00065 -0.00098
O15 0.00002 0.00153 0.00131
O16 0.00007 0.00345 -0.00097
O17 -0.00007 -0.00072 0.00065
O18 -0.00004 0.00005 0.00078
O19 -0.00014 0.00262 0.00368
O20 0.00012 0.00215 0.00200
O21 -0.00064 -0.01089 -0.00374
O22 0.00012 0.00026 0.00079
O23 0.00000 0.00125 0.00312
O24 -0.00019 0.00249 -0.00773
Na1 -0.00005 0.00090 0.00161
Na2 0.00003 -0.00416 -0.00253
Na3 -0.00016 -0.00152 -0.00018
Na4 -0.00013 0.00949 -0.00006
Na5 -0.00006 -0.00523 -0.00155
Na6 -0.00124 0.01078 -0.00096
Na7 0.00011 -0.00480 0.00181
Na8 -0.00005 0.00310 -0.00060
Na9 -0.00011 -0.00115 -0.00094
Na10 0.00008 0.00094 0.00049
Na11 -0.00002 0.00082 0.00077
Na12 0.00006 -0.00142 -0.00106
Fe1 -0.00007 0.00929 -0.00213
Fe2 0.00011 -0.00843 -0.00486
Fe3 -0.00481 0.07649 0.02776
Fe4 -0.00021 -0.00033 0.00083
Fe5 -0.00091 0.04993 -0.01458
Fe6 -0.00007 -0.00624 0.00553
Fe7 0.00000 0.00053 0.00462
Fe8 -0.00028 -0.00041 -0.00057
Fe9 0.00003 -0.00181 0.00128
Fe10 -0.00001 -0.00221 -0.00661
Fe11 -0.00007 -0.00043 -0.00163
Fe12 0.00020 -0.00185 -0.00218
Cu1 0.00015 -0.00417 0.00089
Cu2 0.00000 0.00082 0.00079
Cu3 -0.00032 -0.00137 -0.00093
Cu4 -0.00016 0.00084 -0.00121
Cu5 -0.00017 -0.00221 -0.00088
Cu6 0.00001 0.00200 -0.00186
Cu7 0.00024 0.00090 0.00091
Cu8 -0.00004 0.00077 -0.00177
Cu9 0.00005 0.00005 -0.00151
Cu10 -0.00004 -0.00006 -0.00131
Cu11 -0.00006 -0.00093 0.00094
Cu12 -0.00014 -0.00024 -0.00125

O5 moved by 0.00146 -0.01493 0.00001; energy -164871.573764
O1 0.00078 0.01203 0.01146
O2 0.00004 -0.00426 -0.00918
O3 -0.00014 -0.00662 -0.00359
O4 0.00070 -0.00520 -0.02191
O5 -0.01063 0.18810 0.00140
O6 0.00005 -0.00393 0.00391
O7 0.00057 -0.00307 0.00185
O8 0.00182 -0.03826 0.00628
O9 0.00002 0.00238 0.00362
O10 0.00003 -0.01831 -0.00189
O11 0.00023 -0.00818 -0.00138
O12 0.00000 0.00403 0.00181
O13 -0.00001 0.00031 0.00290
O14 0.00046 -0.00101 0.00157
O15 0.00010 -0.00062 0.00265
O16 0.00009 0.00016 0.00394
O17 -0.00006 -0.00032 0.00372
O18 -0.00005 0.00266 -0.00275
O19 -0.00013 -0.00203 -0.00187
O20 0.00013 0.00149 0.00382
O21 0.00063 0.01230 0.00592
O22 0.00016 0.00132 0.00125
O23 0.00003 -0.00047 0.00240
O24 -0.00002 -0.00476 0.01057
Na1 -0.00004 0.00038 -0.00240
Na2 0.00003 -0.00132 0.00100
Na3 -0.00016 -0.00043 -0.00004
Na4 0.00015 -0.01077 0.00303
Na5 -0.00002 0.00441 0.00338
Na6 0.00135 -0.01201 0.00135
Na7 0.00012 0.00315 -0.00091
Na8 -0.00005 -0.00297 0.00215
Na9 -0.00011 -0.00033 -0.00101
Na10 0.00007 -0.00124 -0.00069
Na11 -0.00001 -0.00028 -0.00072
Na12 0.00006 -0.00123 -0.00078
Fe1 -0.00018 -0.01022 -0.00262
Fe2 0.00008 0.01295 0.00880
Fe3 0.00392 -0.07572 -0.02708
Fe4 -0.00025 0.00382 -0.00386
Fe5 0.00114 -0.05111 0.01609
Fe6 -0.00010 0.00951 -0.00453
Fe7 0.00002 -0.00293 -0.00966
Fe8 -0.00040 -0.00009 -0.00178
Fe9 0.00004 -0.00030 -0.00442
Fe10 -0.00002 0.00265 0.00613
Fe11 -0.00007 -0.00131 -0.00471
Fe12 0.00021 -0.00166 0.00047
Cu1 0.00016 -0.00019 0.00167
Cu2 -0.00001 -0.00129 0.00039
Cu3 -0.00033 0.00191 -0.00039
Cu4 -0.00016 -0.00118 -0.00116
Cu5 -0.00016 0.00158 0.00087
Cu6 0.00001 0.00415 -0.00175
Cu7 0.00024 0.00045 0.00070
Cu8 -0.00004 0.00146 -0.00206
Cu9 0.00005 -0.00040 -0.00148
Cu10 -0.00005 0.00259 -0.00070
Cu11 -0.00006 -0.00089 0.00096
Cu12 -0.00014 0.00115 -0.00064

O5 moved by -0.00005 -0.00381 0.01451; energy -164871.573779
O1 0.00009 -0.00231 0.03136
O2 0.00005 0.00838 -0.00075
O3 -0.00015 -0.00042 -0.00210
O4 0.00001 0.02544 0.01729
O5 0.00008 0.04393 -0.17760
O6 0.00005 -0.00589 0.00067
O7 0.00055 -0.00191 0.00068
O8 -0.00007 -0.02007 -0.03031
O9 0.00001 -0.00152 0.01162
O10 -0.00011 -0.00524 -0.00706
O11 0.00021 -0.00357 -0.00300
O12 -0.00003 0.00484 0.01173
O13 -0.00003 -0.00245 0.00939
O14 0.00047 -0.00249 0.00139
O15 0.00011 -0.00023 0.00301
O16 0.00007 -0.00395 0.00856
O17 -0.00007 -0.00246 0.00867
O18 -0.00005 0.00442 0.00103
O19 -0.00014 0.00274 0.00156
O20 0.00013 0.00135 0.00916
O21 0.00002 -0.00556 0.02812
O22 0.00021 0.00114 0.00291
O23 0.00003 0.00123 0.00368
O24 -0.00012 -0.01278 0.01234
Na1 -0.00005 0.00459 -0.00244
Na2 0.00003 -0.00768 -0.00250
Na3 -0.00016 -0.00035 -0.00007
Na4 0.00003 -0.00595 0.01457
Na5 -0.00004 -0.00126 0.00568
Na6 -0.00006 -0.00244 0.01593
Na7 0.00011 0.00366 0.00112
Na8 -0.00005 -0.00429 -0.00346
Na9 -0.00011 -0.00056 -0.00109
Na10 0.00007 -0.00098 -0.00239
Na11 -0.00001 0.00132 -0.00172
Na12 0.00006 -0.00344 -0.00283
Fe1 -0.00014 -0.00349 -0.02215
Fe2 0.00010 0.00105 0.00857
Fe3 0.00001 -0.00711 0.07084
Fe4 -0.00023 0.00433 -0.00298
Fe5 0.00001 -0.01265 0.04153
Fe6 -0.00009 0.00568 0.00228
Fe7 0.00003 0.00655 -0.02174
Fe8 -0.00048 -0.00014 -0.00283
Fe9 0.00005 0.00280 -0.01172
Fe10 -0.00001 -0.00402 -0.00125
Fe11 -0.00007 0.00146 -0.01507
Fe12 0.00021 -0.00336 -0.00291
Cu1 0.00015 -0.00240 0.00100
Cu2 -0.00001 -0.00014 0.00018
Cu3 -0.00032 0.00071 -0.00023
Cu4 -0.00016 -0.00103 -0.00135
Cu5 -0.00016 0.00043 0.00014
Cu6 0.00001 0.00550 -0.00141
Cu7 0.00024 0.00039 0.00076
Cu8 -0.00004 0.00081 -0.00261
Cu9 0.00005 -0.00038 -0.00161
Cu10 -0.00004 0.00059 -0.00077
Cu11 -0.00006 -0.00073 0.00124
Cu12 -0.00014 -0.00007 -0.00099

O5 moved by 0.00005 0.00381 -0.01451; energy -164871.573834
O1 -0.00001 0.00259 -0.02956
O2 0.00006 -0.00688 -0.00087
O3 -0.00014 -0.00270 0.00168
O4 0.00012 -0.02346 -0.01519
O5 0.00005 -0.04688 0.17738
O6 0.00003 0.00431 0.00079
O7 0.00056 0.00174 0.00113
O8 -0.00002 0.01870 0.02579
O9 0.00000 0.00439 -0.00729
O10 -0.00011 0.00415 0.00440
O11 0.00022 -0.00008 0.00014
O12 -0.00004 -0.00140 -0.00787
O13 -0.00002 0.00149 -0.01005
O14 0.00042 0.00081 -0.00082
O15 0.00001 0.00114 0.00094
O16 0.00009 0.00764 -0.00563
O17 -0.00006 0.00141 -0.00431
O18 -0.00005 -0.00174 -0.00299
O19 -0.00013 -0.00215 0.00027
O20 0.00013 0.00232 -0.00334
O21 -0.00003 0.00712 -0.02655
O22 0.00007 0.00042 -0.00088
O23 0.00001 -0.00046 0.00184
O24 -0.00008 0.01068 -0.00955
Na1 -0.00005 -0.00327 0.00165
Na2 0.00003 0.00220 0.00098
Na3 -0.00016 -0.00160 -0.00016
Na4 0.00001 0.00476 -0.01184
Na5 -0.00004 0.00048 -0.00381
Na6 0.00001 0.00145 -0.01517
Na7 0.00011 -0.00532 -0.00027
Na8 -0.00005 0.00450 0.00504
Na9 -0.00011 -0.00091 -0.00086
Na10 0.00009 0.00069 0.00221
Na11 -0.00002 -0.00075 0.00177
Na12 0.00006 0.00077 0.00099
Fe1 -0.00011 0.00242 0.01732
Fe2 0.00010 0.00337 -0.00473
Fe3 -0.00019 0.00910 -0.07105
Fe4 -0.00022 -0.00084 -0.00004
Fe5 0.00016 0.01353 -0.04167
Fe6 -0.00007 -0.00247 -0.00120
Fe7 -0.00002 -0.00908 0.01685
Fe8 -0.00019 -0.00036 0.00049
Fe9 0.00002 -0.00495 0.00863
Fe10 -0.00002 0.00447 0.00072
Fe11 -0.00006 -0.00320 0.00870
Fe12 0.00020 -0.00013 0.00119
Cu1 0.00015 -0.00199 0.00156
Cu2 -0.00001 -0.00034 0.00100
Cu3 -0.00033 -0.00018 -0.00108
Cu4 -0.00016 0.00068 -0.00102
Cu5 -0.00017 -0.00108 -0.00016
Cu6 0.00002 0.00061 -0.00220
Cu7 0.00024 0.00097 0.00085
Cu8 -0.00005 0.00140 -0.00122
Cu9 0.00005 0.00004 -0.00138
Cu10 -0.00004 0.00194 -0.00124
Cu11 -0.00006 -0.00109 0.00068
Cu12 -0.00014 0.00098 -0.00090

O6 moved by 0.01500 0.00000 0.00000; energy -164871.574249
O1 0.00091 0.00017 0.00070
O2 0.00026 0.00078 -0.00087
O3 0.00017 -0.00158 -0.00026
O4 0.00011 0.00086 0.00105
O5 0.00005 0.00072 -0.00153
O6 -0.12405 -0.00016 0.00268
O7 0.01813 -0.00011 0.00115
O8 -0.00004 -0.00066 -0.00251
O9 -0.00012 0.00139 0.00211
O10 0.00737 -0.00046 -0.00161
O11 0.00580 -0.00178 -0.00135
O12 -0.00003 0.00169 0.00192
O13 -0.00002 -0.00050 -0.00030
O14 0.00953 -0.00066 0.00055
O15 0.00086 0.00060 0.00209
O16 0.00008 0.00180 0.00148
O17 -0.00006 -0.00053 0.00218
O18 -0.00003 0.00137 -0.00101
O19 -0.00012 0.00031 0.00089
O20 0.00012 0.00181 0.00289
O21 -0.00001 0.00076 0.00105
O22 0.00028 0.00071 0.00096
O23 -0.00003 0.00046 0.00278
O24 -0.00010 -0.00115 0.00145
Na1 0.01935 0.00175 0.00085
Na2 0.00003 -0.00274 -0.00076
Na3 -0.00009 -0.00099 -0.00013
Na4 0.00160 -0.00017 0.00107
Na5 -0.00004 -0.00040 0.00093
Na6 -0.00001 -0.00039 0.00050
Na7 0.00011 -0.00082 0.00044
Na8 -0.00005 0.00007 0.00078
Na9 -0.00011 -0.00075 -0.00097
Na10 0.00008 -0.00014 -0.00009
Na11 0.00010 0.00026 0.00003
Na12 0.00006 -0.00132 -0.00092
Fe1 -0.00010 -0.00044 -0.00241
Fe2 -0.00043 0.00223 0.00201
Fe3 -0.00006 0.00031 -0.00040
Fe4 0.00695 0.00160 -0.00171
Fe5 0.00008 -0.00153 0.00207
Fe6 0.05309 -0.00040 -0.00247
Fe7 0.00001 -0.00121 -0.00251
Fe8 0.00009 -0.00015 -0.00163
Fe9 0.00004 -0.00105 -0.00156
Fe10 -0.00001 0.00020 -0.00021
Fe11 -0.00006 -0.00085 -0.00316
Fe12 0.00021 -0.00181 -0.00077
Cu1 0.00021 -0.00218 0.00128
Cu2 -0.00005 -0.00023 0.00059
Cu3 0.00018 0.00031 -0.00066
Cu4 -0.00016 -0.00018 -0.00119
Cu5 -0.00002 -0.00030 0.00001
Cu6 0.00002 0.00308 -0.00181
Cu7 0.00022 0.00067 0.00081
Cu8 -0.00004 0.00111 -0.00191
Cu9 0.00004 -0.00018 -0.00150
Cu10 -0.00003 0.00126 -0.00101
Cu11 -0.00006 -0.00091 0.00095
Cu12 -0.00014 0.00044 -0.00094

O6 moved by -0.01500 0.00000 0.00000; energy -164871.574248
O1 -0.00084 0.00015 0.00071
O2 -0.00015 0.00076 -0.00085
O3 -0.00046 -0.00158 -0.00023
O4 0.00002 0.00086 0.00105
O5 0.00004 0.00073 -0.00154
O6 0.12412 0.00162 0.00280
O7 -0.01701 -0.00057 0.00099
O8 -0.00005 -0.00066 -0.00252
O9 0.00012 0.00140 0.00216
O10 -0.00759 -0.00056 -0.00141
O11 -0.00537 -0.00183 -0.00131
O12 -0.00003 0.00169 0.00193
O13 -0.00002 -0.00049 -0.00029
O14 -0.00863 -0.00105 0.00015
O15 -0.00075 0.00046 0.00180
O16 0.00009 0.00180 0.00148
O17 -0.00006 -0.00054 0.00217
O18 -0.00006 0.00135 -0.00098
O19 -0.00015 0.00029 0.00090
O20 0.00013 0.00181 0.00291
O21 -0.00001 0.00075 0.00105
O22 -0.00001 0.00089 0.00102
O23 0.00006 0.00036 0.00271
O24 -0.00010 -0.00115 0.00145
Na1 -0.01944 0.00063 -0.00054
Na2 0.00003 -0.00274 -0.00077
Na3 -0.00023 -0.00099 -0.00012
Na4 -0.00155 -0.00006 0.00100
Na5 -0.00004 -0.00041 0.00093
Na6 -0.00005 -0.00038 0.00051
Na7 0.00011 -0.00082 0.00044
Na8 -0.00005 0.00007 0.00078
Na9 -0.00010 -0.00075 -0.00097
Na10 0.00007 -0.00016 -0.00009
Na11 -0.00012 0.00031 0.00007
Na12 0.00006 -0.00132 -0.00092
Fe1 -0.00014 -0.00047 -0.00243
Fe2 0.00062 0.00226 0.00199
Fe3 -0.00011 0.00029 -0.00039
Fe4 -0.00738 0.00155 -0.00129
Fe5 0.00008 -0.00153 0.00208
Fe6 -0.05324 0.00015 -0.00194
Fe7 0.00001 -0.00121 -0.00251
Fe8 -0.00076 -0.00036 -0.00064
Fe9 0.00003 -0.00105 -0.00155
Fe10 -0.00001 0.00022 -0.00024
Fe11 -0.00008 -0.00084 -0.00317
Fe12 0.00020 -0.00173 -0.00089
Cu1 0.00009 -0.00218 0.00128
Cu2 0.00003 -0.00024 0.00059
Cu3 -0.00082 0.00023 -0.00066
Cu4 -0.00015 -0.00017 -0.00118
Cu5 -0.00031 -0.00032 0.00000
Cu6 0.00001 0.00308 -0.00181
Cu7 0.00026 0.00067 0.00080
Cu8 -0.00005 0.00111 -0.00191
Cu9 0.00007 -0.00018 -0.00149
Cu10 -0.00006 0.00126 -0.00101
Cu11 -0.00007 -0.00091 0.00095
Cu12 -0.00013 0.00045 -0.00095

O6 moved by -0.00146 0.01493 -0.00001; energy -164871.573993
O1 -0.00001 0.01599 0.00103
O2 0.00004 -0.00065 -0.00391
O3 -0.00018 -0.00551 -0.00195
O4 0.00006 0.00665 0.00034
O5 0.00005 0.00387 -0.00599
O6 0.01096 -0.15958 -0.03458
O7 -0.00080 0.03735 0.00335
O8 -0.00004 0.00244 -0.00502
O9 0.00000 0.00689 0.01222
O10 -0.00079 -0.01218 -0.01784
O11 -0.00026 0.00422 0.02191
O12 -0.00003 0.00599 0.00601
O13 -0.00002 -0.00079 -0.00068
O14 -0.00061 -0.01274 -0.00651
O15 -0.00080 0.00561 -0.00412
O16 0.00009 0.00383 0.00216
O17 -0.00006 -0.00208 0.00493
O18 -0.00004 0.00072 -0.00272
O19 -0.00014 -0.00066 -0.00060
O20 0.00012 0.00430 0.00774
O21 -0.00001 0.00108 -0.00123
O22 0.00006 -0.00021 -0.00168
O23 -0.00008 0.00103 0.00116
O24 -0.00010 0.00043 -0.00017
Na1 -0.00139 0.01516 0.00116
Na2 0.00003 -0.00531 -0.00130
Na3 -0.00018 -0.00388 -0.00037
Na4 -0.00019 0.00822 0.00107
Na5 -0.00004 -0.00251 0.00093
Na6 -0.00003 -0.00033 0.00310
Na7 0.00011 -0.00209 0.00067
Na8 -0.00005 0.00071 0.00170
Na9 -0.00011 -0.00190 -0.00022
Na10 0.00009 0.00101 0.00041
Na11 -0.00003 0.00384 -0.00187
Na12 0.00006 -0.00319 -0.00210
Fe1 -0.00014 -0.01004 -0.00927
Fe2 0.00013 0.01345 0.00628
Fe3 -0.00010 -0.00671 0.00617
Fe4 -0.00044 0.02837 -0.00062
Fe5 0.00008 -0.00370 0.00668
Fe6 -0.00511 0.07278 0.03605
Fe7 0.00001 -0.00220 -0.00054
Fe8 0.00041 0.00124 0.00278
Fe9 0.00003 -0.00138 -0.00409
Fe10 -0.00002 0.00150 0.00262
Fe11 -0.00008 -0.00262 -0.01255
Fe12 0.00020 -0.00178 0.00172
Cu1 0.00015 -0.00157 0.00140
Cu2 0.00001 0.00032 0.00079
Cu3 -0.00042 -0.00485 -0.00618
Cu4 -0.00016 0.00010 -0.00097
Cu5 -0.00019 -0.00225 -0.00079
Cu6 0.00001 0.00195 -0.00210
Cu7 0.00024 0.00105 0.00072
Cu8 -0.00003 -0.00025 -0.00308
Cu9 0.00005 -0.00017 -0.00131
Cu10 -0.00004 0.00187 -0.00086
Cu11 -0.00006 -0.00080 0.00113
Cu12 -0.00014 -0.00009 -0.00091

O6 moved by 0.00146 -0.01493 0.00001; energy -164871.573976
O1 0.00009 -0.01552 0.00035
O2 0.00007 0.00217 0.00228
O3 -0.00011 0.00240 0.00154
O4 0.00007 -0.00488 0.00174
O5 0.00004 -0.00242 0.00285
O6 -0.01147 0.15854 0.03574
O7 0.00201 -0.03833 -0.00157
O8 -0.00005 -0.00374 -0.00004
O9 0.00000 -0.00401 -0.00784
O10 0.00056 0.01087 0.01534
O11 0.00068 -0.00778 -0.02492
O12 -0.00004 -0.00256 -0.00212
O13 -0.00002 -0.00020 0.00011
O14 0.00152 0.01122 0.00703
O15 0.00093 -0.00472 0.00812
O16 0.00008 -0.00020 0.00082
O17 -0.00006 0.00102 -0.00054
O18 -0.00005 0.00199 0.00077
O19 -0.00013 0.00126 0.00243
O20 0.00013 -0.00064 -0.00187
O21 -0.00001 0.00041 0.00332
O22 0.00022 0.00178 0.00372
O23 0.00011 -0.00024 0.00436
O24 -0.00010 -0.00272 0.00307
Na1 0.00111 -0.01337 -0.00127
Na2 0.00003 -0.00020 -0.00024
Na3 -0.00014 0.00194 0.00015
Na4 0.00024 -0.00716 0.00018
Na5 -0.00004 0.00169 0.00093
Na6 -0.00002 -0.00038 -0.00209
Na7 0.00011 0.00044 0.00022
Na8 -0.00005 -0.00056 -0.00015
Na9 -0.00010 0.00043 -0.00174
Na10 0.00007 -0.00130 -0.00061
Na11 0.00000 -0.00327 0.00192
Na12 0.00006 0.00052 0.00024
Fe1 -0.00011 0.00900 0.00438
Fe2 0.00007 -0.00903 -0.00249
Fe3 -0.00008 0.00726 -0.00686
Fe4 -0.00004 -0.02670 -0.00072
Fe5 0.00009 0.00063 -0.00249
Fe6 0.00564 -0.06932 -0.03620
Fe7 0.00001 -0.00023 -0.00448
Fe8 -0.00108 -0.00177 -0.00513
Fe9 0.00004 -0.00074 0.00093
Fe10 -0.00001 -0.00107 -0.00315
Fe11 -0.00005 0.00089 0.00613
Fe12 0.00022 -0.00173 -0.00344
Cu1 0.00015 -0.00282 0.00116
Cu2 -0.00002 -0.00078 0.00039
Cu3 -0.00023 0.00541 0.00494
Cu4 -0.00016 -0.00043 -0.00140
Cu5 -0.00014 0.00158 0.00076
Cu6 0.00001 0.00419 -0.00151
Cu7 0.00024 0.00030 0.00088
Cu8 -0.00005 0.00246 -0.00075
Cu9 0.00006 -0.00017 -0.00168
Cu10 -0.00004 0.00065 -0.00115
Cu11 -0.00006 -0.00103 0.00078
Cu12 -0.00013 0.00100 -0.00099

O6 moved by -0.00005 -0.00381 0.01451; energy -164871.573973
O1 0.00003 -0.00264 -0.00413
O2 0.00005 -0.00032 0.00652
O3 -0.00015 0.00299 0.00751
O4 0.00007 0.00016 -0.00044
O5 0.00004 -0.00314 -0.00128
O6 0.00065 0.00689 -0.16551
O7 0.00022 -0.01483 -0.02668
O8 -0.00004 -0.00164 -0.00216
O9 0.00000 0.00884 0.00282
O10 -0.00023 -0.00288 0.02796
O11 0.00024 0.02767 0.02258
O12 -0.00003 0.00301 0.00009
O13 -0.00002 -0.00010 0.00165
O14 0.00085 -0.01405 0.02789
O15 0.00121 -0.01274 0.00750
O16 0.00008 0.00257 0.00293
O17 -0.00006 0.00240 0.00469
O18 -0.00005 0.00032 0.00415
O19 -0.00014 -0.00022 0.00510
O20 0.00012 0.00371 0.00425
O21 -0.00001 -0.00044 0.00262
O22 0.00040 -0.00205 0.00959
O23 0.00016 -0.00361 0.00675
O24 -0.00010 -0.00170 0.00280
Na1 0.00035 0.00128 0.01701
Na2 0.00003 -0.00290 -0.00075
Na3 -0.00014 0.00267 0.00223
Na4 0.00007 -0.00446 0.01248
Na5 -0.00004 0.00000 0.00111
Na6 -0.00003 0.00253 -0.00154
Na7 0.00011 -0.00064 0.00018
Na8 -0.00005 0.00056 -0.00074
Na9 -0.00012 0.00238 -0.00219
Na10 0.00006 -0.00091 -0.00237
Na11 0.00000 -0.00350 -0.00558
Na12 0.00006 -0.00201 -0.00084
Fe1 -0.00013 -0.00228 0.00356
Fe2 0.00012 -0.00300 -0.01542
Fe3 -0.00008 0.00292 0.00125
Fe4 -0.00110 0.01583 0.02194
Fe5 0.00009 0.00022 0.00003
Fe6 -0.00052 -0.00153 0.06949
Fe7 0.00001 -0.00087 -0.00503
Fe8 -0.00158 0.00447 -0.01053
Fe9 0.00003 -0.00249 -0.00440
Fe10 -0.00001 0.00077 -0.00864
Fe11 -0.00008 -0.00469 -0.00471
Fe12 0.00021 0.00226 -0.00876
Cu1 0.00015 -0.00482 0.00092
Cu2 -0.00001 -0.00070 0.00034
Cu3 -0.00024 0.00113 0.00454
Cu4 -0.00016 0.00057 -0.00115
Cu5 -0.00021 -0.00671 -0.00249
Cu6 0.00001 0.00266 -0.00173
Cu7 0.00024 0.00067 0.00049
Cu8 -0.00004 0.00062 -0.00232
Cu9 0.00006 0.00003 -0.00138
Cu10 -0.00004 0.00086 -0.00132
Cu11 -0.00006 -0.00106 0.00106
Cu12 -0.00013 0.00187 -0.00184

O6 moved by 0.00005 0.00381 -0.01451; energy -164871.573955
O1 0.00005 0.00290 0.00553
O2 0.00006 0.00185 -0.00820
O3 -0.00014 -0.00615 -0.00797
O4 0.00006 0.00155 0.00253
O5 0.00005 0.00460 -0.00180
O6 -0.00058 -0.00569 0.16630
O7 0.00089 0.01482 0.02820
O8 -0.00004 0.00032 -0.00287
O9 0.00000 -0.00597 0.00146
O10 0.00002 0.00177 -0.03103
O11 0.00019 -0.03173 -0.02560
O12 -0.00003 0.00038 0.00375
O13 -0.00002 -0.00087 -0.00222
O14 0.00004 0.01222 -0.02672
O15 -0.00109 0.01353 -0.00350
O16 0.00008 0.00105 0.00004
O17 -0.00007 -0.00343 -0.00032
O18 -0.00004 0.00239 -0.00610
O19 -0.00013 0.00080 -0.00328
O20 0.00013 -0.00007 0.00157
O21 0.00000 0.00195 -0.00051
O22 -0.00012 0.00361 -0.00751
O23 -0.00012 0.00436 -0.00122
O24 -0.00010 -0.00060 0.00011
Na1 -0.00044 0.00039 -0.01757
Na2 0.00003 -0.00259 -0.00078
Na3 -0.00018 -0.00462 -0.00243
Na4 -0.00003 0.00526 -0.01099
Na5 -0.00004 -0.00081 0.00075
Na6 -0.00003 -0.00329 0.00254
Na7 0.00011 -0.00099 0.00071
Na8 -0.00005 -0.00042 0.00229
Na9 -0.00010 -0.00384 0.00024
Na10 0.00009 0.00061 0.00216
Na11 -0.00003 0.00402 0.00559
Na12 0.00006 -0.00064 -0.00100
Fe1 -0.00012 0.00134 -0.00836
Fe2 0.00008 0.00755 0.01936
Fe3 -0.00009 -0.00232 -0.00205
Fe4 0.00065 -0.01454 -0.02288
Fe5 0.00008 -0.00328 0.00412
Fe6 0.00039 0.00323 -0.06926
Fe7 0.00001 -0.00156 -0.00001
Fe8 0.00091 -0.00492 0.00814
Fe9 0.00004 0.00037 0.00126
Fe10 -0.00001 -0.00032 0.00814
Fe11 -0.00006 0.00295 -0.00162
Fe12 0.00021 -0.00575 0.00702
Cu1 0.00016 0.00045 0.00164
Cu2 0.00000 0.00023 0.00084
Cu3 -0.00041 -0.00059 -0.00588
Cu4 -0.00016 -0.00092 -0.00122
Cu5 -0.00012 0.00609 0.00249
Cu6 0.00001 0.00349 -0.00188
Cu7 0.00024 0.00068 0.00112
Cu8 -0.00004 0.00160 -0.00150
Cu9 0.00005 -0.00038 -0.00161
Cu10 -0.00005 0.00167 -0.00069
Cu11 -0.00006 -0.00077 0.00085
Cu12 -0.00014 -0.00095 -0.00005

O7 moved by 0.01500 0.00000 0.00000; energy -164871.574569
O1 0.00009 0.00019 0.00068
O2 0.00017 0.00076 -0.00079
O3 0.00000 -0.00156 -0.00019
O4 0.00007 0.00088 0.00104
O5 0.00005 0.00071 -0.00156
O6 0.01761 -0.00020 0.00038
O7 -0.08192 -0.00327 -0.00280
O8 -0.00005 -0.00067 -0.00253
O9 0.00000 0.00149 0.00217
O10 0.00106 -0.00070 -0.00123
O11 0.00773 -0.00176 -0.00157
O12 -0.00003 0.00172 0.00193
O13 -0.00002 -0.00048 -0.00027
O14 0.00519 -0.00088 0.00074
O15 0.00708 0.00011 0.00140
O16 0.00008 0.00183 0.00150
O17 -0.00007 -0.00049 0.00222
O18 -0.00004 0.00135 -0.00094
O19 -0.00011 0.00029 0.00094
O20 0.00013 0.00184 0.00294
O21 -0.00001 0.00075 0.00105
O22 0.00017 0.00065 0.00114
O23 0.00005 0.00032 0.00281
O24 -0.00010 -0.00113 0.00145
Na1 0.00010 0.00060 -0.00036
Na2 0.00003 -0.00276 -0.00078
Na3 0.00084 -0.00119 0.00022
Na4 0.00010 -0.00005 0.00106
Na5 -0.00008 -0.00041 0.00092
Na6 -0.00002 -0.00036 0.00050
Na7 0.00013 -0.00082 0.00046
Na8 -0.00005 0.00007 0.00077
Na9 -0.00010 -0.00066 -0.00103
Na10 0.00008 -0.00016 -0.00012
Na11 -0.00003 0.00022 -0.00004
Na12 0.00006 -0.00134 -0.00092
Fe1 -0.00013 -0.00052 -0.00240
Fe2 0.00032 0.00221 0.00186
Fe3 -0.00008 0.00029 -0.00036
Fe4 0.03027 0.00369 0.00132
Fe5 0.00008 -0.00153 0.00209
Fe6 0.00428 0.00131 0.00106
Fe7 0.00001 -0.00122 -0.00253
Fe8 -0.00062 0.00028 -0.00190
Fe9 0.00003 -0.00108 -0.00161
Fe10 -0.00003 0.00023 -0.00030
Fe11 -0.00007 -0.00090 -0.00321
Fe12 0.00021 -0.00172 -0.00091
Cu1 0.00010 -0.00220 0.00129
Cu2 0.00083 -0.00015 0.00061
Cu3 0.00649 0.00147 0.00058
Cu4 -0.00073 -0.00023 -0.00122
Cu5 0.00094 -0.00035 0.00002
Cu6 0.00000 0.00306 -0.00181
Cu7 0.00017 0.00071 0.00079
Cu8 -0.00004 0.00111 -0.00193
Cu9 0.00000 -0.00017 -0.00150
Cu10 0.00000 0.00127 -0.00101
Cu11 -0.00005 -0.00092 0.00095
Cu12 -0.00012 0.00048 -0.00094

O7 moved by -0.01500 0.00000 0.00000; energy -164871.574554
O1 -0.00001 0.00017 0.00070
O2 -0.00007 0.00077 -0.00084
O3 -0.00029 -0.00157 -0.00023
O4 0.00006 0.00087 0.00104
O5 0.00004 0.00073 -0.00155
O6 -0.01753 -0.00082 0.00080
O7 0.08298 0.00016 0.00003
O8 -0.00004 -0.00065 -0.00251
O9 0.00000 0.00142 0.00216
O10 -0.00128 -0.00057 -0.00135
O11 -0.00731 -0.00181 -0.00144
O12 -0.00004 0.00170 0.00193
O13 -0.00002 -0.00049 -0.00029
O14 -0.00429 -0.00082 -0.00024
O15 -0.00691 0.00057 0.00292
O16 0.00009 0.00180 0.00148
O17 -0.00006 -0.00053 0.00217
O18 -0.00005 0.00136 -0.00098
O19 -0.00016 0.00029 0.00091
O20 0.00013 0.00182 0.00291
O21 -0.00001 0.00075 0.00105
O22 0.00011 0.00091 0.00099
O23 -0.00002 0.00040 0.00276
O24 -0.00010 -0.00116 0.00145
Na1 -0.00019 0.00067 -0.00041
Na2 0.00002 -0.00274 -0.00076
Na3 -0.00116 -0.00060 -0.00047
Na4 -0.00006 -0.00006 0.00102
Na5 0.00001 -0.00041 0.00093
Na6 -0.00003 -0.00038 0.00050
Na7 0.00010 -0.00082 0.00043
Na8 -0.00005 0.00007 0.00078
Na9 -0.00011 -0.00077 -0.00094
Na10 0.00008 -0.00015 -0.00010
Na11 0.00000 0.00029 0.00004
Na12 0.00006 -0.00132 -0.00092
Fe1 -0.00012 -0.00048 -0.00242
Fe2 -0.00012 0.00223 0.00198
Fe3 -0.00009 0.00029 -0.00038
Fe4 -0.03071 0.00201 -0.00038
Fe5 0.00008 -0.00153 0.00207
Fe6 -0.00444 0.00171 0.00030
Fe7 0.00001 -0.00121 -0.00251
Fe8 -0.00008 -0.00079 -0.00056
Fe9 0.00004 -0.00105 -0.00156
Fe10 0.00001 0.00022 -0.00024
Fe11 -0.00007 -0.00085 -0.00318
Fe12 0.00021 -0.00175 -0.00087
Cu1 0.00020 -0.00218 0.00127
Cu2 -0.00084 -0.00029 0.00058
Cu3 -0.00713 -0.00043 -0.00138
Cu4 0.00041 -0.00014 -0.00117
Cu5 -0.00127 -0.00030 -0.00002
Cu6 0.00002 0.00308 -0.00180
Cu7 0.00031 0.00066 0.00081
Cu8 -0.00004 0.00111 -0.00191
Cu9 0.00011 -0.00018 -0.00149
Cu10 -0.00009 0.00126 -0.00100
Cu11 -0.00008 -0.00091 0.00096
Cu12 -0.00015 0.00046 -0.00095

O7 moved by -0.00146 0.01493 -0.00001; energy -164871.573724
O1 0.00004 0.00582 0.00109
O2 0.00004 0.00054 -0.00559
O3 -0.00015 -0.00662 -0.00601
O4 0.00007 0.00420 0.00118
O5 0.00005 0.00370 -0.00265
O6 -0.00150 0.03744 -0.00452
O7 0.00720 -0.19668 -0.02918
O8 -0.00004 0.00113 -0.00331
O9 0.00000 0.00588 0.00541
O10 -0.00025 0.00394 -0.01628
O11 -0.00045 -0.01768 -0.01864
O12 -0.00003 0.00420 0.00336
O13 -0.00002 0.00044 0.00016
O14 0.00015 0.00518 0.02548
O15 -0.00011 -0.01072 -0.00792
O16 0.00009 0.00450 0.00242
O17 -0.00006 0.00160 0.00497
O18 -0.00005 0.00061 -0.00149
O19 -0.00014 -0.00285 -0.00058
O20 0.00013 0.00391 0.00560
O21 0.00000 0.00206 0.00002
O22 0.00029 -0.00240 0.00416
O23 0.00004 -0.00338 0.00301
O24 -0.00010 0.00076 0.00080
Na1 -0.00005 -0.00521 -0.00402
Na2 0.00003 -0.00440 -0.00087
Na3 -0.00076 0.01205 -0.00722
Na4 0.00001 -0.00516 0.00285
Na5 -0.00003 -0.00184 0.00051
Na6 -0.00003 -0.00211 0.00201
Na7 0.00011 -0.00166 0.00077
Na8 -0.00005 -0.00038 0.00116
Na9 -0.00011 0.00024 -0.00095
Na10 0.00008 -0.00041 -0.00117
Na11 0.00000 -0.00159 -0.00369
Na12 0.00006 -0.00253 -0.00150
Fe1 -0.00013 -0.00479 -0.00406
Fe2 0.00007 0.00602 0.01486
Fe3 -0.00009 -0.00341 0.00087
Fe4 -0.00274 0.05395 0.01203
Fe5 0.00008 -0.00359 0.00420
Fe6 -0.00067 0.05486 -0.00397
Fe7 0.00001 -0.00287 -0.00183
Fe8 -0.00045 0.00698 -0.00386
Fe9 0.00003 -0.00300 -0.00428
Fe10 -0.00001 0.00221 0.00378
Fe11 -0.00008 -0.00369 -0.00723
Fe12 0.00019 0.00168 -0.00164
Cu1 0.00017 0.00011 0.00192
Cu2 -0.00008 0.00407 0.00361
Cu3 -0.00034 0.04665 0.03982
Cu4 -0.00008 -0.00172 -0.00080
Cu5 -0.00027 0.00625 0.00377
Cu6 0.00001 0.00170 -0.00229
Cu7 0.00024 0.00184 0.00087
Cu8 -0.00004 0.00035 -0.00324
Cu9 0.00006 -0.00021 -0.00121
Cu10 -0.00005 0.00319 -0.00076
Cu11 -0.00007 -0.00100 0.00087
Cu12 -0.00014 0.00186 -0.00068

O7 moved by 0.00146 -0.01493 0.00001; energy -164871.573696
O1 0.00004 -0.00545 0.00031
O2 0.00006 0.00099 0.00390
O3 -0.00014 0.00347 0.00554
O4 0.00006 -0.00245 0.00091
O5 0.00004 -0.00224 -0.00046
O6 0.00148 -0.03822 0.00602
O7 -0.00549 0.19581 0.03606
O8 -0.00005 -0.00244 -0.00175
O9 0.00000 -0.00302 -0.00106
O10 0.00003 -0.00507 0.01351
O11 0.00086 0.01386 0.01575
O12 -0.00003 -0.00079 0.00052
O13 -0.00002 -0.00142 -0.00074
O14 0.00075 -0.00693 -0.02464
O15 0.00026 0.01181 0.01176
O16 0.00008 -0.00089 0.00055
O17 -0.00007 -0.00268 -0.00060
O18 -0.00004 0.00211 -0.00050
O19 -0.00013 0.00346 0.00238
O20 0.00013 -0.00026 0.00024
O21 -0.00001 -0.00055 0.00207
O22 -0.00002 0.00397 -0.00217
O23 -0.00001 0.00419 0.00248
O24 -0.00010 -0.00305 0.00210
Na1 -0.00005 0.00650 0.00317
Na2 0.00003 -0.00110 -0.00067
Na3 0.00047 -0.01543 0.00790
Na4 0.00003 0.00501 -0.00077
Na5 -0.00004 0.00101 0.00135
Na6 -0.00003 0.00137 -0.00099
Na7 0.00012 0.00001 0.00012
Na8 -0.00005 0.00053 0.00041
Na9 -0.00011 -0.00174 -0.00099
Na10 0.00008 0.00012 0.00099
Na11 -0.00002 0.00218 0.00375
Na12 0.00006 -0.00012 -0.00035
Fe1 -0.00012 0.00380 -0.00080
Fe2 0.00013 -0.00152 -0.01091
Fe3 -0.00008 0.00398 -0.00161
Fe4 0.00186 -0.05036 -0.01431
Fe5 0.00009 0.00052 -0.00001
Fe6 0.00057 -0.04826 0.00184
Fe7 0.00001 0.00045 -0.00320
Fe8 -0.00022 -0.00744 0.00158
Fe9 0.00004 0.00089 0.00114
Fe10 -0.00001 -0.00179 -0.00425
Fe11 -0.00006 0.00197 0.00084
Fe12 0.00022 -0.00521 -0.00002
Cu1 0.00014 -0.00448 0.00064
Cu2 0.00006 -0.00455 -0.00243
Cu3 -0.00046 -0.04828 -0.04464
Cu4 -0.00023 0.00135 -0.00164
Cu5 -0.00006 -0.00689 -0.00378
Cu6 0.00001 0.00445 -0.00131
Cu7 0.00024 -0.00047 0.00071
Cu8 -0.00005 0.00186 -0.00058
Cu9 0.00005 -0.00015 -0.00177
Cu10 -0.00004 -0.00067 -0.00125
Cu11 -0.00006 -0.00082 0.00103
Cu12 -0.00013 -0.00097 -0.00121

O7 moved by -0.00005 -0.00381 0.01451; energy -164871.573700
O1 0.00004 -0.00065 -0.00089
O2 0.00005 -0.00079 0.00460
O3 -0.00015 -0.00036 0.00539
O4 0.00007 0.00067 0.00037
O5 0.00004 -0.00093 -0.00173
O6 0.00001 -0.00820 -0.02455
O7 -0.00005 0.01674 -0.20064
O8 -0.00004 -0.00106 -0.00249
O9 0.00001 0.00484 0.00113
O10 -0.00009 -0.00730 0.00531
O11 0.00005 -0.00582 0.02495
O12 -0.00003 0.00258 0.00126
O13 -0.00002 0.00060 0.00140
O14 0.00031 0.02375 0.02135
O15 -0.00063 -0.01333 0.03331
O16 0.00009 0.00322 0.00259
O17 -0.00006 0.00331 0.00426
O18 -0.00006 0.00016 0.00432
O19 -0.00014 -0.00175 0.00481
O20 0.00012 0.00364 0.00380
O21 -0.00001 0.00029 0.00197
O22 0.00046 -0.00051 0.01161
O23 0.00012 -0.00606 0.00876
O24 -0.00010 -0.00074 0.00230
Na1 -0.00005 -0.00245 0.00416
Na2 0.00003 -0.00337 -0.00109
Na3 0.00028 -0.00409 0.01223
Na4 0.00002 0.00200 0.00233
Na5 -0.00003 -0.00058 0.00103
Na6 -0.00003 0.00123 -0.00033
Na7 0.00011 -0.00093 0.00040
Na8 -0.00005 0.00018 -0.00060
Na9 -0.00014 0.00460 -0.00345
Na10 0.00005 -0.00153 -0.00250
Na11 0.00002 -0.00452 -0.00312
Na12 0.00006 -0.00210 -0.00097
Fe1 -0.00013 -0.00124 -0.00007
Fe2 0.00009 0.00562 -0.01015
Fe3 -0.00009 0.00121 0.00057
Fe4 0.00086 -0.00773 0.05290
Fe5 0.00008 -0.00091 0.00127
Fe6 0.00010 -0.02807 0.04341
Fe7 0.00001 -0.00170 -0.00434
Fe8 -0.00153 -0.00209 -0.01579
Fe9 0.00003 -0.00322 -0.00381
Fe10 -0.00001 0.00175 -0.00726
Fe11 -0.00008 -0.00386 -0.00330
Fe12 0.00018 0.00337 -0.01022
Cu1 0.00016 -0.00387 0.00097
Cu2 -0.00003 -0.00039 0.00027
Cu3 0.00048 0.03772 0.04214
Cu4 -0.00013 0.00068 -0.00104
Cu5 -0.00021 -0.00588 0.00052
Cu6 0.00001 0.00239 -0.00203
Cu7 0.00024 0.00118 -0.00010
Cu8 -0.00003 0.00073 -0.00229
Cu9 0.00006 -0.00015 -0.00109
Cu10 -0.00004 0.00162 -0.00123
Cu11 -0.00006 -0.00112 0.00114
Cu12 -0.00014 0.00324 -0.00165

O7 moved by 0.00005 0.00381 -0.01451; energy -164871.573651
O1 0.00004 0.00100 0.00229
O2 0.00006 0.00233 -0.00631
O3 -0.00014 -0.00280 -0.00590
O4 0.00006 0.00108 0.00172
O5 0.00004 0.00240 -0.00136
O6 0.00007 0.00638 0.02637
O7 0.00123 -0.01949 0.20466
O8 -0.00004 -0.00025 -0.00255
O9 0.00000 -0.00196 0.00319
O10 -0.00012 0.00619 -0.00802
O11 0.00039 0.00238 -0.02848
O12 -0.00003 0.00083 0.00260
O13 -0.00003 -0.00157 -0.00198
O14 0.00058 -0.02505 -0.02045
O15 0.00071 0.01407 -0.02887
O16 0.00008 0.00042 0.00039
O17 -0.00007 -0.00435 0.00012
O18 -0.00004 0.00256 -0.00628
O19 -0.00013 0.00232 -0.00301
O20 0.00013 0.00000 0.00204
O21 -0.00001 0.00122 0.00013
O22 -0.00019 0.00210 -0.00955
O23 -0.00008 0.00681 -0.00322
O24 -0.00010 -0.00156 0.00060
Na1 -0.00004 0.00376 -0.00493
Na2 0.00003 -0.00213 -0.00045
Na3 -0.00057 0.00119 -0.01198
Na4 0.00002 -0.00213 -0.00029
Na5 -0.00004 -0.00023 0.00082
Na6 -0.00003 -0.00199 0.00134
Na7 0.00011 -0.00071 0.00049
Na8 -0.00005 -0.00004 0.00216
Na9 -0.00008 -0.00606 0.00149
Na10 0.00010 0.00122 0.00230
Na11 -0.00004 0.00508 0.00316
Na12 0.00006 -0.00056 -0.00088
Fe1 -0.00012 0.00026 -0.00476
Fe2 0.00011 -0.00123 0.01420
Fe3 -0.00009 -0.00063 -0.00134
Fe4 -0.00132 0.01259 -0.05460
Fe5 0.00008 -0.00216 0.00290
Fe6 -0.00029 0.03538 -0.04546
Fe7 0.00001 -0.00073 -0.00069
Fe8 0.00085 0.00154 0.01339
Fe9 0.00004 0.00110 0.00066
Fe10 -0.00001 -0.00131 0.00681
Fe11 -0.00006 0.00212 -0.00308
Fe12 0.00023 -0.00686 0.00850
Cu1 0.00015 -0.00048 0.00160
Cu2 0.00001 -0.00008 0.00093
Cu3 -0.00117 -0.03935 -0.04482
Cu4 -0.00018 -0.00106 -0.00136
Cu5 -0.00012 0.00533 -0.00053
Cu6 0.00001 0.00375 -0.00157
Cu7 0.00024 0.00018 0.00171
Cu8 -0.00005 0.00149 -0.00155
Cu9 0.00005 -0.00020 -0.00189
Cu10 -0.00004 0.00093 -0.00078
Cu11 -0.00006 -0.00071 0.00076
Cu12 -0.00013 -0.00231 -0.00025

O8 moved by 0.01500 0.00000 0.00000; energy -164871.574309
O1 0.00081 0.00023 0.00062
O2 0.00006 0.00075 -0.00083
O3 -0.00014 -0.00157 -0.00022
O4 0.00652 0.00081 0.00115
O5 0.01936 0.00033 -0.00132
O6 0.00004 -0.00077 0.00074
O7 0.00055 -0.00008 0.00091
O8 -0.11611 0.00007 -0.00172
O9 0.00009 0.00144 0.00213
O10 -0.00004 -0.00060 -0.00132
O11 0.00020 -0.00183 -0.00143
O12 0.00016 0.00169 0.00191
O13 0.00027 -0.00049 -0.00032
O14 0.00045 -0.00083 0.00029
O15 0.00006 0.00046 0.00197
O16 0.00027 0.00183 0.00146
O17 -0.00004 -0.00052 0.00217
O18 -0.00005 0.00135 -0.00098
O19 -0.00014 0.00029 0.00091
O20 0.00015 0.00183 0.00290
O21 0.00632 0.00076 0.00109
O22 0.00014 0.00079 0.00102
O23 0.00002 0.00039 0.00276
O24 0.00748 -0.00109 0.00131
Na1 -0.00004 0.00064 -0.00039
Na2 0.00013 -0.00273 -0.00075
Na3 -0.00016 -0.00098 -0.00011
Na4 0.00007 -0.00007 0.00102
Na5 0.02937 0.00036 0.00156
Na6 0.00001 -0.00036 0.00049
Na7 0.00207 -0.00086 0.00044
Na8 -0.00007 0.00009 0.00079
Na9 -0.00011 -0.00074 -0.00098
Na10 0.00008 -0.00014 -0.00009
Na11 -0.00001 0.00028 0.00003
Na12 0.00006 -0.00132 -0.00092
Fe1 0.00002 -0.00047 -0.00235
Fe2 0.00011 0.00224 0.00194
Fe3 0.01222 0.00029 -0.00049
Fe4 -0.00023 0.00174 -0.00151
Fe5 0.03117 -0.00270 0.00048
Fe6 -0.00008 0.00161 0.00051
Fe7 -0.00045 -0.00121 -0.00243
Fe8 -0.00034 -0.00025 -0.00117
Fe9 0.00004 -0.00107 -0.00153
Fe10 -0.00001 0.00023 -0.00025
Fe11 -0.00008 -0.00087 -0.00315
Fe12 0.00021 -0.00175 -0.00085
Cu1 0.00015 -0.00219 0.00128
Cu2 0.00002 -0.00025 0.00059
Cu3 -0.00031 0.00027 -0.00066
Cu4 -0.00009 -0.00017 -0.00118
Cu5 -0.00015 -0.00032 0.00000
Cu6 0.00000 0.00306 -0.00181
Cu7 0.00024 0.00068 0.00080
Cu8 -0.00004 0.00111 -0.00191
Cu9 0.00006 -0.00017 -0.00149
Cu10 -0.00005 0.00126 -0.00101
Cu11 -0.00006 -0.00091 0.00095
Cu12 -0.00014 0.00046 -0.00095

O8 moved by -0.01500 0.00000 0.00000; energy -164871.574310
O1 -0.00073 0.00023 0.00065
O2 0.00004 0.00074 -0.00083
O3 -0.00015 -0.00158 -0.00022
O4 -0.00639 0.00087 0.00101
O5 -0.01927 0.00043 -0.00136
O6 0.00004 -0.00078 0.00074
O7 0.00056 -0.00009 0.00091
O8 0.11597 0.00046 -0.00088
O9 -0.00009 0.00144 0.00214
O10 -0.00018 -0.00061 -0.00132
O11 0.00023 -0.00184 -0.00143
O12 -0.00023 0.00170 0.00191
O13 -0.00031 -0.00049 -0.00033
O14 0.00045 -0.00083 0.00029
O15 0.00006 0.00046 0.00198
O16 -0.00010 0.00184 0.00145
O17 -0.00008 -0.00052 0.00216
O18 -0.00004 0.00134 -0.00098
O19 -0.00013 0.00029 0.00091
O20 0.00011 0.00183 0.00290
O21 -0.00633 0.00081 0.00114
O22 0.00014 0.00078 0.00102
O23 0.00002 0.00038 0.00276
O24 -0.00768 -0.00105 0.00117
Na1 -0.00005 0.00064 -0.00039
Na2 -0.00007 -0.00273 -0.00075
Na3 -0.00016 -0.00098 -0.00011
Na4 -0.00002 -0.00006 0.00102
Na5 -0.02944 0.00044 0.00165
Na6 -0.00006 -0.00036 0.00049
Na7 -0.00184 -0.00085 0.00044
Na8 -0.00003 0.00010 0.00079
Na9 -0.00011 -0.00074 -0.00098
Na10 0.00008 -0.00014 -0.00009
Na11 -0.00001 0.00028 0.00003
Na12 0.00006 -0.00132 -0.00092
Fe1 -0.00026 -0.00049 -0.00237
Fe2 0.00009 0.00224 0.00195
Fe3 -0.01240 0.00022 -0.00043
Fe4 -0.00023 0.00174 -0.00151
Fe5 -0.03101 -0.00332 -0.00021
Fe6 -0.00009 0.00162 0.00051
Fe7 0.00046 -0.00121 -0.00245
Fe8 -0.00034 -0.00025 -0.00117
Fe9 0.00003 -0.00107 -0.00153
Fe10 -0.00002 0.00023 -0.00025
Fe11 -0.00006 -0.00087 -0.00316
Fe12 0.00021 -0.00174 -0.00085
Cu1 0.00016 -0.00219 0.00128
Cu2 -0.00003 -0.00025 0.00059
Cu3 -0.00034 0.00027 -0.00066
Cu4 -0.00022 -0.00017 -0.00118
Cu5 -0.00018 -0.00032 0.00000
Cu6 0.00002 0.00306 -0.00181
Cu7 0.00024 0.00068 0.00080
Cu8 -0.00004 0.00111 -0.00191
Cu9 0.00005 -0.00017 -0.00149
Cu10 -0.00004 0.00126 -0.00101
Cu11 -0.00006 -0.00091 0.00095
Cu12 -0.00014 0.00046 -0.00095

O8 moved by -0.00146 0.01493 -0.00001; energy -164871.573842
O1 -0.00003 0.00409 -0.01093
O2 0.00005 0.00557 0.00147
O3 -0.00015 0.00238 0.00107
O4 -0.00058 -0.01204 -0.00685
O5 -0.00182 0.03833 -0.01141
O6 0.00004 0.00230 0.00054
O7 0.00054 0.00169 0.00096
O8 0.01091 -0.17437 -0.01467
O9 -0.00001 0.00224 -0.00254
O10 -0.00012 0.00553 -0.00045
O11 0.00021 0.00135 -0.00072
O12 -0.00005 -0.00041 -0.00298
O13 -0.00005 -0.00330 0.00188
O14 0.00044 0.00039 0.00008
O15 0.00004 0.00157 0.00180
O16 0.00006 -0.00152 0.00171
O17 -0.00007 -0.00069 0.00115
O18 -0.00004 0.00352 0.00073
O19 -0.00014 0.00313 0.00214
O20 0.00013 -0.00035 0.00005
O21 -0.00064 0.00623 0.02738
O22 0.00016 0.00173 0.00120
O23 0.00001 0.00249 0.00292
O24 -0.00087 -0.01470 -0.00606
Na1 -0.00005 -0.00143 0.00066
Na2 0.00002 0.00043 -0.00076
Na3 -0.00016 -0.00175 -0.00025
Na4 0.00002 -0.00508 0.00247
Na5 -0.00311 0.02151 0.01154
Na6 -0.00003 -0.00623 -0.00270
Na7 -0.00007 0.00083 0.00375
Na8 -0.00005 -0.00210 -0.00202
Na9 -0.00011 -0.00141 -0.00099
Na10 0.00008 -0.00057 -0.00085
Na11 -0.00001 -0.00041 0.00031
Na12 0.00006 0.00026 0.00020
Fe1 -0.00013 0.00157 0.00760
Fe2 0.00011 -0.00277 0.00002
Fe3 -0.00125 0.04894 -0.00610
Fe4 -0.00021 -0.00024 -0.00098
Fe5 -0.00240 0.06749 0.01631
Fe6 -0.00007 -0.00233 0.00072
Fe7 0.00008 0.00992 -0.00775
Fe8 -0.00036 -0.00097 -0.00104
Fe9 0.00004 0.00098 -0.00130
Fe10 -0.00001 -0.00331 -0.00265
Fe11 -0.00006 -0.00061 0.00182
Fe12 0.00022 -0.00385 -0.00202
Cu1 0.00015 -0.00312 0.00111
Cu2 0.00000 0.00366 0.00224
Cu3 -0.00032 -0.00139 -0.00112
Cu4 -0.00016 0.00315 -0.00210
Cu5 -0.00017 -0.00133 -0.00073
Cu6 0.00001 0.00451 -0.00118
Cu7 0.00024 -0.00008 0.00164
Cu8 -0.00005 0.00204 -0.00101
Cu9 0.00005 -0.00013 -0.00197
Cu10 -0.00004 -0.00017 -0.00118
Cu11 -0.00006 -0.00094 0.00090
Cu12 -0.00013 -0.00017 -0.00093

O8 moved by 0.00146 -0.01493 0.00001; energy -164871.573892
O1 0.00011 -0.00378 0.01238
O2 0.00006 -0.00403 -0.00314
O3 -0.00015 -0.00549 -0.00151
O4 0.00072 0.01389 0.00887
O5 0.00205 -0.03766 0.00849
O6 0.00004 -0.00388 0.00093
O7 0.00057 -0.00187 0.00086
O8 -0.01139 0.17523 0.00773
O9 0.00001 0.00063 0.00687
O10 -0.00009 -0.00675 -0.00221
O11 0.00021 -0.00503 -0.00214
O12 -0.00001 0.00382 0.00684
O13 0.00001 0.00232 -0.00242
O14 0.00045 -0.00206 0.00051
O15 0.00008 -0.00065 0.00216
O16 0.00011 0.00511 0.00130
O17 -0.00006 -0.00037 0.00324
O18 -0.00005 -0.00079 -0.00269
O19 -0.00013 -0.00253 -0.00032
O20 0.00013 0.00399 0.00579
O21 0.00063 -0.00472 -0.02553
O22 0.00012 -0.00015 0.00085
O23 0.00002 -0.00170 0.00260
O24 0.00066 0.01230 0.00910
Na1 -0.00005 0.00274 -0.00146
Na2 0.00004 -0.00592 -0.00077
Na3 -0.00016 -0.00020 0.00003
Na4 0.00003 0.00498 -0.00042
Na5 0.00272 -0.02162 -0.00873
Na6 -0.00002 0.00550 0.00375
Na7 0.00030 -0.00195 -0.00332
Na8 -0.00005 0.00222 0.00356
Na9 -0.00011 -0.00006 -0.00097
Na10 0.00008 0.00027 0.00065
Na11 -0.00001 0.00097 -0.00027
Na12 0.00006 -0.00292 -0.00205
Fe1 -0.00012 -0.00258 -0.01244
Fe2 0.00009 0.00723 0.00389
Fe3 0.00102 -0.05050 0.00807
Fe4 -0.00024 0.00373 -0.00205
Fe5 0.00314 -0.07092 -0.01345
Fe6 -0.00009 0.00558 0.00031
Fe7 -0.00006 -0.01237 0.00260
Fe8 -0.00031 0.00047 -0.00131
Fe9 0.00003 -0.00308 -0.00188
Fe10 -0.00002 0.00373 0.00216
Fe11 -0.00008 -0.00111 -0.00821
Fe12 0.00020 0.00034 0.00030
Cu1 0.00016 -0.00125 0.00144
Cu2 -0.00002 -0.00414 -0.00105
Cu3 -0.00033 0.00191 -0.00020
Cu4 -0.00015 -0.00346 -0.00029
Cu5 -0.00016 0.00068 0.00072
Cu6 0.00001 0.00165 -0.00242
Cu7 0.00024 0.00143 -0.00004
Cu8 -0.00003 0.00018 -0.00281
Cu9 0.00005 -0.00022 -0.00102
Cu10 -0.00004 0.00269 -0.00083
Cu11 -0.00006 -0.00088 0.00101
Cu12 -0.00014 0.00108 -0.00096

O8 moved by -0.00005 -0.00381 0.01451; energy -164871.573864
O1 0.00002 -0.00906 0.01117
O2 0.00005 0.00340 -0.00312
O3 -0.00015 -0.00117 -0.00129
O4 0.00013 -0.00234 0.02969
O5 0.00002 -0.01761 -0.02962
O6 0.00004 -0.00401 0.00050
O7 0.00055 -0.00130 0.00073
O8 0.00000 0.03521 -0.16947
O9 0.00001 -0.00166 0.01043
O10 -0.00010 -0.00375 -0.00341
O11 0.00022 -0.00355 -0.00219
O12 -0.00003 0.00254 0.01117
O13 -0.00003 -0.00067 0.01015
O14 0.00047 -0.00207 0.00113
O15 0.00010 0.00009 0.00278
O16 0.00008 -0.00449 0.00894
O17 -0.00007 -0.00242 0.00856
O18 -0.00005 0.00459 0.00004
O19 -0.00014 0.00181 0.00055
O20 0.00013 0.00087 0.00866
O21 -0.00004 0.02156 0.01757
O22 0.00020 0.00153 0.00249
O23 0.00003 0.00111 0.00329
O24 -0.00006 -0.00539 0.03341
Na1 -0.00005 0.00368 -0.00157
Na2 0.00003 -0.00850 -0.00510
Na3 -0.00016 -0.00044 -0.00005
Na4 0.00002 0.00422 0.00224
Na5 -0.00017 0.00426 0.01951
Na6 -0.00003 -0.00137 0.00653
Na7 0.00010 0.00388 0.00511
Na8 -0.00006 -0.00431 -0.00095
Na9 -0.00011 -0.00060 -0.00105
Na10 0.00007 -0.00139 -0.00228
Na11 -0.00001 0.00106 -0.00157
Na12 0.00006 -0.00311 -0.00275
Fe1 -0.00012 0.00524 -0.01986
Fe2 0.00010 0.00294 0.00507
Fe3 -0.00017 -0.01551 0.03961
Fe4 -0.00022 0.00350 -0.00252
Fe5 0.00022 -0.01425 0.06589
Fe6 -0.00009 0.00432 0.00154
Fe7 0.00002 -0.00066 -0.02396
Fe8 -0.00046 -0.00029 -0.00251
Fe9 0.00005 0.00315 -0.01207
Fe10 -0.00001 -0.00225 0.00082
Fe11 -0.00007 0.00172 -0.01395
Fe12 0.00022 -0.00345 -0.00191
Cu1 0.00015 -0.00229 0.00122
Cu2 0.00000 0.00121 -0.00032
Cu3 -0.00032 0.00006 -0.00023
Cu4 -0.00016 -0.00216 -0.00173
Cu5 -0.00016 0.00079 -0.00018
Cu6 0.00001 0.00618 -0.00139
Cu7 0.00024 0.00017 0.00092
Cu8 -0.00004 0.00110 -0.00250
Cu9 0.00005 -0.00046 -0.00173
Cu10 -0.00005 0.00094 -0.00076
Cu11 -0.00006 -0.00075 0.00127
Cu12 -0.00014 0.00015 -0.00081

O8 moved by 0.00005 0.00381 -0.01451; energy -164871.573964
O1 0.00006 0.00924 -0.00968
O2 0.00006 -0.00187 0.00145
O3 -0.00014 -0.00197 0.00084
O4 0.00000 0.00401 -0.02704
O5 0.00007 0.01912 0.02595
O6 0.00004 0.00241 0.00096
O7 0.00056 0.00112 0.00109
O8 -0.00010 -0.03190 0.16203
O9 0.00000 0.00449 -0.00604
O10 -0.00011 0.00255 0.00074
O11 0.00021 -0.00013 -0.00068
O12 -0.00004 0.00087 -0.00721
O13 -0.00002 -0.00033 -0.01071
O14 0.00043 0.00039 -0.00055
O15 0.00003 0.00081 0.00118
O16 0.00009 0.00812 -0.00596
O17 -0.00006 0.00136 -0.00416
O18 -0.00005 -0.00188 -0.00200
O19 -0.00013 -0.00122 0.00127
O20 0.00013 0.00279 -0.00278
O21 0.00002 -0.02030 -0.01550
O22 0.00008 0.00003 -0.00044
O23 0.00001 -0.00034 0.00223
O24 -0.00015 0.00313 -0.03093
Na1 -0.00005 -0.00234 0.00078
Na2 0.00003 0.00294 0.00352
Na3 -0.00016 -0.00150 -0.00017
Na4 0.00002 -0.00432 -0.00014
Na5 0.00009 -0.00479 -0.01759
Na6 -0.00003 0.00060 -0.00553
Na7 0.00013 -0.00490 -0.00479
Na8 -0.00004 0.00444 0.00249
Na9 -0.00011 -0.00087 -0.00090
Na10 0.00009 0.00110 0.00208
Na11 -0.00002 -0.00049 0.00161
Na12 0.00006 0.00043 0.00088
Fe1 -0.00013 -0.00612 0.01487
Fe2 0.00010 0.00152 -0.00116
Fe3 -0.00001 0.01225 -0.03634
Fe4 -0.00023 0.00000 -0.00050
Fe5 -0.00005 0.00989 -0.06235
Fe6 -0.00008 -0.00106 -0.00048
Fe7 0.00000 -0.00168 0.01889
Fe8 -0.00021 -0.00021 0.00016
Fe9 0.00002 -0.00527 0.00889
Fe10 -0.00002 0.00268 -0.00133
Fe11 -0.00007 -0.00343 0.00749
Fe12 0.00020 -0.00005 0.00019
Cu1 0.00015 -0.00209 0.00133
Cu2 -0.00001 -0.00171 0.00149
Cu3 -0.00032 0.00047 -0.00108
Cu4 -0.00015 0.00179 -0.00063
Cu5 -0.00017 -0.00143 0.00017
Cu6 0.00002 -0.00006 -0.00221
Cu7 0.00024 0.00119 0.00068
Cu8 -0.00005 0.00111 -0.00133
Cu9 0.00005 0.00012 -0.00126
Cu10 -0.00004 0.00159 -0.00126
Cu11 -0.00006 -0.00107 0.00064
Cu12 -0.00014 0.00076 -0.00109

O9 moved by 0.01500 0.00000 0.00000; energy -164871.574309
O1 0.00757 0.00016 0.00077
O2 0.00005 0.00077 -0.00082
O3 -0.00015 -0.00156 -0.00022
O4 0.00074 0.00079 0.00109
O5 0.00023 0.00072 -0.00151
O6 -0.00008 -0.00076 0.00075
O7 0.00055 -0.00007 0.00092
O8 0.00005 -0.00067 -0.00249
O9 -0.11610 -0.00174 -0.00260
O10 -0.00011 -0.00059 -0.00131
O11 0.00021 -0.00182 -0.00142
O12 0.01581 0.00195 0.00174
O13 0.00014 -0.00050 -0.00024
O14 0.00120 -0.00078 0.00028
O15 0.00009 0.00048 0.00197
O16 0.00029 0.00183 0.00153
O17 0.00685 -0.00073 0.00258
O18 -0.00005 0.00135 -0.00098
O19 -0.00013 0.00029 0.00092
O20 0.00540 0.00169 0.00269
O21 0.00001 0.00075 0.00108
O22 0.00014 0.00078 0.00101
O23 0.00001 0.00039 0.00276
O24 -0.00008 -0.00116 0.00148
Na1 0.01404 0.00098 -0.00009
Na2 0.00006 -0.00273 -0.00076
Na3 -0.00016 -0.00098 -0.00011
Na4 0.00012 -0.00007 0.00101
Na5 -0.00003 -0.00039 0.00092
Na6 -0.00003 -0.00038 0.00049
Na7 0.00012 -0.00082 0.00044
Na8 -0.00005 0.00008 0.00077
Na9 -0.00011 -0.00074 -0.00098
Na10 0.00009 -0.00013 -0.00010
Na11 0.00182 0.00027 0.00007
Na12 0.00017 -0.00133 -0.00091
Fe1 0.01239 -0.00029 -0.00248
Fe2 0.00010 0.00222 0.00194
Fe3 0.00013 0.00032 -0.00045
Fe4 -0.00023 0.00172 -0.00152
Fe5 0.00008 -0.00152 0.00204
Fe6 -0.00007 0.00160 0.00049
Fe7 0.00002 -0.00121 -0.00256
Fe8 -0.00032 -0.00027 -0.00114
Fe9 -0.00026 -0.00108 -0.00162
Fe10 -0.00001 0.00022 -0.00026
Fe11 0.04966 0.00190 0.00125
Fe12 0.00021 -0.00175 -0.00086
Cu1 0.00017 -0.00219 0.00128
Cu2 -0.00001 -0.00024 0.00059
Cu3 -0.00033 0.00026 -0.00066
Cu4 -0.00016 -0.00017 -0.00118
Cu5 -0.00016 -0.00033 -0.00001
Cu6 0.00007 0.00306 -0.00181
Cu7 0.00024 0.00068 0.00080
Cu8 0.00008 0.00111 -0.00192
Cu9 0.00003 -0.00017 -0.00149
Cu10 -0.00007 0.00126 -0.00101
Cu11 -0.00003 -0.00091 0.00096
Cu12 -0.00011 0.00045 -0.00095

O9 moved by -0.01500 0.00000 0.00000; energy -164871.574309
O1 -0.00749 0.00025 0.00051
O2 0.00005 0.00077 -0.00082
O3 -0.00014 -0.00156 -0.00022
O4 -0.00061 0.00078 0.00113
O5 -0.00014 0.00072 -0.00152
O6 0.00016 -0.00073 0.00076
O7 0.00056 -0.00008 0.00090
O8 -0.00013 -0.00067 -0.00249
O9 0.11608 0.00199 0.00251
O10 -0.00011 -0.00059 -0.00132
O11 0.00022 -0.00182 -0.00142
O12 -0.01587 0.00202 0.00177
O13 -0.00018 -0.00049 -0.00026
O14 -0.00031 -0.00088 0.00029
O15 0.00004 0.00045 0.00198
O16 -0.00012 0.00182 0.00151
O17 -0.00698 -0.00052 0.00218
O18 -0.00005 0.00135 -0.00097
O19 -0.00014 0.00029 0.00091
O20 -0.00515 0.00189 0.00296
O21 -0.00002 0.00075 0.00107
O22 0.00014 0.00078 0.00102
O23 0.00003 0.00039 0.00276
O24 -0.00012 -0.00116 0.00147
Na1 -0.01415 -0.00060 -0.00146
Na2 0.00000 -0.00272 -0.00075
Na3 -0.00016 -0.00098 -0.00011
Na4 -0.00008 -0.00008 0.00100
Na5 -0.00004 -0.00039 0.00092
Na6 -0.00003 -0.00038 0.00050
Na7 0.00011 -0.00082 0.00044
Na8 -0.00005 0.00007 0.00077
Na9 -0.00011 -0.00074 -0.00098
Na10 0.00006 -0.00014 -0.00011
Na11 -0.00184 0.00029 0.00004
Na12 -0.00004 -0.00132 -0.00091
Fe1 -0.01263 -0.00060 -0.00220
Fe2 0.00010 0.00222 0.00194
Fe3 -0.00031 0.00028 -0.00045
Fe4 -0.00022 0.00172 -0.00149
Fe5 0.00009 -0.00152 0.00205
Fe6 -0.00009 0.00160 0.00051
Fe7 0.00000 -0.00121 -0.00255
Fe8 -0.00035 -0.00023 -0.00118
Fe9 0.00033 -0.00107 -0.00165
Fe10 -0.00001 0.00021 -0.00026
Fe11 -0.04974 -0.00044 -0.00235
Fe12 0.00021 -0.00175 -0.00086
Cu1 0.00014 -0.00219 0.00128
Cu2 -0.00001 -0.00024 0.00059
Cu3 -0.00032 0.00026 -0.00066
Cu4 -0.00015 -0.00017 -0.00118
Cu5 -0.00017 -0.00033 -0.00001
Cu6 -0.00004 0.00306 -0.00181
Cu7 0.00024 0.00068 0.00080
Cu8 -0.00016 0.00109 -0.00193
Cu9 0.00007 -0.00018 -0.00149
Cu10 -0.00002 0.00126 -0.00101
Cu11 -0.00010 -0.00091 0.00096
Cu12 -0.00016 0.00045 -0.00095

O9 moved by -0.00146 0.01493 -0.00001; energy -164871.573922
O1 -0.00075 -0.01106 -0.00681
O2 0.00005 0.00033 -0.00082
O3 -0.00015 -0.00062 0.00058
O4 0.00000 0.00555 -0.00692
O5 0.00002 -0.00022 -0.00485
O6 0.00005 0.00465 0.00977
O7 0.00059 0.00435 0.00557
O8 -0.00005 0.00015 -0.00548
O9 0.00974 -0.16934 -0.00816
O10 -0.00011 -0.00234 0.00103
O11 0.00021 0.00052 0.00230
O12 -0.00166 0.03754 -0.00085
O13 -0.00004 -0.00106 -0.00306
O14 0.00038 0.01359 0.00273
O15 0.00006 0.00530 0.00120
O16 0.00006 -0.00119 -0.00053
O17 -0.00082 -0.01009 -0.01420
O18 -0.00004 0.00194 -0.00252
O19 -0.00013 0.00181 0.00018
O20 -0.00050 0.00636 0.02571
O21 -0.00001 0.00048 -0.00107
O22 0.00005 0.00394 -0.00282
O23 0.00003 0.00305 0.00160
O24 -0.00011 -0.00095 -0.00054
Na1 -0.00055 0.01251 -0.00173
Na2 0.00003 -0.00671 -0.00001
Na3 -0.00016 -0.00252 -0.00093
Na4 0.00001 0.00362 -0.00103
Na5 -0.00004 -0.00191 0.00153
Na6 -0.00003 0.00078 0.00110
Na7 0.00011 -0.00109 0.00078
Na8 -0.00005 0.00041 0.00157
Na9 -0.00010 -0.00194 -0.00051
Na10 0.00009 -0.00059 0.00197
Na11 -0.00022 -0.00575 0.00830
Na12 0.00005 -0.00515 -0.00406
Fe1 -0.00115 0.05700 -0.02118
Fe2 0.00010 0.00239 -0.00021
Fe3 -0.00010 0.00155 0.00625
Fe4 -0.00023 -0.00780 -0.00774
Fe5 0.00008 -0.00185 0.00593
Fe6 -0.00008 -0.00087 -0.00749
Fe7 0.00001 -0.00082 0.00053
Fe8 -0.00030 -0.00363 0.00224
Fe9 0.00010 0.00831 0.00325
Fe10 -0.00001 -0.00057 0.00045
Fe11 -0.00411 0.06994 0.02502
Fe12 0.00023 -0.00464 0.00223
Cu1 0.00015 -0.00288 0.00097
Cu2 0.00000 0.00010 0.00068
Cu3 -0.00034 -0.00170 -0.00207
Cu4 -0.00016 -0.00005 -0.00108
Cu5 -0.00017 -0.00142 -0.00051
Cu6 0.00001 0.00373 -0.00162
Cu7 0.00024 0.00088 0.00064
Cu8 -0.00003 -0.00100 -0.00331
Cu9 0.00005 -0.00023 -0.00149
Cu10 -0.00004 0.00076 -0.00084
Cu11 -0.00007 -0.00065 0.00135
Cu12 -0.00014 -0.00089 -0.00090

O9 moved by 0.00146 -0.01493 0.00001; energy -164871.573891
O1 0.00082 0.01126 0.00824
O2 0.00005 0.00119 -0.00084
O3 -0.00014 -0.00252 -0.00103
O4 0.00013 -0.00375 0.00892
O5 0.00006 0.00166 0.00174
O6 0.00003 -0.00625 -0.00834
O7 0.00052 -0.00456 -0.00377
O8 -0.00003 -0.00146 0.00043
O9 -0.00920 0.16994 0.01505
O10 -0.00011 0.00113 -0.00371
O11 0.00022 -0.00422 -0.00518
O12 0.00148 -0.03336 0.00466
O13 0.00000 0.00009 0.00246
O14 0.00052 -0.01537 -0.00216
O15 0.00007 -0.00441 0.00276
O16 0.00010 0.00479 0.00348
O17 0.00070 0.00914 0.01850
O18 -0.00005 0.00078 0.00057
O19 -0.00014 -0.00122 0.00164
O20 0.00076 -0.00281 -0.01973
O21 0.00000 0.00102 0.00315
O22 0.00023 -0.00237 0.00489
O23 0.00000 -0.00228 0.00392
O24 -0.00010 -0.00135 0.00342
Na1 0.00059 -0.01177 0.00031
Na2 0.00003 0.00118 -0.00152
Na3 -0.00015 0.00058 0.00071
Na4 0.00003 -0.00374 0.00310
Na5 -0.00004 0.00109 0.00033
Na6 -0.00003 -0.00153 -0.00009
Na7 0.00011 -0.00056 0.00010
Na8 -0.00005 -0.00027 -0.00002
Na9 -0.00012 0.00048 -0.00144
Na10 0.00007 0.00027 -0.00218
Na11 0.00019 0.00591 -0.00807
Na12 0.00007 0.00248 0.00218
Fe1 0.00098 -0.05515 0.01321
Fe2 0.00010 0.00208 0.00413
Fe3 -0.00007 -0.00095 -0.00696
Fe4 -0.00023 0.01135 0.00475
Fe5 0.00008 -0.00122 -0.00174
Fe6 -0.00009 0.00413 0.00855
Fe7 0.00001 -0.00161 -0.00554
Fe8 -0.00037 0.00315 -0.00461
Fe9 -0.00004 -0.01040 -0.00631
Fe10 -0.00001 0.00100 -0.00095
Fe11 0.00335 -0.07183 -0.03039
Fe12 0.00018 0.00114 -0.00395
Cu1 0.00015 -0.00150 0.00159
Cu2 -0.00001 -0.00056 0.00050
Cu3 -0.00031 0.00224 0.00077
Cu4 -0.00016 -0.00029 -0.00130
Cu5 -0.00016 0.00079 0.00050
Cu6 0.00002 0.00243 -0.00199
Cu7 0.00024 0.00046 0.00097
Cu8 -0.00005 0.00324 -0.00050
Cu9 0.00005 -0.00011 -0.00150
Cu10 -0.00005 0.00176 -0.00118
Cu11 -0.00006 -0.00118 0.00056
Cu12 -0.00014 0.00181 -0.00100

O9 moved by -0.00005 -0.00381 0.01451; energy -164871.573910
O1 0.00015 -0.01046 0.03107
O2 0.00005 0.00178 0.00109
O3 -0.00015 -0.00015 0.00129
O4 0.00005 -0.01255 0.00971
O5 0.00004 -0.00046 0.00833
O6 0.00002 0.00755 0.00169
O7 0.00055 0.00192 -0.00047
O8 -0.00005 -0.00540 0.00524
O9 -0.00160 0.03024 -0.17203
O10 -0.00011 0.00336 0.00128
O11 0.00021 0.00124 -0.00023
O12 -0.00006 -0.01513 -0.02345
O13 -0.00002 -0.00231 0.00757
O14 0.00041 -0.00332 -0.00433
O15 0.00001 0.00032 0.00097
O16 0.00010 0.00555 0.01005
O17 0.00012 -0.00494 0.03173
O18 -0.00004 0.00038 0.00064
O19 -0.00014 -0.00038 0.00191
O20 0.00000 0.02895 0.02768
O21 -0.00001 -0.00019 0.00737
O22 0.00009 -0.00264 0.00166
O23 -0.00001 -0.00059 0.00331
O24 -0.00010 -0.00256 0.00769
Na1 0.00037 -0.00183 0.01398
Na2 0.00003 0.00292 0.00064
Na3 -0.00016 -0.00145 0.00007
Na4 0.00003 -0.00526 -0.00422
Na5 -0.00004 0.00337 0.00010
Na6 -0.00003 -0.00190 -0.00203
Na7 0.00011 0.00041 -0.00058
Na8 -0.00005 0.00044 -0.00092
Na9 -0.00011 -0.00090 -0.00120
Na10 0.00008 0.00285 -0.00193
Na11 -0.00001 0.00630 0.00378
Na12 0.00007 -0.00066 0.00310
Fe1 -0.00025 -0.01380 0.03678
Fe2 0.00010 -0.00026 -0.00071
Fe3 -0.00007 0.00888 -0.01863
Fe4 -0.00021 -0.00023 0.00366
Fe5 0.00009 0.00139 -0.00918
Fe6 -0.00007 -0.00362 -0.00128
Fe7 0.00002 0.00026 -0.01260
Fe8 -0.00017 0.00110 -0.00039
Fe9 0.00000 -0.00455 -0.02023
Fe10 -0.00001 0.00007 -0.00241
Fe11 0.00110 -0.00653 0.06808
Fe12 0.00018 0.00007 -0.00288
Cu1 0.00015 -0.00280 0.00097
Cu2 -0.00001 -0.00131 0.00053
Cu3 -0.00032 0.00009 -0.00102
Cu4 -0.00016 -0.00035 -0.00073
Cu5 -0.00017 -0.00154 -0.00003
Cu6 0.00001 0.00072 -0.00239
Cu7 0.00024 0.00085 0.00039
Cu8 -0.00001 -0.00398 -0.00588
Cu9 0.00005 -0.00007 -0.00110
Cu10 -0.00004 0.00136 -0.00093
Cu11 -0.00006 -0.00066 0.00100
Cu12 -0.00014 0.00040 -0.00142

O9 moved by 0.00005 0.00381 -0.01451; energy -164871.573787
O1 -0.00008 0.01093 -0.03027
O2 0.00005 -0.00028 -0.00276
O3 -0.00014 -0.00299 -0.00173
O4 0.00008 0.01449 -0.00769
O5 0.00004 0.00191 -0.01152
O6 0.00006 -0.00915 -0.00017
O7 0.00056 -0.00210 0.00231
O8 -0.00004 0.00415 -0.01034
O9 0.00156 -0.03307 0.17849
O10 -0.00010 -0.00462 -0.00395
O11 0.00021 -0.00494 -0.00262
O12 -0.00001 0.01846 0.02773
O13 -0.00002 0.00132 -0.00814
O14 0.00048 0.00172 0.00492
O15 0.00012 0.00060 0.00298
O16 0.00007 -0.00189 -0.00706
O17 -0.00025 0.00376 -0.02694
O18 -0.00005 0.00232 -0.00261
O19 -0.00013 0.00097 -0.00009
O20 0.00025 -0.02491 -0.02162
O21 -0.00001 0.00168 -0.00531
O22 0.00018 0.00421 0.00036
O23 0.00005 0.00137 0.00220
O24 -0.00010 0.00029 -0.00481
Na1 -0.00047 0.00292 -0.01492
Na2 0.00003 -0.00845 -0.00221
Na3 -0.00016 -0.00050 -0.00030
Na4 0.00001 0.00522 0.00632
Na5 -0.00004 -0.00423 0.00175
Na6 -0.00003 0.00118 0.00306
Na7 0.00011 -0.00208 0.00146
Na8 -0.00005 -0.00028 0.00248
Na9 -0.00011 -0.00057 -0.00074
Na10 0.00007 -0.00312 0.00174
Na11 -0.00001 -0.00601 -0.00350
Na12 0.00006 -0.00200 -0.00493
Fe1 0.00001 0.01702 -0.04529
Fe2 0.00009 0.00475 0.00460
Fe3 -0.00010 -0.00841 0.01804
Fe4 -0.00025 0.00369 -0.00673
Fe5 0.00008 -0.00448 0.01342
Fe6 -0.00010 0.00689 0.00228
Fe7 0.00000 -0.00270 0.00759
Fe8 -0.00050 -0.00161 -0.00192
Fe9 0.00007 0.00235 0.01705
Fe10 -0.00001 0.00038 0.00192
Fe11 -0.00122 0.00643 -0.07343
Fe12 0.00024 -0.00357 0.00119
Cu1 0.00015 -0.00157 0.00158
Cu2 -0.00001 0.00085 0.00065
Cu3 -0.00033 0.00044 -0.00030
Cu4 -0.00016 0.00001 -0.00165
Cu5 -0.00016 0.00091 0.00002
Cu6 0.00001 0.00540 -0.00123
Cu7 0.00024 0.00050 0.00122
Cu8 -0.00007 0.00618 0.00203
Cu9 0.00006 -0.00027 -0.00188
Cu10 -0.00004 0.00116 -0.00108
Cu11 -0.00006 -0.00117 0.00091
Cu12 -0.00013 0.00051 -0.00047

O10 moved by 0.01500 0.00000 0.00000; energy -164871.574354
O1 -0.00008 0.00013 0.00066
O2 0.00691 0.00087 -0.00108
O3 0.00574 -0.00148 -0.00010
O4 0.00007 0.00085 0.00104
O5 0.00133 0.00072 -0.00154
O6 0.00753 -0.00075 0.00070
O7 0.00173 -0.00001 0.00088
O8 0.00002 -0.00067 -0.00251
O9 0.00000 0.00143 0.00214
O10 -0.11005 0.00082 0.00055
O11 0.01874 -0.00207 -0.00126
O12 -0.00003 0.00169 0.00191
O13 -0.00002 -0.00049 -0.00029
O14 0.00051 -0.00082 0.00028
O15 0.00006 0.00048 0.00196
O16 0.00009 0.00180 0.00149
O17 -0.00006 -0.00053 0.00218
O18 0.00015 0.00136 -0.00101
O19 0.00016 0.00028 0.00089
O20 0.00012 0.00181 0.00291
O21 0.00000 0.00075 0.00107
O22 0.00015 0.00079 0.00100
O23 0.00004 0.00039 0.00275
O24 -0.00010 -0.00116 0.00146
Na1 0.00005 0.00066 -0.00037
Na2 0.00003 -0.00274 -0.00076
Na3 -0.00016 -0.00099 -0.00011
Na4 0.02005 0.00068 0.00179
Na5 -0.00003 -0.00040 0.00093
Na6 0.00087 -0.00049 0.00056
Na7 0.00011 -0.00082 0.00044
Na8 -0.00003 0.00006 0.00077
Na9 -0.00011 -0.00074 -0.00097
Na10 0.00008 -0.00015 -0.00010
Na11 -0.00001 0.00028 0.00003
Na12 0.00006 -0.00132 -0.00092
Fe1 -0.00012 -0.00047 -0.00239
Fe2 0.03576 0.00028 -0.00073
Fe3 -0.00008 0.00034 -0.00038
Fe4 0.00022 0.00172 -0.00147
Fe5 0.00011 -0.00152 0.00206
Fe6 0.01083 0.00147 0.00052
Fe7 0.00001 -0.00121 -0.00253
Fe8 -0.00033 -0.00025 -0.00116
Fe9 0.00004 -0.00105 -0.00157
Fe10 -0.00040 0.00023 -0.00022
Fe11 -0.00007 -0.00086 -0.00317
Fe12 0.00021 -0.00176 -0.00083
Cu1 0.00028 -0.00218 0.00128
Cu2 -0.00003 -0.00023 0.00059
Cu3 -0.00068 0.00028 -0.00068
Cu4 -0.00015 -0.00017 -0.00118
Cu5 0.00054 -0.00032 -0.00001
Cu6 0.00000 0.00307 -0.00180
Cu7 0.00026 0.00068 0.00080
Cu8 -0.00004 0.00111 -0.00191
Cu9 0.00004 -0.00018 -0.00150
Cu10 -0.00001 0.00127 -0.00100
Cu11 -0.00007 -0.00091 0.00095
Cu12 -0.00013 0.00046 -0.00094

O10 moved by -0.01500 0.00000 0.00000; energy -164871.574357
O1 0.00016 0.00014 0.00069
O2 -0.00680 0.00080 -0.00095
O3 -0.00603 -0.00158 -0.00017
O4 0.00006 0.00086 0.00105
O5 -0.00125 0.00074 -0.00153
O6 -0.00744 -0.00085 0.00086
O7 -0.00062 0.00004 0.00085
O8 -0.00011 -0.00066 -0.00251
O9 0.00000 0.00143 0.00215
O10 0.10988 0.00056 -0.00018
O11 -0.01831 -0.00229 -0.00129
O12 -0.00003 0.00169 0.00193
O13 -0.00003 -0.00049 -0.00029
O14 0.00038 -0.00084 0.00027
O15 0.00007 0.00047 0.00195
O16 0.00007 0.00181 0.00149
O17 -0.00006 -0.00053 0.00218
O18 -0.00025 0.00136 -0.00100
O19 -0.00044 0.00027 0.00089
O20 0.00013 0.00182 0.00291
O21 -0.00001 0.00076 0.00105
O22 0.00013 0.00079 0.00100
O23 -0.00001 0.00039 0.00275
O24 -0.00011 -0.00115 0.00145
Na1 -0.00014 0.00067 -0.00037
Na2 0.00003 -0.00274 -0.00077
Na3 -0.00016 -0.00099 -0.00011
Na4 -0.02001 0.00032 0.00138
Na5 -0.00004 -0.00041 0.00093
Na6 -0.00092 -0.00042 0.00051
Na7 0.00012 -0.00082 0.00044
Na8 -0.00007 0.00006 0.00078
Na9 -0.00011 -0.00074 -0.00097
Na10 0.00008 -0.00015 -0.00009
Na11 -0.00001 0.00028 0.00003
Na12 0.00006 -0.00132 -0.00092
Fe1 -0.00013 -0.00048 -0.00241
Fe2 -0.03554 0.00116 0.00031
Fe3 -0.00009 0.00030 -0.00040
Fe4 -0.00067 0.00174 -0.00145
Fe5 0.00005 -0.00154 0.00207
Fe6 -0.01099 0.00160 0.00040
Fe7 0.00001 -0.00122 -0.00251
Fe8 -0.00035 -0.00026 -0.00114
Fe9 0.00003 -0.00106 -0.00157
Fe10 0.00037 0.00024 -0.00019
Fe11 -0.00007 -0.00086 -0.00317
Fe12 0.00021 -0.00176 -0.00083
Cu1 0.00003 -0.00217 0.00128
Cu2 0.00001 -0.00023 0.00059
Cu3 0.00003 0.00023 -0.00068
Cu4 -0.00016 -0.00018 -0.00119
Cu5 -0.00087 -0.00032 0.00001
Cu6 0.00002 0.00307 -0.00180
Cu7 0.00022 0.00068 0.00081
Cu8 -0.00004 0.00111 -0.00191
Cu9 0.00007 -0.00018 -0.00149
Cu10 -0.00008 0.00127 -0.00101
Cu11 -0.00006 -0.00091 0.00096
Cu12 -0.00014 0.00046 -0.00095

O10 moved by -0.00146 0.01493 -0.00001; energy -164871.573726
O1 0.00004 0.00536 0.01022
O2 -0.00059 -0.01108 -0.01459
O3 -0.00069 0.00598 0.02078
O4 0.00007 0.00574 0.00521
O5 -0.00006 0.01844 -0.00175
O6 -0.00063 -0.01224 -0.00473
O7 0.00038 0.00440 -0.00484
O8 -0.00005 0.00549 -0.00416
O9 0.00000 -0.00030 0.00582
O10 0.01051 -0.19520 -0.00264
O11 -0.00142 0.04206 -0.00373
O12 -0.00003 0.00382 0.00646
O13 -0.00002 0.00022 -0.00270
O14 0.00042 -0.00223 -0.00162
O15 0.00003 0.00094 0.00015
O16 0.00009 0.00482 0.00044
O17 -0.00006 -0.00081 0.00253
O18 -0.00006 -0.00014 -0.00356
O19 -0.00016 -0.00404 -0.00040
O20 0.00012 0.00340 0.00491
O21 0.00000 0.00399 -0.00424
O22 0.00008 0.00020 -0.00049
O23 0.00000 -0.00042 0.00189
O24 -0.00010 0.00223 -0.00190
Na1 -0.00006 0.00415 -0.00277
Na2 0.00003 -0.00521 -0.00193
Na3 -0.00015 -0.00172 0.00024
Na4 -0.00184 0.01484 0.00354
Na5 -0.00004 -0.00347 0.00048
Na6 -0.00014 0.01488 -0.00488
Na7 0.00011 -0.00312 0.00070
Na8 -0.00005 0.00032 0.00336
Na9 -0.00011 -0.00068 -0.00068
Na10 0.00008 0.00040 0.00072
Na11 -0.00002 0.00144 0.00049
Na12 0.00006 -0.00267 -0.00186
Fe1 -0.00013 -0.00223 -0.01152
Fe2 -0.00344 0.07221 0.02768
Fe3 -0.00010 -0.01053 -0.00723
Fe4 -0.00029 0.00345 0.00239
Fe5 0.00007 -0.00899 0.01037
Fe6 -0.00126 0.05110 -0.01702
Fe7 0.00000 -0.00415 0.00311
Fe8 -0.00017 0.00015 0.00045
Fe9 0.00003 -0.00252 -0.00095
Fe10 0.00000 0.01035 0.00360
Fe11 -0.00007 -0.00058 -0.00703
Fe12 0.00020 -0.00035 0.00119
Cu1 0.00014 -0.00468 0.00109
Cu2 0.00000 0.00033 0.00054
Cu3 -0.00026 -0.00296 -0.00019
Cu4 -0.00015 0.00069 -0.00091
Cu5 -0.00026 -0.00598 -0.00337
Cu6 0.00001 0.00163 -0.00206
Cu7 0.00024 0.00106 0.00061
Cu8 -0.00003 0.00018 -0.00256
Cu9 0.00006 -0.00002 -0.00120
Cu10 -0.00004 0.00213 -0.00142
Cu11 -0.00006 -0.00092 0.00106
Cu12 -0.00014 0.00083 -0.00102

O10 moved by 0.00146 -0.01493 0.00001; energy -164871.573701
O1 0.00004 -0.00501 -0.00879
O2 0.00068 0.01252 0.01309
O3 0.00039 -0.00906 -0.02142
O4 0.00006 -0.00397 -0.00310
O5 0.00015 -0.01687 -0.00137
O6 0.00072 0.01079 0.00614
O7 0.00074 -0.00462 0.00670
O8 -0.00004 -0.00678 -0.00089
O9 0.00000 0.00317 -0.00148
O10 -0.01120 0.19563 -0.00122
O11 0.00198 -0.04665 0.00094
O12 -0.00003 -0.00041 -0.00258
O13 -0.00003 -0.00120 0.00211
O14 0.00047 0.00056 0.00221
O15 0.00010 -0.00002 0.00381
O16 0.00008 -0.00120 0.00253
O17 -0.00006 -0.00025 0.00185
O18 -0.00003 0.00285 0.00164
O19 -0.00011 0.00467 0.00226
O20 0.00013 0.00025 0.00093
O21 -0.00001 -0.00249 0.00630
O22 0.00020 0.00137 0.00254
O23 0.00003 0.00121 0.00364
O24 -0.00011 -0.00452 0.00478
Na1 -0.00003 -0.00283 0.00198
Na2 0.00003 -0.00030 0.00039
Na3 -0.00017 -0.00024 -0.00046
Na4 0.00168 -0.01447 -0.00077
Na5 -0.00004 0.00264 0.00137
Na6 0.00011 -0.01426 0.00474
Na7 0.00011 0.00147 0.00018
Na8 -0.00005 -0.00015 -0.00180
Na9 -0.00011 -0.00079 -0.00128
Na10 0.00007 -0.00069 -0.00092
Na11 -0.00001 -0.00088 -0.00045
Na12 0.00006 0.00001 0.00001
Fe1 -0.00012 0.00125 0.00666
Fe2 0.00425 -0.06792 -0.02507
Fe3 -0.00008 0.01105 0.00643
Fe4 -0.00016 0.00001 -0.00543
Fe5 0.00010 0.00590 -0.00615
Fe6 0.00105 -0.05041 0.02106
Fe7 0.00002 0.00172 -0.00812
Fe8 -0.00051 -0.00066 -0.00281
Fe9 0.00004 0.00041 -0.00220
Fe10 -0.00003 -0.00996 -0.00422
Fe11 -0.00006 -0.00115 0.00064
Fe12 0.00022 -0.00316 -0.00294
Cu1 0.00017 0.00028 0.00147
Cu2 -0.00001 -0.00079 0.00064
Cu3 -0.00039 0.00353 -0.00114
Cu4 -0.00016 -0.00103 -0.00146
Cu5 -0.00007 0.00539 0.00340
Cu6 0.00001 0.00450 -0.00156
Cu7 0.00024 0.00028 0.00100
Cu8 -0.00005 0.00203 -0.00127
Cu9 0.00005 -0.00032 -0.00179
Cu10 -0.00004 0.00037 -0.00059
Cu11 -0.00006 -0.00091 0.00085
Cu12 -0.00013 0.00007 -0.00088

O10 moved by -0.00005 -0.00381 0.01451; energy -164871.573755
O1 0.00004 0.00744 0.00069
O2 -0.00005 0.00008 0.02963
O3 -0.00014 0.02790 0.02063
O4 0.00007 0.00213 -0.00140
O5 0.00004 -0.00329 -0.00708
O6 -0.00010 -0.01404 0.02767
O7 0.00063 -0.01581 0.00526
O8 -0.00004 -0.00139 -0.00395
O9 0.00000 0.00420 0.00445
O10 0.00061 0.05043 -0.17761
O11 0.00011 -0.02276 -0.02881
O12 -0.00003 0.00346 0.00276
O13 -0.00003 -0.00192 0.00154
O14 0.00056 -0.00278 0.00728
O15 0.00033 -0.00413 0.00703
O16 0.00008 0.00059 0.00255
O17 -0.00006 -0.00017 0.00416
O18 -0.00004 0.00047 0.00656
O19 -0.00015 0.00596 0.00889
O20 0.00012 0.00270 0.00439
O21 -0.00001 -0.00381 0.00191
O22 0.00031 -0.00079 0.00655
O23 0.00005 0.00060 0.00619
O24 -0.00010 -0.00261 0.00218
Na1 -0.00004 -0.00342 -0.00527
Na2 0.00003 -0.00347 -0.00076
Na3 -0.00016 0.00187 0.00002
Na4 0.00009 0.00098 0.01917
Na5 -0.00004 -0.00023 0.00120
Na6 0.00000 -0.01078 0.01675
Na7 0.00011 -0.00042 0.00036
Na8 -0.00005 0.00307 -0.00158
Na9 -0.00011 0.00031 -0.00181
Na10 0.00007 0.00057 -0.00163
Na11 -0.00001 -0.00043 -0.00256
Na12 0.00006 -0.00209 -0.00117
Fe1 -0.00013 -0.00430 -0.00314
Fe2 -0.00037 -0.01053 0.06034
Fe3 -0.00009 -0.00112 0.00664
Fe4 -0.00029 0.01244 -0.01333
Fe5 0.00009 0.00180 0.00318
Fe6 -0.00011 -0.00760 0.04408
Fe7 0.00001 0.00104 -0.00524
Fe8 -0.00088 0.00075 -0.00670
Fe9 0.00004 -0.00057 -0.00398
Fe10 0.00001 -0.00594 -0.01841
Fe11 -0.00007 -0.00218 -0.00604
Fe12 0.00020 -0.00114 -0.00899
Cu1 0.00013 -0.00875 0.00034
Cu2 -0.00001 -0.00030 0.00060
Cu3 -0.00030 0.00466 0.00221
Cu4 -0.00016 -0.00042 -0.00152
Cu5 -0.00014 0.00269 0.00258
Cu6 0.00001 0.00326 -0.00157
Cu7 0.00024 0.00069 0.00100
Cu8 -0.00004 0.00044 -0.00178
Cu9 0.00006 0.00023 -0.00171
Cu10 -0.00004 -0.00241 -0.00178
Cu11 -0.00006 -0.00087 0.00099
Cu12 -0.00013 -0.00030 -0.00183

O10 moved by 0.00005 0.00381 -0.01451; energy -164871.573874
O1 0.00004 -0.00707 0.00065
O2 0.00016 0.00151 -0.03169
O3 -0.00015 -0.03134 -0.02114
O4 0.00006 -0.00040 0.00346
O5 0.00005 0.00463 0.00400
O6 0.00018 0.01230 -0.02562
O7 0.00048 0.01542 -0.00342
O8 -0.00004 0.00004 -0.00108
O9 0.00000 -0.00129 -0.00013
O10 -0.00083 -0.04769 0.17312
O11 0.00032 0.01922 0.02552
O12 -0.00003 -0.00005 0.00108
O13 -0.00002 0.00095 -0.00211
O14 0.00033 0.00109 -0.00662
O15 -0.00020 0.00500 -0.00303
O16 0.00009 0.00302 0.00044
O17 -0.00006 -0.00086 0.00023
O18 -0.00005 0.00224 -0.00852
O19 -0.00012 -0.00540 -0.00707
O20 0.00013 0.00095 0.00144
O21 0.00000 0.00532 0.00021
O22 -0.00003 0.00236 -0.00449
O23 -0.00002 0.00016 -0.00066
O24 -0.00010 0.00030 0.00074
Na1 -0.00005 0.00467 0.00443
Na2 0.00003 -0.00202 -0.00078
Na3 -0.00016 -0.00381 -0.00023
Na4 -0.00005 -0.00078 -0.01686
Na5 -0.00004 -0.00058 0.00065
Na6 -0.00006 0.01141 -0.01664
Na7 0.00011 -0.00122 0.00053
Na8 -0.00005 -0.00294 0.00313
Na9 -0.00010 -0.00176 -0.00014
Na10 0.00009 -0.00087 0.00143
Na11 -0.00002 0.00097 0.00258
Na12 0.00006 -0.00057 -0.00067
Fe1 -0.00012 0.00330 -0.00165
Fe2 0.00060 0.01366 -0.05721
Fe3 -0.00008 0.00175 -0.00733
Fe4 -0.00016 -0.00880 0.01020
Fe5 0.00008 -0.00483 0.00093
Fe6 -0.00004 0.00689 -0.03943
Fe7 0.00000 -0.00346 0.00019
Fe8 0.00021 -0.00123 0.00432
Fe9 0.00003 -0.00154 0.00082
Fe10 -0.00003 0.00648 0.01791
Fe11 -0.00006 0.00043 -0.00034
Fe12 0.00022 -0.00235 0.00726
Cu1 0.00018 0.00438 0.00220
Cu2 0.00000 -0.00017 0.00058
Cu3 -0.00035 -0.00408 -0.00347
Cu4 -0.00016 0.00008 -0.00085
Cu5 -0.00019 -0.00332 -0.00261
Cu6 0.00001 0.00288 -0.00204
Cu7 0.00024 0.00065 0.00060
Cu8 -0.00004 0.00178 -0.00204
Cu9 0.00005 -0.00058 -0.00128
Cu10 -0.00005 0.00495 -0.00022
Cu11 -0.00006 -0.00096 0.00091
Cu12 -0.00014 0.00122 -0.00006

O11 moved by 0.01500 0.00000 0.00000; energy -164871.574380
O1 0.00004 0.00019 0.00069
O2 0.00097 0.00069 -0.00072
O3 0.00688 -0.00145 -0.00039
O4 0.00006 0.00087 0.00104
O5 0.00011 0.00073 -0.00156
O6 0.00562 -0.00075 0.00075
O7 0.00808 -0.00014 0.00098
O8 -0.00006 -0.00066 -0.00252
O9 0.00000 0.00144 0.00217
O10 0.01842 -0.00013 -0.00153
O11 -0.10676 -0.00458 -0.00387
O12 -0.00003 0.00170 0.00193
O13 -0.00002 -0.00050 -0.00028
O14 0.00030 -0.00085 0.00031
O15 0.00013 0.00045 0.00199
O16 0.00006 0.00179 0.00149
O17 -0.00006 -0.00052 0.00219
O18 0.00006 0.00136 -0.00095
O19 0.00001 0.00033 0.00093
O20 0.00011 0.00184 0.00292
O21 0.00000 0.00074 0.00105
O22 0.00015 0.00078 0.00104
O23 0.00004 0.00038 0.00277
O24 -0.00009 -0.00115 0.00145
Na1 -0.00007 0.00064 -0.00041
Na2 0.00003 -0.00275 -0.00076
Na3 -0.00007 -0.00097 -0.00012
Na4 0.00010 -0.00007 0.00105
Na5 0.00000 -0.00041 0.00093
Na6 -0.00001 -0.00036 0.00052
Na7 0.00003 -0.00082 0.00045
Na8 -0.00004 0.00009 0.00077
Na9 -0.00011 -0.00074 -0.00098
Na10 0.00008 -0.00015 -0.00010
Na11 -0.00001 0.00028 0.00002
Na12 0.00006 -0.00132 -0.00093
Fe1 -0.00012 -0.00050 -0.00242
Fe2 0.00795 0.00196 0.00228
Fe3 -0.00008 0.00029 -0.00037
Fe4 -0.00011 0.00177 -0.00155
Fe5 0.00009 -0.00152 0.00209
Fe6 0.05487 0.00294 0.00244
Fe7 0.00001 -0.00120 -0.00253
Fe8 -0.00035 -0.00025 -0.00119
Fe9 0.00003 -0.00105 -0.00157
Fe10 0.00013 0.00017 -0.00032
Fe11 -0.00007 -0.00087 -0.00320
Fe12 0.00019 -0.00176 -0.00088
Cu1 0.00101 -0.00221 0.00130
Cu2 -0.00055 -0.00022 0.00061
Cu3 -0.00117 0.00042 -0.00075
Cu4 0.00163 -0.00011 -0.00115
Cu5 0.00318 0.00070 0.00050
Cu6 0.00018 0.00307 -0.00181
Cu7 -0.00037 0.00066 0.00076
Cu8 -0.00004 0.00111 -0.00190
Cu9 -0.00008 -0.00017 -0.00151
Cu10 -0.00010 0.00126 -0.00100
Cu11 -0.00005 -0.00091 0.00095
Cu12 -0.00016 0.00045 -0.00095

O11 moved by -0.01500 0.00000 0.00000; energy -164871.574375
O1 0.00004 0.00019 0.00070
O2 -0.00087 0.00073 -0.00081
O3 -0.00717 -0.00155 -0.00023
O4 0.00007 0.00088 0.00104
O5 -0.00002 0.00074 -0.00155
O6 -0.00554 -0.00091 0.00060
O7 -0.00696 -0.00028 0.00124
O8 -0.00003 -0.00065 -0.00252
O9 0.00000 0.00145 0.00217
O10 -0.01864 -0.00035 -0.00149
O11 0.10712 -0.00356 -0.00474
O12 -0.00003 0.00171 0.00194
O13 -0.00003 -0.00049 -0.00028
O14 0.00059 -0.00081 0.00034
O15 0.00000 0.00042 0.00203
O16 0.00011 0.00182 0.00149
O17 -0.00006 -0.00052 0.00220
O18 -0.00015 0.00135 -0.00096
O19 -0.00028 0.00028 0.00092
O20 0.00014 0.00183 0.00292
O21 -0.00001 0.00075 0.00104
O22 0.00013 0.00078 0.00105
O23 0.00000 0.00038 0.00278
O24 -0.00011 -0.00115 0.00145
Na1 -0.00003 0.00062 -0.00041
Na2 0.00003 -0.00275 -0.00077
Na3 -0.00025 -0.00095 -0.00010
Na4 -0.00005 -0.00008 0.00104
Na5 -0.00008 -0.00041 0.00093
Na6 -0.00004 -0.00037 0.00051
Na7 0.00019 -0.00083 0.00044
Na8 -0.00006 0.00008 0.00078
Na9 -0.00011 -0.00072 -0.00098
Na10 0.00008 -0.00015 -0.00011
Na11 -0.00001 0.00027 0.00001
Na12 0.00006 -0.00133 -0.00093
Fe1 -0.00012 -0.00050 -0.00242
Fe2 -0.00775 0.00227 0.00202
Fe3 -0.00009 0.00028 -0.00037
Fe4 -0.00034 0.00174 -0.00159
Fe5 0.00008 -0.00153 0.00209
Fe6 -0.05506 0.00381 0.00377
Fe7 0.00001 -0.00121 -0.00251
Fe8 -0.00033 -0.00025 -0.00121
Fe9 0.00004 -0.00106 -0.00158
Fe10 -0.00016 0.00022 -0.00027
Fe11 -0.00007 -0.00088 -0.00320
Fe12 0.00022 -0.00174 -0.00089
Cu1 -0.00070 -0.00219 0.00127
Cu2 0.00054 -0.00024 0.00058
Cu3 0.00052 0.00021 -0.00057
Cu4 -0.00194 -0.00018 -0.00119
Cu5 -0.00349 -0.00064 -0.00014
Cu6 -0.00016 0.00307 -0.00181
Cu7 0.00085 0.00068 0.00082
Cu8 -0.00004 0.00110 -0.00192
Cu9 0.00018 -0.00018 -0.00149
Cu10 0.00002 0.00126 -0.00101
Cu11 -0.00008 -0.00091 0.00096
Cu12 -0.00011 0.00046 -0.00095

O11 moved by -0.00146 0.01493 -0.00001; energy -164871.573328
O1 0.00004 0.00494 0.00367
O2 -0.00004 0.00480 -0.01638
O3 -0.00078 -0.01842 -0.01758
O4 0.00007 0.00356 0.00255
O5 0.00004 0.00707 -0.00168
O6 -0.00049 0.00518 0.03299
O7 -0.00013 -0.01577 -0.00745
O8 -0.00004 0.00254 -0.00343
O9 0.00000 0.00380 0.00596
O10 -0.00187 0.04420 -0.01130
O11 0.01063 -0.24872 -0.04252
O12 -0.00003 0.00378 0.00449
O13 -0.00002 0.00134 -0.00125
O14 0.00052 -0.00439 0.00404
O15 0.00020 -0.00326 0.00310
O16 0.00009 0.00511 0.00179
O17 -0.00006 0.00080 0.00361
O18 -0.00007 0.00081 -0.00513
O19 -0.00015 -0.00612 -0.00469
O20 0.00012 0.00429 0.00558
O21 0.00000 0.00421 -0.00085
O22 0.00015 0.00003 0.00154
O23 0.00004 -0.00345 0.00237
O24 -0.00010 0.00162 -0.00010
Na1 -0.00003 -0.00222 -0.00423
Na2 0.00003 -0.00411 -0.00179
Na3 -0.00016 0.00056 0.00147
Na4 0.00002 -0.00664 -0.00239
Na5 -0.00004 -0.00224 0.00123
Na6 -0.00003 -0.00563 0.00287
Na7 0.00012 -0.00244 0.00060
Na8 -0.00005 -0.00177 0.00238
Na9 -0.00011 0.00078 -0.00114
Na10 0.00008 -0.00092 -0.00004
Na11 -0.00001 -0.00043 -0.00162
Na12 0.00006 -0.00244 -0.00168
Fe1 -0.00013 -0.00341 -0.00675
Fe2 -0.00082 0.05980 -0.00924
Fe3 -0.00009 -0.00450 -0.00149
Fe4 -0.00036 0.01578 -0.00766
Fe5 0.00008 -0.00575 0.00493
Fe6 -0.00624 0.05566 0.01183
Fe7 0.00000 -0.00424 0.00035
Fe8 -0.00046 0.00129 -0.00258
Fe9 0.00002 -0.00333 -0.00236
Fe10 -0.00004 0.00485 0.01294
Fe11 -0.00008 -0.00254 -0.00731
Fe12 0.00021 0.00127 0.00172
Cu1 0.00007 0.00495 0.00528
Cu2 0.00006 0.00046 -0.00054
Cu3 -0.00006 0.00579 0.00148
Cu4 -0.00035 0.00581 0.00157
Cu5 0.00012 0.08889 0.05006
Cu6 -0.00001 0.00173 -0.00270
Cu7 0.00032 0.00031 -0.00113
Cu8 -0.00003 0.00029 -0.00273
Cu9 0.00007 -0.00016 -0.00069
Cu10 -0.00004 0.00516 -0.00027
Cu11 -0.00006 -0.00092 0.00112
Cu12 -0.00014 0.00243 -0.00076

O11 moved by 0.00146 -0.01493 0.00001; energy -164871.573308
O1 0.00004 -0.00459 -0.00227
O2 0.00014 -0.00321 0.01460
O3 0.00048 0.01516 0.01716
O4 0.00006 -0.00179 -0.00045
O5 0.00005 -0.00559 -0.00141
O6 0.00057 -0.00682 -0.03122
O7 0.00127 0.01575 0.00929
O8 -0.00005 -0.00384 -0.00159
O9 0.00000 -0.00094 -0.00165
O10 0.00153 -0.04450 0.00855
O11 -0.00927 0.24840 0.04717
O12 -0.00003 -0.00036 -0.00064
O13 -0.00003 -0.00232 0.00067
O14 0.00037 0.00271 -0.00347
O15 -0.00008 0.00418 0.00083
O16 0.00007 -0.00149 0.00118
O17 -0.00007 -0.00186 0.00076
O18 -0.00003 0.00191 0.00316
O19 -0.00012 0.00671 0.00650
O20 0.00013 -0.00066 0.00024
O21 -0.00001 -0.00270 0.00294
O22 0.00013 0.00155 0.00048
O23 -0.00001 0.00424 0.00313
O24 -0.00010 -0.00393 0.00300
Na1 -0.00006 0.00355 0.00345
Na2 0.00003 -0.00140 0.00026
Na3 -0.00016 -0.00253 -0.00169
Na4 0.00002 0.00650 0.00440
Na5 -0.00003 0.00144 0.00061
Na6 -0.00002 0.00486 -0.00185
Na7 0.00010 0.00081 0.00029
Na8 -0.00005 0.00192 -0.00082
Na9 -0.00010 -0.00225 -0.00080
Na10 0.00008 0.00062 -0.00015
Na11 -0.00002 0.00099 0.00167
Na12 0.00006 -0.00022 -0.00016
Fe1 -0.00012 0.00242 0.00192
Fe2 0.00109 -0.05228 0.00949
Fe3 -0.00008 0.00506 0.00071
Fe4 -0.00010 -0.01226 0.00471
Fe5 0.00009 0.00268 -0.00078
Fe6 0.00540 -0.05226 -0.00971
Fe7 0.00001 0.00182 -0.00537
Fe8 -0.00022 -0.00179 0.00026
Fe9 0.00005 0.00122 -0.00079
Fe10 0.00001 -0.00437 -0.01342
Fe11 -0.00006 0.00081 0.00096
Fe12 0.00021 -0.00478 -0.00342
Cu1 0.00023 -0.00931 -0.00271
Cu2 -0.00007 -0.00098 0.00177
Cu3 -0.00060 -0.00529 -0.00291
Cu4 0.00004 -0.00632 -0.00400
Cu5 -0.00067 -0.09672 -0.05510
Cu6 0.00003 0.00440 -0.00090
Cu7 0.00016 0.00101 0.00271
Cu8 -0.00005 0.00193 -0.00110
Cu9 0.00003 -0.00018 -0.00232
Cu10 -0.00005 -0.00262 -0.00173
Cu11 -0.00006 -0.00091 0.00078
Cu12 -0.00014 -0.00152 -0.00113

O11 moved by -0.00005 -0.00381 0.01451; energy -164871.573795
O1 0.00004 0.00251 -0.00118
O2 0.00006 -0.00654 0.00953
O3 -0.00028 0.00118 0.02850
O4 0.00007 0.00170 -0.00022
O5 0.00004 -0.00095 -0.00309
O6 -0.00001 0.02062 0.02269
O7 0.00045 -0.01280 0.02569
O8 -0.00004 -0.00078 -0.00286
O9 0.00000 0.00447 0.00334
O10 -0.00018 -0.01428 -0.02635
O11 0.00116 0.01441 -0.18351
O12 -0.00003 0.00279 0.00177
O13 -0.00003 -0.00134 0.00090
O14 0.00053 -0.00070 0.00668
O15 0.00027 -0.00428 0.00802
O16 0.00008 0.00137 0.00210
O17 -0.00006 0.00022 0.00362
O18 -0.00004 0.00018 0.00503
O19 -0.00014 0.00324 0.00727
O20 0.00012 0.00263 0.00369
O21 -0.00001 -0.00156 0.00139
O22 0.00030 -0.00056 0.00620
O23 0.00005 -0.00013 0.00588
O24 -0.00010 -0.00219 0.00208
Na1 -0.00003 -0.00341 -0.00194
Na2 0.00003 -0.00344 -0.00053
Na3 -0.00016 0.00287 -0.00027
Na4 0.00002 -0.00176 0.00560
Na5 -0.00004 -0.00022 0.00075
Na6 -0.00003 0.00258 0.00144
Na7 0.00011 -0.00056 0.00025
Na8 -0.00005 0.00199 -0.00043
Na9 -0.00011 0.00063 -0.00180
Na10 0.00007 0.00026 -0.00139
Na11 -0.00001 -0.00081 -0.00233
Na12 0.00006 -0.00190 -0.00100
Fe1 -0.00013 -0.00276 -0.00119
Fe2 0.00025 -0.03828 0.05285
Fe3 -0.00009 0.00012 0.00236
Fe4 -0.00023 0.00439 -0.01575
Fe5 0.00008 -0.00001 0.00220
Fe6 -0.00078 0.00991 0.06563
Fe7 0.00001 0.00011 -0.00410
Fe8 -0.00085 0.00045 -0.00677
Fe9 0.00003 -0.00100 -0.00322
Fe10 -0.00002 0.00194 -0.01488
Fe11 -0.00007 -0.00237 -0.00469
Fe12 0.00020 -0.00064 -0.00772
Cu1 0.00014 -0.00874 0.00307
Cu2 -0.00004 0.00022 0.00123
Cu3 -0.00047 0.00560 0.00238
Cu4 -0.00017 0.00011 -0.00222
Cu5 0.00003 0.02277 0.01153
Cu6 0.00001 0.00324 -0.00108
Cu7 0.00025 0.00138 0.00113
Cu8 -0.00004 0.00061 -0.00182
Cu9 0.00005 0.00006 -0.00213
Cu10 -0.00004 -0.00165 -0.00192
Cu11 -0.00006 -0.00104 0.00141
Cu12 -0.00013 0.00019 -0.00174

O11 moved by 0.00005 0.00381 -0.01451; energy -164871.573828
O1 0.00003 -0.00216 0.00257
O2 0.00004 0.00817 -0.01128
O3 0.00000 -0.00422 -0.02965
O4 0.00006 0.00004 0.00230
O5 0.00004 0.00239 0.00000
O6 0.00009 -0.02186 -0.02104
O7 0.00065 0.01254 -0.02324
O8 -0.00004 -0.00054 -0.00218
O9 0.00000 -0.00159 0.00098
O10 -0.00004 0.01294 0.02411
O11 -0.00068 -0.02523 0.18355
O12 -0.00003 0.00061 0.00209
O13 -0.00002 0.00037 -0.00147
O14 0.00036 -0.00093 -0.00608
O15 -0.00014 0.00517 -0.00404
O16 0.00008 0.00226 0.00088
O17 -0.00006 -0.00126 0.00075
O18 -0.00005 0.00256 -0.00704
O19 -0.00013 -0.00268 -0.00553
O20 0.00013 0.00101 0.00215
O21 0.00000 0.00307 0.00071
O22 -0.00002 0.00215 -0.00417
O23 -0.00002 0.00089 -0.00037
O24 -0.00010 -0.00010 0.00083
Na1 -0.00006 0.00472 0.00116
Na2 0.00003 -0.00205 -0.00100
Na3 -0.00016 -0.00481 0.00006
Na4 0.00003 0.00166 -0.00352
Na5 -0.00004 -0.00060 0.00111
Na6 -0.00003 -0.00334 -0.00046
Na7 0.00011 -0.00109 0.00064
Na8 -0.00005 -0.00187 0.00198
Na9 -0.00010 -0.00209 -0.00015
Na10 0.00009 -0.00057 0.00119
Na11 -0.00002 0.00136 0.00237
Na12 0.00006 -0.00076 -0.00084
Fe1 -0.00012 0.00178 -0.00364
Fe2 -0.00007 0.04797 -0.05359
Fe3 -0.00009 0.00048 -0.00311
Fe4 -0.00022 -0.00102 0.01271
Fe5 0.00008 -0.00306 0.00195
Fe6 0.00058 -0.00519 -0.06385
Fe7 0.00001 -0.00255 -0.00094
Fe8 0.00018 -0.00095 0.00442
Fe9 0.00004 -0.00112 0.00007
Fe10 -0.00001 -0.00157 0.01453
Fe11 -0.00006 0.00064 -0.00168
Fe12 0.00022 -0.00286 0.00605
Cu1 0.00017 0.00445 -0.00049
Cu2 0.00002 -0.00068 -0.00005
Cu3 -0.00018 -0.00491 -0.00369
Cu4 -0.00014 -0.00044 -0.00013
Cu5 -0.00036 -0.02336 -0.01113
Cu6 0.00001 0.00290 -0.00254
Cu7 0.00023 -0.00005 0.00044
Cu8 -0.00004 0.00161 -0.00201
Cu9 0.00005 -0.00040 -0.00085
Cu10 -0.00005 0.00422 -0.00007
Cu11 -0.00006 -0.00079 0.00049
Cu12 -0.00014 0.00074 -0.00014

O12 moved by 0.01500 0.00000 0.00000; energy -164871.574446
O1 0.00585 0.00016 0.00072
O2 0.00005 0.00076 -0.00084
O3 -0.00014 -0.00157 -0.00022
O4 0.00639 0.00091 0.00097
O5 0.00035 0.00072 -0.00158
O6 0.00004 -0.00080 0.00074
O7 0.00056 -0.00009 0.00091
O8 0.00015 -0.00065 -0.00255
O9 0.01584 0.00111 0.00235
O10 -0.00011 -0.00061 -0.00133
O11 0.00021 -0.00184 -0.00143
O12 -0.09783 0.00252 0.00230
O13 0.00005 -0.00049 -0.00031
O14 0.00049 -0.00083 0.00030
O15 0.00007 0.00046 0.00198
O16 0.00022 0.00180 0.00147
O17 0.00053 -0.00047 0.00211
O18 -0.00005 0.00136 -0.00098
O19 -0.00014 0.00030 0.00091
O20 0.00627 0.00171 0.00310
O21 0.00002 0.00075 0.00103
O22 0.00014 0.00080 0.00102
O23 0.00002 0.00039 0.00276
O24 -0.00008 -0.00115 0.00143
Na1 0.00001 0.00066 -0.00040
Na2 0.00174 -0.00279 -0.00077
Na3 -0.00016 -0.00097 -0.00011
Na4 -0.00001 -0.00004 0.00104
Na5 -0.00001 -0.00042 0.00093
Na6 -0.00003 -0.00037 0.00051
Na7 0.00012 -0.00083 0.00045
Na8 -0.00005 0.00007 0.00078
Na9 -0.00011 -0.00073 -0.00098
Na10 0.00008 -0.00016 -0.00009
Na11 0.00004 0.00027 0.00001
Na12 0.01934 -0.00091 -0.00050
Fe1 0.02900 -0.00118 -0.00358
Fe2 0.00010 0.00224 0.00196
Fe3 -0.00048 0.00030 -0.00031
Fe4 -0.00023 0.00175 -0.00152
Fe5 0.00009 -0.00154 0.00212
Fe6 -0.00008 0.00163 0.00052
Fe7 0.00000 -0.00121 -0.00249
Fe8 -0.00034 -0.00026 -0.00118
Fe9 0.00021 -0.00102 -0.00152
Fe10 -0.00001 0.00022 -0.00025
Fe11 0.01219 -0.00102 -0.00315
Fe12 0.00021 -0.00176 -0.00085
Cu1 0.00015 -0.00219 0.00128
Cu2 -0.00001 -0.00023 0.00059
Cu3 -0.00032 0.00027 -0.00066
Cu4 -0.00015 -0.00017 -0.00119
Cu5 -0.00017 -0.00032 -0.00001
Cu6 0.00000 0.00308 -0.00181
Cu7 0.00024 0.00067 0.00081
Cu8 -0.00002 0.00112 -0.00190
Cu9 0.00006 -0.00017 -0.00150
Cu10 -0.00004 0.00126 -0.00101
Cu11 -0.00006 -0.00092 0.00095
Cu12 -0.00014 0.00046 -0.00094

O12 moved by -0.01500 0.00000 0.00000; energy -164871.574447
O1 -0.00577 0.00028 0.00083
O2 0.00005 0.00076 -0.00084
O3 -0.00015 -0.00157 -0.00023
O4 -0.00626 0.00101 0.00077
O5 -0.00026 0.00072 -0.00159
O6 0.00004 -0.00081 0.00073
O7 0.00055 -0.00010 0.00091
O8 -0.00024 -0.00064 -0.00256
O9 -0.01584 0.00115 0.00232
O10 -0.00011 -0.00062 -0.00134
O11 0.00021 -0.00185 -0.00143
O12 0.09782 0.00340 0.00412
O13 -0.00010 -0.00048 -0.00031
O14 0.00041 -0.00085 0.00030
O15 0.00006 0.00045 0.00198
O16 -0.00005 0.00181 0.00147
O17 -0.00066 -0.00048 0.00218
O18 -0.00005 0.00136 -0.00098
O19 -0.00014 0.00029 0.00091
O20 -0.00602 0.00187 0.00280
O21 -0.00003 0.00075 0.00102
O22 0.00014 0.00079 0.00102
O23 0.00002 0.00039 0.00276
O24 -0.00012 -0.00114 0.00143
Na1 -0.00011 0.00067 -0.00040
Na2 -0.00168 -0.00282 -0.00074
Na3 -0.00016 -0.00098 -0.00011
Na4 0.00006 -0.00003 0.00105
Na5 -0.00007 -0.00043 0.00093
Na6 -0.00003 -0.00036 0.00051
Na7 0.00011 -0.00083 0.00045
Na8 -0.00005 0.00008 0.00078
Na9 -0.00011 -0.00074 -0.00098
Na10 0.00007 -0.00015 -0.00010
Na11 -0.00007 0.00028 0.00001
Na12 -0.01922 -0.00072 -0.00026
Fe1 -0.02927 -0.00262 -0.00520
Fe2 0.00010 0.00224 0.00196
Fe3 0.00031 0.00029 -0.00032
Fe4 -0.00022 0.00176 -0.00151
Fe5 0.00008 -0.00154 0.00213
Fe6 -0.00008 0.00164 0.00052
Fe7 0.00002 -0.00122 -0.00248
Fe8 -0.00034 -0.00024 -0.00118
Fe9 -0.00014 -0.00108 -0.00154
Fe10 -0.00001 0.00022 -0.00024
Fe11 -0.01234 -0.00100 -0.00321
Fe12 0.00021 -0.00175 -0.00086
Cu1 0.00016 -0.00218 0.00128
Cu2 -0.00001 -0.00023 0.00059
Cu3 -0.00032 0.00027 -0.00066
Cu4 -0.00016 -0.00017 -0.00118
Cu5 -0.00016 -0.00031 0.00000
Cu6 0.00002 0.00307 -0.00180
Cu7 0.00024 0.00067 0.00081
Cu8 -0.00006 0.00112 -0.00190
Cu9 0.00005 -0.00018 -0.00150
Cu10 -0.00005 0.00126 -0.00101
Cu11 -0.00006 -0.00091 0.00095
Cu12 -0.00014 0.00046 -0.00095

O12 moved by -0.00146 0.01493 -0.00001; energy -164871.574076
O1 -0.00057 0.00492 0.02702
O2 0.00005 0.00191 0.00016
O3 -0.00015 0.00012 0.00083
O4 -0.00059 -0.01034 -0.00816
O5 0.00001 -0.00161 0.00105
O6 0.00004 0.00348 0.00321
O7 0.00056 0.00241 0.00247
O8 -0.00007 -0.00277 -0.00220
O9 -0.00152 0.03650 -0.00579
O10 -0.00011 0.00152 0.00104
O11 0.00021 0.00022 0.00024
O12 0.00885 -0.14372 -0.02409
O13 -0.00004 -0.00029 -0.00316
O14 0.00043 0.00384 0.00122
O15 0.00004 0.00253 0.00195
O16 0.00006 -0.00259 -0.00250
O17 -0.00010 0.00345 -0.00907
O18 -0.00004 0.00293 -0.00144
O19 -0.00014 0.00287 0.00091
O20 -0.00055 -0.00850 -0.01031
O21 -0.00001 0.00083 0.00121
O22 0.00014 0.00358 -0.00030
O23 0.00003 0.00265 0.00212
O24 -0.00011 -0.00248 0.00106
Na1 -0.00004 -0.00448 -0.00316
Na2 -0.00010 0.00226 -0.00171
Na3 -0.00016 -0.00105 -0.00098
Na4 0.00003 -0.00243 -0.00185
Na5 -0.00004 0.00063 0.00149
Na6 -0.00003 -0.00109 -0.00048
Na7 0.00011 0.00052 0.00053
Na8 -0.00005 -0.00079 0.00082
Na9 -0.00010 -0.00015 0.00014
Na10 0.00007 -0.00201 0.00088
Na11 -0.00002 -0.00406 0.00139
Na12 -0.00202 0.01116 0.00461
Fe1 -0.00210 0.06705 0.01417
Fe2 0.00010 0.00047 -0.00043
Fe3 -0.00003 0.01184 -0.00477
Fe4 -0.00021 -0.00223 -0.00303
Fe5 0.00009 -0.00027 0.00099
Fe6 -0.00008 -0.00168 -0.00260
Fe7 0.00001 -0.00011 -0.00107
Fe8 -0.00036 -0.00188 -0.00028
Fe9 0.00004 0.00194 0.00850
Fe10 -0.00001 -0.00158 -0.00094
Fe11 -0.00120 0.02764 0.01251
Fe12 0.00023 -0.00449 0.00066
Cu1 0.00015 -0.00320 0.00096
Cu2 -0.00001 -0.00093 0.00146
Cu3 -0.00033 -0.00092 -0.00133
Cu4 -0.00016 -0.00003 -0.00162
Cu5 -0.00016 -0.00115 -0.00065
Cu6 0.00001 0.00540 -0.00145
Cu7 0.00024 0.00101 0.00066
Cu8 -0.00005 0.00453 0.00086
Cu9 0.00005 -0.00016 -0.00171
Cu10 -0.00004 0.00047 -0.00081
Cu11 -0.00007 -0.00082 0.00191
Cu12 -0.00013 -0.00079 -0.00103

O12 moved by 0.00146 -0.01493 0.00001; energy -164871.574091
O1 0.00065 -0.00454 -0.02586
O2 0.00006 -0.00037 -0.00180
O3 -0.00014 -0.00324 -0.00124
O4 0.00071 0.01199 0.01032
O5 0.00007 0.00306 -0.00412
O6 0.00004 -0.00506 -0.00174
O7 0.00055 -0.00259 -0.00064
O8 -0.00002 0.00145 -0.00280
O9 0.00164 -0.03439 0.01012
O10 -0.00011 -0.00271 -0.00368
O11 0.00022 -0.00392 -0.00309
O12 -0.00936 0.14909 0.02743
O13 -0.00001 -0.00071 0.00262
O14 0.00046 -0.00556 -0.00064
O15 0.00009 -0.00170 0.00201
O16 0.00011 0.00620 0.00551
O17 -0.00003 -0.00458 0.01354
O18 -0.00005 -0.00021 -0.00053
O19 -0.00013 -0.00224 0.00091
O20 0.00081 0.01231 0.01614
O21 0.00000 0.00067 0.00092
O22 0.00014 -0.00203 0.00232
O23 0.00001 -0.00188 0.00335
O24 -0.00010 0.00018 0.00188
Na1 -0.00005 0.00581 0.00242
Na2 0.00017 -0.00694 -0.00051
Na3 -0.00016 -0.00084 0.00071
Na4 0.00001 0.00230 0.00390
Na5 -0.00004 -0.00142 0.00035
Na6 -0.00003 0.00034 0.00148
Na7 0.00011 -0.00216 0.00034
Na8 -0.00005 0.00094 0.00072
Na9 -0.00011 -0.00127 -0.00201
Na10 0.00009 0.00173 -0.00107
Na11 -0.00001 0.00466 -0.00134
Na12 0.00195 -0.01344 -0.00580
Fe1 0.00240 -0.06834 -0.02016
Fe2 0.00010 0.00399 0.00428
Fe3 -0.00014 -0.01128 0.00393
Fe4 -0.00024 0.00577 -0.00002
Fe5 0.00008 -0.00279 0.00312
Fe6 -0.00009 0.00492 0.00362
Fe7 0.00001 -0.00229 -0.00403
Fe8 -0.00031 0.00141 -0.00203
Fe9 0.00003 -0.00407 -0.01169
Fe10 -0.00002 0.00199 0.00043
Fe11 0.00104 -0.03139 -0.01715
Fe12 0.00019 0.00098 -0.00234
Cu1 0.00015 -0.00120 0.00156
Cu2 -0.00001 0.00043 -0.00027
Cu3 -0.00032 0.00143 0.00003
Cu4 -0.00016 -0.00031 -0.00077
Cu5 -0.00017 0.00053 0.00061
Cu6 0.00001 0.00073 -0.00217
Cu7 0.00024 0.00038 0.00095
Cu8 -0.00003 -0.00233 -0.00469
Cu9 0.00006 -0.00017 -0.00127
Cu10 -0.00004 0.00204 -0.00119
Cu11 -0.00006 -0.00102 0.00004
Cu12 -0.00014 0.00169 -0.00085

O12 moved by -0.00005 -0.00381 0.01451; energy -164871.574160
O1 -0.00003 0.02087 0.01885
O2 0.00005 0.00207 0.00053
O3 -0.00015 -0.00027 0.00070
O4 0.00014 -0.00603 0.02749
O5 0.00004 0.00142 0.00761
O6 0.00004 0.00207 -0.00069
O7 0.00055 0.00065 0.00021
O8 -0.00004 -0.00488 0.00533
O9 -0.00005 -0.01024 -0.02230
O10 -0.00011 0.00325 0.00007
O11 0.00021 0.00012 -0.00136
O12 -0.00046 0.01515 -0.14254
O13 -0.00003 -0.00228 0.00599
O14 0.00044 -0.00213 -0.00127
O15 0.00005 0.00039 0.00155
O16 0.00010 0.00287 0.00834
O17 -0.00011 -0.00818 0.01010
O18 -0.00004 0.00088 0.00024
O19 -0.00014 -0.00019 0.00145
O20 0.00027 -0.00339 0.03152
O21 -0.00001 0.00009 0.00688
O22 0.00012 -0.00104 0.00142
O23 0.00000 0.00005 0.00327
O24 -0.00010 -0.00277 0.00703
Na1 -0.00006 -0.00106 0.00403
Na2 -0.00001 -0.00157 0.00889
Na3 -0.00016 -0.00163 0.00001
Na4 0.00003 -0.00481 -0.00054
Na5 -0.00004 0.00415 -0.00036
Na6 -0.00003 -0.00221 -0.00169
Na7 0.00011 0.00067 -0.00052
Na8 -0.00005 0.00011 -0.00068
Na9 -0.00011 -0.00087 -0.00128
Na10 0.00009 0.00168 -0.00114
Na11 -0.00002 0.00260 0.00115
Na12 -0.00008 0.00145 0.01451
Fe1 0.00038 -0.01073 0.06129
Fe2 0.00010 -0.00020 0.00052
Fe3 -0.00009 -0.00008 -0.01853
Fe4 -0.00022 0.00133 0.00073
Fe5 0.00009 0.00100 -0.00867
Fe6 -0.00007 -0.00136 0.00102
Fe7 0.00002 0.00040 -0.01115
Fe8 -0.00027 0.00039 -0.00091
Fe9 0.00005 0.00313 -0.01560
Fe10 -0.00001 -0.00025 -0.00171
Fe11 -0.00008 0.00658 0.01248
Fe12 0.00019 -0.00077 -0.00234
Cu1 0.00015 -0.00275 0.00101
Cu2 -0.00001 -0.00139 0.00050
Cu3 -0.00032 0.00050 -0.00094
Cu4 -0.00016 -0.00035 -0.00072
Cu5 -0.00017 -0.00117 0.00005
Cu6 0.00001 0.00161 -0.00235
Cu7 0.00024 0.00082 0.00046
Cu8 0.00000 -0.00456 -0.00646
Cu9 0.00005 -0.00025 -0.00134
Cu10 -0.00004 0.00142 -0.00064
Cu11 -0.00007 -0.00043 0.00223
Cu12 -0.00014 0.00010 -0.00163

O12 moved by 0.00005 0.00381 -0.01451; energy -164871.574063
O1 0.00011 -0.02082 -0.01754
O2 0.00005 -0.00056 -0.00219
O3 -0.00014 -0.00287 -0.00114
O4 -0.00001 0.00782 -0.02580
O5 0.00004 0.00000 -0.01072
O6 0.00004 -0.00365 0.00217
O7 0.00056 -0.00083 0.00161
O8 -0.00004 0.00358 -0.01039
O9 0.00006 0.01324 0.02622
O10 -0.00010 -0.00446 -0.00272
O11 0.00021 -0.00381 -0.00149
O12 0.00039 -0.00910 0.14575
O13 -0.00002 0.00128 -0.00653
O14 0.00045 0.00046 0.00185
O15 0.00008 0.00051 0.00240
O16 0.00007 0.00077 -0.00530
O17 -0.00002 0.00701 -0.00566
O18 -0.00005 0.00182 -0.00221
O19 -0.00014 0.00079 0.00037
O20 -0.00001 0.00695 -0.02515
O21 -0.00001 0.00140 -0.00478
O22 0.00015 0.00260 0.00061
O23 0.00003 0.00072 0.00224
O24 -0.00010 0.00049 -0.00412
Na1 -0.00004 0.00235 -0.00484
Na2 0.00006 -0.00310 -0.01104
Na3 -0.00016 -0.00031 -0.00024
Na4 0.00002 0.00469 0.00260
Na5 -0.00004 -0.00499 0.00222
Na6 -0.00003 0.00148 0.00270
Na7 0.00011 -0.00233 0.00140
Na8 -0.00005 0.00005 0.00223
Na9 -0.00011 -0.00060 -0.00066
Na10 0.00007 -0.00196 0.00095
Na11 -0.00001 -0.00204 -0.00108
Na12 0.00020 -0.00373 -0.01611
Fe1 -0.00063 0.00848 -0.06685
Fe2 0.00009 0.00467 0.00337
Fe3 -0.00008 0.00076 0.01779
Fe4 -0.00024 0.00217 -0.00376
Fe5 0.00008 -0.00406 0.01285
Fe6 -0.00009 0.00460 0.00001
Fe7 0.00000 -0.00282 0.00608
Fe8 -0.00040 -0.00088 -0.00142
Fe9 0.00002 -0.00519 0.01235
Fe10 -0.00001 0.00068 0.00121
Fe11 -0.00006 -0.01055 -0.01678
Fe12 0.00022 -0.00273 0.00063
Cu1 0.00015 -0.00163 0.00154
Cu2 0.00000 0.00093 0.00067
Cu3 -0.00033 0.00002 -0.00037
Cu4 -0.00016 0.00000 -0.00165
Cu5 -0.00016 0.00054 -0.00007
Cu6 0.00002 0.00451 -0.00127
Cu7 0.00024 0.00054 0.00115
Cu8 -0.00008 0.00670 0.00258
Cu9 0.00005 -0.00009 -0.00163
Cu10 -0.00005 0.00110 -0.00137
Cu11 -0.00006 -0.00141 -0.00032
Cu12 -0.00013 0.00081 -0.00027

O13 moved by 0.01500 0.00000 0.00000; energy -164871.574427
O1 0.00006 0.00017 0.00071
O2 0.00006 0.00077 -0.00085
O3 -0.00012 -0.00156 -0.00023
O4 0.00009 0.00087 0.00106
O5 0.00021 0.00071 -0.00152
O6 0.00004 -0.00079 0.00074
O7 0.00056 -0.00008 0.00092
O8 0.00025 -0.00065 -0.00249
O9 0.00016 0.00143 0.00219
O10 -0.00010 -0.00061 -0.00133
O11 0.00022 -0.00183 -0.00143
O12 0.00005 0.00169 0.00195
O13 -0.10029 -0.00066 -0.00139
O14 0.00045 -0.00083 0.00031
O15 0.00006 0.00047 0.00199
O16 0.01747 0.00191 0.00141
O17 0.00651 -0.00062 0.00236
O18 0.00090 0.00136 -0.00099
O19 -0.00013 0.00031 0.00090
O20 0.00084 0.00178 0.00293
O21 0.00586 0.00065 0.00127
O22 0.00002 0.00086 0.00107
O23 0.00001 0.00042 0.00276
O24 0.00566 -0.00124 0.00133
Na1 -0.00005 0.00065 -0.00040
Na2 0.00003 -0.00275 -0.00077
Na3 -0.00016 -0.00098 -0.00011
Na4 0.00002 -0.00005 0.00103
Na5 -0.00004 -0.00041 0.00092
Na6 -0.00001 -0.00036 0.00051
Na7 0.00012 -0.00084 0.00043
Na8 0.00130 0.00019 0.00072
Na9 -0.00011 -0.00075 -0.00098
Na10 0.01351 -0.00172 -0.00158
Na11 0.00010 0.00028 0.00002
Na12 0.00007 -0.00132 -0.00092
Fe1 -0.00013 -0.00048 -0.00245
Fe2 0.00009 0.00223 0.00196
Fe3 -0.00008 0.00030 -0.00041
Fe4 -0.00023 0.00174 -0.00153
Fe5 -0.00017 -0.00153 0.00205
Fe6 -0.00008 0.00162 0.00051
Fe7 0.03414 0.00051 -0.00011
Fe8 -0.00034 -0.00026 -0.00119
Fe9 0.01288 -0.00094 -0.00158
Fe10 0.00001 0.00020 -0.00023
Fe11 0.00012 -0.00083 -0.00322
Fe12 0.00021 -0.00181 -0.00085
Cu1 0.00013 -0.00219 0.00128
Cu2 -0.00001 -0.00023 0.00059
Cu3 -0.00033 0.00026 -0.00066
Cu4 -0.00017 -0.00017 -0.00118
Cu5 -0.00016 -0.00032 -0.00001
Cu6 0.00077 0.00306 -0.00181
Cu7 0.00022 0.00067 0.00080
Cu8 -0.00027 0.00111 -0.00191
Cu9 0.00007 -0.00017 -0.00149
Cu10 -0.00002 0.00126 -0.00101
Cu11 -0.00008 -0.00091 0.00095
Cu12 -0.00013 0.00044 -0.00095

O13 moved by -0.01500 0.00000 0.00000; energy -164871.574428
O1 0.00002 0.00017 0.00072
O2 0.00005 0.00074 -0.00083
O3 -0.00017 -0.00158 -0.00022
O4 0.00004 0.00087 0.00107
O5 -0.00012 0.00072 -0.00151
O6 0.00004 -0.00079 0.00074
O7 0.00056 -0.00009 0.00091
O8 -0.00033 -0.00064 -0.00248
O9 -0.00016 0.00143 0.00218
O10 -0.00011 -0.00061 -0.00132
O11 0.00021 -0.00184 -0.00142
O12 -0.00011 0.00170 0.00195
O13 0.10023 -0.00282 -0.00268
O14 0.00045 -0.00082 0.00030
O15 0.00006 0.00046 0.00197
O16 -0.01729 0.00243 0.00126
O17 -0.00663 -0.00039 0.00194
O18 -0.00099 0.00134 -0.00100
O19 -0.00014 0.00029 0.00091
O20 -0.00059 0.00171 0.00301
O21 -0.00588 0.00071 0.00117
O22 0.00026 0.00079 0.00100
O23 0.00002 0.00038 0.00275
O24 -0.00587 -0.00114 0.00137
Na1 -0.00005 0.00065 -0.00040
Na2 0.00003 -0.00275 -0.00077
Na3 -0.00016 -0.00098 -0.00011
Na4 0.00002 -0.00005 0.00103
Na5 -0.00004 -0.00042 0.00092
Na6 -0.00004 -0.00035 0.00049
Na7 0.00011 -0.00085 0.00043
Na8 -0.00140 0.00008 0.00081
Na9 -0.00011 -0.00073 -0.00098
Na10 -0.01335 0.00055 0.00064
Na11 -0.00013 0.00025 -0.00002
Na12 0.00005 -0.00131 -0.00093
Fe1 -0.00012 -0.00048 -0.00245
Fe2 0.00010 0.00225 0.00194
Fe3 -0.00009 0.00030 -0.00042
Fe4 -0.00023 0.00174 -0.00152
Fe5 0.00034 -0.00156 0.00200
Fe6 -0.00008 0.00162 0.00051
Fe7 -0.03411 -0.00008 -0.00055
Fe8 -0.00034 -0.00026 -0.00117
Fe9 -0.01281 -0.00111 -0.00142
Fe10 -0.00003 0.00024 -0.00025
Fe11 -0.00025 -0.00089 -0.00326
Fe12 0.00021 -0.00174 -0.00084
Cu1 0.00017 -0.00219 0.00128
Cu2 -0.00001 -0.00023 0.00059
Cu3 -0.00032 0.00027 -0.00066
Cu4 -0.00014 -0.00017 -0.00118
Cu5 -0.00017 -0.00032 -0.00001
Cu6 -0.00074 0.00307 -0.00182
Cu7 0.00026 0.00067 0.00080
Cu8 0.00018 0.00113 -0.00189
Cu9 0.00004 -0.00017 -0.00149
Cu10 -0.00006 0.00127 -0.00101
Cu11 -0.00005 -0.00091 0.00095
Cu12 -0.00014 0.00046 -0.00095

O13 moved by -0.00146 0.01493 -0.00001; energy -164871.573768
O1 0.00004 -0.00008 -0.00082
O2 0.00005 0.00453 -0.00490
O3 -0.00015 0.00198 -0.00190
O4 0.00006 0.00060 -0.00030
O5 0.00003 -0.00006 -0.00381
O6 0.00004 -0.00108 0.00106
O7 0.00056 0.00084 0.00227
O8 -0.00007 -0.00348 -0.00347
O9 -0.00002 0.00086 0.00013
O10 -0.00011 0.00012 -0.00262
O11 0.00021 -0.00001 -0.00183
O12 -0.00004 0.00191 0.00014
O13 0.01105 -0.19026 -0.00079
O14 0.00050 -0.00201 0.00235
O15 0.00013 0.00191 0.00500
O16 -0.00190 0.04631 -0.00050
O17 -0.00081 -0.01028 -0.00412
O18 -0.00019 0.01851 -0.00171
O19 -0.00014 0.00710 -0.00001
O20 0.00006 0.00631 -0.00300
O21 -0.00061 -0.00936 -0.01236
O22 0.00054 0.00848 0.00890
O23 0.00007 0.00720 0.00473
O24 -0.00070 0.00184 0.02306
Na1 -0.00005 0.00155 -0.00002
Na2 0.00003 -0.00258 -0.00042
Na3 -0.00016 -0.00190 -0.00075
Na4 0.00002 0.00021 0.00166
Na5 -0.00004 0.00005 0.00091
Na6 -0.00003 -0.00072 0.00266
Na7 0.00011 -0.00131 -0.00058
Na8 -0.00012 0.00712 0.00126
Na9 -0.00009 -0.00253 -0.00166
Na10 -0.00234 0.01039 -0.00174
Na11 -0.00004 0.00344 -0.00271
Na12 0.00006 -0.00195 -0.00057
Fe1 -0.00012 -0.00051 -0.00003
Fe2 0.00010 -0.00063 0.00503
Fe3 -0.00009 0.00092 0.00197
Fe4 -0.00017 0.00212 -0.00414
Fe5 0.00012 0.00858 0.00458
Fe6 -0.00008 0.00070 0.00059
Fe7 -0.00346 0.06765 0.02400
Fe8 -0.00093 -0.00238 -0.00655
Fe9 -0.00093 0.05505 -0.02241
Fe10 0.00000 -0.00802 0.00646
Fe11 -0.00008 0.00040 0.00099
Fe12 0.00028 -0.01399 -0.00479
Cu1 0.00015 -0.00350 0.00107
Cu2 -0.00001 -0.00034 0.00070
Cu3 -0.00032 -0.00055 -0.00107
Cu4 -0.00015 0.00008 -0.00108
Cu5 -0.00017 -0.00116 -0.00013
Cu6 -0.00007 -0.00352 -0.00461
Cu7 0.00024 0.00108 0.00080
Cu8 -0.00001 -0.00134 -0.00213
Cu9 0.00005 0.00039 -0.00112
Cu10 -0.00004 -0.00124 -0.00132
Cu11 -0.00006 -0.00087 0.00091
Cu12 -0.00013 -0.00258 -0.00112

O13 moved by 0.00146 -0.01493 0.00001; energy -164871.573759
O1 0.00004 0.00044 0.00218
O2 0.00006 -0.00300 0.00326
O3 -0.00014 -0.00512 0.00146
O4 0.00007 0.00114 0.00236
O5 0.00006 0.00153 0.00067
O6 0.00005 -0.00049 0.00042
O7 0.00055 -0.00102 -0.00045
O8 -0.00002 0.00215 -0.00162
O9 0.00002 0.00201 0.00418
O10 -0.00011 -0.00130 -0.00004
O11 0.00022 -0.00366 -0.00103
O12 -0.00002 0.00150 0.00371
O13 -0.01067 0.18719 0.00208
O14 0.00039 0.00034 -0.00177
O15 -0.00001 -0.00099 -0.00105
O16 0.00194 -0.04178 0.00348
O17 0.00067 0.00910 0.00854
O18 0.00010 -0.01589 -0.00024
O19 -0.00013 -0.00653 0.00183
O20 0.00019 -0.00261 0.00878
O21 0.00060 0.01095 0.01433
O22 -0.00026 -0.00692 -0.00689
O23 -0.00003 -0.00644 0.00078
O24 0.00049 -0.00422 -0.02002
Na1 -0.00004 -0.00025 -0.00077
Na2 0.00003 -0.00291 -0.00111
Na3 -0.00015 -0.00005 0.00053
Na4 0.00002 -0.00034 0.00041
Na5 -0.00004 -0.00084 0.00096
Na6 -0.00002 -0.00005 -0.00165
Na7 0.00011 -0.00029 0.00147
Na8 -0.00001 -0.00809 0.00112
Na9 -0.00012 0.00106 -0.00030
Na10 0.00271 -0.01124 0.00091
Na11 0.00001 -0.00290 0.00276
Na12 0.00006 -0.00070 -0.00128
Fe1 -0.00013 -0.00047 -0.00477
Fe2 0.00009 0.00508 -0.00114
Fe3 -0.00009 -0.00034 -0.00267
Fe4 -0.00028 0.00136 0.00113
Fe5 0.00005 -0.01164 -0.00029
Fe6 -0.00008 0.00253 0.00044
Fe7 0.00291 -0.06996 -0.02789
Fe8 0.00025 0.00188 0.00422
Fe9 0.00109 -0.05421 0.01599
Fe10 -0.00002 0.00848 -0.00699
Fe11 -0.00006 -0.00211 -0.00733
Fe12 0.00013 0.01054 0.00310
Cu1 0.00015 -0.00087 0.00148
Cu2 -0.00001 -0.00013 0.00048
Cu3 -0.00032 0.00108 -0.00025
Cu4 -0.00016 -0.00043 -0.00129
Cu5 -0.00016 0.00052 0.00012
Cu6 0.00009 0.00961 0.00097
Cu7 0.00024 0.00027 0.00081
Cu8 -0.00007 0.00353 -0.00169
Cu9 0.00006 -0.00074 -0.00186
Cu10 -0.00004 0.00377 -0.00069
Cu11 -0.00006 -0.00096 0.00100
Cu12 -0.00014 0.00349 -0.00077

O13 moved by -0.00005 -0.00381 0.01451; energy -164871.573843
O1 0.00004 -0.00163 0.00750
O2 0.00006 -0.00539 -0.00025
O3 -0.00014 -0.00404 0.00000
O4 0.00007 0.00091 0.00799
O5 0.00004 -0.00217 0.00793
O6 0.00004 -0.00110 0.00249
O7 0.00056 0.00011 0.00237
O8 -0.00004 0.00218 0.00870
O9 0.00001 -0.00108 0.00979
O10 -0.00010 -0.00312 0.00021
O11 0.00022 -0.00324 -0.00039
O12 -0.00003 -0.00112 0.00789
O13 0.00067 0.04375 -0.16938
O14 0.00044 0.00136 0.00240
O15 0.00005 0.00118 0.00235
O16 0.00012 -0.01459 -0.02683
O17 0.00013 -0.01315 0.02780
O18 -0.00005 -0.00435 -0.00650
O19 -0.00013 -0.00123 -0.00052
O20 0.00009 -0.00998 0.00819
O21 0.00004 -0.00299 0.02903
O22 0.00023 0.00767 -0.00021
O23 0.00007 0.00048 0.00072
O24 -0.00017 0.02303 0.02423
Na1 -0.00004 0.00032 -0.00261
Na2 0.00003 -0.00309 -0.00206
Na3 -0.00016 -0.00107 -0.00028
Na4 0.00002 0.00138 -0.00065
Na5 -0.00004 -0.00315 -0.00149
Na6 -0.00003 0.00410 -0.00176
Na7 0.00011 -0.00684 -0.00058
Na8 -0.00013 -0.00352 0.01306
Na9 -0.00010 -0.00092 -0.00074
Na10 -0.00070 -0.00077 0.01503
Na11 0.00001 -0.00331 -0.00440
Na12 0.00006 0.00042 -0.00127
Fe1 -0.00012 0.00224 -0.01245
Fe2 0.00009 0.00575 -0.00014
Fe3 -0.00008 0.00240 -0.01321
Fe4 -0.00022 0.00091 -0.00383
Fe5 0.00008 -0.00270 -0.01920
Fe6 -0.00009 0.00293 -0.00175
Fe7 0.00008 -0.01273 0.06319
Fe8 -0.00048 -0.00188 -0.00159
Fe9 -0.00016 -0.01420 0.04120
Fe10 -0.00002 0.00492 0.00089
Fe11 -0.00004 0.00786 -0.01613
Fe12 0.00026 -0.00242 0.00629
Cu1 0.00015 -0.00131 0.00141
Cu2 0.00000 0.00052 0.00073
Cu3 -0.00033 0.00020 -0.00076
Cu4 -0.00015 0.00063 -0.00103
Cu5 -0.00017 0.00005 0.00002
Cu6 0.00002 0.00529 -0.00038
Cu7 0.00024 0.00087 0.00097
Cu8 -0.00006 0.00405 0.00049
Cu9 0.00006 -0.00029 -0.00181
Cu10 -0.00004 0.00193 -0.00100
Cu11 -0.00006 -0.00106 0.00066
Cu12 -0.00013 0.00100 -0.00027

O13 moved by 0.00005 0.00381 -0.01451; energy -164871.573873
O1 0.00004 0.00197 -0.00614
O2 0.00005 0.00691 -0.00143
O3 -0.00015 0.00091 -0.00045
O4 0.00006 0.00086 -0.00592
O5 0.00005 0.00361 -0.01103
O6 0.00004 -0.00049 -0.00103
O7 0.00055 -0.00030 -0.00056
O8 -0.00004 -0.00346 -0.01373
O9 -0.00001 0.00398 -0.00555
O10 -0.00011 0.00191 -0.00288
O11 0.00021 -0.00045 -0.00248
O12 -0.00003 0.00459 -0.00407
O13 -0.00072 -0.04949 0.17058
O14 0.00046 -0.00308 -0.00183
O15 0.00008 -0.00028 0.00161
O16 0.00005 0.01809 0.03028
O17 -0.00027 0.01225 -0.02398
O18 -0.00005 0.00716 0.00452
O19 -0.00014 0.00186 0.00233
O20 0.00016 0.01386 -0.00238
O21 -0.00006 0.00442 -0.02656
O22 0.00005 -0.00611 0.00230
O23 -0.00003 0.00031 0.00481
O24 -0.00004 -0.02499 -0.02119
Na1 -0.00005 0.00101 0.00184
Na2 0.00003 -0.00243 0.00052
Na3 -0.00016 -0.00088 0.00006
Na4 0.00002 -0.00148 0.00273
Na5 -0.00004 0.00232 0.00334
Na6 -0.00003 -0.00482 0.00277
Na7 0.00011 0.00519 0.00147
Na8 0.00002 0.00269 -0.01088
Na9 -0.00011 -0.00055 -0.00121
Na10 0.00087 0.00024 -0.01542
Na11 -0.00004 0.00394 0.00449
Na12 0.00006 -0.00311 -0.00058
Fe1 -0.00013 -0.00325 0.00768
Fe2 0.00010 -0.00127 0.00406
Fe3 -0.00009 -0.00183 0.01247
Fe4 -0.00023 0.00261 0.00081
Fe5 0.00008 -0.00043 0.02336
Fe6 -0.00008 0.00033 0.00279
Fe7 -0.00008 0.01176 -0.06734
Fe8 -0.00020 0.00139 -0.00078
Fe9 0.00025 0.01627 -0.04798
Fe10 -0.00001 -0.00451 -0.00135
Fe11 -0.00010 -0.00974 0.00990
Fe12 0.00016 -0.00113 -0.00804
Cu1 0.00015 -0.00307 0.00113
Cu2 -0.00001 -0.00099 0.00045
Cu3 -0.00031 0.00034 -0.00055
Cu4 -0.00016 -0.00098 -0.00134
Cu5 -0.00016 -0.00068 -0.00002
Cu6 0.00001 0.00083 -0.00322
Cu7 0.00024 0.00048 0.00064
Cu8 -0.00002 -0.00190 -0.00436
Cu9 0.00005 -0.00005 -0.00118
Cu10 -0.00004 0.00058 -0.00101
Cu11 -0.00007 -0.00076 0.00126
Cu12 -0.00014 -0.00009 -0.00162

O14 moved by 0.01500 0.00000 0.00000; energy -164871.574320
O1 0.00004 0.00013 0.00071
O2 0.00006 0.00075 -0.00074
O3 -0.00014 -0.00160 -0.00015
O4 0.00007 0.00085 0.00105
O5 0.00004 0.00072 -0.00152
O6 0.00911 -0.00086 0.00096
O7 0.00530 0.00013 0.00092
O8 -0.00004 -0.00067 -0.00250
O9 0.00075 0.00142 0.00213
O10 -0.00004 -0.00061 -0.00124
O11 0.00007 -0.00179 -0.00135
O12 0.00001 0.00168 0.00193
O13 -0.00002 -0.00044 -0.00029
O14 -0.11511 -0.00118 0.00050
O15 0.01038 0.00270 0.00279
O16 0.00008 0.00182 0.00147
O17 -0.00022 -0.00053 0.00212
O18 0.00006 0.00140 -0.00079
O19 -0.00018 0.00016 0.00108
O20 0.00012 0.00182 0.00290
O21 -0.00001 0.00077 0.00107
O22 0.00378 0.00003 0.00203
O23 -0.00105 0.00052 0.00374
O24 -0.00010 -0.00114 0.00145
Na1 0.00130 0.00066 -0.00032
Na2 0.00003 -0.00273 -0.00076
Na3 0.00003 -0.00102 -0.00019
Na4 0.00003 -0.00003 0.00100
Na5 -0.00004 -0.00040 0.00093
Na6 -0.00003 -0.00038 0.00048
Na7 0.00011 -0.00082 0.00044
Na8 -0.00005 0.00003 0.00074
Na9 -0.00029 -0.00051 -0.00087
Na10 0.00020 -0.00022 -0.00007
Na11 0.02021 0.00140 0.00190
Na12 0.00006 -0.00131 -0.00092
Fe1 -0.00009 -0.00045 -0.00242
Fe2 0.00007 0.00225 0.00183
Fe3 -0.00009 0.00031 -0.00041
Fe4 0.05982 0.00007 -0.00536
Fe5 0.00008 -0.00153 0.00205
Fe6 0.00063 0.00151 0.00030
Fe7 0.00001 -0.00124 -0.00252
Fe8 0.00521 -0.00129 -0.00256
Fe9 0.00005 -0.00108 -0.00154
Fe10 -0.00001 0.00028 -0.00043
Fe11 -0.00004 -0.00083 -0.00314
Fe12 0.00031 -0.00181 -0.00090
Cu1 0.00016 -0.00218 0.00128
Cu2 0.00003 -0.00023 0.00059
Cu3 -0.00026 0.00025 -0.00069
Cu4 -0.00017 -0.00017 -0.00118
Cu5 -0.00016 -0.00034 -0.00002
Cu6 0.00001 0.00307 -0.00180
Cu7 0.00024 0.00068 0.00080
Cu8 -0.00004 0.00112 -0.00191
Cu9 0.00005 -0.00018 -0.00150
Cu10 -0.00004 0.00132 -0.00101
Cu11 -0.00006 -0.00091 0.00096
Cu12 -0.00018 0.00063 -0.00096

O14 moved by -0.01500 0.00000 0.00000; energy -164871.574307
O1 0.00004 0.00022 0.00070
O2 0.00005 0.00079 -0.00096
O3 -0.00015 -0.00153 -0.00031
O4 0.00006 0.00088 0.00104
O5 0.00004 0.00074 -0.00157
O6 -0.00905 -0.00049 0.00016
O7 -0.00419 -0.00021 0.00107
O8 -0.00004 -0.00066 -0.00254
O9 -0.00075 0.00141 0.00220
O10 -0.00017 -0.00057 -0.00147
O11 0.00036 -0.00191 -0.00156
O12 -0.00007 0.00170 0.00194
O13 -0.00002 -0.00055 -0.00030
O14 0.11583 0.00320 0.00419
O15 -0.01021 -0.00222 0.00152
O16 0.00009 0.00176 0.00148
O17 0.00010 -0.00060 0.00220
O18 -0.00016 0.00134 -0.00121
O19 -0.00009 0.00046 0.00072
O20 0.00013 0.00180 0.00292
O21 -0.00001 0.00073 0.00102
O22 -0.00351 0.00154 -0.00011
O23 0.00109 0.00034 0.00177
O24 -0.00010 -0.00117 0.00144
Na1 -0.00139 0.00053 -0.00045
Na2 0.00003 -0.00276 -0.00077
Na3 -0.00034 -0.00091 -0.00002
Na4 0.00001 -0.00011 0.00105
Na5 -0.00004 -0.00040 0.00093
Na6 -0.00003 -0.00038 0.00054
Na7 0.00011 -0.00082 0.00044
Na8 -0.00005 0.00011 0.00082
Na9 0.00007 -0.00099 -0.00110
Na10 -0.00004 -0.00007 -0.00009
Na11 -0.02024 0.00017 -0.00064
Na12 0.00006 -0.00133 -0.00092
Fe1 -0.00015 -0.00051 -0.00245
Fe2 0.00013 0.00220 0.00212
Fe3 -0.00009 0.00027 -0.00035
Fe4 -0.06017 -0.00102 -0.00296
Fe5 0.00008 -0.00152 0.00212
Fe6 -0.00079 0.00173 0.00081
Fe7 0.00001 -0.00117 -0.00249
Fe8 -0.00588 0.00078 -0.00002
Fe9 0.00002 -0.00099 -0.00156
Fe10 -0.00002 0.00013 -0.00003
Fe11 -0.00010 -0.00083 -0.00323
Fe12 0.00011 -0.00179 -0.00071
Cu1 0.00015 -0.00219 0.00127
Cu2 -0.00004 -0.00024 0.00058
Cu3 -0.00039 0.00031 -0.00061
Cu4 -0.00015 -0.00017 -0.00119
Cu5 -0.00017 -0.00029 0.00001
Cu6 0.00001 0.00309 -0.00181
Cu7 0.00024 0.00067 0.00081
Cu8 -0.00004 0.00111 -0.00190
Cu9 0.00005 -0.00017 -0.00150
Cu10 -0.00004 0.00119 -0.00100
Cu11 -0.00006 -0.00091 0.00095
Cu12 -0.00009 0.00026 -0.00092

O14 moved by -0.00146 0.01493 -0.00001; energy -164871.573906
O1 0.00004 0.00303 -0.00287
O2 0.00005 0.00006 -0.00218
O3 -0.00015 -0.00215 -0.00129
O4 0.00007 0.00374 -0.00062
O5 0.00004 0.00090 -0.00321
O6 -0.00066 -0.01278 -0.01591
O7 0.00005 0.00596 0.02748
O8 -0.00004 0.00057 -0.00347
O9 -0.00002 0.01597 0.00338
O10 -0.00011 -0.00200 -0.00369
O11 0.00021 -0.00538 -0.00225
O12 -0.00003 0.00642 0.00183
O13 -0.00003 -0.00168 0.00169
O14 0.00917 -0.17108 -0.02531
O15 0.00267 0.02773 0.00225
O16 0.00009 0.00487 0.00477
O17 -0.00005 0.00574 0.01128
O18 -0.00007 0.00058 -0.00304
O19 -0.00011 0.00046 -0.00059
O20 0.00012 0.00653 0.00729
O21 -0.00001 0.00028 0.00072
O22 -0.00144 -0.00690 -0.00748
O23 0.00049 0.00347 -0.00226
O24 -0.00010 -0.00033 0.00173
Na1 -0.00027 0.01283 -0.00274
Na2 0.00003 -0.00418 -0.00060
Na3 -0.00015 -0.00462 -0.00309
Na4 0.00002 -0.00005 0.00346
Na5 -0.00004 -0.00154 0.00092
Na6 -0.00003 0.00028 0.00124
Na7 0.00011 -0.00164 0.00040
Na8 -0.00005 0.00118 0.00123
Na9 -0.00005 -0.00448 0.00077
Na10 0.00009 0.00300 -0.00223
Na11 -0.00109 0.01490 0.00269
Na12 0.00006 -0.00299 -0.00181
Fe1 -0.00014 -0.00673 0.00256
Fe2 0.00010 0.00343 0.00391
Fe3 -0.00009 -0.00161 0.00296
Fe4 -0.00737 0.08353 0.03229
Fe5 0.00008 -0.00195 0.00323
Fe6 -0.00018 0.01423 0.00359
Fe7 0.00001 -0.00136 -0.00373
Fe8 -0.00077 0.03321 -0.01051
Fe9 0.00002 -0.00393 -0.00928
Fe10 -0.00002 0.00033 0.00190
Fe11 -0.00010 -0.01010 -0.01012
Fe12 0.00018 -0.00228 0.00336
Cu1 0.00015 -0.00207 0.00127
Cu2 -0.00001 0.00023 0.00074
Cu3 -0.00040 -0.00225 -0.00319
Cu4 -0.00015 -0.00012 -0.00099
Cu5 -0.00016 0.00014 0.00034
Cu6 0.00001 0.00149 -0.00228
Cu7 0.00024 0.00097 0.00073
Cu8 -0.00003 -0.00092 -0.00330
Cu9 0.00005 -0.00017 -0.00138
Cu10 -0.00004 0.00118 -0.00092
Cu11 -0.00006 -0.00066 0.00116
Cu12 -0.00011 -0.00131 -0.00073

O14 moved by 0.00146 -0.01493 0.00001; energy -164871.573896
O1 0.00004 -0.00267 0.00422
O2 0.00005 0.00147 0.00053
O3 -0.00014 -0.00097 0.00086
O4 0.00006 -0.00198 0.00269
O5 0.00004 0.00054 0.00010
O6 0.00071 0.01112 0.01753
O7 0.00105 -0.00611 -0.02588
O8 -0.00004 -0.00188 -0.00157
O9 0.00002 -0.01299 0.00095
O10 -0.00011 0.00079 0.00106
O11 0.00022 0.00174 -0.00058
O12 -0.00004 -0.00298 0.00202
O13 -0.00002 0.00069 -0.00225
O14 -0.00900 0.16990 0.02623
O15 -0.00259 -0.02737 0.00173
O16 0.00008 -0.00124 -0.00177
O17 -0.00007 -0.00678 -0.00685
O18 -0.00003 0.00214 0.00107
O19 -0.00016 0.00015 0.00241
O20 0.00013 -0.00286 -0.00142
O21 -0.00001 0.00121 0.00137
O22 0.00174 0.00852 0.00949
O23 -0.00045 -0.00267 0.00778
O24 -0.00010 -0.00197 0.00117
Na1 0.00019 -0.01008 0.00104
Na2 0.00003 -0.00132 -0.00093
Na3 -0.00017 0.00267 0.00289
Na4 0.00002 -0.00005 -0.00139
Na5 -0.00004 0.00073 0.00093
Na6 -0.00003 -0.00102 -0.00023
Na7 0.00011 -0.00001 0.00048
Na8 -0.00005 -0.00103 0.00032
Na9 -0.00016 0.00301 -0.00274
Na10 0.00007 -0.00328 0.00203
Na11 0.00090 -0.01397 -0.00202
Na12 0.00006 0.00032 -0.00004
Fe1 -0.00011 0.00572 -0.00735
Fe2 0.00010 0.00103 -0.00003
Fe3 -0.00008 0.00219 -0.00370
Fe4 0.00786 -0.08033 -0.03700
Fe5 0.00008 -0.00111 0.00094
Fe6 0.00002 -0.01105 -0.00266
Fe7 0.00001 -0.00106 -0.00131
Fe8 0.00005 -0.03525 0.00987
Fe9 0.00005 0.00181 0.00609
Fe10 -0.00001 0.00009 -0.00239
Fe11 -0.00004 0.00830 0.00369
Fe12 0.00023 -0.00126 -0.00504
Cu1 0.00015 -0.00232 0.00128
Cu2 -0.00001 -0.00069 0.00044
Cu3 -0.00025 0.00277 0.00185
Cu4 -0.00016 -0.00022 -0.00138
Cu5 -0.00017 -0.00079 -0.00036
Cu6 0.00001 0.00465 -0.00134
Cu7 0.00024 0.00038 0.00088
Cu8 -0.00005 0.00312 -0.00053
Cu9 0.00006 -0.00018 -0.00160
Cu10 -0.00004 0.00134 -0.00109
Cu11 -0.00006 -0.00117 0.00075
Cu12 -0.00017 0.00221 -0.00117

O14 moved by -0.00005 -0.00381 0.01451; energy -164871.574007
O1 0.00004 -0.00321 0.00054
O2 0.00005 -0.00034 0.00368
O3 -0.00015 -0.00167 0.00367
O4 0.00006 -0.00008 0.00114
O5 0.00004 -0.00055 -0.00034
O6 0.00016 -0.00420 0.03034
O7 0.00102 0.02264 0.02135
O8 -0.00004 -0.00118 -0.00149
O9 -0.00002 0.00008 -0.00214
O10 -0.00011 -0.00209 0.00572
O11 0.00020 0.00271 0.00611
O12 -0.00003 0.00140 0.00064
O13 -0.00002 0.00181 0.00185
O14 -0.00039 0.01848 -0.15976
O15 -0.00241 -0.00802 -0.01924
O16 0.00009 0.00412 0.00271
O17 -0.00005 0.00693 0.00380
O18 -0.00004 -0.00082 0.00634
O19 -0.00014 -0.00403 0.00488
O20 0.00013 0.00339 0.00194
O21 -0.00001 0.00088 0.00265
O22 0.00250 -0.01094 0.02408
O23 0.00027 -0.01041 0.00640
O24 -0.00010 -0.00070 0.00275
Na1 0.00005 -0.00713 0.01294
Na2 0.00003 -0.00259 -0.00079
Na3 -0.00019 -0.00164 0.00251
Na4 0.00002 0.00305 -0.00058
Na5 -0.00004 -0.00029 0.00083
Na6 -0.00003 0.00037 -0.00075
Na7 0.00011 -0.00096 0.00027
Na8 -0.00005 -0.00047 -0.00114
Na9 -0.00008 0.00287 -0.00091
Na10 0.00007 -0.00319 -0.00486
Na11 0.00069 0.00208 0.01660
Na12 0.00006 -0.00147 -0.00070
Fe1 -0.00012 0.00141 -0.00056
Fe2 0.00010 0.00263 -0.00603
Fe3 -0.00008 0.00194 -0.00177
Fe4 -0.00059 0.00319 0.06646
Fe5 0.00008 -0.00107 -0.00005
Fe6 -0.00004 -0.00440 -0.01617
Fe7 0.00001 -0.00237 -0.00477
Fe8 -0.00071 -0.01140 0.02619
Fe9 0.00002 -0.00482 -0.00376
Fe10 -0.00002 0.00312 -0.00720
Fe11 -0.00007 -0.00340 0.00172
Fe12 0.00030 0.01061 -0.01374
Cu1 0.00015 -0.00284 0.00135
Cu2 0.00000 -0.00035 0.00062
Cu3 -0.00036 -0.00392 -0.00422
Cu4 -0.00015 0.00005 -0.00087
Cu5 -0.00017 -0.00257 -0.00093
Cu6 0.00001 0.00209 -0.00192
Cu7 0.00024 0.00096 0.00046
Cu8 -0.00004 0.00109 -0.00244
Cu9 0.00005 -0.00011 -0.00121
Cu10 -0.00004 0.00272 -0.00110
Cu11 -0.00006 -0.00117 0.00094
Cu12 -0.00013 0.00375 -0.00190

O14 moved by 0.00005 0.00381 -0.01451; energy -164871.573969
O1 0.00004 0.00357 0.00087
O2 0.00006 0.00187 -0.00534
O3 -0.00014 -0.00147 -0.00412
O4 0.00007 0.00181 0.00096
O5 0.00004 0.00201 -0.00275
O6 -0.00006 0.00277 -0.02933
O7 0.00011 -0.02312 -0.01965
O8 -0.00004 -0.00014 -0.00354
O9 0.00002 0.00273 0.00647
O10 -0.00011 0.00090 -0.00840
O11 0.00022 -0.00641 -0.00898
O12 -0.00003 0.00199 0.00323
O13 -0.00003 -0.00279 -0.00243
O14 0.00124 -0.01792 0.15928
O15 0.00254 0.00911 0.02308
O16 0.00008 -0.00051 0.00026
O17 -0.00008 -0.00797 0.00055
O18 -0.00005 0.00354 -0.00829
O19 -0.00013 0.00461 -0.00306
O20 0.00013 0.00024 0.00387
O21 -0.00001 0.00063 -0.00055
O22 -0.00219 0.01238 -0.02179
O23 -0.00023 0.01117 -0.00093
O24 -0.00010 -0.00160 0.00015
Na1 -0.00015 0.00941 -0.01421
Na2 0.00003 -0.00290 -0.00074
Na3 -0.00012 -0.00034 -0.00277
Na4 0.00002 -0.00318 0.00264
Na5 -0.00004 -0.00053 0.00103
Na6 -0.00003 -0.00112 0.00176
Na7 0.00011 -0.00068 0.00062
Na8 -0.00005 0.00061 0.00269
Na9 -0.00013 -0.00436 -0.00103
Na10 0.00009 0.00289 0.00464
Na11 -0.00071 -0.00106 -0.01623
Na12 0.00006 -0.00118 -0.00115
Fe1 -0.00013 -0.00237 -0.00431
Fe2 0.00010 0.00184 0.00995
Fe3 -0.00009 -0.00135 0.00101
Fe4 0.00014 -0.00093 -0.06976
Fe5 0.00008 -0.00199 0.00422
Fe6 -0.00012 0.00773 0.01724
Fe7 0.00001 -0.00006 -0.00026
Fe8 0.00000 0.00853 -0.02657
Fe9 0.00005 0.00271 0.00064
Fe10 -0.00001 -0.00267 0.00670
Fe11 -0.00007 0.00170 -0.00806
Fe12 0.00012 -0.01407 0.01203
Cu1 0.00015 -0.00153 0.00120
Cu2 -0.00001 -0.00012 0.00056
Cu3 -0.00029 0.00446 0.00291
Cu4 -0.00016 -0.00039 -0.00150
Cu5 -0.00016 0.00194 0.00092
Cu6 0.00001 0.00405 -0.00168
Cu7 0.00024 0.00038 0.00114
Cu8 -0.00004 0.00113 -0.00138
Cu9 0.00006 -0.00024 -0.00178
Cu10 -0.00005 -0.00019 -0.00091
Cu11 -0.00006 -0.00066 0.00097
Cu12 -0.00014 -0.00284 0.00001

O15 moved by 0.01500 0.00000 0.00000; energy -164871.574483
O1 0.00004 0.00006 0.00068
O2 0.00005 0.00073 -0.00060
O3 -0.00015 -0.00160 -0.00005
O4 0.00006 0.00083 0.00104
O5 0.00004 0.00068 -0.00151
O6 0.00085 -0.00161 0.00176
O7 0.00753 0.00045 0.00032
O8 -0.00004 -0.00068 -0.00249
O9 0.00002 0.00143 0.00210
O10 -0.00011 -0.00063 -0.00105
O11 0.00027 -0.00168 -0.00116
O12 -0.00003 0.00168 0.00190
O13 -0.00002 -0.00042 -0.00028
O14 0.01074 0.00298 -0.00137
O15 -0.09325 -0.00830 -0.00566
O16 0.00009 0.00185 0.00148
O17 -0.00007 -0.00048 0.00216
O18 -0.00025 0.00147 -0.00063
O19 -0.00022 0.00009 0.00126
O20 0.00013 0.00183 0.00291
O21 -0.00001 0.00078 0.00109
O22 -0.00239 0.00058 -0.00010
O23 0.00091 -0.00070 0.00495
O24 -0.00010 -0.00114 0.00147
Na1 0.00001 0.00080 -0.00028
Na2 0.00003 -0.00273 -0.00076
Na3 0.02847 -0.00229 -0.00130
Na4 0.00002 0.00006 0.00098
Na5 -0.00004 -0.00040 0.00093
Na6 -0.00003 -0.00036 0.00045
Na7 0.00011 -0.00082 0.00044
Na8 -0.00005 0.00001 0.00072
Na9 0.00068 0.00099 -0.00186
Na10 0.00002 -0.00029 -0.00008
Na11 0.00008 0.00021 0.00007
Na12 0.00006 -0.00132 -0.00092
Fe1 -0.00012 -0.00043 -0.00236
Fe2 0.00010 0.00226 0.00161
Fe3 -0.00009 0.00035 -0.00042
Fe4 0.01089 0.00183 0.00157
Fe5 0.00008 -0.00152 0.00202
Fe6 0.00042 0.00141 -0.00012
Fe7 0.00001 -0.00126 -0.00254
Fe8 0.03514 0.00589 0.00641
Fe9 0.00003 -0.00111 -0.00155
Fe10 -0.00001 0.00032 -0.00064
Fe11 -0.00007 -0.00088 -0.00313
Fe12 0.00062 -0.00212 -0.00168
Cu1 0.00015 -0.00220 0.00129
Cu2 0.00000 -0.00023 0.00062
Cu3 -0.00028 0.00011 -0.00082
Cu4 -0.00015 -0.00017 -0.00117
Cu5 -0.00018 -0.00040 -0.00004
Cu6 0.00001 0.00305 -0.00179
Cu7 0.00024 0.00068 0.00078
Cu8 -0.00004 0.00113 -0.00193
Cu9 0.00006 -0.00018 -0.00148
Cu10 -0.00005 0.00137 -0.00101
Cu11 -0.00006 -0.00093 0.00095
Cu12 -0.00012 0.00091 -0.00108

O15 moved by -0.01500 0.00000 0.00000; energy -164871.574481
O1 0.00004 0.00027 0.00071
O2 0.00006 0.00080 -0.00104
O3 -0.00014 -0.00153 -0.00038
O4 0.00007 0.00090 0.00104
O5 0.00004 0.00076 -0.00159
O6 -0.00077 -0.00004 -0.00021
O7 -0.00646 -0.00054 0.00139
O8 -0.00004 -0.00064 -0.00255
O9 -0.00002 0.00144 0.00222
O10 -0.00010 -0.00057 -0.00159
O11 0.00015 -0.00198 -0.00167
O12 -0.00004 0.00172 0.00195
O13 -0.00002 -0.00056 -0.00029
O14 -0.00985 -0.00433 0.00176
O15 0.09287 0.00825 0.00816
O16 0.00008 0.00176 0.00149
O17 -0.00006 -0.00057 0.00221
O18 0.00015 0.00125 -0.00130
O19 -0.00005 0.00049 0.00059
O20 0.00012 0.00181 0.00292
O21 -0.00001 0.00072 0.00101
O22 0.00272 0.00117 0.00226
O23 -0.00086 0.00136 0.00069
O24 -0.00010 -0.00116 0.00144
Na1 -0.00010 0.00052 -0.00051
Na2 0.00002 -0.00277 -0.00077
Na3 -0.02880 -0.00098 -0.00048
Na4 0.00002 -0.00016 0.00108
Na5 -0.00004 -0.00041 0.00093
Na6 -0.00003 -0.00038 0.00056
Na7 0.00011 -0.00082 0.00044
Na8 -0.00005 0.00013 0.00083
Na9 -0.00088 -0.00232 -0.00016
Na10 0.00014 -0.00001 -0.00010
Na11 -0.00012 0.00034 -0.00003
Na12 0.00006 -0.00133 -0.00092
Fe1 -0.00012 -0.00054 -0.00247
Fe2 0.00010 0.00220 0.00226
Fe3 -0.00009 0.00024 -0.00034
Fe4 -0.01134 0.00154 -0.00424
Fe5 0.00008 -0.00153 0.00214
Fe6 -0.00058 0.00181 0.00107
Fe7 0.00001 -0.00117 -0.00250
Fe8 -0.03536 -0.00454 -0.00595
Fe9 0.00004 -0.00101 -0.00159
Fe10 -0.00001 0.00012 0.00011
Fe11 -0.00007 -0.00085 -0.00323
Fe12 -0.00021 -0.00142 -0.00013
Cu1 0.00015 -0.00218 0.00127
Cu2 -0.00002 -0.00024 0.00056
Cu3 -0.00037 0.00041 -0.00052
Cu4 -0.00016 -0.00017 -0.00120
Cu5 -0.00015 -0.00025 0.00003
Cu6 0.00001 0.00309 -0.00182
Cu7 0.00024 0.00067 0.00083
Cu8 -0.00004 0.00109 -0.00189
Cu9 0.00005 -0.00017 -0.00151
Cu10 -0.00004 0.00116 -0.00100
Cu11 -0.00007 -0.00090 0.00095
Cu12 -0.00015 0.00003 -0.00083

O15 moved by -0.00146 0.01493 -0.00001; energy -164871.574050
O1 0.00004 0.00286 0.00017
O2 0.00005 0.00032 -0.00207
O3 -0.00014 -0.00403 -0.00217
O4 0.00007 0.00291 0.00084
O5 0.00004 0.00181 -0.00197
O6 0.00002 0.00449 -0.01157
O7 -0.00036 -0.01155 -0.01612
O8 -0.00004 0.00045 -0.00260
O9 0.00001 0.00631 0.00329
O10 -0.00011 -0.00012 -0.00593
O11 0.00022 -0.00559 -0.00730
O12 -0.00003 0.00385 0.00242
O13 -0.00002 0.00094 0.00084
O14 0.00191 0.02687 -0.00100
O15 0.00087 -0.15593 0.00651
O16 0.00009 0.00432 0.00262
O17 -0.00006 0.00326 0.00484
O18 -0.00008 -0.00102 0.00127
O19 -0.00016 -0.00313 0.00056
O20 0.00013 0.00439 0.00468
O21 -0.00001 0.00131 0.00111
O22 0.00051 -0.00652 0.01760
O23 -0.00086 -0.00522 -0.00322
O24 -0.00010 -0.00028 0.00161
Na1 -0.00005 -0.00423 0.00070
Na2 0.00003 -0.00233 0.00013
Na3 -0.00329 0.01647 0.00882
Na4 0.00002 -0.00196 0.00217
Na5 -0.00004 -0.00120 0.00068
Na6 -0.00003 -0.00084 0.00092
Na7 0.00011 -0.00155 0.00046
Na8 -0.00005 -0.00017 0.00023
Na9 0.00086 0.00949 -0.00488
Na10 0.00007 -0.00182 -0.00299
Na11 0.00004 -0.00457 -0.00387
Na12 0.00006 -0.00115 -0.00177
Fe1 -0.00013 -0.00343 -0.00190
Fe2 0.00010 0.00335 0.00670
Fe3 -0.00009 -0.00148 0.00045
Fe4 -0.00107 0.06398 -0.01498
Fe5 0.00008 -0.00242 0.00235
Fe6 -0.00013 0.00394 0.01243
Fe7 0.00001 -0.00252 -0.00290
Fe8 0.00203 0.04752 0.01748
Fe9 0.00002 -0.00377 -0.00421
Fe10 -0.00002 0.00257 0.00009
Fe11 -0.00008 -0.00453 -0.00551
Fe12 0.00007 0.01049 -0.00423
Cu1 0.00015 -0.00073 0.00168
Cu2 -0.00001 0.00071 0.00077
Cu3 -0.00032 0.00414 0.00265
Cu4 -0.00016 -0.00046 -0.00101
Cu5 -0.00016 0.00175 0.00100
Cu6 0.00001 0.00200 -0.00188
Cu7 0.00024 0.00030 0.00087
Cu8 -0.00004 -0.00003 -0.00265
Cu9 0.00005 -0.00039 -0.00162
Cu10 -0.00004 0.00253 -0.00082
Cu11 -0.00007 -0.00059 0.00125
Cu12 -0.00016 0.00027 -0.00095

O15 moved by 0.00146 -0.01493 0.00001; energy -164871.574001
O1 0.00004 -0.00249 0.00122
O2 0.00005 0.00122 0.00040
O3 -0.00015 0.00091 0.00173
O4 0.00006 -0.00114 0.00127
O5 0.00004 -0.00035 -0.00111
O6 0.00005 -0.00600 0.01295
O7 0.00144 0.01114 0.01797
O8 -0.00004 -0.00177 -0.00243
O9 -0.00001 -0.00340 0.00102
O10 -0.00011 -0.00108 0.00328
O11 0.00021 0.00189 0.00444
O12 -0.00004 -0.00038 0.00143
O13 -0.00003 -0.00195 -0.00142
O14 -0.00097 -0.02799 0.00168
O15 -0.00082 0.15358 0.00011
O16 0.00008 -0.00073 0.00036
O17 -0.00007 -0.00432 -0.00046
O18 -0.00001 0.00376 -0.00328
O19 -0.00011 0.00378 0.00124
O20 0.00013 -0.00076 0.00112
O21 -0.00001 0.00018 0.00099
O22 -0.00002 0.00793 -0.01570
O23 0.00091 0.00618 0.00873
O24 -0.00010 -0.00203 0.00130
Na1 -0.00004 0.00551 -0.00148
Na2 0.00003 -0.00319 -0.00171
Na3 0.00325 -0.01879 -0.00974
Na4 0.00002 0.00183 -0.00011
Na5 -0.00004 0.00040 0.00116
Na6 -0.00003 0.00009 0.00008
Na7 0.00011 -0.00008 0.00042
Na8 -0.00005 0.00031 0.00134
Na9 -0.00118 -0.01198 0.00382
Na10 0.00009 0.00155 0.00280
Na11 -0.00008 0.00514 0.00387
Na12 0.00006 -0.00154 -0.00004
Fe1 -0.00012 0.00240 -0.00293
Fe2 0.00010 0.00111 -0.00281
Fe3 -0.00008 0.00205 -0.00123
Fe4 0.00054 -0.05612 0.00841
Fe5 0.00008 -0.00064 0.00180
Fe6 -0.00004 -0.00065 -0.01139
Fe7 0.00001 0.00012 -0.00215
Fe8 -0.00295 -0.04801 -0.01917
Fe9 0.00004 0.00169 0.00106
Fe10 -0.00001 -0.00217 -0.00057
Fe11 -0.00006 0.00278 -0.00084
Fe12 0.00033 -0.01411 0.00269
Cu1 0.00015 -0.00366 0.00086
Cu2 0.00000 -0.00119 0.00041
Cu3 -0.00033 -0.00361 -0.00395
Cu4 -0.00015 0.00011 -0.00137
Cu5 -0.00017 -0.00237 -0.00103
Cu6 0.00001 0.00415 -0.00172
Cu7 0.00024 0.00106 0.00074
Cu8 -0.00005 0.00227 -0.00117
Cu9 0.00005 0.00005 -0.00136
Cu10 -0.00005 -0.00002 -0.00119
Cu11 -0.00006 -0.00125 0.00068
Cu12 -0.00012 0.00060 -0.00092

O15 moved by -0.00005 -0.00381 0.01451; energy -164871.574046
O1 0.00004 -0.00195 0.00085
O2 0.00005 -0.00017 0.00383
O3 -0.00015 -0.00205 0.00357
O4 0.00006 -0.00007 0.00137
O5 0.00004 -0.00020 -0.00058
O6 0.00016 -0.00799 0.00777
O7 -0.00013 -0.00675 0.03354
O8 -0.00004 -0.00112 -0.00174
O9 0.00000 -0.00056 0.00068
O10 -0.00010 -0.00248 0.00438
O11 0.00019 0.00021 0.00635
O12 -0.00003 0.00114 0.00138
O13 -0.00001 0.00207 0.00056
O14 0.00038 -0.00771 -0.02017
O15 -0.00429 0.04071 -0.14883
O16 0.00009 0.00286 0.00121
O17 -0.00006 0.00081 0.00034
O18 -0.00010 0.00077 0.00611
O19 -0.00014 -0.00409 0.00623
O20 0.00013 0.00164 0.00208
O21 -0.00001 0.00123 0.00220
O22 -0.00086 0.01436 0.01576
O23 0.00077 -0.01061 0.01959
O24 -0.00010 -0.00074 0.00212
Na1 -0.00004 0.00386 0.00037
Na2 0.00003 -0.00257 -0.00118
Na3 -0.00077 0.00381 0.02140
Na4 0.00002 0.00197 0.00010
Na5 -0.00004 -0.00019 0.00094
Na6 -0.00003 0.00006 -0.00064
Na7 0.00011 -0.00080 0.00040
Na8 -0.00005 -0.00094 -0.00099
Na9 -0.00147 -0.00753 0.01187
Na10 0.00001 -0.00373 -0.00111
Na11 0.00007 -0.00118 0.00476
Na12 0.00006 -0.00160 -0.00055
Fe1 -0.00012 0.00104 -0.00212
Fe2 0.00010 0.00335 -0.00566
Fe3 -0.00009 0.00153 -0.00157
Fe4 0.00002 -0.01780 0.03751
Fe5 0.00008 -0.00134 0.00057
Fe6 -0.00013 0.00654 -0.01307
Fe7 0.00001 -0.00242 -0.00353
Fe8 0.00677 -0.00551 0.04209
Fe9 0.00003 -0.00264 -0.00054
Fe10 -0.00002 0.00280 -0.00783
Fe11 -0.00006 -0.00045 -0.00063
Fe12 0.00021 0.00196 -0.01593
Cu1 0.00015 -0.00272 0.00141
Cu2 0.00000 -0.00051 0.00144
Cu3 -0.00039 -0.00618 -0.00642
Cu4 -0.00016 0.00004 -0.00092
Cu5 -0.00017 -0.00222 -0.00108
Cu6 0.00001 0.00258 -0.00170
Cu7 0.00024 0.00100 0.00038
Cu8 -0.00004 0.00186 -0.00233
Cu9 0.00005 0.00001 -0.00118
Cu10 -0.00004 0.00319 -0.00115
Cu11 -0.00006 -0.00151 0.00103
Cu12 -0.00013 0.00692 -0.00263

O15 moved by 0.00005 0.00381 -0.01451; energy -164871.573957
O1 0.00004 0.00231 0.00055
O2 0.00006 0.00170 -0.00551
O3 -0.00014 -0.00109 -0.00403
O4 0.00007 0.00181 0.00072
O5 0.00004 0.00166 -0.00252
O6 -0.00007 0.00650 -0.00632
O7 0.00128 0.00670 -0.03231
O8 -0.00004 -0.00020 -0.00329
O9 0.00001 0.00343 0.00365
O10 -0.00011 0.00130 -0.00708
O11 0.00024 -0.00390 -0.00928
O12 -0.00003 0.00228 0.00249
O13 -0.00003 -0.00306 -0.00114
O14 0.00046 0.00590 0.02121
O15 0.00423 -0.04337 0.15399
O16 0.00008 0.00075 0.00177
O17 -0.00006 -0.00187 0.00403
O18 0.00001 0.00196 -0.00810
O19 -0.00013 0.00470 -0.00442
O20 0.00013 0.00200 0.00375
O21 -0.00001 0.00027 -0.00010
O22 0.00116 -0.01268 -0.01376
O23 -0.00070 0.01144 -0.01398
O24 -0.00010 -0.00157 0.00078
Na1 -0.00005 -0.00257 -0.00118
Na2 0.00003 -0.00292 -0.00035
Na3 0.00046 -0.00626 -0.02191
Na4 0.00002 -0.00210 0.00196
Na5 -0.00004 -0.00062 0.00091
Na6 -0.00003 -0.00081 0.00166
Na7 0.00011 -0.00084 0.00049
Na8 -0.00005 0.00109 0.00255
Na9 0.00116 0.00476 -0.01289
Na10 0.00014 0.00345 0.00092
Na11 -0.00010 0.00178 -0.00472
Na12 0.00006 -0.00105 -0.00129
Fe1 -0.00013 -0.00203 -0.00273
Fe2 0.00010 0.00110 0.00961
Fe3 -0.00009 -0.00095 0.00081
Fe4 -0.00071 0.02529 -0.04323
Fe5 0.00008 -0.00172 0.00360
Fe6 -0.00003 -0.00338 0.01420
Fe7 0.00001 0.00000 -0.00150
Fe8 -0.00702 0.00619 -0.04367
Fe9 0.00004 0.00054 -0.00261
Fe10 -0.00001 -0.00238 0.00736
Fe11 -0.00007 -0.00128 -0.00574
Fe12 0.00021 -0.00555 0.01430
Cu1 0.00015 -0.00165 0.00115
Cu2 -0.00002 0.00005 -0.00026
Cu3 -0.00026 0.00679 0.00517
Cu4 -0.00015 -0.00039 -0.00145
Cu5 -0.00016 0.00160 0.00108
Cu6 0.00001 0.00356 -0.00191
Cu7 0.00024 0.00035 0.00123
Cu8 -0.00004 0.00036 -0.00149
Cu9 0.00006 -0.00036 -0.00180
Cu10 -0.00005 -0.00067 -0.00086
Cu11 -0.00006 -0.00032 0.00088
Cu12 -0.00015 -0.00601 0.00074

O16 moved by 0.01500 0.00000 0.00000; energy -164871.574367
O1 0.00006 0.00018 0.00067
O2 0.00007 0.00079 -0.00083
O3 0.00012 -0.00155 -0.00022
O4 0.00008 0.00087 0.00102
O5 0.00014 0.00073 -0.00158
O6 0.00004 -0.00078 0.00073
O7 0.00055 -0.00009 0.00091
O8 0.00014 -0.00067 -0.00255
O9 0.00021 0.00144 0.00215
O10 -0.00010 -0.00059 -0.00133
O11 0.00019 -0.00183 -0.00143
O12 0.00010 0.00171 0.00191
O13 0.01735 -0.00107 -0.00007
O14 0.00044 -0.00084 0.00029
O15 0.00006 0.00046 0.00198
O16 -0.10836 0.00364 0.00327
O17 0.00533 -0.00054 0.00219
O18 -0.00002 0.00136 -0.00097
O19 -0.00061 0.00031 0.00091
O20 0.00515 0.00182 0.00292
O21 0.00074 0.00084 0.00093
O22 0.00014 0.00078 0.00103
O23 0.00014 0.00039 0.00276
O24 0.00643 -0.00128 0.00162
Na1 -0.00005 0.00065 -0.00039
Na2 0.00003 -0.00274 -0.00076
Na3 -0.00016 -0.00098 -0.00011
Na4 0.00002 -0.00007 0.00104
Na5 -0.00004 -0.00040 0.00094
Na6 -0.00002 -0.00039 0.00051
Na7 0.00035 -0.00079 0.00048
Na8 -0.00002 0.00005 0.00076
Na9 -0.00010 -0.00074 -0.00098
Na10 0.00012 -0.00015 -0.00012
Na11 -0.00004 0.00029 0.00003
Na12 0.00013 -0.00133 -0.00092
Fe1 -0.00011 -0.00049 -0.00238
Fe2 0.00007 0.00222 0.00195
Fe3 -0.00010 0.00029 -0.00033
Fe4 -0.00023 0.00174 -0.00151
Fe5 0.00021 -0.00150 0.00217
Fe6 -0.00008 0.00161 0.00052
Fe7 0.00935 -0.00098 -0.00282
Fe8 -0.00033 -0.00025 -0.00118
Fe9 0.05666 -0.00210 -0.00329
Fe10 0.00003 0.00020 -0.00026
Fe11 -0.00015 -0.00087 -0.00313
Fe12 0.00020 -0.00175 -0.00086
Cu1 -0.00023 -0.00219 0.00127
Cu2 0.00001 -0.00024 0.00059
Cu3 -0.00033 0.00027 -0.00066
Cu4 -0.00031 -0.00018 -0.00118
Cu5 -0.00002 -0.00032 -0.00001
Cu6 0.00502 0.00272 -0.00196
Cu7 -0.00028 0.00066 0.00081
Cu8 0.00060 0.00108 -0.00190
Cu9 0.00171 -0.00019 -0.00150
Cu10 0.00067 0.00125 -0.00100
Cu11 -0.00039 -0.00091 0.00095
Cu12 -0.00057 0.00045 -0.00095

O16 moved by -0.01500 0.00000 0.00000; energy -164871.574365
O1 0.00002 0.00018 0.00067
O2 0.00004 0.00076 -0.00082
O3 -0.00041 -0.00157 -0.00021
O4 0.00005 0.00088 0.00102
O5 -0.00005 0.00073 -0.00156
O6 0.00004 -0.00080 0.00073
O7 0.00056 -0.00010 0.00090
O8 -0.00023 -0.00065 -0.00253
O9 -0.00020 0.00144 0.00211
O10 -0.00012 -0.00061 -0.00133
O11 0.00024 -0.00185 -0.00143
O12 -0.00017 0.00173 0.00189
O13 -0.01741 -0.00062 -0.00013
O14 0.00045 -0.00085 0.00028
O15 0.00006 0.00045 0.00197
O16 0.10849 0.00446 0.00535
O17 -0.00546 -0.00042 0.00229
O18 -0.00008 0.00134 -0.00097
O19 0.00034 0.00031 0.00091
O20 -0.00490 0.00204 0.00258
O21 -0.00075 0.00078 0.00104
O22 0.00014 0.00076 0.00102
O23 -0.00010 0.00037 0.00276
O24 -0.00664 -0.00111 0.00141
Na1 -0.00005 0.00066 -0.00038
Na2 0.00003 -0.00276 -0.00077
Na3 -0.00016 -0.00097 -0.00011
Na4 0.00002 -0.00006 0.00104
Na5 -0.00003 -0.00041 0.00093
Na6 -0.00003 -0.00037 0.00050
Na7 -0.00012 -0.00083 0.00045
Na8 -0.00008 0.00008 0.00076
Na9 -0.00011 -0.00073 -0.00098
Na10 0.00003 -0.00012 -0.00009
Na11 0.00002 0.00030 0.00004
Na12 -0.00001 -0.00135 -0.00093
Fe1 -0.00014 -0.00051 -0.00237
Fe2 0.00013 0.00224 0.00195
Fe3 -0.00007 0.00028 -0.00035
Fe4 -0.00023 0.00176 -0.00150
Fe5 -0.00005 -0.00155 0.00211
Fe6 -0.00008 0.00163 0.00052
Fe7 -0.00934 -0.00134 -0.00258
Fe8 -0.00034 -0.00024 -0.00116
Fe9 -0.05661 -0.00355 -0.00515
Fe10 -0.00006 0.00022 -0.00027
Fe11 0.00001 -0.00089 -0.00313
Fe12 0.00022 -0.00174 -0.00086
Cu1 0.00053 -0.00218 0.00126
Cu2 -0.00002 -0.00024 0.00059
Cu3 -0.00032 0.00028 -0.00066
Cu4 0.00000 -0.00017 -0.00118
Cu5 -0.00031 -0.00032 0.00000
Cu6 -0.00499 0.00284 -0.00191
Cu7 0.00076 0.00068 0.00082
Cu8 -0.00068 0.00107 -0.00193
Cu9 -0.00161 -0.00021 -0.00151
Cu10 -0.00075 0.00125 -0.00100
Cu11 0.00026 -0.00091 0.00095
Cu12 0.00030 0.00046 -0.00094

O16 moved by -0.00146 0.01493 -0.00001; energy -164871.573546
O1 0.00004 0.00058 -0.00049
O2 0.00005 0.00590 -0.00189
O3 -0.00018 0.00193 -0.00166
O4 0.00006 -0.00224 -0.00174
O5 0.00004 0.00236 -0.00706
O6 0.00004 0.00121 0.00204
O7 0.00057 0.00259 0.00305
O8 -0.00006 -0.00396 -0.00984
O9 -0.00001 -0.00154 0.00517
O10 -0.00011 0.00239 -0.00178
O11 0.00020 0.00143 -0.00101
O12 -0.00005 -0.00264 0.00184
O13 -0.00191 0.04306 -0.00546
O14 0.00047 0.00221 0.00346
O15 0.00011 0.00296 0.00372
O16 0.00982 -0.23930 -0.02631
O17 -0.00073 0.00335 0.03317
O18 -0.00006 0.00863 -0.00049
O19 -0.00009 0.00293 0.00171
O20 -0.00045 -0.01186 -0.00088
O21 -0.00007 0.00696 -0.01207
O22 0.00032 0.00677 0.00347
O23 0.00004 0.00535 0.00416
O24 -0.00077 -0.01113 -0.01431
Na1 -0.00004 -0.00059 -0.00186
Na2 0.00003 0.00009 0.00025
Na3 -0.00016 -0.00248 -0.00094
Na4 0.00002 -0.00180 0.00119
Na5 -0.00004 0.00319 0.00276
Na6 -0.00003 -0.00373 0.00183
Na7 0.00009 0.00533 0.00136
Na8 -0.00005 -0.00656 0.00232
Na9 -0.00009 -0.00260 -0.00157
Na10 0.00003 -0.00700 -0.00402
Na11 0.00001 -0.00291 -0.00364
Na12 0.00005 0.00138 0.00048
Fe1 -0.00012 0.00178 -0.00232
Fe2 0.00011 -0.00238 0.00355
Fe3 -0.00008 0.00058 0.00570
Fe4 -0.00018 -0.00091 -0.00477
Fe5 0.00007 -0.00120 0.01653
Fe6 -0.00007 -0.00162 -0.00048
Fe7 -0.00073 0.04711 -0.01014
Fe8 -0.00071 -0.00295 -0.00384
Fe9 -0.00444 0.05423 0.00584
Fe10 -0.00001 -0.00562 0.00173
Fe11 -0.00001 0.01219 -0.00913
Fe12 0.00026 -0.00852 -0.00256
Cu1 0.00019 -0.00386 0.00264
Cu2 -0.00001 -0.00110 0.00070
Cu3 -0.00032 -0.00147 -0.00145
Cu4 -0.00014 -0.00043 -0.00167
Cu5 -0.00017 -0.00150 -0.00063
Cu6 -0.00045 0.09526 0.03077
Cu7 0.00029 0.00145 0.00052
Cu8 -0.00014 0.00765 -0.00369
Cu9 -0.00011 0.00521 0.00160
Cu10 -0.00011 -0.00075 -0.00238
Cu11 -0.00004 -0.00159 0.00036
Cu12 -0.00008 -0.00182 -0.00175

O16 moved by 0.00146 -0.01493 0.00001; energy -164871.573240
O1 0.00004 -0.00024 0.00189
O2 0.00006 -0.00442 0.00027
O3 -0.00011 -0.00512 0.00132
O4 0.00007 0.00403 0.00387
O5 0.00005 -0.00092 0.00402
O6 0.00004 -0.00281 -0.00058
O7 0.00055 -0.00280 -0.00125
O8 -0.00002 0.00268 0.00489
O9 0.00002 0.00442 -0.00090
O10 -0.00010 -0.00363 -0.00085
O11 0.00023 -0.00516 -0.00183
O12 -0.00001 0.00613 0.00201
O13 0.00200 -0.04502 0.00501
O14 0.00042 -0.00391 -0.00291
O15 0.00002 -0.00210 0.00021
O16 -0.01053 0.23856 0.02350
O17 0.00060 -0.00433 -0.02918
O18 -0.00003 -0.00597 -0.00151
O19 -0.00018 -0.00222 0.00009
O20 0.00069 0.01549 0.00658
O21 0.00006 -0.00558 0.01438
O22 -0.00004 -0.00524 -0.00149
O23 -0.00001 -0.00467 0.00128
O24 0.00057 0.00903 0.01731
Na1 -0.00005 0.00191 0.00108
Na2 0.00003 -0.00563 -0.00182
Na3 -0.00015 0.00056 0.00072
Na4 0.00002 0.00170 0.00087
Na5 -0.00004 -0.00405 -0.00093
Na6 -0.00003 0.00301 -0.00085
Na7 0.00013 -0.00706 -0.00050
Na8 -0.00005 0.00677 -0.00079
Na9 -0.00012 0.00118 -0.00036
Na10 0.00013 0.00678 0.00389
Na11 -0.00004 0.00349 0.00372
Na12 0.00007 -0.00410 -0.00232
Fe1 -0.00013 -0.00280 -0.00251
Fe2 0.00009 0.00693 0.00030
Fe3 -0.00009 0.00000 -0.00653
Fe4 -0.00027 0.00443 0.00178
Fe5 0.00010 -0.00187 -0.01253
Fe6 -0.00009 0.00491 0.00151
Fe7 0.00065 -0.05255 0.00825
Fe8 0.00004 0.00248 0.00155
Fe9 0.00518 -0.05655 -0.00993
Fe10 -0.00001 0.00611 -0.00231
Fe11 -0.00012 -0.01401 0.00283
Fe12 0.00016 0.00507 0.00097
Cu1 0.00012 -0.00045 -0.00023
Cu2 0.00000 0.00062 0.00051
Cu3 -0.00033 0.00204 0.00015
Cu4 -0.00017 0.00005 -0.00065
Cu5 -0.00016 0.00090 0.00063
Cu6 0.00059 -0.08093 -0.03098
Cu7 0.00019 -0.00007 0.00115
Cu8 0.00006 -0.00556 0.00003
Cu9 0.00022 -0.00530 -0.00457
Cu10 0.00002 0.00321 0.00040
Cu11 -0.00009 -0.00023 0.00146
Cu12 -0.00019 0.00280 -0.00002

O16 moved by -0.00005 -0.00381 0.01451; energy -164871.573949
O1 0.00004 -0.00133 0.00676
O2 0.00006 -0.00309 -0.00073
O3 -0.00015 -0.00398 -0.00021
O4 0.00007 0.00046 0.00700
O5 0.00004 -0.00209 0.00636
O6 0.00004 -0.00066 0.00202
O7 0.00056 0.00012 0.00170
O8 -0.00004 0.00040 0.00691
O9 0.00001 0.00024 0.00942
O10 -0.00011 -0.00239 -0.00042
O11 0.00022 -0.00239 -0.00084
O12 -0.00003 -0.00104 0.00774
O13 0.00006 -0.01361 -0.02822
O14 0.00043 0.00156 0.00154
O15 0.00005 0.00090 0.00154
O16 -0.00046 0.04204 -0.16006
O17 -0.00021 0.01877 0.02292
O18 -0.00004 -0.00151 -0.00255
O19 -0.00013 -0.00118 0.00060
O20 0.00029 -0.00840 0.02213
O21 -0.00003 -0.00871 0.01060
O22 0.00008 0.00206 -0.00125
O23 0.00002 0.00063 0.00181
O24 0.00002 -0.00638 0.02958
Na1 -0.00004 -0.00002 -0.00235
Na2 0.00003 -0.00265 -0.00191
Na3 -0.00016 -0.00102 -0.00020
Na4 0.00002 0.00098 -0.00037
Na5 -0.00004 -0.00242 -0.00105
Na6 -0.00003 0.00285 -0.00065
Na7 0.00012 -0.00713 -0.00337
Na8 -0.00005 0.00427 0.00229
Na9 -0.00011 -0.00086 -0.00058
Na10 0.00010 -0.00069 0.00456
Na11 0.00001 -0.00324 -0.00099
Na12 0.00006 0.00126 -0.00152
Fe1 -0.00012 0.00205 -0.01169
Fe2 0.00010 0.00453 0.00100
Fe3 -0.00008 0.00229 -0.01110
Fe4 -0.00024 0.00062 -0.00272
Fe5 0.00010 0.00363 -0.01537
Fe6 -0.00008 0.00226 -0.00109
Fe7 -0.00027 -0.03467 0.04825
Fe8 -0.00029 -0.00104 -0.00006
Fe9 0.00060 0.00326 0.06841
Fe10 -0.00002 0.00305 0.00003
Fe11 -0.00008 0.00161 -0.01761
Fe12 0.00022 -0.00103 0.00131
Cu1 0.00016 -0.00177 0.00124
Cu2 -0.00001 0.00019 0.00083
Cu3 -0.00033 0.00010 -0.00083
Cu4 -0.00015 0.00063 -0.00133
Cu5 -0.00017 -0.00012 0.00048
Cu6 -0.00001 0.00366 0.00161
Cu7 0.00024 0.00335 0.00235
Cu8 -0.00005 0.00420 0.00223
Cu9 0.00004 0.00001 -0.00316
Cu10 -0.00005 0.00154 -0.00128
Cu11 -0.00005 -0.00108 0.00142
Cu12 -0.00013 0.00095 -0.00102

O16 moved by 0.00005 0.00381 -0.01451; energy -164871.573945
O1 0.00004 0.00167 -0.00536
O2 0.00005 0.00458 -0.00094
O3 -0.00014 0.00084 -0.00023
O4 0.00006 0.00131 -0.00488
O5 0.00005 0.00350 -0.00940
O6 0.00004 -0.00093 -0.00055
O7 0.00055 -0.00032 0.00012
O8 -0.00005 -0.00170 -0.01186
O9 0.00000 0.00260 -0.00512
O10 -0.00011 0.00117 -0.00224
O11 0.00021 -0.00130 -0.00201
O12 -0.00004 0.00449 -0.00389
O13 -0.00011 0.01276 0.02723
O14 0.00046 -0.00324 -0.00096
O15 0.00008 0.00000 0.00242
O16 0.00062 -0.03108 0.16051
O17 0.00008 -0.02015 -0.01872
O18 -0.00005 0.00423 0.00058
O19 -0.00014 0.00178 0.00121
O20 -0.00004 0.01216 -0.01682
O21 0.00001 0.01009 -0.00845
O22 0.00019 -0.00049 0.00330
O23 0.00002 0.00014 0.00370
O24 -0.00022 0.00390 -0.02607
Na1 -0.00005 0.00134 0.00157
Na2 0.00003 -0.00287 0.00036
Na3 -0.00016 -0.00093 -0.00002
Na4 0.00002 -0.00108 0.00243
Na5 -0.00004 0.00157 0.00288
Na6 -0.00003 -0.00356 0.00166
Na7 0.00011 0.00541 0.00418
Na8 -0.00005 -0.00410 -0.00070
Na9 -0.00011 -0.00060 -0.00137
Na10 0.00006 0.00039 -0.00478
Na11 -0.00004 0.00380 0.00103
Na12 0.00006 -0.00395 -0.00034
Fe1 -0.00013 -0.00304 0.00686
Fe2 0.00010 -0.00003 0.00289
Fe3 -0.00009 -0.00170 0.01028
Fe4 -0.00021 0.00288 -0.00030
Fe5 0.00007 -0.00660 0.01938
Fe6 -0.00008 0.00101 0.00212
Fe7 0.00026 0.02760 -0.04923
Fe8 -0.00039 0.00055 -0.00229
Fe9 -0.00052 -0.00686 -0.07230
Fe10 -0.00001 -0.00260 -0.00051
Fe11 -0.00006 -0.00326 0.01128
Fe12 0.00020 -0.00247 -0.00302
Cu1 0.00015 -0.00260 0.00130
Cu2 -0.00001 -0.00065 0.00035
Cu3 -0.00032 0.00044 -0.00048
Cu4 -0.00016 -0.00097 -0.00103
Cu5 -0.00016 -0.00052 -0.00049
Cu6 0.00004 0.00176 -0.00547
Cu7 0.00024 -0.00201 -0.00073
Cu8 -0.00004 -0.00214 -0.00603
Cu9 0.00006 -0.00036 0.00015
Cu10 -0.00004 0.00099 -0.00072
Cu11 -0.00007 -0.00075 0.00049
Cu12 -0.00014 -0.00003 -0.00087

O17 moved by 0.01500 0.00000 0.00000; energy -164871.574402
O1 0.00022 0.00017 0.00073
O2 0.00006 0.00076 -0.00083
O3 -0.00013 -0.00156 -0.00022
O4 0.00014 0.00085 0.00107
O5 0.00006 0.00072 -0.00153
O6 0.00004 -0.00078 0.00075
O7 0.00055 -0.00007 0.00093
O8 -0.00002 -0.00066 -0.00250
O9 0.00692 0.00137 0.00231
O10 -0.00011 -0.00060 -0.00132
O11 0.00021 -0.00183 -0.00142
O12 0.00056 0.00165 0.00195
O13 0.00654 -0.00068 0.00009
O14 0.00029 -0.00080 0.00033
O15 0.00006 0.00048 0.00198
O16 0.00548 0.00165 0.00123
O17 -0.10365 -0.00420 -0.00306
O18 -0.00005 0.00137 -0.00100
O19 -0.00016 0.00029 0.00091
O20 0.01590 0.00204 0.00276
O21 0.00015 0.00074 0.00108
O22 0.00066 0.00074 0.00105
O23 0.00004 0.00040 0.00276
O24 0.00018 -0.00114 0.00148
Na1 0.00009 0.00065 -0.00041
Na2 0.00004 -0.00273 -0.00077
Na3 -0.00016 -0.00098 -0.00011
Na4 0.00002 -0.00006 0.00102
Na5 -0.00004 -0.00040 0.00092
Na6 -0.00003 -0.00037 0.00050
Na7 0.00012 -0.00082 0.00044
Na8 -0.00004 0.00009 0.00078
Na9 -0.00011 -0.00074 -0.00098
Na10 0.00191 -0.00016 -0.00011
Na11 0.01211 0.00103 0.00068
Na12 0.00010 -0.00131 -0.00092
Fe1 0.00008 -0.00045 -0.00247
Fe2 0.00010 0.00223 0.00195
Fe3 -0.00009 0.00031 -0.00041
Fe4 -0.00021 0.00171 -0.00154
Fe5 0.00010 -0.00152 0.00205
Fe6 -0.00008 0.00161 0.00050
Fe7 -0.00030 -0.00124 -0.00252
Fe8 -0.00029 -0.00029 -0.00119
Fe9 0.03963 0.00191 0.00294
Fe10 -0.00003 0.00021 -0.00024
Fe11 0.01292 -0.00061 -0.00327
Fe12 0.00023 -0.00177 -0.00086
Cu1 0.00015 -0.00219 0.00128
Cu2 -0.00001 -0.00024 0.00059
Cu3 -0.00032 0.00026 -0.00066
Cu4 -0.00017 -0.00017 -0.00118
Cu5 -0.00016 -0.00032 -0.00001
Cu6 0.00008 0.00307 -0.00181
Cu7 0.00024 0.00067 0.00080
Cu8 0.00042 0.00111 -0.00191
Cu9 0.00005 -0.00017 -0.00149
Cu10 -0.00005 0.00126 -0.00101
Cu11 -0.00010 -0.00091 0.00095
Cu12 -0.00013 0.00045 -0.00095

O17 moved by -0.01500 0.00000 0.00000; energy -164871.574405
O1 -0.00014 0.00017 0.00072
O2 0.00004 0.00076 -0.00082
O3 -0.00016 -0.00157 -0.00022
O4 -0.00001 0.00086 0.00107
O5 0.00002 0.00072 -0.00153
O6 0.00004 -0.00078 0.00075
O7 0.00056 -0.00008 0.00092
O8 -0.00007 -0.00066 -0.00249
O9 -0.00691 0.00155 0.00192
O10 -0.00011 -0.00060 -0.00132
O11 0.00022 -0.00183 -0.00142
O12 -0.00062 0.00161 0.00203
O13 -0.00660 -0.00047 -0.00032
O14 0.00060 -0.00079 0.00030
O15 0.00007 0.00046 0.00197
O16 -0.00531 0.00192 0.00155
O17 0.10341 0.00069 0.00344
O18 -0.00005 0.00132 -0.00097
O19 -0.00011 0.00029 0.00091
O20 -0.01565 0.00221 0.00279
O21 -0.00017 0.00074 0.00108
O22 -0.00039 0.00085 0.00097
O23 -0.00001 0.00039 0.00276
O24 -0.00038 -0.00114 0.00148
Na1 -0.00018 0.00063 -0.00044
Na2 0.00002 -0.00273 -0.00077
Na3 -0.00016 -0.00098 -0.00011
Na4 0.00002 -0.00006 0.00102
Na5 -0.00004 -0.00041 0.00092
Na6 -0.00003 -0.00037 0.00050
Na7 0.00011 -0.00083 0.00044
Na8 -0.00007 0.00009 0.00076
Na9 -0.00011 -0.00074 -0.00098
Na10 -0.00175 -0.00010 -0.00005
Na11 -0.01215 -0.00131 -0.00128
Na12 0.00003 -0.00131 -0.00091
Fe1 -0.00033 -0.00051 -0.00249
Fe2 0.00010 0.00223 0.00194
Fe3 -0.00008 0.00030 -0.00042
Fe4 -0.00024 0.00174 -0.00151
Fe5 0.00007 -0.00152 0.00204
Fe6 -0.00008 0.00161 0.00050
Fe7 0.00032 -0.00123 -0.00261
Fe8 -0.00038 -0.00024 -0.00114
Fe9 -0.03949 -0.00117 -0.00140
Fe10 0.00000 0.00023 -0.00026
Fe11 -0.01306 -0.00104 -0.00296
Fe12 0.00019 -0.00174 -0.00084
Cu1 0.00015 -0.00219 0.00128
Cu2 -0.00001 -0.00023 0.00059
Cu3 -0.00032 0.00026 -0.00066
Cu4 -0.00014 -0.00017 -0.00118
Cu5 -0.00017 -0.00032 -0.00001
Cu6 -0.00005 0.00304 -0.00182
Cu7 0.00024 0.00068 0.00080
Cu8 -0.00051 0.00111 -0.00192
Cu9 0.00006 -0.00017 -0.00149
Cu10 -0.00004 0.00126 -0.00101
Cu11 -0.00003 -0.00091 0.00095
Cu12 -0.00014 0.00046 -0.00095

O17 moved by -0.00146 0.01493 -0.00001; energy -164871.573892
O1 0.00002 -0.00059 -0.00224
O2 0.00005 0.00161 -0.00238
O3 -0.00015 0.00027 -0.00062
O4 0.00006 0.00143 -0.00145
O5 0.00004 0.00053 -0.00361
O6 0.00005 -0.00233 0.00332
O7 0.00058 0.00205 0.00540
O8 -0.00005 -0.00082 -0.00453
O9 -0.00078 -0.00824 -0.00487
O10 -0.00011 -0.00088 -0.00105
O11 0.00021 -0.00051 -0.00032
O12 -0.00008 0.00575 -0.00487
O13 -0.00077 -0.01014 -0.01600
O14 0.00049 0.00542 0.00958
O15 0.00011 0.00424 0.00436
O16 -0.00050 0.00558 0.02257
O17 0.00784 -0.17303 -0.00397
O18 -0.00005 0.00492 -0.00508
O19 -0.00013 0.00399 -0.00095
O20 -0.00155 0.04116 0.00386
O21 -0.00002 0.00020 -0.00181
O22 0.00020 0.01663 -0.00132
O23 0.00011 0.00697 0.00200
O24 -0.00013 -0.00391 -0.00053
Na1 -0.00006 0.00421 -0.00289
Na2 0.00003 -0.00372 -0.00014
Na3 -0.00017 -0.00252 -0.00099
Na4 0.00002 0.00098 0.00153
Na5 -0.00004 -0.00043 0.00133
Na6 -0.00003 -0.00017 0.00126
Na7 0.00011 -0.00020 0.00040
Na8 -0.00005 -0.00049 0.00307
Na9 -0.00009 -0.00288 -0.00124
Na10 -0.00006 -0.00280 0.00640
Na11 0.00010 0.00982 -0.00280
Na12 0.00006 -0.00413 -0.00088
Fe1 -0.00014 0.00076 0.00311
Fe2 0.00010 0.00120 0.00239
Fe3 -0.00009 0.00006 0.00306
Fe4 -0.00019 -0.00122 -0.00933
Fe5 0.00008 -0.00118 0.00545
Fe6 -0.00008 0.00164 -0.00222
Fe7 0.00007 0.00854 0.00170
Fe8 -0.00090 -0.00641 -0.00480
Fe9 -0.00280 0.06736 0.02431
Fe10 -0.00001 -0.00275 0.00315
Fe11 -0.00105 0.05521 -0.02178
Fe12 0.00032 -0.01095 0.00590
Cu1 0.00015 -0.00302 0.00085
Cu2 -0.00001 -0.00022 0.00060
Cu3 -0.00033 -0.00099 -0.00171
Cu4 -0.00015 -0.00023 -0.00101
Cu5 -0.00017 -0.00106 -0.00014
Cu6 0.00001 0.00127 -0.00231
Cu7 0.00024 0.00095 0.00073
Cu8 -0.00006 -0.00388 -0.00669
Cu9 0.00005 -0.00015 -0.00135
Cu10 -0.00004 -0.00003 -0.00085
Cu11 -0.00006 -0.00048 0.00139
Cu12 -0.00013 -0.00230 -0.00089

O17 moved by 0.00146 -0.01493 0.00001; energy -164871.573898
O1 0.00006 0.00094 0.00361
O2 0.00005 -0.00007 0.00072
O3 -0.00014 -0.00340 0.00019
O4 0.00007 0.00031 0.00351
O5 0.00005 0.00093 0.00049
O6 0.00004 0.00076 -0.00186
O7 0.00053 -0.00224 -0.00360
O8 -0.00004 -0.00050 -0.00053
O9 0.00077 0.01098 0.00922
O10 -0.00011 -0.00032 -0.00161
O11 0.00022 -0.00317 -0.00254
O12 0.00001 -0.00228 0.00866
O13 0.00073 0.00926 0.01532
O14 0.00040 -0.00711 -0.00903
O15 0.00002 -0.00334 -0.00041
O16 0.00068 -0.00209 -0.01948
O17 -0.00752 0.16960 0.01068
O18 -0.00004 -0.00220 0.00315
O19 -0.00014 -0.00340 0.00278
O20 0.00169 -0.03666 0.00200
O21 0.00001 0.00131 0.00387
O22 0.00009 -0.01516 0.00337
O23 -0.00007 -0.00622 0.00352
O24 -0.00008 0.00160 0.00340
Na1 -0.00003 -0.00291 0.00210
Na2 0.00003 -0.00178 -0.00140
Na3 -0.00015 0.00057 0.00078
Na4 0.00002 -0.00110 0.00054
Na5 -0.00004 -0.00038 0.00053
Na6 -0.00003 -0.00058 -0.00025
Na7 0.00011 -0.00143 0.00049
Na8 -0.00005 0.00061 -0.00152
Na9 -0.00013 0.00142 -0.00071
Na10 0.00020 0.00187 -0.00624
Na11 -0.00003 -0.00983 0.00226
Na12 0.00006 0.00145 -0.00097
Fe1 -0.00011 -0.00172 -0.00791
Fe2 0.00010 0.00326 0.00151
Fe3 -0.00009 0.00052 -0.00378
Fe4 -0.00026 0.00472 0.00633
Fe5 0.00009 -0.00189 -0.00124
Fe6 -0.00008 0.00160 0.00327
Fe7 -0.00005 -0.01094 -0.00664
Fe8 0.00023 0.00595 0.00247
Fe9 0.00232 -0.06952 -0.02645
Fe10 -0.00002 0.00318 -0.00366
Fe11 0.00100 -0.05391 0.01225
Fe12 0.00009 0.00748 -0.00766
Cu1 0.00015 -0.00136 0.00170
Cu2 -0.00001 -0.00025 0.00058
Cu3 -0.00031 0.00153 0.00040
Cu4 -0.00016 -0.00011 -0.00136
Cu5 -0.00016 0.00042 0.00013
Cu6 0.00002 0.00491 -0.00129
Cu7 0.00024 0.00040 0.00087
Cu8 -0.00003 0.00605 0.00280
Cu9 0.00006 -0.00020 -0.00164
Cu10 -0.00005 0.00256 -0.00116
Cu11 -0.00006 -0.00134 0.00052
Cu12 -0.00014 0.00322 -0.00101

O17 moved by -0.00005 -0.00381 0.01451; energy -164871.573980
O1 0.00004 -0.00169 0.00982
O2 0.00006 -0.00095 0.00076
O3 -0.00015 -0.00246 0.00044
O4 0.00006 -0.00334 0.00786
O5 0.00004 -0.00071 0.00505
O6 0.00004 0.00224 0.00327
O7 0.00057 0.00206 0.00254
O8 -0.00004 -0.00161 0.00407
O9 0.00019 -0.01187 0.02884
O10 -0.00011 -0.00021 0.00065
O11 0.00021 -0.00080 0.00008
O12 -0.00007 -0.01021 0.00862
O13 0.00019 -0.00417 0.02818
O14 0.00040 0.00636 0.00187
O15 0.00003 0.00206 0.00021
O16 0.00003 0.03136 0.02500
O17 -0.00225 0.03310 -0.16223
O18 -0.00004 -0.00300 -0.00046
O19 -0.00013 -0.00187 0.00169
O20 0.00010 -0.01433 -0.02375
O21 0.00000 -0.00146 0.00886
O22 -0.00005 -0.00335 -0.00304
O23 -0.00002 -0.00088 0.00201
O24 -0.00010 0.00074 0.01053
Na1 -0.00003 -0.00350 -0.00562
Na2 0.00003 0.00046 -0.00137
Na3 -0.00016 -0.00169 -0.00026
Na4 0.00002 -0.00101 -0.00142
Na5 -0.00004 0.00020 -0.00016
Na6 -0.00003 0.00050 -0.00118
Na7 0.00011 -0.00261 -0.00109
Na8 -0.00005 0.00370 -0.00119
Na9 -0.00011 -0.00097 -0.00069
Na10 0.00002 0.00353 0.00589
Na11 0.00061 -0.00193 0.01360
Na12 0.00006 0.00274 0.00088
Fe1 -0.00011 0.00819 -0.01796
Fe2 0.00010 0.00259 -0.00035
Fe3 -0.00008 0.00339 -0.01122
Fe4 -0.00025 -0.00263 -0.00300
Fe5 0.00009 0.00052 -0.00922
Fe6 -0.00008 -0.00022 -0.00247
Fe7 0.00000 -0.00463 -0.01939
Fe8 -0.00003 -0.00076 0.00306
Fe9 0.00151 -0.01093 0.06305
Fe10 -0.00002 0.00259 -0.00215
Fe11 -0.00021 -0.01195 0.03619
Fe12 0.00018 0.00172 -0.00058
Cu1 0.00015 -0.00217 0.00182
Cu2 -0.00001 -0.00035 0.00076
Cu3 -0.00033 -0.00056 -0.00116
Cu4 -0.00016 0.00028 -0.00112
Cu5 -0.00016 -0.00079 -0.00014
Cu6 0.00002 -0.00474 -0.00357
Cu7 0.00024 0.00112 0.00097
Cu8 -0.00007 0.00308 0.00191
Cu9 0.00005 0.00071 -0.00124
Cu10 -0.00004 0.00160 -0.00167
Cu11 -0.00006 -0.00155 0.00033
Cu12 -0.00014 0.00112 -0.00102

O17 moved by 0.00005 0.00381 -0.01451; energy -164871.573845
O1 0.00003 0.00205 -0.00853
O2 0.00005 0.00247 -0.00243
O3 -0.00014 -0.00068 -0.00089
O4 0.00007 0.00515 -0.00584
O5 0.00004 0.00216 -0.00819
O6 0.00004 -0.00387 -0.00181
O7 0.00054 -0.00226 -0.00072
O8 -0.00004 0.00032 -0.00913
O9 -0.00020 0.01491 -0.02509
O10 -0.00011 -0.00102 -0.00332
O11 0.00022 -0.00289 -0.00295
O12 0.00000 0.01382 -0.00482
O13 -0.00023 0.00309 -0.02836
O14 0.00049 -0.00806 -0.00124
O15 0.00010 -0.00115 0.00376
O16 0.00014 -0.02733 -0.02183
O17 0.00205 -0.03936 0.16822
O18 -0.00006 0.00570 -0.00153
O19 -0.00014 0.00247 0.00011
O20 0.00015 0.01789 0.03005
O21 -0.00001 0.00295 -0.00676
O22 0.00032 0.00499 0.00505
O23 0.00005 0.00167 0.00350
O24 -0.00011 -0.00301 -0.00763
Na1 -0.00006 0.00488 0.00488
Na2 0.00003 -0.00600 -0.00017
Na3 -0.00016 -0.00025 0.00004
Na4 0.00002 0.00092 0.00351
Na5 -0.00004 -0.00104 0.00202
Na6 -0.00003 -0.00123 0.00220
Na7 0.00011 0.00095 0.00197
Na8 -0.00005 -0.00353 0.00275
Na9 -0.00010 -0.00050 -0.00126
Na10 0.00013 -0.00429 -0.00575
Na11 -0.00064 0.00230 -0.01370
Na12 0.00006 -0.00544 -0.00277
Fe1 -0.00014 -0.00931 0.01330
Fe2 0.00010 0.00190 0.00426
Fe3 -0.00009 -0.00284 0.01055
Fe4 -0.00020 0.00615 -0.00006
Fe5 0.00008 -0.00359 0.01341
Fe6 -0.00009 0.00350 0.00351
Fe7 0.00002 0.00211 0.01435
Fe8 -0.00065 0.00024 -0.00543
Fe9 -0.00140 0.01035 -0.06515
Fe10 -0.00001 -0.00215 0.00166
Fe11 0.00009 0.01423 -0.04592
Fe12 0.00024 -0.00524 -0.00109
Cu1 0.00015 -0.00221 0.00072
Cu2 -0.00001 -0.00011 0.00042
Cu3 -0.00032 0.00109 -0.00015
Cu4 -0.00016 -0.00062 -0.00125
Cu5 -0.00017 0.00017 0.00013
Cu6 0.00001 0.01084 -0.00005
Cu7 0.00024 0.00023 0.00064
Cu8 -0.00001 -0.00091 -0.00575
Cu9 0.00005 -0.00104 -0.00175
Cu10 -0.00005 0.00091 -0.00034
Cu11 -0.00006 -0.00028 0.00158
Cu12 -0.00014 -0.00021 -0.00086

O18 moved by 0.01500 0.00000 0.00000; energy -164871.574400
O1 0.00004 0.00018 0.00069
O2 0.00671 0.00077 -0.00087
O3 0.00067 -0.00155 -0.00022
O4 0.00006 0.00087 0.00104
O5 0.00004 0.00073 -0.00156
O6 0.00006 -0.00077 0.00072
O7 0.00056 -0.00009 0.00088
O8 -0.00005 -0.00066 -0.00253
O9 0.00000 0.00144 0.00216
O10 0.00009 -0.00059 -0.00135
O11 0.00032 -0.00184 -0.00144
O12 -0.00003 0.00170 0.00193
O13 0.00092 -0.00054 -0.00028
O14 0.00056 -0.00083 0.00027
O15 -0.00014 0.00040 0.00188
O16 0.00011 0.00180 0.00150
O17 -0.00006 -0.00052 0.00221
O18 -0.10392 0.00218 0.00081
O19 0.01803 0.00008 0.00100
O20 0.00014 0.00182 0.00292
O21 -0.00012 0.00074 0.00104
O22 0.00896 0.00094 0.00030
O23 0.00487 0.00063 0.00289
O24 -0.00010 -0.00116 0.00144
Na1 -0.00005 0.00064 -0.00039
Na2 0.00003 -0.00275 -0.00077
Na3 -0.00016 -0.00096 -0.00010
Na4 0.00002 -0.00006 0.00104
Na5 -0.00004 -0.00040 0.00093
Na6 0.00005 -0.00037 0.00051
Na7 0.00011 -0.00082 0.00044
Na8 0.01744 0.00023 0.00095
Na9 -0.00009 -0.00072 -0.00099
Na10 0.00147 -0.00021 -0.00008
Na11 -0.00001 0.00026 0.00001
Na12 0.00006 -0.00133 -0.00092
Fe1 -0.00012 -0.00049 -0.00241
Fe2 0.00018 0.00221 0.00198
Fe3 -0.00009 0.00029 -0.00037
Fe4 -0.00023 0.00172 -0.00145
Fe5 0.00009 -0.00152 0.00210
Fe6 -0.00009 0.00161 0.00054
Fe7 0.00002 -0.00120 -0.00251
Fe8 -0.00028 -0.00018 -0.00125
Fe9 0.00007 -0.00104 -0.00160
Fe10 0.01106 0.00022 -0.00019
Fe11 -0.00007 -0.00087 -0.00319
Fe12 0.03233 -0.00278 -0.00221
Cu1 0.00021 -0.00219 0.00128
Cu2 -0.00001 -0.00023 0.00059
Cu3 -0.00033 0.00027 -0.00065
Cu4 -0.00015 -0.00017 -0.00119
Cu5 -0.00019 -0.00032 0.00000
Cu6 0.00002 0.00308 -0.00181
Cu7 0.00022 0.00068 0.00081
Cu8 -0.00004 0.00111 -0.00191
Cu9 0.00015 -0.00018 -0.00150
Cu10 0.00072 0.00127 -0.00100
Cu11 -0.00004 -0.00091 0.00096
Cu12 0.00011 0.00044 -0.00093

O18 moved by -0.01500 0.00000 0.00000; energy -164871.574401
O1 0.00004 0.00017 0.00068
O2 -0.00660 0.00074 -0.00073
O3 -0.00096 -0.00141 -0.00035
O4 0.00007 0.00086 0.00103
O5 0.00005 0.00071 -0.00156
O6 0.00002 -0.00078 0.00072
O7 0.00055 -0.00008 0.00090
O8 -0.00004 -0.00067 -0.00253
O9 0.00000 0.00144 0.00215
O10 -0.00031 -0.00060 -0.00136
O11 0.00011 -0.00181 -0.00145
O12 -0.00003 0.00170 0.00192
O13 -0.00097 -0.00044 -0.00026
O14 0.00033 -0.00082 0.00026
O15 0.00026 0.00050 0.00202
O16 0.00006 0.00182 0.00150
O17 -0.00006 -0.00051 0.00219
O18 0.10393 0.00281 0.00039
O19 -0.01829 -0.00016 0.00118
O20 0.00012 0.00182 0.00292
O21 0.00010 0.00070 0.00103
O22 -0.00871 0.00082 0.00132
O23 -0.00483 0.00016 0.00278
O24 -0.00011 -0.00116 0.00147
Na1 -0.00005 0.00065 -0.00039
Na2 0.00003 -0.00274 -0.00076
Na3 -0.00015 -0.00098 -0.00011
Na4 0.00002 -0.00006 0.00104
Na5 -0.00004 -0.00040 0.00093
Na6 -0.00010 -0.00035 0.00054
Na7 0.00011 -0.00082 0.00044
Na8 -0.01755 0.00098 0.00154
Na9 -0.00013 -0.00072 -0.00094
Na10 -0.00131 -0.00021 -0.00010
Na11 -0.00002 0.00026 0.00004
Na12 0.00006 -0.00133 -0.00092
Fe1 -0.00012 -0.00049 -0.00240
Fe2 0.00001 0.00222 0.00204
Fe3 -0.00009 0.00030 -0.00036
Fe4 -0.00022 0.00175 -0.00150
Fe5 0.00008 -0.00151 0.00209
Fe6 -0.00007 0.00160 0.00054
Fe7 0.00000 -0.00118 -0.00255
Fe8 -0.00037 -0.00029 -0.00101
Fe9 0.00000 -0.00107 -0.00158
Fe10 -0.01108 0.00024 -0.00052
Fe11 -0.00007 -0.00087 -0.00318
Fe12 -0.03194 -0.00363 -0.00352
Cu1 0.00010 -0.00223 0.00127
Cu2 -0.00001 -0.00024 0.00059
Cu3 -0.00032 0.00026 -0.00066
Cu4 -0.00016 -0.00017 -0.00118
Cu5 -0.00014 -0.00034 -0.00001
Cu6 0.00000 0.00307 -0.00180
Cu7 0.00026 0.00068 0.00080
Cu8 -0.00004 0.00112 -0.00192
Cu9 -0.00004 -0.00018 -0.00149
Cu10 -0.00081 0.00126 -0.00101
Cu11 -0.00009 -0.00092 0.00096
Cu12 -0.00038 0.00052 -0.00098

O18 moved by -0.00146 0.01493 -0.00001; energy -164871.573754
O1 0.00004 -0.00026 0.00136
O2 -0.00057 -0.01143 -0.00331
O3 -0.00023 0.00172 -0.00623
O4 0.00007 0.00209 0.00251
O5 0.00004 -0.00059 0.00128
O6 0.00005 -0.00143 -0.00049
O7 0.00055 -0.00084 -0.00051
O8 -0.00004 0.00150 0.00138
O9 0.00000 0.00201 0.00132
O10 -0.00013 -0.00209 -0.00264
O11 0.00021 -0.00237 -0.00280
O12 -0.00003 0.00327 0.00186
O13 -0.00011 0.01677 -0.00170
O14 0.00047 -0.00162 -0.00214
O15 0.00019 -0.00190 0.00076
O16 0.00009 0.00913 0.00045
O17 -0.00004 0.00303 -0.00137
O18 0.00961 -0.18943 0.01454
O19 -0.00175 0.04398 -0.00806
O20 0.00013 0.00537 0.00204
O21 0.00001 0.00648 0.00945
O22 -0.00082 -0.01289 -0.01265
O23 -0.00056 0.00940 0.02021
O24 -0.00010 0.00294 0.00404
Na1 -0.00005 0.00109 0.00019
Na2 0.00003 -0.00391 -0.00120
Na3 -0.00015 -0.00035 0.00012
Na4 0.00002 0.00100 0.00118
Na5 -0.00004 -0.00195 0.00011
Na6 -0.00003 0.00238 -0.00187
Na7 0.00011 -0.00319 -0.00014
Na8 -0.00223 0.01357 0.00250
Na9 -0.00013 -0.00035 -0.00199
Na10 -0.00004 0.00892 -0.00134
Na11 0.00000 0.00001 0.00243
Na12 0.00006 -0.00245 -0.00108
Fe1 -0.00013 -0.00109 -0.00271
Fe2 0.00008 0.00528 0.00476
Fe3 -0.00009 0.00051 -0.00358
Fe4 -0.00028 0.00275 0.00085
Fe5 0.00008 -0.00388 -0.00532
Fe6 -0.00008 0.00235 0.00229
Fe7 -0.00001 -0.01230 -0.00653
Fe8 0.00000 0.00546 0.00212
Fe9 0.00000 -0.00967 0.00457
Fe10 -0.00120 0.05981 -0.02773
Fe11 -0.00008 -0.00339 -0.00095
Fe12 -0.00222 0.06803 0.02172
Cu1 0.00015 -0.00343 0.00083
Cu2 -0.00001 0.00011 0.00058
Cu3 -0.00032 0.00057 -0.00019
Cu4 -0.00016 0.00022 -0.00117
Cu5 -0.00016 -0.00036 0.00018
Cu6 0.00002 0.00029 -0.00255
Cu7 0.00024 0.00095 0.00086
Cu8 -0.00003 -0.00065 -0.00230
Cu9 0.00004 0.00032 -0.00152
Cu10 -0.00012 -0.00582 -0.00117
Cu11 -0.00007 -0.00088 0.00117
Cu12 -0.00017 -0.00281 -0.00224

O18 moved by 0.00146 -0.01493 0.00001; energy -164871.573730
O1 0.00004 0.00060 0.00003
O2 0.00069 0.01304 0.00155
O3 -0.00006 -0.00488 0.00581
O4 0.00006 -0.00035 -0.00042
O5 0.00005 0.00202 -0.00436
O6 0.00003 -0.00015 0.00198
O7 0.00056 0.00067 0.00236
O8 -0.00004 -0.00281 -0.00640
O9 0.00000 0.00085 0.00300
O10 -0.00009 0.00089 -0.00002
O11 0.00022 -0.00129 -0.00005
O12 -0.00003 0.00013 0.00200
O13 0.00006 -0.01764 0.00110
O14 0.00043 -0.00006 0.00277
O15 -0.00006 0.00285 0.00323
O16 0.00008 -0.00547 0.00252
O17 -0.00009 -0.00409 0.00572
O18 -0.01005 0.19383 -0.01839
O19 0.00160 -0.04424 0.01007
O20 0.00012 -0.00170 0.00379
O21 -0.00002 -0.00496 -0.00730
O22 0.00109 0.01436 0.01488
O23 0.00059 -0.00863 -0.01493
O24 -0.00010 -0.00523 -0.00112
Na1 -0.00005 0.00022 -0.00098
Na2 0.00003 -0.00159 -0.00033
Na3 -0.00017 -0.00161 -0.00035
Na4 0.00002 -0.00111 0.00089
Na5 -0.00004 0.00113 0.00175
Na6 -0.00002 -0.00311 0.00288
Na7 0.00011 0.00154 0.00103
Na8 0.00192 -0.01282 -0.00023
Na9 -0.00008 -0.00115 0.00002
Na10 0.00022 -0.00809 0.00026
Na11 -0.00002 0.00058 -0.00238
Na12 0.00006 -0.00020 -0.00076
Fe1 -0.00012 0.00012 -0.00212
Fe2 0.00011 -0.00085 -0.00085
Fe3 -0.00009 0.00008 0.00281
Fe4 -0.00017 0.00074 -0.00392
Fe5 0.00008 0.00082 0.00945
Fe6 -0.00008 0.00089 -0.00127
Fe7 0.00002 0.00981 0.00147
Fe8 -0.00069 -0.00601 -0.00455
Fe9 0.00007 0.00752 -0.00767
Fe10 0.00111 -0.06165 0.03063
Fe11 -0.00006 0.00166 -0.00541
Fe12 0.00319 -0.07186 -0.02478
Cu1 0.00016 -0.00094 0.00172
Cu2 -0.00001 -0.00058 0.00060
Cu3 -0.00033 -0.00005 -0.00113
Cu4 -0.00016 -0.00056 -0.00120
Cu5 -0.00017 -0.00028 -0.00019
Cu6 0.00001 0.00584 -0.00107
Cu7 0.00024 0.00040 0.00075
Cu8 -0.00005 0.00286 -0.00152
Cu9 0.00006 -0.00067 -0.00146
Cu10 0.00003 0.00839 -0.00084
Cu11 -0.00006 -0.00095 0.00073
Cu12 -0.00010 0.00371 0.00037

O18 moved by -0.00005 -0.00381 0.01451; energy -164871.573696
O1 0.00004 0.00010 0.00247
O2 -0.00007 -0.00812 0.02725
O3 -0.00012 -0.01568 0.00753
O4 0.00006 0.00106 0.00235
O5 0.00004 0.00279 0.00020
O6 0.00002 -0.00232 0.00575
O7 0.00058 -0.00038 0.00646
O8 -0.00004 0.00046 -0.00206
O9 0.00000 -0.00021 0.00361
O10 -0.00011 -0.00275 0.00593
O11 0.00022 -0.00575 0.00393
O12 -0.00003 0.00086 0.00306
O13 -0.00002 -0.00566 -0.00562
O14 0.00064 -0.00261 0.00773
O15 0.00036 0.00331 0.01001
O16 0.00008 0.00042 0.00031
O17 -0.00008 -0.00544 0.00259
O18 0.00060 0.06875 -0.18959
O19 -0.00018 -0.02513 -0.02189
O20 0.00013 0.00019 0.00300
O21 0.00000 0.00699 0.00068
O22 0.00038 -0.00216 0.03624
O23 0.00004 0.03131 0.01391
O24 -0.00010 -0.00030 -0.00130
Na1 -0.00005 0.00163 -0.00185
Na2 0.00003 -0.00247 -0.00075
Na3 -0.00017 -0.00266 -0.00177
Na4 0.00002 -0.00049 -0.00085
Na5 -0.00004 -0.00067 0.00084
Na6 -0.00003 -0.00384 -0.00335
Na7 0.00011 -0.00098 0.00077
Na8 -0.00035 0.00071 0.01776
Na9 -0.00008 -0.00524 -0.00282
Na10 0.00008 -0.00380 0.01303
Na11 -0.00002 0.00458 -0.00270
Na12 0.00006 -0.00055 -0.00104
Fe1 -0.00012 0.00034 -0.00480
Fe2 0.00008 0.01139 -0.01202
Fe3 -0.00009 -0.00049 -0.00265
Fe4 -0.00011 0.00356 -0.01147
Fe5 0.00008 -0.00484 0.00197
Fe6 -0.00009 0.00456 -0.00723
Fe7 0.00001 -0.00172 0.00448
Fe8 -0.00184 -0.00578 -0.01467
Fe9 0.00004 0.00289 -0.00038
Fe10 0.00010 -0.02642 0.05665
Fe11 -0.00006 0.00163 -0.00516
Fe12 0.00053 -0.01956 0.05544
Cu1 0.00017 0.00200 0.00233
Cu2 -0.00001 0.00004 0.00075
Cu3 -0.00034 -0.00019 -0.00174
Cu4 -0.00016 -0.00041 -0.00134
Cu5 -0.00017 0.00130 0.00029
Cu6 0.00001 0.00391 -0.00211
Cu7 0.00024 0.00083 0.00112
Cu8 -0.00004 0.00140 -0.00154
Cu9 0.00005 -0.00084 -0.00125
Cu10 -0.00005 0.00647 -0.00084
Cu11 -0.00006 -0.00040 0.00049
Cu12 -0.00012 -0.00556 0.00396

O18 moved by 0.00005 0.00381 -0.01451; energy -164871.573705
O1 0.00004 0.00026 -0.00107
O2 0.00017 0.00957 -0.02830
O3 -0.00017 0.01228 -0.00787
O4 0.00007 0.00069 -0.00026
O5 0.00004 -0.00131 -0.00329
O6 0.00006 0.00074 -0.00424
O7 0.00053 0.00018 -0.00462
O8 -0.00004 -0.00177 -0.00299
O9 0.00000 0.00308 0.00072
O10 -0.00010 0.00153 -0.00850
O11 0.00021 0.00202 -0.00673
O12 -0.00003 0.00255 0.00081
O13 -0.00003 0.00455 0.00505
O14 0.00025 0.00094 -0.00712
O15 -0.00023 -0.00240 -0.00601
O16 0.00008 0.00316 0.00266
O17 -0.00005 0.00437 0.00181
O18 -0.00071 -0.06087 0.18430
O19 -0.00009 0.02572 0.02318
O20 0.00013 0.00344 0.00284
O21 -0.00001 -0.00547 0.00136
O22 -0.00008 0.00382 -0.03469
O23 0.00000 -0.03059 -0.00835
O24 -0.00010 -0.00201 0.00417
Na1 -0.00005 -0.00033 0.00105
Na2 0.00003 -0.00303 -0.00079
Na3 -0.00015 0.00070 0.00154
Na4 0.00002 0.00035 0.00290
Na5 -0.00004 -0.00014 0.00102
Na6 -0.00003 0.00303 0.00433
Na7 0.00011 -0.00065 0.00011
Na8 0.00024 -0.00033 -0.01600
Na9 -0.00014 0.00375 0.00083
Na10 0.00007 0.00462 -0.01396
Na11 -0.00001 -0.00402 0.00273
Na12 0.00006 -0.00210 -0.00080
Fe1 -0.00013 -0.00132 -0.00005
Fe2 0.00011 -0.00678 0.01575
Fe3 -0.00009 0.00106 0.00189
Fe4 -0.00035 -0.00005 0.00840
Fe5 0.00009 0.00176 0.00224
Fe6 -0.00007 -0.00128 0.00819
Fe7 0.00001 -0.00064 -0.00945
Fe8 0.00116 0.00532 0.01229
Fe9 0.00003 -0.00495 -0.00280
Fe10 -0.00010 0.02199 -0.05214
Fe11 -0.00007 -0.00335 -0.00123
Fe12 -0.00011 0.01465 -0.05790
Cu1 0.00014 -0.00630 0.00024
Cu2 -0.00001 -0.00051 0.00043
Cu3 -0.00031 0.00074 0.00042
Cu4 -0.00015 0.00006 -0.00103
Cu5 -0.00016 -0.00191 -0.00030
Cu6 0.00001 0.00225 -0.00149
Cu7 0.00024 0.00051 0.00049
Cu8 -0.00004 0.00082 -0.00228
Cu9 0.00006 0.00049 -0.00174
Cu10 -0.00004 -0.00394 -0.00118
Cu11 -0.00006 -0.00141 0.00141
Cu12 -0.00015 0.00644 -0.00584

O19 moved by 0.01500 0.00000 0.00000; energy -164871.574310
O1 0.00004 0.00018 0.00070
O2 0.00595 0.00072 -0.00089
O3 0.00653 -0.00165 -0.00013
O4 0.00006 0.00087 0.00105
O5 0.00004 0.00073 -0.00154
O6 0.00006 -0.00079 0.00075
O7 0.00058 -0.00009 0.00091
O8 -0.00005 -0.00065 -0.00252
O9 0.00001 0.00144 0.00216
O10 0.00019 -0.00060 -0.00131
O11 0.00036 -0.00185 -0.00141
O12 -0.00003 0.00170 0.00193
O13 -0.00001 -0.00049 -0.00029
O14 0.00041 -0.00082 0.00031
O15 -0.00002 0.00043 0.00197
O16 -0.00039 0.00179 0.00148
O17 -0.00009 -0.00053 0.00218
O18 0.01811 0.00179 -0.00114
O19 -0.11587 -0.00261 -0.00117
O20 0.00026 0.00183 0.00291
O21 -0.00001 0.00076 0.00105
O22 0.00108 0.00084 0.00110
O23 0.00861 0.00049 0.00255
O24 -0.00009 -0.00115 0.00145
Na1 -0.00005 0.00065 -0.00040
Na2 0.00003 -0.00275 -0.00077
Na3 -0.00016 -0.00098 -0.00011
Na4 0.00002 -0.00006 0.00103
Na5 -0.00004 -0.00041 0.00093
Na6 -0.00003 -0.00038 0.00049
Na7 0.00011 -0.00082 0.00044
Na8 0.00001 0.00007 0.00078
Na9 -0.00016 -0.00075 -0.00098
Na10 0.00012 -0.00014 -0.00010
Na11 -0.00001 0.00028 0.00002
Na12 0.00007 -0.00133 -0.00093
Fe1 -0.00012 -0.00049 -0.00242
Fe2 -0.00018 0.00224 0.00190
Fe3 -0.00008 0.00029 -0.00038
Fe4 -0.00021 0.00175 -0.00151
Fe5 0.00009 -0.00154 0.00208
Fe6 -0.00007 0.00163 0.00050
Fe7 0.00000 -0.00121 -0.00252
Fe8 -0.00007 -0.00029 -0.00124
Fe9 0.00007 -0.00105 -0.00156
Fe10 0.06759 0.00216 0.00209
Fe11 -0.00007 -0.00087 -0.00319
Fe12 0.00734 -0.00169 -0.00091
Cu1 0.00118 -0.00217 0.00128
Cu2 -0.00003 -0.00023 0.00059
Cu3 -0.00034 0.00027 -0.00066
Cu4 -0.00024 -0.00017 -0.00118
Cu5 -0.00022 -0.00031 -0.00001
Cu6 0.00075 0.00308 -0.00181
Cu7 -0.00023 0.00066 0.00081
Cu8 -0.00026 0.00110 -0.00190
Cu9 0.00168 -0.00015 -0.00150
Cu10 0.00119 0.00169 -0.00098
Cu11 -0.00043 -0.00090 0.00095
Cu12 -0.00290 0.00049 -0.00086

O19 moved by -0.01500 0.00000 0.00000; energy -164871.574313
O1 0.00004 0.00018 0.00070
O2 -0.00585 0.00066 -0.00091
O3 -0.00682 -0.00171 0.00004
O4 0.00007 0.00087 0.00105
O5 0.00005 0.00073 -0.00154
O6 0.00002 -0.00079 0.00075
O7 0.00053 -0.00009 0.00093
O8 -0.00004 -0.00065 -0.00251
O9 0.00000 0.00143 0.00216
O10 -0.00041 -0.00060 -0.00130
O11 0.00006 -0.00186 -0.00140
O12 -0.00003 0.00170 0.00193
O13 -0.00003 -0.00048 -0.00030
O14 0.00049 -0.00086 0.00031
O15 0.00014 0.00049 0.00200
O16 0.00056 0.00180 0.00148
O17 -0.00004 -0.00054 0.00218
O18 -0.01821 0.00159 -0.00120
O19 0.11560 -0.00269 -0.00246
O20 0.00000 0.00183 0.00291
O21 -0.00001 0.00077 0.00105
O22 -0.00079 0.00063 0.00102
O23 -0.00858 0.00044 0.00270
O24 -0.00011 -0.00115 0.00145
Na1 -0.00005 0.00066 -0.00040
Na2 0.00003 -0.00275 -0.00077
Na3 -0.00016 -0.00098 -0.00011
Na4 0.00002 -0.00006 0.00103
Na5 -0.00004 -0.00041 0.00092
Na6 -0.00003 -0.00039 0.00049
Na7 0.00012 -0.00083 0.00044
Na8 -0.00011 0.00006 0.00078
Na9 -0.00005 -0.00073 -0.00098
Na10 0.00004 -0.00014 -0.00007
Na11 -0.00002 0.00029 0.00002
Na12 0.00006 -0.00133 -0.00093
Fe1 -0.00013 -0.00049 -0.00242
Fe2 0.00037 0.00225 0.00191
Fe3 -0.00009 0.00029 -0.00039
Fe4 -0.00024 0.00175 -0.00155
Fe5 0.00008 -0.00154 0.00207
Fe6 -0.00009 0.00163 0.00049
Fe7 0.00002 -0.00122 -0.00251
Fe8 -0.00061 -0.00024 -0.00114
Fe9 0.00000 -0.00105 -0.00155
Fe10 -0.06763 0.00283 0.00286
Fe11 -0.00006 -0.00086 -0.00319
Fe12 -0.00693 -0.00169 -0.00072
Cu1 -0.00088 -0.00216 0.00128
Cu2 0.00001 -0.00023 0.00058
Cu3 -0.00031 0.00027 -0.00066
Cu4 -0.00007 -0.00017 -0.00118
Cu5 -0.00011 -0.00031 -0.00001
Cu6 -0.00073 0.00308 -0.00180
Cu7 0.00071 0.00066 0.00082
Cu8 0.00018 0.00109 -0.00190
Cu9 -0.00157 -0.00015 -0.00150
Cu10 -0.00127 0.00153 -0.00098
Cu11 0.00030 -0.00090 0.00095
Cu12 0.00263 0.00052 -0.00086

O19 moved by -0.00146 0.01493 -0.00001; energy -164871.573226
O1 0.00004 0.00102 0.00184
O2 -0.00048 0.00938 0.03514
O3 -0.00073 -0.01862 0.00126
O4 0.00007 0.00343 0.00277
O5 0.00004 0.00305 0.00158
O6 0.00005 -0.00175 -0.00004
O7 0.00055 -0.00325 -0.00201
O8 -0.00004 0.00218 -0.00020
O9 0.00000 0.00296 0.00185
O10 -0.00013 -0.00495 0.00338
O11 0.00023 -0.00825 -0.00007
O12 -0.00003 0.00429 0.00210
O13 -0.00001 0.00633 -0.00008
O14 0.00030 -0.00071 -0.00412
O15 -0.00013 -0.00304 -0.00346
O16 0.00013 0.00434 0.00063
O17 -0.00006 0.00317 0.00091
O18 -0.00177 0.04589 -0.01572
O19 0.01174 -0.23810 -0.00777
O20 0.00012 0.00493 0.00228
O21 0.00000 0.00631 0.00380
O22 -0.00056 0.00634 -0.01298
O23 -0.00079 -0.02031 -0.00720
O24 -0.00010 0.00254 0.00276
Na1 -0.00005 0.00012 -0.00013
Na2 0.00003 -0.00484 -0.00153
Na3 -0.00015 0.00150 0.00140
Na4 0.00002 -0.00033 -0.00030
Na5 -0.00004 -0.00257 0.00012
Na6 -0.00003 -0.00311 -0.00335
Na7 0.00012 -0.00343 -0.00010
Na8 -0.00006 -0.00710 -0.00241
Na9 -0.00013 0.00414 0.00050
Na10 0.00008 -0.00605 0.00180
Na11 -0.00002 -0.00219 0.00194
Na12 0.00006 -0.00350 -0.00104
Fe1 -0.00013 -0.00225 -0.00314
Fe2 0.00010 0.01817 -0.00954
Fe3 -0.00009 -0.00168 -0.00363
Fe4 -0.00033 0.00289 0.00388
Fe5 0.00008 -0.00552 -0.00174
Fe6 -0.00009 0.00609 0.00002
Fe7 0.00000 -0.00702 -0.00391
Fe8 0.00065 0.00310 0.00767
Fe9 0.00003 -0.00651 0.00034
Fe10 -0.00741 0.06179 0.01131
Fe11 -0.00007 -0.00389 -0.00214
Fe12 -0.00036 0.03138 0.00998
Cu1 0.00007 0.00511 -0.00217
Cu2 -0.00001 -0.00006 0.00044
Cu3 -0.00034 0.00303 0.00078
Cu4 -0.00015 -0.00030 -0.00056
Cu5 -0.00017 0.00218 0.00090
Cu6 -0.00006 0.00110 -0.00207
Cu7 0.00028 -0.00101 0.00170
Cu8 -0.00002 -0.00149 -0.00137
Cu9 -0.00010 0.00559 -0.00290
Cu10 -0.00019 0.09867 -0.01100
Cu11 -0.00002 0.00014 0.00265
Cu12 0.00011 0.01062 0.00102

O19 moved by 0.00146 -0.01493 0.00001; energy -164871.573520
O1 0.00004 -0.00067 -0.00045
O2 0.00059 -0.00783 -0.03638
O3 0.00045 0.01565 -0.00171
O4 0.00006 -0.00166 -0.00067
O5 0.00004 -0.00160 -0.00466
O6 0.00003 0.00017 0.00152
O7 0.00056 0.00306 0.00383
O8 -0.00004 -0.00348 -0.00481
O9 0.00000 -0.00008 0.00245
O10 -0.00008 0.00375 -0.00601
O11 0.00020 0.00456 -0.00278
O12 -0.00004 -0.00082 0.00176
O13 -0.00003 -0.00731 -0.00049
O14 0.00059 -0.00097 0.00470
O15 0.00026 0.00392 0.00742
O16 0.00004 -0.00080 0.00232
O17 -0.00007 -0.00422 0.00343
O18 0.00154 -0.04231 0.01342
O19 -0.01089 0.24629 0.00886
O20 0.00013 -0.00127 0.00351
O21 -0.00001 -0.00482 -0.00167
O22 0.00083 -0.00472 0.01489
O23 0.00082 0.02097 0.01280
O24 -0.00010 -0.00484 0.00017
Na1 -0.00005 0.00118 -0.00066
Na2 0.00003 -0.00068 -0.00003
Na3 -0.00017 -0.00343 -0.00163
Na4 0.00002 0.00021 0.00235
Na5 -0.00004 0.00174 0.00172
Na6 -0.00003 0.00237 0.00436
Na7 0.00011 0.00176 0.00097
Na8 -0.00004 0.00722 0.00393
Na9 -0.00009 -0.00560 -0.00244
Na10 0.00008 0.00574 -0.00198
Na11 0.00000 0.00275 -0.00188
Na12 0.00006 0.00081 -0.00078
Fe1 -0.00012 0.00125 -0.00169
Fe2 0.00010 -0.01362 0.01346
Fe3 -0.00008 0.00226 0.00284
Fe4 -0.00012 0.00062 -0.00691
Fe5 0.00009 0.00246 0.00587
Fe6 -0.00007 -0.00282 0.00100
Fe7 0.00002 0.00460 -0.00119
Fe8 -0.00132 -0.00355 -0.00998
Fe9 0.00004 0.00440 -0.00343
Fe10 0.00651 -0.06091 -0.01028
Fe11 -0.00006 0.00213 -0.00419
Fe12 0.00080 -0.03326 -0.01361
Cu1 0.00024 -0.00951 0.00465
Cu2 -0.00001 -0.00043 0.00076
Cu3 -0.00031 -0.00248 -0.00210
Cu4 -0.00016 -0.00006 -0.00179
Cu5 -0.00016 -0.00278 -0.00092
Cu6 0.00008 0.00507 -0.00154
Cu7 0.00019 0.00229 -0.00010
Cu8 -0.00006 0.00368 -0.00243
Cu9 0.00021 -0.00607 -0.00011
Cu10 -0.00005 -0.10652 0.01001
Cu11 -0.00010 -0.00205 -0.00082
Cu12 -0.00039 -0.00976 -0.00282

O19 moved by -0.00005 -0.00381 0.01451; energy -164871.574100
O1 0.00004 0.00047 0.00167
O2 0.00007 0.01979 0.01476
O3 -0.00027 -0.01109 0.02358
O4 0.00006 0.00110 0.00162
O5 0.00004 0.00283 -0.00099
O6 0.00003 -0.00201 0.00474
O7 0.00057 -0.00072 0.00518
O8 -0.00004 -0.00019 -0.00315
O9 0.00000 0.00034 0.00305
O10 -0.00011 -0.00076 0.00512
O11 0.00021 -0.00565 0.00321
O12 -0.00003 0.00106 0.00243
O13 -0.00003 -0.00312 -0.00199
O14 0.00065 -0.00230 0.00500
O15 0.00043 0.00105 0.00859
O16 0.00009 0.00194 0.00160
O17 -0.00006 -0.00327 0.00282
O18 -0.00022 -0.01871 -0.02189
O19 0.00090 0.05168 -0.14141
O20 0.00013 -0.00015 0.00298
O21 0.00000 0.00240 -0.00124
O22 0.00065 -0.00813 0.00956
O23 -0.00013 0.00652 0.02922
O24 -0.00010 -0.00100 -0.00011
Na1 -0.00005 0.00121 -0.00149
Na2 0.00003 -0.00250 -0.00063
Na3 -0.00016 -0.00215 -0.00160
Na4 0.00002 -0.00081 -0.00044
Na5 -0.00004 -0.00031 0.00104
Na6 -0.00003 -0.00334 -0.00043
Na7 0.00011 -0.00067 0.00083
Na8 -0.00005 -0.00022 0.00561
Na9 -0.00010 -0.00478 -0.00368
Na10 0.00009 0.00348 0.00090
Na11 0.00000 0.00290 -0.00147
Na12 0.00006 -0.00072 -0.00095
Fe1 -0.00012 -0.00012 -0.00370
Fe2 0.00011 0.00337 -0.01202
Fe3 -0.00009 -0.00065 -0.00113
Fe4 -0.00016 0.00389 -0.00899
Fe5 0.00008 -0.00311 0.00375
Fe6 -0.00009 0.00422 -0.00617
Fe7 0.00001 -0.00066 0.00074
Fe8 -0.00125 0.00070 -0.00947
Fe9 0.00004 0.00127 -0.00200
Fe10 -0.00053 0.00870 0.06576
Fe11 -0.00006 0.00090 -0.00450
Fe12 -0.00011 -0.01394 0.02551
Cu1 0.00016 0.00206 0.00574
Cu2 -0.00001 -0.00012 0.00095
Cu3 -0.00033 0.00003 -0.00152
Cu4 -0.00016 -0.00015 -0.00181
Cu5 -0.00016 0.00170 0.00009
Cu6 0.00001 0.00371 -0.00229
Cu7 0.00024 0.00038 0.00120
Cu8 -0.00005 0.00122 -0.00250
Cu9 0.00005 -0.00125 -0.00211
Cu10 -0.00006 -0.02761 0.00263
Cu11 -0.00007 -0.00120 0.00210
Cu12 -0.00013 -0.00752 -0.00222

O19 moved by 0.00005 0.00381 -0.01451; energy -164871.573964
O1 0.00004 -0.00011 -0.00028
O2 0.00004 -0.01803 -0.01647
O3 -0.00003 0.00799 -0.02345
O4 0.00007 0.00064 0.00047
O5 0.00004 -0.00138 -0.00211
O6 0.00005 0.00044 -0.00327
O7 0.00054 0.00053 -0.00338
O8 -0.00004 -0.00113 -0.00188
O9 0.00000 0.00254 0.00127
O10 -0.00010 -0.00041 -0.00777
O11 0.00022 0.00195 -0.00605
O12 -0.00003 0.00236 0.00143
O13 -0.00002 0.00214 0.00143
O14 0.00024 0.00064 -0.00444
O15 -0.00031 -0.00014 -0.00469
O16 0.00008 0.00166 0.00137
O17 -0.00006 0.00224 0.00155
O18 0.00013 0.02148 0.02038
O19 -0.00113 -0.05556 0.14692
O20 0.00012 0.00379 0.00284
O21 -0.00001 -0.00091 0.00334
O22 -0.00038 0.00987 -0.00764
O23 0.00017 -0.00576 -0.02440
O24 -0.00010 -0.00130 0.00302
Na1 -0.00005 0.00009 0.00070
Na2 0.00003 -0.00301 -0.00092
Na3 -0.00015 0.00021 0.00139
Na4 0.00002 0.00068 0.00250
Na5 -0.00004 -0.00050 0.00082
Na6 -0.00003 0.00260 0.00145
Na7 0.00011 -0.00097 0.00005
Na8 -0.00006 0.00038 -0.00406
Na9 -0.00011 0.00336 0.00175
Na10 0.00007 -0.00379 -0.00112
Na11 -0.00002 -0.00236 0.00153
Na12 0.00006 -0.00194 -0.00089
Fe1 -0.00012 -0.00087 -0.00113
Fe2 0.00009 0.00098 0.01590
Fe3 -0.00009 0.00123 0.00038
Fe4 -0.00029 -0.00042 0.00601
Fe5 0.00009 0.00005 0.00041
Fe6 -0.00007 -0.00097 0.00721
Fe7 0.00001 -0.00175 -0.00579
Fe8 0.00059 -0.00124 0.00720
Fe9 0.00003 -0.00338 -0.00115
Fe10 0.00048 -0.00710 -0.06624
Fe11 -0.00007 -0.00264 -0.00187
Fe12 0.00053 0.01364 -0.03083
Cu1 0.00015 -0.00639 -0.00323
Cu2 -0.00001 -0.00035 0.00023
Cu3 -0.00031 0.00053 0.00021
Cu4 -0.00016 -0.00019 -0.00055
Cu5 -0.00017 -0.00231 -0.00011
Cu6 0.00001 0.00244 -0.00131
Cu7 0.00024 0.00093 0.00042
Cu8 -0.00003 0.00100 -0.00132
Cu9 0.00006 0.00090 -0.00091
Cu10 -0.00003 0.02960 -0.00509
Cu11 -0.00006 -0.00061 -0.00018
Cu12 -0.00015 0.00865 0.00043

O20 moved by 0.01500 0.00000 0.00000; energy -164871.574403
O1 0.00033 0.00017 0.00065
O2 0.00005 0.00076 -0.00083
O3 -0.00023 -0.00157 -0.00023
O4 0.00025 0.00089 0.00101
O5 0.00007 0.00073 -0.00157
O6 0.00004 -0.00081 0.00072
O7 0.00056 -0.00010 0.00090
O8 -0.00002 -0.00064 -0.00253
O9 0.00527 0.00136 0.00208
O10 -0.00011 -0.00061 -0.00134
O11 0.00020 -0.00185 -0.00144
O12 0.00611 0.00172 0.00190
O13 0.00070 -0.00043 -0.00036
O14 0.00044 -0.00086 0.00029
O15 0.00007 0.00045 0.00198
O16 0.00511 0.00168 0.00172
O17 0.01571 -0.00094 0.00235
O18 -0.00004 0.00136 -0.00097
O19 -0.00001 0.00031 0.00093
O20 -0.10362 0.00332 0.00433
O21 0.00007 0.00075 0.00103
O22 0.00017 0.00077 0.00103
O23 0.00002 0.00039 0.00276
O24 0.00002 -0.00116 0.00145
Na1 -0.00008 0.00068 -0.00038
Na2 0.00006 -0.00277 -0.00076
Na3 -0.00016 -0.00097 -0.00011
Na4 0.00002 -0.00005 0.00104
Na5 -0.00004 -0.00041 0.00093
Na6 -0.00003 -0.00037 0.00051
Na7 0.00013 -0.00083 0.00044
Na8 -0.00004 0.00007 0.00078
Na9 -0.00010 -0.00073 -0.00097
Na10 0.00012 -0.00015 -0.00012
Na11 0.00004 0.00030 0.00003
Na12 0.00142 -0.00136 -0.00096
Fe1 -0.00047 -0.00050 -0.00232
Fe2 0.00011 0.00224 0.00196
Fe3 -0.00008 0.00028 -0.00033
Fe4 -0.00023 0.00176 -0.00150
Fe5 0.00007 -0.00153 0.00210
Fe6 -0.00008 0.00163 0.00053
Fe7 0.00016 -0.00116 -0.00249
Fe8 -0.00033 -0.00025 -0.00118
Fe9 0.01037 -0.00093 -0.00174
Fe10 -0.00001 0.00022 -0.00026
Fe11 0.04918 -0.00129 -0.00408
Fe12 0.00021 -0.00175 -0.00087
Cu1 0.00045 -0.00219 0.00130
Cu2 0.00001 -0.00023 0.00060
Cu3 -0.00032 0.00026 -0.00065
Cu4 -0.00022 -0.00017 -0.00119
Cu5 -0.00012 -0.00031 -0.00001
Cu6 0.00133 0.00307 -0.00182
Cu7 0.00011 0.00066 0.00082
Cu8 0.00809 0.00045 -0.00252
Cu9 -0.00090 -0.00014 -0.00146
Cu10 -0.00049 0.00127 -0.00102
Cu11 0.00091 -0.00094 0.00093
Cu12 -0.00018 0.00045 -0.00095

O20 moved by -0.01500 0.00000 0.00000; energy -164871.574399
O1 -0.00025 0.00017 0.00065
O2 0.00005 0.00076 -0.00083
O3 -0.00006 -0.00157 -0.00022
O4 -0.00012 0.00089 0.00101
O5 0.00002 0.00073 -0.00157
O6 0.00005 -0.00080 0.00073
O7 0.00056 -0.00010 0.00090
O8 -0.00007 -0.00065 -0.00254
O9 -0.00527 0.00158 0.00234
O10 -0.00011 -0.00061 -0.00134
O11 0.00023 -0.00184 -0.00143
O12 -0.00617 0.00190 0.00161
O13 -0.00074 -0.00045 -0.00029
O14 0.00045 -0.00085 0.00029
O15 0.00006 0.00045 0.00198
O16 -0.00494 0.00185 0.00138
O17 -0.01584 -0.00078 0.00235
O18 -0.00006 0.00136 -0.00098
O19 -0.00026 0.00029 0.00091
O20 0.10393 0.00460 0.00676
O21 -0.00008 0.00076 0.00103
O22 0.00011 0.00078 0.00102
O23 0.00001 0.00038 0.00276
O24 -0.00023 -0.00114 0.00143
Na1 -0.00001 0.00068 -0.00038
Na2 0.00000 -0.00277 -0.00077
Na3 -0.00016 -0.00097 -0.00011
Na4 0.00002 -0.00005 0.00104
Na5 -0.00004 -0.00042 0.00093
Na6 -0.00003 -0.00037 0.00051
Na7 0.00010 -0.00082 0.00045
Na8 -0.00006 0.00007 0.00078
Na9 -0.00011 -0.00073 -0.00098
Na10 0.00003 -0.00015 -0.00011
Na11 -0.00007 0.00029 0.00001
Na12 -0.00130 -0.00141 -0.00088
Fe1 0.00022 -0.00049 -0.00237
Fe2 0.00009 0.00224 0.00196
Fe3 -0.00009 0.00028 -0.00033
Fe4 -0.00023 0.00176 -0.00151
Fe5 0.00010 -0.00154 0.00211
Fe6 -0.00008 0.00163 0.00053
Fe7 -0.00015 -0.00124 -0.00248
Fe8 -0.00034 -0.00024 -0.00118
Fe9 -0.01031 -0.00125 -0.00155
Fe10 -0.00002 0.00022 -0.00025
Fe11 -0.04936 -0.00377 -0.00719
Fe12 0.00021 -0.00175 -0.00086
Cu1 -0.00014 -0.00219 0.00128
Cu2 -0.00002 -0.00023 0.00059
Cu3 -0.00033 0.00027 -0.00066
Cu4 -0.00010 -0.00017 -0.00119
Cu5 -0.00021 -0.00032 -0.00001
Cu6 -0.00130 0.00308 -0.00180
Cu7 0.00037 0.00068 0.00080
Cu8 -0.00816 0.00131 -0.00172
Cu9 0.00101 -0.00018 -0.00150
Cu10 0.00040 0.00126 -0.00100
Cu11 -0.00104 -0.00091 0.00096
Cu12 -0.00009 0.00046 -0.00094

O20 moved by -0.00146 0.01493 -0.00001; energy -164871.573784
O1 0.00001 -0.00232 0.00352
O2 0.00005 0.00292 -0.00117
O3 -0.00014 0.00107 0.00132
O4 0.00004 -0.00203 0.00116
O5 0.00004 0.00106 -0.00196
O6 0.00004 0.00167 0.00332
O7 0.00057 0.00198 0.00331
O8 -0.00005 -0.00281 -0.00408
O9 -0.00061 0.00605 0.03088
O10 -0.00011 0.00096 -0.00001
O11 0.00022 0.00062 0.00004
O12 -0.00072 -0.00870 -0.00615
O13 -0.00006 0.00392 -0.01130
O14 0.00046 0.00384 0.00313
O15 0.00007 0.00302 0.00247
O16 -0.00050 -0.01179 -0.01266
O17 -0.00163 0.03793 -0.00411
O18 -0.00005 0.00487 -0.00172
O19 -0.00015 0.00339 -0.00030
O20 0.00926 -0.18934 -0.05638
O21 -0.00001 0.00172 -0.00227
O22 0.00021 0.00671 0.00043
O23 0.00005 0.00396 0.00296
O24 -0.00012 -0.00317 -0.00290
Na1 -0.00003 -0.00205 -0.00350
Na2 0.00003 -0.00107 0.00008
Na3 -0.00016 -0.00211 -0.00027
Na4 0.00002 -0.00107 -0.00019
Na5 -0.00004 0.00112 0.00131
Na6 -0.00003 -0.00166 0.00055
Na7 0.00011 0.00146 0.00127
Na8 -0.00005 -0.00240 0.00175
Na9 -0.00010 -0.00210 -0.00123
Na10 0.00006 -0.00525 0.00124
Na11 0.00001 -0.00538 -0.00302
Na12 0.00002 0.00772 -0.00567
Fe1 -0.00006 0.01150 -0.00701
Fe2 0.00010 0.00009 0.00106
Fe3 -0.00008 0.00190 -0.00099
Fe4 -0.00020 -0.00165 -0.00439
Fe5 0.00008 -0.00132 0.00568
Fe6 -0.00008 -0.00038 -0.00235
Fe7 -0.00001 0.00102 0.00609
Fe8 -0.00055 -0.00295 -0.00191
Fe9 -0.00084 0.03155 0.00898
Fe10 -0.00001 -0.00298 0.00080
Fe11 -0.00347 0.05920 0.01319
Fe12 0.00025 -0.00666 0.00073
Cu1 0.00013 -0.00307 -0.00068
Cu2 -0.00001 -0.00073 -0.00008
Cu3 -0.00033 -0.00008 -0.00168
Cu4 -0.00015 -0.00100 -0.00025
Cu5 -0.00018 -0.00137 0.00022
Cu6 -0.00011 0.00965 0.00094
Cu7 0.00025 0.00096 -0.00002
Cu8 -0.00117 0.05194 0.03960
Cu9 0.00013 -0.00158 -0.00091
Cu10 0.00000 0.00081 0.00056
Cu11 -0.00016 0.00459 0.00453
Cu12 -0.00013 -0.00220 -0.00185

O20 moved by 0.00146 -0.01493 0.00001; energy -164871.573714
O1 0.00007 0.00267 -0.00216
O2 0.00006 -0.00142 -0.00048
O3 -0.00015 -0.00419 -0.00175
O4 0.00009 0.00381 0.00092
O5 0.00005 0.00039 -0.00113
O6 0.00004 -0.00326 -0.00187
O7 0.00054 -0.00218 -0.00152
O8 -0.00004 0.00153 -0.00094
O9 0.00062 -0.00314 -0.02692
O10 -0.00011 -0.00218 -0.00264
O11 0.00021 -0.00433 -0.00292
O12 0.00064 0.01209 0.01003
O13 0.00001 -0.00500 0.01089
O14 0.00044 -0.00555 -0.00258
O15 0.00006 -0.00213 0.00147
O16 0.00068 0.01559 0.01575
O17 0.00162 -0.03987 0.00858
O18 -0.00004 -0.00220 -0.00023
O19 -0.00012 -0.00282 0.00214
O20 -0.00976 0.19232 0.05818
O21 0.00000 -0.00023 0.00441
O22 0.00007 -0.00520 0.00160
O23 -0.00002 -0.00319 0.00255
O24 -0.00009 0.00090 0.00586
Na1 -0.00006 0.00337 0.00273
Na2 0.00003 -0.00445 -0.00162
Na3 -0.00016 0.00017 0.00005
Na4 0.00002 0.00096 0.00226
Na5 -0.00004 -0.00195 0.00054
Na6 -0.00003 0.00093 0.00045
Na7 0.00012 -0.00314 -0.00040
Na8 -0.00005 0.00257 -0.00021
Na9 -0.00012 0.00066 -0.00072
Na10 0.00010 0.00502 -0.00145
Na11 -0.00004 0.00600 0.00311
Na12 0.00013 -0.00944 0.00313
Fe1 -0.00018 -0.01255 0.00219
Fe2 0.00010 0.00440 0.00282
Fe3 -0.00009 -0.00133 0.00025
Fe4 -0.00025 0.00517 0.00141
Fe5 0.00008 -0.00175 -0.00156
Fe6 -0.00009 0.00365 0.00340
Fe7 0.00003 -0.00349 -0.01124
Fe8 -0.00012 0.00248 -0.00041
Fe9 0.00086 -0.03602 -0.01009
Fe10 -0.00002 0.00344 -0.00130
Fe11 0.00397 -0.06116 -0.02059
Fe12 0.00016 0.00320 -0.00247
Cu1 0.00018 -0.00128 0.00325
Cu2 -0.00001 0.00026 0.00128
Cu3 -0.00032 0.00062 0.00037
Cu4 -0.00016 0.00067 -0.00212
Cu5 -0.00015 0.00073 -0.00023
Cu6 0.00013 -0.00356 -0.00457
Cu7 0.00023 0.00038 0.00162
Cu8 0.00112 -0.04670 -0.03985
Cu9 -0.00002 0.00131 -0.00192
Cu10 -0.00008 0.00168 -0.00261
Cu11 0.00004 -0.00641 -0.00263
Cu12 -0.00014 0.00313 -0.00003

O20 moved by -0.00005 -0.00381 0.01451; energy -164871.574049
O1 0.00004 0.00005 0.01073
O2 0.00005 0.00040 -0.00006
O3 -0.00015 -0.00106 0.00015
O4 0.00007 -0.00430 0.00870
O5 0.00004 -0.00025 0.00457
O6 0.00003 0.00324 0.00264
O7 0.00057 0.00198 0.00185
O8 -0.00004 -0.00287 0.00287
O9 -0.00013 0.02215 0.02509
O10 -0.00011 0.00092 0.00032
O11 0.00021 0.00010 -0.00036
O12 0.00011 -0.00837 0.02873
O13 -0.00008 -0.00741 0.00637
O14 0.00043 0.00218 -0.00029
O15 0.00005 0.00151 0.00147
O16 0.00026 0.00165 0.02393
O17 -0.00010 -0.00949 -0.02302
O18 -0.00004 -0.00041 -0.00094
O19 -0.00013 -0.00109 0.00113
O20 -0.00048 -0.00403 -0.16714
O21 -0.00001 -0.00089 0.00652
O22 0.00008 -0.00024 -0.00005
O23 0.00001 -0.00014 0.00285
O24 -0.00010 -0.00153 0.00740
Na1 -0.00003 -0.00435 -0.00231
Na2 0.00003 0.00246 -0.00171
Na3 -0.00016 -0.00174 -0.00029
Na4 0.00003 -0.00197 -0.00148
Na5 -0.00004 0.00127 0.00005
Na6 -0.00003 -0.00038 -0.00094
Na7 0.00011 -0.00107 -0.00065
Na8 -0.00005 0.00180 -0.00009
Na9 -0.00011 -0.00147 -0.00129
Na10 0.00008 0.00172 0.00122
Na11 -0.00003 -0.00193 0.00372
Na12 0.00001 0.00107 0.00697
Fe1 -0.00014 0.00101 -0.02158
Fe2 0.00010 0.00126 0.00047
Fe3 -0.00008 0.00364 -0.01145
Fe4 -0.00022 -0.00127 -0.00164
Fe5 0.00009 0.00047 -0.00639
Fe6 -0.00007 -0.00116 -0.00167
Fe7 0.00003 0.00200 -0.01336
Fe8 -0.00026 -0.00051 0.00000
Fe9 -0.00007 -0.01532 0.02658
Fe10 -0.00002 0.00087 -0.00068
Fe11 0.00094 -0.00611 0.05822
Fe12 0.00020 -0.00061 -0.00068
Cu1 0.00015 -0.00250 0.00173
Cu2 -0.00001 -0.00064 0.00048
Cu3 -0.00033 -0.00041 -0.00111
Cu4 -0.00016 -0.00014 -0.00072
Cu5 -0.00017 -0.00114 0.00003
Cu6 0.00002 -0.00217 0.00003
Cu7 0.00024 0.00073 0.00003
Cu8 -0.00040 0.03273 0.02794
Cu9 0.00005 0.00103 -0.00078
Cu10 -0.00004 0.00168 -0.00109
Cu11 -0.00006 -0.00138 0.00042
Cu12 -0.00014 0.00045 -0.00134

O20 moved by 0.00005 0.00381 -0.01451; energy -164871.573883
O1 0.00003 0.00028 -0.00939
O2 0.00005 0.00110 -0.00160
O3 -0.00014 -0.00210 -0.00059
O4 0.00006 0.00609 -0.00665
O5 0.00004 0.00168 -0.00767
O6 0.00005 -0.00484 -0.00117
O7 0.00054 -0.00217 -0.00004
O8 -0.00004 0.00159 -0.00789
O9 0.00013 -0.01968 -0.02106
O10 -0.00011 -0.00215 -0.00298
O11 0.00022 -0.00382 -0.00251
O12 -0.00018 0.01195 -0.02531
O13 0.00003 0.00631 -0.00686
O14 0.00046 -0.00389 0.00087
O15 0.00007 -0.00063 0.00248
O16 -0.00008 0.00184 -0.02036
O17 -0.00003 0.00860 0.02707
O18 -0.00005 0.00309 -0.00103
O19 -0.00014 0.00169 0.00069
O20 0.00079 0.01030 0.17154
O21 -0.00001 0.00236 -0.00438
O22 0.00019 0.00180 0.00208
O23 0.00002 0.00089 0.00265
O24 -0.00011 -0.00075 -0.00443
Na1 -0.00006 0.00569 0.00153
Na2 0.00003 -0.00802 0.00017
Na3 -0.00016 -0.00019 0.00006
Na4 0.00002 0.00188 0.00356
Na5 -0.00004 -0.00212 0.00179
Na6 -0.00003 -0.00034 0.00195
Na7 0.00011 -0.00061 0.00151
Na8 -0.00005 -0.00162 0.00164
Na9 -0.00011 0.00002 -0.00064
Na10 0.00007 -0.00200 -0.00138
Na11 0.00000 0.00251 -0.00370
Na12 0.00012 -0.00306 -0.00923
Fe1 -0.00011 -0.00194 0.01685
Fe2 0.00010 0.00324 0.00342
Fe3 -0.00009 -0.00307 0.01072
Fe4 -0.00023 0.00479 -0.00138
Fe5 0.00008 -0.00353 0.01050
Fe6 -0.00009 0.00443 0.00272
Fe7 -0.00002 -0.00436 0.00818
Fe8 -0.00041 0.00003 -0.00233
Fe9 0.00012 0.01024 -0.02711
Fe10 -0.00001 -0.00041 0.00017
Fe11 -0.00109 0.00301 -0.06541
Fe12 0.00022 -0.00287 -0.00101
Cu1 0.00015 -0.00186 0.00083
Cu2 -0.00001 0.00017 0.00071
Cu3 -0.00032 0.00094 -0.00020
Cu4 -0.00016 -0.00020 -0.00166
Cu5 -0.00016 0.00051 -0.00005
Cu6 0.00001 0.00821 -0.00366
Cu7 0.00024 0.00062 0.00157
Cu8 0.00030 -0.02921 -0.03127
Cu9 0.00006 -0.00131 -0.00217
Cu10 -0.00004 0.00084 -0.00094
Cu11 -0.00007 -0.00047 0.00148
Cu12 -0.00013 0.00048 -0.00054

O21 moved by 0.01500 0.00000 0.00000; energy -164871.574335
O1 0.00022 0.00016 0.00073
O2 0.00152 0.00075 -0.00084
O3 -0.00007 -0.00156 -0.00023
O4 0.00035 0.00088 0.00108
O5 0.00643 0.00063 -0.00132
O6 0.00004 -0.00079 0.00074
O7 0.00056 -0.00009 0.00091
O8 0.00628 -0.00070 -0.00260
O9 0.00002 0.00143 0.00218
O10 -0.00011 -0.00061 -0.00134
O11 0.00022 -0.00184 -0.00143
O12 -0.00001 0.00170 0.00195
O13 0.00584 -0.00052 -0.00025
O14 0.00045 -0.00084 0.00030
O15 0.00006 0.00046 0.00198
O16 0.00083 0.00174 0.00153
O17 0.00010 -0.00054 0.00221
O18 -0.00016 0.00140 -0.00096
O19 -0.00014 0.00031 0.00091
O20 0.00020 0.00181 0.00293
O21 -0.11268 -0.00069 -0.00072
O22 0.00014 0.00079 0.00103
O23 0.00001 0.00040 0.00277
O24 0.02105 -0.00086 0.00128
Na1 -0.00005 0.00066 -0.00040
Na2 0.00003 -0.00276 -0.00077
Na3 -0.00016 -0.00098 -0.00011
Na4 0.00004 -0.00004 0.00103
Na5 -0.00002 -0.00043 0.00091
Na6 0.00082 -0.00025 0.00045
Na7 0.00037 -0.00083 0.00045
Na8 0.01447 -0.00067 0.00003
Na9 -0.00011 -0.00074 -0.00098
Na10 0.00015 -0.00016 -0.00012
Na11 -0.00001 0.00028 0.00002
Na12 0.00006 -0.00133 -0.00093
Fe1 -0.00013 -0.00048 -0.00246
Fe2 0.00014 0.00222 0.00196
Fe3 -0.00040 0.00029 -0.00043
Fe4 -0.00023 0.00175 -0.00152
Fe5 0.04228 0.00037 0.00458
Fe6 -0.00008 0.00162 0.00052
Fe7 0.01226 -0.00111 -0.00249
Fe8 -0.00034 -0.00025 -0.00118
Fe9 0.00017 -0.00103 -0.00162
Fe10 -0.00002 0.00018 -0.00025
Fe11 -0.00007 -0.00086 -0.00322
Fe12 0.00022 -0.00177 -0.00087
Cu1 0.00016 -0.00219 0.00128
Cu2 0.00000 -0.00023 0.00059
Cu3 -0.00032 0.00026 -0.00066
Cu4 -0.00015 -0.00017 -0.00118
Cu5 -0.00017 -0.00032 -0.00001
Cu6 -0.00001 0.00308 -0.00180
Cu7 0.00024 0.00068 0.00081
Cu8 -0.00006 0.00111 -0.00191
Cu9 0.00004 -0.00018 -0.00150
Cu10 -0.00005 0.00126 -0.00101
Cu11 -0.00006 -0.00091 0.00096
Cu12 -0.00013 0.00045 -0.00095

O21 moved by -0.01500 0.00000 0.00000; energy -164871.574335
O1 -0.00014 0.00016 0.00073
O2 -0.00142 0.00075 -0.00085
O3 -0.00022 -0.00157 -0.00023
O4 -0.00022 0.00089 0.00108
O5 -0.00634 0.00067 -0.00140
O6 0.00004 -0.00080 0.00074
O7 0.00055 -0.00009 0.00091
O8 -0.00637 -0.00067 -0.00259
O9 -0.00001 0.00143 0.00218
O10 -0.00011 -0.00062 -0.00133
O11 0.00021 -0.00184 -0.00143
O12 -0.00006 0.00170 0.00195
O13 -0.00589 -0.00044 -0.00038
O14 0.00045 -0.00084 0.00030
O15 0.00006 0.00046 0.00198
O16 -0.00066 0.00172 0.00156
O17 -0.00022 -0.00053 0.00221
O18 0.00006 0.00138 -0.00098
O19 -0.00013 0.00031 0.00090
O20 0.00005 0.00182 0.00293
O21 0.11262 -0.00110 -0.00081
O22 0.00014 0.00080 0.00103
O23 0.00002 0.00040 0.00276
O24 -0.02125 -0.00065 0.00120
Na1 -0.00005 0.00066 -0.00040
Na2 0.00003 -0.00276 -0.00078
Na3 -0.00016 -0.00098 -0.00011
Na4 0.00001 -0.00004 0.00103
Na5 -0.00006 -0.00043 0.00091
Na6 -0.00088 -0.00031 0.00049
Na7 -0.00014 -0.00083 0.00046
Na8 -0.01457 -0.00008 0.00067
Na9 -0.00011 -0.00074 -0.00098
Na10 0.00001 -0.00016 -0.00011
Na11 -0.00001 0.00028 0.00002
Na12 0.00006 -0.00133 -0.00093
Fe1 -0.00012 -0.00048 -0.00246
Fe2 0.00005 0.00224 0.00196
Fe3 0.00023 0.00028 -0.00045
Fe4 -0.00023 0.00175 -0.00152
Fe5 -0.04211 -0.00002 0.00423
Fe6 -0.00008 0.00163 0.00051
Fe7 -0.01225 -0.00116 -0.00245
Fe8 -0.00034 -0.00025 -0.00118
Fe9 -0.00010 -0.00106 -0.00162
Fe10 -0.00001 0.00021 -0.00023
Fe11 -0.00006 -0.00086 -0.00322
Fe12 0.00020 -0.00177 -0.00086
Cu1 0.00015 -0.00219 0.00128
Cu2 -0.00001 -0.00023 0.00059
Cu3 -0.00032 0.00027 -0.00066
Cu4 -0.00016 -0.00017 -0.00118
Cu5 -0.00016 -0.00032 0.00000
Cu6 0.00003 0.00309 -0.00179
Cu7 0.00024 0.00068 0.00081
Cu8 -0.00003 0.00111 -0.00191
Cu9 0.00007 -0.00018 -0.00150
Cu10 -0.00004 0.00126 -0.00101
Cu11 -0.00006 -0.00091 0.00096
Cu12 -0.00014 0.00045 -0.00095

O21 moved by -0.00146 0.01493 -0.00001; energy -164871.573713
O1 0.00002 -0.00093 -0.00049
O2 -0.00012 0.01961 -0.00115
O3 -0.00016 0.00501 -0.00076
O4 0.00004 -0.00145 0.00150
O5 -0.00059 -0.01085 -0.01121
O6 0.00004 -0.00045 -0.00040
O7 0.00055 0.00122 0.00078
O8 -0.00069 0.00480 0.02054
O9 0.00000 0.00117 0.00111
O10 -0.00011 0.00264 -0.00517
O11 0.00021 0.00162 -0.00290
O12 -0.00003 0.00178 0.00126
O13 -0.00062 -0.01069 -0.00678
O14 0.00047 -0.00130 0.00030
O15 0.00009 0.00103 0.00262
O16 0.00004 0.00813 -0.00657
O17 -0.00008 -0.00108 -0.00024
O18 -0.00002 0.00707 0.00692
O19 -0.00014 0.00585 0.00407
O20 0.00011 0.00280 0.00149
O21 0.01147 -0.19650 0.00017
O22 0.00019 -0.00080 0.00314
O23 0.00000 0.00324 0.00492
O24 -0.00234 0.03889 -0.00695
Na1 -0.00005 0.00118 0.00019
Na2 0.00003 -0.00278 -0.00104
Na3 -0.00016 -0.00144 -0.00034
Na4 0.00002 0.00021 0.00301
Na5 -0.00004 -0.00174 -0.00081
Na6 -0.00009 0.01386 -0.00410
Na7 0.00009 -0.00530 -0.00119
Na8 -0.00169 0.01158 0.00003
Na9 -0.00011 -0.00143 -0.00134
Na10 0.00008 0.00289 -0.00181
Na11 -0.00002 0.00136 0.00043
Na12 0.00006 -0.00152 -0.00080
Fe1 -0.00012 0.00018 -0.00139
Fe2 0.00011 -0.00597 0.00839
Fe3 -0.00005 0.01026 -0.00089
Fe4 -0.00021 0.00140 -0.00137
Fe5 -0.00423 0.07304 0.02835
Fe6 -0.00007 -0.00080 0.00300
Fe7 -0.00109 0.04932 -0.01415
Fe8 -0.00044 -0.00035 -0.00234
Fe9 0.00002 -0.00052 0.00374
Fe10 0.00001 -0.01108 -0.00658
Fe11 -0.00007 -0.00122 -0.00120
Fe12 0.00020 -0.00455 -0.00694
Cu1 0.00015 -0.00431 0.00085
Cu2 -0.00001 0.00016 0.00074
Cu3 -0.00032 -0.00059 -0.00077
Cu4 -0.00016 0.00065 -0.00099
Cu5 -0.00017 -0.00165 -0.00033
Cu6 0.00002 0.00004 -0.00221
Cu7 0.00024 0.00122 0.00083
Cu8 -0.00004 0.00014 -0.00178
Cu9 0.00006 0.00028 -0.00141
Cu10 -0.00004 -0.00114 -0.00137
Cu11 -0.00006 -0.00095 0.00093
Cu12 -0.00014 -0.00125 -0.00144

O21 moved by 0.00146 -0.01493 0.00001; energy -164871.573697
O1 0.00006 0.00128 0.00184
O2 0.00023 -0.01820 -0.00050
O3 -0.00013 -0.00817 0.00032
O4 0.00009 0.00317 0.00055
O5 0.00068 0.01235 0.00799
O6 0.00004 -0.00112 0.00188
O7 0.00056 -0.00140 0.00105
O8 0.00060 -0.00614 -0.02537
O9 0.00000 0.00171 0.00320
O10 -0.00010 -0.00384 0.00253
O11 0.00022 -0.00530 0.00005
O12 -0.00003 0.00162 0.00258
O13 0.00057 0.00961 0.00625
O14 0.00042 -0.00037 0.00029
O15 0.00003 -0.00011 0.00133
O16 0.00013 -0.00443 0.00950
O17 -0.00005 0.00003 0.00461
O18 -0.00008 -0.00437 -0.00891
O19 -0.00013 -0.00528 -0.00226
O20 0.00014 0.00084 0.00433
O21 -0.01089 0.19650 0.00282
O22 0.00009 0.00237 -0.00111
O23 0.00003 -0.00247 0.00059
O24 0.00199 -0.04034 0.00970
Na1 -0.00005 0.00012 -0.00098
Na2 0.00003 -0.00271 -0.00049
Na3 -0.00016 -0.00052 0.00012
Na4 0.00002 -0.00035 -0.00095
Na5 -0.00003 0.00095 0.00267
Na6 0.00001 -0.01594 0.00625
Na7 0.00014 0.00365 0.00206
Na8 0.00177 -0.01189 0.00090
Na9 -0.00011 -0.00004 -0.00062
Na10 0.00007 -0.00319 0.00162
Na11 -0.00001 -0.00081 -0.00038
Na12 0.00006 -0.00113 -0.00104
Fe1 -0.00013 -0.00117 -0.00341
Fe2 0.00009 0.01046 -0.00453
Fe3 -0.00013 -0.00964 0.00023
Fe4 -0.00024 0.00209 -0.00165
Fe5 0.00372 -0.07588 -0.02284
Fe6 -0.00009 0.00404 -0.00198
Fe7 0.00117 -0.04949 0.00636
Fe8 -0.00023 -0.00015 0.00000
Fe9 0.00005 -0.00159 -0.00687
Fe10 -0.00003 0.01157 0.00611
Fe11 -0.00007 -0.00051 -0.00516
Fe12 0.00022 0.00106 0.00523
Cu1 0.00016 -0.00006 0.00170
Cu2 -0.00001 -0.00063 0.00044
Cu3 -0.00033 0.00113 -0.00054
Cu4 -0.00016 -0.00100 -0.00138
Cu5 -0.00016 0.00101 0.00032
Cu6 0.00000 0.00608 -0.00140
Cu7 0.00024 0.00013 0.00078
Cu8 -0.00004 0.00207 -0.00204
Cu9 0.00005 -0.00063 -0.00158
Cu10 -0.00005 0.00368 -0.00065
Cu11 -0.00006 -0.00087 0.00097
Cu12 -0.00014 0.00216 -0.00046

O21 moved by -0.00005 -0.00381 0.01451; energy -164871.573850
O1 0.00004 -0.00253 0.00971
O2 0.00006 -0.00493 -0.00655
O3 -0.00014 -0.00338 -0.00145
O4 0.00007 0.00445 0.01105
O5 0.00007 -0.00100 0.02719
O6 0.00004 -0.00308 0.00201
O7 0.00055 -0.00142 0.00160
O8 -0.00009 0.02380 0.01492
O9 0.00001 -0.00054 0.00822
O10 -0.00010 -0.00655 -0.00085
O11 0.00022 -0.00456 -0.00120
O12 -0.00003 0.00184 0.00796
O13 0.00001 -0.01077 0.02551
O14 0.00047 -0.00103 0.00181
O15 0.00010 0.00037 0.00298
O16 0.00002 -0.01252 0.00967
O17 -0.00007 -0.00313 0.00986
O18 -0.00005 0.00803 -0.00118
O19 -0.00014 0.00155 -0.00147
O20 0.00013 -0.00165 0.00786
O21 0.00040 0.04751 -0.16787
O22 0.00023 0.00327 0.00255
O23 0.00004 0.00213 0.00285
O24 -0.00011 -0.01888 -0.02753
Na1 -0.00005 0.00201 -0.00195
Na2 0.00003 -0.00539 -0.00281
Na3 -0.00016 -0.00069 -0.00016
Na4 0.00002 0.00414 -0.00113
Na5 -0.00004 -0.00569 -0.00057
Na6 -0.00006 -0.01091 0.01767
Na7 0.00011 -0.00218 0.00426
Na8 -0.00031 -0.00059 0.01658
Na9 -0.00011 -0.00086 -0.00099
Na10 0.00006 -0.00357 -0.00417
Na11 -0.00001 -0.00004 -0.00210
Na12 0.00006 -0.00174 -0.00193
Fe1 -0.00012 0.00130 -0.01384
Fe2 0.00009 0.00707 0.00300
Fe3 -0.00009 -0.00270 -0.02017
Fe4 -0.00022 0.00294 -0.00350
Fe5 0.00006 -0.01142 0.07123
Fe6 -0.00009 0.00510 -0.00114
Fe7 -0.00003 -0.00872 0.03193
Fe8 -0.00051 -0.00089 -0.00270
Fe9 0.00007 0.00839 -0.01526
Fe10 -0.00001 -0.00035 0.00652
Fe11 -0.00007 0.00221 -0.01219
Fe12 0.00023 -0.00536 -0.00096
Cu1 0.00015 -0.00135 0.00122
Cu2 0.00000 0.00115 0.00067
Cu3 -0.00033 0.00037 -0.00053
Cu4 -0.00016 0.00002 -0.00166
Cu5 -0.00016 0.00076 0.00008
Cu6 0.00001 0.00742 -0.00046
Cu7 0.00024 0.00024 0.00120
Cu8 -0.00004 0.00230 -0.00158
Cu9 0.00005 -0.00058 -0.00198
Cu10 -0.00005 0.00116 -0.00072
Cu11 -0.00006 -0.00077 0.00110
Cu12 -0.00013 0.00019 -0.00046

O21 moved by 0.00005 0.00381 -0.01451; energy -164871.573860
O1 0.00004 0.00287 -0.00832
O2 0.00005 0.00658 0.00487
O3 -0.00015 0.00028 0.00101
O4 0.00006 -0.00268 -0.00896
O5 0.00002 0.00241 -0.02992
O6 0.00004 0.00150 -0.00054
O7 0.00056 0.00124 0.00021
O8 0.00000 -0.02485 -0.01994
O9 0.00000 0.00341 -0.00391
O10 -0.00012 0.00534 -0.00183
O11 0.00021 0.00089 -0.00167
O12 -0.00003 0.00159 -0.00411
O13 -0.00006 0.00992 -0.02660
O14 0.00043 -0.00065 -0.00123
O15 0.00003 0.00054 0.00097
O16 0.00015 0.01639 -0.00673
O17 -0.00006 0.00210 -0.00554
O18 -0.00004 -0.00533 -0.00073
O19 -0.00013 -0.00093 0.00332
O20 0.00013 0.00534 -0.00206
O21 -0.00040 -0.04990 0.17198
O22 0.00004 -0.00173 -0.00051
O23 0.00000 -0.00135 0.00268
O24 -0.00009 0.01648 0.03096
Na1 -0.00005 -0.00070 0.00117
Na2 0.00003 -0.00011 0.00127
Na3 -0.00016 -0.00126 -0.00006
Na4 0.00002 -0.00425 0.00319
Na5 -0.00003 0.00488 0.00244
Na6 0.00001 0.00881 -0.01579
Na7 0.00012 0.00056 -0.00336
Na8 0.00022 0.00046 -0.01528
Na9 -0.00011 -0.00061 -0.00096
Na10 0.00010 0.00333 0.00401
Na11 -0.00002 0.00061 0.00216
Na12 0.00006 -0.00093 0.00008
Fe1 -0.00012 -0.00229 0.00901
Fe2 0.00011 -0.00264 0.00095
Fe3 -0.00008 0.00319 0.01942
Fe4 -0.00023 0.00056 0.00049
Fe5 0.00009 0.00973 -0.06643
Fe6 -0.00007 -0.00186 0.00219
Fe7 0.00006 0.01007 -0.04072
Fe8 -0.00016 0.00040 0.00036
Fe9 0.00000 -0.01064 0.01221
Fe10 -0.00001 0.00073 -0.00708
Fe11 -0.00007 -0.00397 0.00586
Fe12 0.00018 0.00187 -0.00078
Cu1 0.00015 -0.00304 0.00133
Cu2 -0.00001 -0.00163 0.00051
Cu3 -0.00032 0.00016 -0.00079
Cu4 -0.00016 -0.00036 -0.00071
Cu5 -0.00017 -0.00140 -0.00009
Cu6 0.00002 -0.00133 -0.00318
Cu7 0.00024 0.00111 0.00041
Cu8 -0.00004 -0.00011 -0.00225
Cu9 0.00005 0.00024 -0.00100
Cu10 -0.00004 0.00135 -0.00129
Cu11 -0.00006 -0.00106 0.00081
Cu12 -0.00014 0.00072 -0.00144

O22 moved by 0.01500 0.00000 0.00000; energy -164871.574398
O1 0.00004 0.00012 0.00072
O2 0.00028 0.00068 -0.00064
O3 -0.00004 -0.00168 -0.00008
O4 0.00007 0.00087 0.00108
O5 0.00004 0.00071 -0.00148
O6 0.00018 -0.00085 0.00097
O7 0.00059 0.00006 0.00127
O8 -0.00004 -0.00064 -0.00245
O9 0.00000 0.00135 0.00209
O10 -0.00010 -0.00066 -0.00118
O11 0.00022 -0.00183 -0.00127
O12 -0.00003 0.00170 0.00191
O13 -0.00015 -0.00012 -0.00010
O14 0.00410 -0.00206 0.00231
O15 -0.00251 0.00037 0.00088
O16 0.00008 0.00198 0.00148
O17 0.00046 -0.00041 0.00203
O18 0.00880 0.00122 -0.00064
O19 0.00080 -0.00026 0.00124
O20 0.00015 0.00190 0.00288
O21 -0.00001 0.00080 0.00115
O22 -0.10443 -0.00414 -0.00888
O23 0.00898 0.00206 0.00144
O24 -0.00011 -0.00107 0.00154
Na1 -0.00003 0.00079 -0.00042
Na2 0.00003 -0.00274 -0.00076
Na3 -0.00027 -0.00116 -0.00027
Na4 0.00002 -0.00001 0.00099
Na5 -0.00004 -0.00042 0.00091
Na6 -0.00002 -0.00036 0.00045
Na7 0.00011 -0.00086 0.00043
Na8 0.00006 0.00001 0.00056
Na9 0.00010 -0.00093 -0.00093
Na10 0.02120 -0.00154 -0.00103
Na11 0.00166 0.00085 0.00016
Na12 0.00006 -0.00132 -0.00093
Fe1 -0.00012 -0.00045 -0.00243
Fe2 0.00009 0.00231 0.00172
Fe3 -0.00009 0.00032 -0.00046
Fe4 -0.00047 0.00158 -0.00213
Fe5 0.00008 -0.00155 0.00195
Fe6 -0.00008 0.00166 0.00021
Fe7 0.00002 -0.00138 -0.00264
Fe8 0.05127 0.00551 0.00808
Fe9 0.00006 -0.00135 -0.00149
Fe10 0.00017 0.00045 -0.00068
Fe11 -0.00004 -0.00090 -0.00305
Fe12 0.00874 -0.00143 0.00092
Cu1 0.00015 -0.00216 0.00130
Cu2 -0.00001 -0.00022 0.00060
Cu3 -0.00033 0.00018 -0.00074
Cu4 -0.00016 -0.00016 -0.00118
Cu5 -0.00017 -0.00033 -0.00002
Cu6 0.00001 0.00302 -0.00183
Cu7 0.00024 0.00069 0.00081
Cu8 -0.00005 0.00108 -0.00193
Cu9 0.00004 -0.00018 -0.00149
Cu10 0.00002 0.00143 -0.00100
Cu11 -0.00004 -0.00090 0.00096
Cu12 0.00044 0.00040 -0.00082

O22 moved by -0.01500 0.00000 0.00000; energy -164871.574388
O1 0.00004 0.00023 0.00066
O2 -0.00017 0.00085 -0.00105
O3 -0.00025 -0.00144 -0.00038
O4 0.00006 0.00087 0.00101
O5 0.00004 0.00074 -0.00162
O6 -0.00010 -0.00071 0.00047
O7 0.00052 -0.00025 0.00052
O8 -0.00004 -0.00068 -0.00259
O9 0.00000 0.00153 0.00224
O10 -0.00012 -0.00054 -0.00150
O11 0.00020 -0.00185 -0.00161
O12 -0.00003 0.00170 0.00195
O13 0.00010 -0.00090 -0.00049
O14 -0.00319 0.00043 -0.00192
O15 0.00260 0.00036 0.00298
O16 0.00008 0.00161 0.00150
O17 -0.00059 -0.00063 0.00235
O18 -0.00886 0.00143 -0.00114
O19 -0.00107 0.00096 0.00049
O20 0.00010 0.00174 0.00296
O21 0.00000 0.00070 0.00093
O22 0.10534 0.00672 0.01451
O23 -0.00893 -0.00158 0.00426
O24 -0.00010 -0.00124 0.00136
Na1 -0.00006 0.00050 -0.00037
Na2 0.00003 -0.00275 -0.00077
Na3 -0.00005 -0.00081 0.00002
Na4 0.00002 -0.00011 0.00107
Na5 -0.00004 -0.00039 0.00094
Na6 -0.00003 -0.00038 0.00057
Na7 0.00011 -0.00078 0.00045
Na8 -0.00016 0.00015 0.00103
Na9 -0.00030 -0.00053 -0.00101
Na10 -0.02105 0.00248 0.00188
Na11 -0.00169 -0.00035 -0.00013
Na12 0.00006 -0.00133 -0.00092
Fe1 -0.00012 -0.00053 -0.00241
Fe2 0.00011 0.00214 0.00221
Fe3 -0.00009 0.00027 -0.00029
Fe4 0.00004 0.00200 -0.00069
Fe5 0.00008 -0.00151 0.00222
Fe6 -0.00009 0.00158 0.00086
Fe7 0.00000 -0.00103 -0.00239
Fe8 -0.05262 -0.00831 -0.01464
Fe9 0.00001 -0.00074 -0.00166
Fe10 -0.00019 -0.00001 0.00025
Fe11 -0.00009 -0.00083 -0.00333
Fe12 -0.00834 -0.00161 -0.00320
Cu1 0.00016 -0.00222 0.00126
Cu2 -0.00001 -0.00024 0.00058
Cu3 -0.00032 0.00036 -0.00057
Cu4 -0.00016 -0.00018 -0.00118
Cu5 -0.00017 -0.00030 0.00001
Cu6 0.00002 0.00313 -0.00177
Cu7 0.00024 0.00065 0.00080
Cu8 -0.00003 0.00114 -0.00190
Cu9 0.00006 -0.00017 -0.00150
Cu10 -0.00011 0.00107 -0.00101
Cu11 -0.00009 -0.00093 0.00095
Cu12 -0.00071 0.00051 -0.00109

O22 moved by -0.00146 0.01493 -0.00001; energy -164871.573982
O1 0.00004 0.00058 -0.00054
O2 0.00004 -0.00040 -0.00338
O3 -0.00015 -0.00128 -0.00217
O4 0.00007 0.00236 0.00067
O5 0.00004 0.00019 -0.00133
O6 -0.00007 -0.00179 -0.00245
O7 0.00042 -0.00330 -0.00129
O8 -0.00004 0.00028 -0.00150
O9 0.00000 0.00460 -0.00054
O10 -0.00011 -0.00118 -0.00311
O11 0.00022 -0.00259 -0.00303
O12 -0.00003 0.00452 0.00079
O13 0.00002 0.00718 0.00884
O14 -0.00064 -0.00859 -0.01394
O15 -0.00007 -0.00670 0.01411
O16 0.00009 0.00782 0.00439
O17 -0.00017 0.01541 0.00209
O18 -0.00083 -0.01215 -0.00776
O19 -0.00012 0.00588 -0.00691
O20 0.00012 0.00779 0.00344
O21 -0.00001 -0.00085 0.00320
O22 0.00503 -0.16048 0.02177
O23 0.00078 0.03223 -0.00269
O24 -0.00010 0.00069 0.00489
Na1 -0.00006 0.00012 0.00188
Na2 0.00003 -0.00384 -0.00083
Na3 -0.00014 -0.00117 -0.00129
Na4 0.00002 0.00042 0.00177
Na5 -0.00004 -0.00136 0.00063
Na6 -0.00003 0.00083 0.00094
Na7 0.00011 -0.00222 -0.00006
Na8 -0.00006 0.00363 -0.00198
Na9 0.00000 -0.00418 -0.00318
Na10 -0.00413 0.01722 0.00355
Na11 -0.00014 0.00049 0.00583
Na12 0.00006 -0.00271 -0.00122
Fe1 -0.00013 -0.00255 0.00007
Fe2 0.00010 0.00246 0.00469
Fe3 -0.00009 -0.00020 -0.00008
Fe4 0.00029 0.01389 0.00484
Fe5 0.00008 -0.00106 -0.00034
Fe6 -0.00010 0.00287 0.00352
Fe7 0.00000 -0.00438 -0.00916
Fe8 0.00197 0.04601 0.02585
Fe9 0.00000 -0.01242 -0.00696
Fe10 -0.00004 0.00155 0.00518
Fe11 -0.00010 -0.00796 0.00130
Fe12 -0.00166 0.07371 -0.04382
Cu1 0.00015 -0.00236 0.00102
Cu2 -0.00001 0.00004 0.00067
Cu3 -0.00032 0.00077 -0.00011
Cu4 -0.00016 0.00004 -0.00130
Cu5 -0.00016 0.00004 0.00022
Cu6 0.00001 0.00065 -0.00279
Cu7 0.00024 0.00102 0.00103
Cu8 -0.00003 -0.00142 -0.00283
Cu9 0.00005 -0.00006 -0.00138
Cu10 -0.00004 -0.00106 -0.00114
Cu11 -0.00007 -0.00041 0.00095
Cu12 -0.00008 -0.00661 0.00111

O22 moved by 0.00146 -0.01493 0.00001; energy -164871.573946
O1 0.00004 -0.00025 0.00192
O2 0.00007 0.00193 0.00172
O3 -0.00014 -0.00183 0.00174
O4 0.00006 -0.00062 0.00141
O5 0.00004 0.00125 -0.00177
O6 0.00015 0.00020 0.00397
O7 0.00069 0.00314 0.00318
O8 -0.00004 -0.00160 -0.00353
O9 0.00000 -0.00173 0.00483
O10 -0.00011 -0.00003 0.00047
O11 0.00021 -0.00107 0.00020
O12 -0.00004 -0.00110 0.00306
O13 -0.00006 -0.00814 -0.00936
O14 0.00157 0.00674 0.01460
O15 0.00000 0.00782 -0.01008
O16 0.00008 -0.00416 -0.00139
O17 0.00004 -0.01635 0.00228
O18 0.00076 0.01505 0.00565
O19 -0.00014 -0.00533 0.00879
O20 0.00013 -0.00411 0.00240
O21 0.00000 0.00233 -0.00109
O22 -0.00461 0.16431 -0.02440
O23 -0.00069 -0.03206 0.00827
O24 -0.00010 -0.00298 -0.00197
Na1 -0.00004 0.00122 -0.00266
Na2 0.00003 -0.00166 -0.00070
Na3 -0.00018 -0.00082 0.00105
Na4 0.00002 -0.00052 0.00029
Na5 -0.00004 0.00055 0.00122
Na6 -0.00003 -0.00156 0.00007
Na7 0.00011 0.00057 0.00094
Na8 -0.00004 -0.00346 0.00354
Na9 -0.00021 0.00268 0.00127
Na10 0.00397 -0.01677 -0.00296
Na11 0.00014 0.00078 -0.00620
Na12 0.00006 0.00006 -0.00063
Fe1 -0.00012 0.00157 -0.00488
Fe2 0.00010 0.00200 -0.00080
Fe3 -0.00009 0.00079 -0.00067
Fe4 -0.00070 -0.01039 -0.00809
Fe5 0.00008 -0.00199 0.00449
Fe6 -0.00007 0.00038 -0.00254
Fe7 0.00001 0.00195 0.00409
Fe8 -0.00244 -0.04604 -0.02857
Fe9 0.00007 0.01022 0.00376
Fe10 0.00002 -0.00117 -0.00567
Fe11 -0.00004 0.00619 -0.00763
Fe12 0.00205 -0.08104 0.04681
Cu1 0.00015 -0.00202 0.00153
Cu2 -0.00001 -0.00051 0.00051
Cu3 -0.00033 -0.00026 -0.00123
Cu4 -0.00016 -0.00038 -0.00107
Cu5 -0.00017 -0.00069 -0.00023
Cu6 0.00001 0.00548 -0.00083
Cu7 0.00024 0.00033 0.00058
Cu8 -0.00005 0.00363 -0.00101
Cu9 0.00006 -0.00029 -0.00161
Cu10 -0.00005 0.00359 -0.00087
Cu11 -0.00005 -0.00141 0.00096
Cu12 -0.00019 0.00757 -0.00303

O22 moved by -0.00005 -0.00381 0.01451; energy -164871.573674
O1 0.00004 -0.00155 0.00231
O2 0.00004 -0.00128 0.00719
O3 -0.00015 -0.00562 0.00493
O4 0.00006 -0.00015 0.00222
O5 0.00004 0.00064 0.00023
O6 0.00003 -0.00315 0.00943
O7 0.00065 0.00382 0.01289
O8 -0.00004 -0.00073 -0.00127
O9 0.00000 -0.00312 0.00252
O10 -0.00011 -0.00192 0.00428
O11 0.00020 -0.00113 0.00432
O12 -0.00003 -0.00029 0.00230
O13 0.00000 0.00520 -0.00189
O14 0.00162 -0.00697 0.02464
O15 -0.00106 0.01836 0.01791
O16 0.00009 0.00266 -0.00090
O17 -0.00001 -0.00692 -0.00242
O18 -0.00060 -0.00858 0.03300
O19 -0.00013 -0.01475 0.00798
O20 0.00013 -0.00029 0.00156
O21 0.00000 0.00324 0.00257
O22 -0.00918 0.06723 -0.19653
O23 0.00066 -0.01620 -0.01591
O24 -0.00010 -0.00021 0.00145
Na1 -0.00005 0.00446 -0.00249
Na2 0.00003 -0.00180 -0.00056
Na3 -0.00023 -0.00575 -0.00343
Na4 0.00002 0.00095 -0.00051
Na5 -0.00004 -0.00029 0.00077
Na6 -0.00003 -0.00094 -0.00149
Na7 0.00011 -0.00094 0.00052
Na8 -0.00006 -0.00421 -0.00348
Na9 0.00015 -0.00470 0.00364
Na10 -0.00117 0.00226 0.01944
Na11 -0.00014 0.00490 0.00541
Na12 0.00006 -0.00027 -0.00086
Fe1 -0.00012 0.00205 -0.00446
Fe2 0.00010 0.00481 -0.00654
Fe3 -0.00009 0.00122 -0.00292
Fe4 0.00027 0.00078 -0.02310
Fe5 0.00008 -0.00245 0.00010
Fe6 -0.00009 0.00243 -0.01026
Fe7 0.00000 -0.00418 -0.00176
Fe8 0.00795 0.00224 0.05125
Fe9 0.00004 -0.00056 0.00530
Fe10 -0.00006 0.01050 -0.01562
Fe11 -0.00005 0.00324 -0.00247
Fe12 0.00170 -0.05236 0.07830
Cu1 0.00016 -0.00122 0.00196
Cu2 0.00000 -0.00009 0.00081
Cu3 -0.00036 -0.00262 -0.00346
Cu4 -0.00016 -0.00015 -0.00090
Cu5 -0.00017 -0.00104 -0.00044
Cu6 0.00001 0.00307 -0.00168
Cu7 0.00024 0.00072 0.00058
Cu8 -0.00004 0.00227 -0.00184
Cu9 0.00005 -0.00039 -0.00131
Cu10 -0.00004 0.00618 -0.00086
Cu11 -0.00006 -0.00110 0.00090
Cu12 -0.00014 0.00469 -0.00120

O22 moved by 0.00005 0.00381 -0.01451; energy -164871.573613
O1 0.00004 0.00189 -0.00090
O2 0.00007 0.00280 -0.00877
O3 -0.00014 0.00245 -0.00532
O4 0.00007 0.00188 -0.00012
O5 0.00004 0.00082 -0.00332
O6 0.00004 0.00157 -0.00791
O7 0.00045 -0.00400 -0.01101
O8 -0.00004 -0.00059 -0.00377
O9 0.00001 0.00598 0.00181
O10 -0.00011 0.00072 -0.00689
O11 0.00022 -0.00256 -0.00714
O12 -0.00003 0.00369 0.00157
O13 -0.00005 -0.00622 0.00123
O14 -0.00080 0.00530 -0.02412
O15 0.00105 -0.01751 -0.01393
O16 0.00008 0.00091 0.00386
O17 -0.00011 0.00575 0.00681
O18 0.00048 0.01126 -0.03429
O19 -0.00014 0.01514 -0.00609
O20 0.00012 0.00389 0.00426
O21 -0.00001 -0.00170 -0.00047
O22 0.00997 -0.05829 0.19425
O23 -0.00061 0.01702 0.02105
O24 -0.00010 -0.00210 0.00142
Na1 -0.00004 -0.00315 0.00169
Na2 0.00003 -0.00369 -0.00098
Na3 -0.00009 0.00378 0.00320
Na4 0.00002 -0.00106 0.00256
Na5 -0.00004 -0.00052 0.00108
Na6 -0.00003 0.00018 0.00248
Na7 0.00011 -0.00070 0.00037
Na8 -0.00004 0.00429 0.00502
Na9 -0.00036 0.00317 -0.00560
Na10 0.00132 -0.00230 -0.01953
Na11 0.00012 -0.00368 -0.00582
Na12 0.00006 -0.00238 -0.00098
Fe1 -0.00013 -0.00302 -0.00040
Fe2 0.00010 -0.00031 0.01037
Fe3 -0.00009 -0.00063 0.00215
Fe4 -0.00068 0.00273 0.01991
Fe5 0.00008 -0.00062 0.00407
Fe6 -0.00007 0.00082 0.01122
Fe7 0.00002 0.00178 -0.00321
Fe8 -0.00914 -0.00410 -0.05460
Fe9 0.00003 -0.00147 -0.00840
Fe10 0.00003 -0.00994 0.01496
Fe11 -0.00008 -0.00493 -0.00394
Fe12 -0.00112 0.04220 -0.07438
Cu1 0.00015 -0.00314 0.00059
Cu2 -0.00001 -0.00038 0.00037
Cu3 -0.00029 0.00315 0.00213
Cu4 -0.00016 -0.00020 -0.00147
Cu5 -0.00016 0.00041 0.00042
Cu6 0.00001 0.00310 -0.00193
Cu7 0.00024 0.00063 0.00103
Cu8 -0.00004 -0.00004 -0.00198
Cu9 0.00005 0.00003 -0.00167
Cu10 -0.00004 -0.00360 -0.00115
Cu11 -0.00007 -0.00072 0.00101
Cu12 -0.00013 -0.00377 -0.00068

O23 moved by 0.01500 0.00000 0.00000; energy -164871.574494
O1 0.00004 0.00016 0.00068
O2 0.00039 0.00075 -0.00081
O3 0.00003 -0.00157 -0.00019
O4 0.00007 0.00087 0.00104
O5 0.00004 0.00071 -0.00154
O6 0.00000 -0.00089 0.00086
O7 0.00059 -0.00007 0.00102
O8 -0.00004 -0.00066 -0.00251
O9 -0.00001 0.00145 0.00213
O10 -0.00009 -0.00062 -0.00129
O11 0.00023 -0.00182 -0.00138
O12 -0.00003 0.00172 0.00192
O13 -0.00003 -0.00042 -0.00022
O14 -0.00062 -0.00048 0.00063
O15 0.00096 -0.00034 0.00254
O16 0.00020 0.00186 0.00151
O17 -0.00004 -0.00042 0.00218
O18 0.00481 0.00119 -0.00098
O19 0.00846 0.00020 0.00096
O20 0.00013 0.00187 0.00292
O21 -0.00001 0.00075 0.00107
O22 0.00908 0.00260 0.00197
O23 -0.09153 -0.00162 0.00247
O24 -0.00011 -0.00113 0.00148
Na1 -0.00005 0.00069 -0.00037
Na2 0.00003 -0.00275 -0.00076
Na3 -0.00012 -0.00105 -0.00017
Na4 0.00002 -0.00004 0.00103
Na5 -0.00004 -0.00041 0.00093
Na6 -0.00002 -0.00036 0.00050
Na7 0.00011 -0.00083 0.00044
Na8 -0.00006 0.00008 0.00074
Na9 0.02427 -0.00113 -0.00109
Na10 0.00020 -0.00023 -0.00024
Na11 0.00000 0.00020 0.00013
Na12 0.00005 -0.00133 -0.00093
Fe1 -0.00012 -0.00049 -0.00239
Fe2 0.00010 0.00224 0.00190
Fe3 -0.00009 0.00030 -0.00038
Fe4 0.00006 0.00204 -0.00154
Fe5 0.00008 -0.00153 0.00205
Fe6 -0.00008 0.00163 0.00041
Fe7 0.00001 -0.00124 -0.00257
Fe8 0.00353 -0.00035 -0.00313
Fe9 0.00005 -0.00115 -0.00160
Fe10 -0.00054 0.00026 -0.00028
Fe11 -0.00006 -0.00091 -0.00315
Fe12 0.03350 -0.00053 -0.00044
Cu1 -0.00004 -0.00219 0.00127
Cu2 0.00000 -0.00023 0.00059
Cu3 -0.00031 0.00023 -0.00069
Cu4 -0.00023 -0.00017 -0.00118
Cu5 -0.00010 -0.00033 -0.00001
Cu6 -0.00040 0.00305 -0.00181
Cu7 0.00023 0.00068 0.00080
Cu8 -0.00013 0.00110 -0.00192
Cu9 -0.00035 -0.00019 -0.00148
Cu10 0.00140 0.00128 -0.00101
Cu11 0.00077 -0.00090 0.00095
Cu12 0.00589 0.00048 -0.00094

O23 moved by -0.01500 0.00000 0.00000; energy -164871.574492
O1 0.00004 0.00019 0.00071
O2 -0.00028 0.00078 -0.00081
O3 -0.00032 -0.00160 -0.00022
O4 0.00006 0.00087 0.00105
O5 0.00004 0.00074 -0.00155
O6 0.00009 -0.00068 0.00062
O7 0.00052 -0.00013 0.00079
O8 -0.00004 -0.00065 -0.00252
O9 0.00001 0.00142 0.00219
O10 -0.00013 -0.00059 -0.00135
O11 0.00020 -0.00187 -0.00147
O12 -0.00003 0.00169 0.00194
O13 -0.00002 -0.00052 -0.00035
O14 0.00152 -0.00122 -0.00006
O15 -0.00082 0.00127 0.00143
O16 -0.00004 0.00179 0.00149
O17 -0.00009 -0.00060 0.00220
O18 -0.00490 0.00139 -0.00102
O19 -0.00873 0.00016 0.00120
O20 0.00012 0.00179 0.00291
O21 0.00000 0.00077 0.00104
O22 -0.00883 -0.00063 -0.00024
O23 0.09167 -0.00091 0.00154
O24 -0.00009 -0.00115 0.00143
Na1 -0.00004 0.00061 -0.00042
Na2 0.00003 -0.00275 -0.00077
Na3 -0.00020 -0.00091 -0.00006
Na4 0.00002 -0.00008 0.00103
Na5 -0.00004 -0.00040 0.00093
Na6 -0.00003 -0.00039 0.00050
Na7 0.00012 -0.00082 0.00045
Na8 -0.00004 0.00003 0.00078
Na9 -0.02448 -0.00130 -0.00238
Na10 -0.00005 -0.00011 0.00003
Na11 -0.00003 0.00034 -0.00006
Na12 0.00007 -0.00132 -0.00092
Fe1 -0.00012 -0.00049 -0.00244
Fe2 0.00010 0.00224 0.00196
Fe3 -0.00009 0.00028 -0.00038
Fe4 -0.00051 0.00147 -0.00149
Fe5 0.00008 -0.00155 0.00210
Fe6 -0.00008 0.00163 0.00061
Fe7 0.00001 -0.00121 -0.00247
Fe8 -0.00423 -0.00005 0.00092
Fe9 0.00002 -0.00099 -0.00155
Fe10 0.00051 0.00023 -0.00030
Fe11 -0.00008 -0.00083 -0.00322
Fe12 -0.03312 0.00050 0.00181
Cu1 0.00035 -0.00217 0.00128
Cu2 -0.00002 -0.00023 0.00059
Cu3 -0.00034 0.00030 -0.00063
Cu4 -0.00008 -0.00017 -0.00120
Cu5 -0.00024 -0.00030 0.00000
Cu6 0.00043 0.00309 -0.00182
Cu7 0.00025 0.00068 0.00082
Cu8 0.00005 0.00112 -0.00191
Cu9 0.00045 -0.00020 -0.00148
Cu10 -0.00149 0.00131 -0.00100
Cu11 -0.00090 -0.00088 0.00095
Cu12 -0.00617 0.00099 -0.00111

O23 moved by -0.00146 0.01493 -0.00001; energy -164871.573876
O1 0.00004 0.00132 0.00083
O2 0.00001 -0.00325 0.00443
O3 -0.00016 -0.00740 0.00169
O4 0.00007 0.00243 0.00156
O5 0.00004 0.00158 -0.00046
O6 0.00010 -0.00014 -0.00320
O7 0.00051 -0.00389 -0.00671
O8 -0.00004 0.00144 -0.00122
O9 0.00001 0.00410 0.00185
O10 -0.00011 -0.00141 -0.00132
O11 0.00022 -0.00568 -0.00296
O12 -0.00003 0.00396 0.00218
O13 -0.00001 0.00633 0.00159
O14 0.00065 0.00217 -0.01003
O15 -0.00104 -0.00530 -0.01091
O16 0.00008 0.00683 0.00306
O17 -0.00006 0.00606 0.00260
O18 -0.00029 0.01049 0.03343
O19 -0.00094 -0.02026 0.00173
O20 0.00013 0.00539 0.00332
O21 0.00000 0.00361 0.00359
O22 0.00106 0.03325 -0.00781
O23 0.00891 -0.17745 -0.00982
O24 -0.00010 0.00123 0.00271
Na1 -0.00004 -0.00115 0.00048
Na2 0.00003 -0.00390 -0.00123
Na3 -0.00017 0.00228 0.00231
Na4 0.00002 -0.00063 0.00105
Na5 -0.00004 -0.00145 0.00078
Na6 -0.00003 -0.00089 -0.00094
Na7 0.00011 -0.00232 0.00017
Na8 -0.00005 -0.00350 -0.00340
Na9 -0.00217 0.01535 0.01063
Na10 0.00004 -0.00781 -0.00287
Na11 0.00000 -0.00565 0.00259
Na12 0.00006 -0.00196 -0.00100
Fe1 -0.00013 -0.00239 -0.00230
Fe2 0.00009 0.00602 -0.00026
Fe3 -0.00009 -0.00096 -0.00125
Fe4 -0.00065 0.00065 0.01130
Fe5 0.00008 -0.00352 -0.00047
Fe6 -0.00008 0.00335 0.00440
Fe7 0.00000 -0.00598 -0.00425
Fe8 -0.00020 0.00508 0.01584
Fe9 0.00001 -0.00718 -0.00253
Fe10 0.00001 0.01620 -0.01326
Fe11 -0.00008 -0.00468 -0.00265
Fe12 -0.00443 0.05657 0.00557
Cu1 0.00018 -0.00020 0.00164
Cu2 -0.00001 0.00010 0.00091
Cu3 -0.00029 0.00234 0.00105
Cu4 -0.00015 0.00016 -0.00223
Cu5 -0.00016 0.00174 0.00054
Cu6 0.00005 0.00235 -0.00397
Cu7 0.00024 0.00191 0.00187
Cu8 -0.00003 -0.00163 -0.00192
Cu9 0.00009 -0.00210 -0.00035
Cu10 -0.00018 0.00696 -0.00184
Cu11 -0.00015 0.00433 -0.00096
Cu12 -0.00088 0.06713 -0.02347

O23 moved by 0.00146 -0.01493 0.00001; energy -164871.573786
O1 0.00004 -0.00098 0.00056
O2 0.00009 0.00477 -0.00608
O3 -0.00013 0.00428 -0.00214
O4 0.00006 -0.00069 0.00052
O5 0.00004 -0.00014 -0.00264
O6 -0.00001 -0.00144 0.00469
O7 0.00060 0.00371 0.00857
O8 -0.00004 -0.00276 -0.00381
O9 0.00000 -0.00123 0.00246
O10 -0.00011 0.00021 -0.00133
O11 0.00021 0.00201 0.00012
O12 -0.00004 -0.00056 0.00168
O13 -0.00004 -0.00731 -0.00216
O14 0.00026 -0.00390 0.01064
O15 0.00118 0.00616 0.01498
O16 0.00009 -0.00319 -0.00009
O17 -0.00007 -0.00711 0.00177
O18 0.00019 -0.00764 -0.03500
O19 0.00068 0.02100 -0.00005
O20 0.00012 -0.00176 0.00251
O21 -0.00001 -0.00210 -0.00149
O22 -0.00082 -0.03107 0.00958
O23 -0.00825 0.18221 0.01090
O24 -0.00010 -0.00353 0.00020
Na1 -0.00006 0.00247 -0.00127
Na2 0.00003 -0.00159 -0.00031
Na3 -0.00015 -0.00426 -0.00255
Na4 0.00002 0.00052 0.00101
Na5 -0.00004 0.00063 0.00107
Na6 -0.00003 0.00015 0.00194
Na7 0.00011 0.00068 0.00070
Na8 -0.00005 0.00365 0.00496
Na9 0.00213 -0.01695 -0.01309
Na10 0.00012 0.00750 0.00266
Na11 -0.00002 0.00621 -0.00253
Na12 0.00006 -0.00071 -0.00085
Fe1 -0.00012 0.00141 -0.00253
Fe2 0.00010 -0.00155 0.00415
Fe3 -0.00009 0.00155 0.00049
Fe4 0.00019 0.00289 -0.01439
Fe5 0.00008 0.00047 0.00462
Fe6 -0.00009 -0.00011 -0.00339
Fe7 0.00002 0.00356 -0.00078
Fe8 -0.00048 -0.00495 -0.01855
Fe9 0.00006 0.00506 -0.00063
Fe10 -0.00004 -0.01566 0.01281
Fe11 -0.00005 0.00295 -0.00370
Fe12 0.00414 -0.05875 -0.00536
Cu1 0.00013 -0.00417 0.00090
Cu2 0.00000 -0.00057 0.00027
Cu3 -0.00036 -0.00181 -0.00237
Cu4 -0.00016 -0.00051 -0.00014
Cu5 -0.00017 -0.00239 -0.00055
Cu6 -0.00003 0.00378 0.00039
Cu7 0.00024 -0.00057 -0.00028
Cu8 -0.00005 0.00388 -0.00193
Cu9 0.00002 0.00171 -0.00258
Cu10 0.00010 -0.00453 -0.00014
Cu11 0.00002 -0.00620 0.00286
Cu12 0.00053 -0.07273 0.02480

O23 moved by -0.00005 -0.00381 0.01451; energy -164871.574273
O1 0.00004 -0.00061 0.00146
O2 0.00005 0.00161 0.00390
O3 -0.00015 -0.00401 0.00301
O4 0.00006 0.00039 0.00164
O5 0.00004 0.00086 -0.00081
O6 0.00006 -0.00249 0.00531
O7 0.00059 0.00114 0.00889
O8 -0.00004 -0.00104 -0.00228
O9 0.00000 -0.00037 0.00250
O10 -0.00011 -0.00124 0.00187
O11 0.00021 -0.00123 0.00199
O12 -0.00003 0.00054 0.00222
O13 -0.00002 -0.00032 -0.00231
O14 0.00138 -0.00639 0.00536
O15 0.00236 -0.00359 0.02047
O16 0.00009 0.00192 0.00051
O17 -0.00006 -0.00296 0.00115
O18 -0.00007 0.01622 0.00584
O19 -0.00025 -0.00406 0.02523
O20 0.00012 0.00110 0.00296
O21 0.00000 0.00213 0.00104
O22 -0.00169 -0.01294 -0.01660
O23 0.00088 0.03727 -0.12499
O24 -0.00010 -0.00111 0.00064
Na1 -0.00005 0.00226 -0.00116
Na2 0.00003 -0.00183 -0.00027
Na3 -0.00015 -0.00455 -0.00410
Na4 0.00002 0.00035 0.00020
Na5 -0.00004 -0.00015 0.00078
Na6 -0.00003 -0.00099 -0.00046
Na7 0.00011 -0.00054 0.00068
Na8 -0.00005 -0.00181 0.00089
Na9 0.00024 0.00011 0.01626
Na10 0.00011 0.00060 0.00357
Na11 -0.00003 0.00354 0.00014
Na12 0.00006 -0.00009 -0.00108
Fe1 -0.00012 0.00073 -0.00339
Fe2 0.00010 0.00351 -0.00321
Fe3 -0.00009 0.00073 -0.00155
Fe4 -0.00023 0.00855 -0.01473
Fe5 0.00008 -0.00199 0.00195
Fe6 -0.00009 0.00239 -0.00557
Fe7 0.00001 -0.00178 -0.00068
Fe8 -0.00192 0.01257 -0.00063
Fe9 0.00003 0.00005 0.00033
Fe10 0.00000 -0.00237 -0.00939
Fe11 -0.00006 0.00084 -0.00331
Fe12 -0.00075 0.00128 0.05632
Cu1 0.00016 -0.00137 0.00180
Cu2 0.00000 -0.00008 0.00048
Cu3 -0.00035 -0.00164 -0.00242
Cu4 -0.00015 -0.00038 -0.00074
Cu5 -0.00017 -0.00068 -0.00012
Cu6 0.00002 0.00281 -0.00118
Cu7 0.00024 0.00059 0.00023
Cu8 -0.00004 0.00201 -0.00222
Cu9 0.00006 -0.00035 -0.00182
Cu10 -0.00006 0.00581 0.00139
Cu11 -0.00006 -0.00184 0.00088
Cu12 -0.00011 -0.04711 0.02325

O23 moved by 0.00005 0.00381 -0.01451; energy -164871.574098
O1 0.00004 0.00097 -0.00007
O2 0.00006 -0.00004 -0.00554
O3 -0.00014 0.00086 -0.00342
O4 0.00007 0.00136 0.00046
O5 0.00004 0.00059 -0.00228
O6 0.00002 0.00093 -0.00385
O7 0.00052 -0.00133 -0.00711
O8 -0.00004 -0.00028 -0.00276
O9 0.00000 0.00325 0.00182
O10 -0.00011 0.00004 -0.00453
O11 0.00022 -0.00246 -0.00485
O12 -0.00003 0.00289 0.00164
O13 -0.00002 -0.00068 0.00173
O14 -0.00049 0.00474 -0.00472
O15 -0.00227 0.00463 -0.01675
O16 0.00008 0.00168 0.00247
O17 -0.00006 0.00189 0.00323
O18 -0.00002 -0.01335 -0.00793
O19 -0.00003 0.00481 -0.02284
O20 0.00013 0.00253 0.00286
O21 -0.00001 -0.00062 0.00106
O22 0.00200 0.01450 0.01886
O23 -0.00083 -0.03418 0.13071
O24 -0.00010 -0.00119 0.00226
Na1 -0.00005 -0.00097 0.00036
Na2 0.00003 -0.00367 -0.00128
Na3 -0.00017 0.00262 0.00391
Na4 0.00002 -0.00048 0.00186
Na5 -0.00004 -0.00066 0.00108
Na6 -0.00003 0.00023 0.00146
Na7 0.00011 -0.00110 0.00020
Na8 -0.00005 0.00196 0.00068
Na9 -0.00046 -0.00214 -0.01879
Na10 0.00005 -0.00086 -0.00375
Na11 0.00001 -0.00298 -0.00012
Na12 0.00006 -0.00258 -0.00076
Fe1 -0.00013 -0.00172 -0.00145
Fe2 0.00010 0.00096 0.00709
Fe3 -0.00009 -0.00015 0.00078
Fe4 -0.00022 -0.00513 0.01175
Fe5 0.00008 -0.00107 0.00221
Fe6 -0.00008 0.00084 0.00661
Fe7 0.00001 -0.00062 -0.00435
Fe8 0.00128 -0.01251 -0.00248
Fe9 0.00004 -0.00215 -0.00347
Fe10 -0.00002 0.00266 0.00888
Fe11 -0.00007 -0.00257 -0.00306
Fe12 0.00114 -0.00426 -0.05811
Cu1 0.00015 -0.00300 0.00075
Cu2 -0.00001 -0.00040 0.00070
Cu3 -0.00030 0.00218 0.00112
Cu4 -0.00016 0.00004 -0.00163
Cu5 -0.00016 0.00006 0.00010
Cu6 0.00001 0.00334 -0.00243
Cu7 0.00024 0.00077 0.00137
Cu8 -0.00005 0.00023 -0.00160
Cu9 0.00005 -0.00003 -0.00114
Cu10 -0.00003 -0.00329 -0.00337
Cu11 -0.00007 0.00000 0.00102
Cu12 -0.00015 0.04493 -0.02450

O24 moved by 0.01500 0.00000 0.00000; energy -164871.574127
O1 0.00015 0.00018 0.00066
O2 0.00013 0.00077 -0.00082
O3 -0.00017 -0.00156 -0.00022
O4 0.00027 0.00086 0.00101
O5 0.00094 0.00080 -0.00166
O6 0.00004 -0.00078 0.00073
O7 0.00055 -0.00008 0.00091
O8 0.00753 -0.00073 -0.00240
O9 0.00002 0.00144 0.00214
O10 -0.00010 -0.00058 -0.00133
O11 0.00023 -0.00183 -0.00143
O12 -0.00001 0.00170 0.00191
O13 0.00574 -0.00048 -0.00026
O14 0.00045 -0.00083 0.00029
O15 0.00006 0.00046 0.00197
O16 0.00662 0.00189 0.00144
O17 0.00022 -0.00052 0.00216
O18 -0.00004 0.00135 -0.00097
O19 -0.00013 0.00029 0.00092
O20 0.00025 0.00183 0.00290
O21 0.02114 0.00026 0.00130
O22 0.00014 0.00078 0.00102
O23 0.00001 0.00039 0.00276
O24 -0.14034 -0.00067 0.00261
Na1 -0.00005 0.00065 -0.00039
Na2 0.00003 -0.00274 -0.00076
Na3 -0.00016 -0.00098 -0.00011
Na4 0.00003 -0.00008 0.00104
Na5 0.00012 -0.00038 0.00096
Na6 0.00000 -0.00039 0.00049
Na7 0.03466 0.00029 0.00118
Na8 -0.00001 0.00007 0.00076
Na9 -0.00011 -0.00074 -0.00098
Na10 0.00006 -0.00014 -0.00009
Na11 -0.00001 0.00028 0.00003
Na12 0.00006 -0.00132 -0.00092
Fe1 -0.00014 -0.00049 -0.00237
Fe2 0.00011 0.00222 0.00194
Fe3 0.00008 0.00032 -0.00029
Fe4 -0.00023 0.00174 -0.00151
Fe5 0.01203 -0.00139 0.00183
Fe6 -0.00008 0.00161 0.00052
Fe7 0.05114 -0.00252 -0.00450
Fe8 -0.00034 -0.00025 -0.00117
Fe9 -0.00017 -0.00107 -0.00150
Fe10 0.00000 0.00022 -0.00026
Fe11 -0.00005 -0.00087 -0.00315
Fe12 0.00021 -0.00175 -0.00086
Cu1 0.00018 -0.00219 0.00128
Cu2 0.00000 -0.00024 0.00059
Cu3 -0.00032 0.00027 -0.00066
Cu4 -0.00015 -0.00018 -0.00118
Cu5 -0.00018 -0.00032 -0.00001
Cu6 -0.00029 0.00305 -0.00182
Cu7 0.00026 0.00067 0.00080
Cu8 -0.00012 0.00110 -0.00191
Cu9 0.00000 -0.00017 -0.00149
Cu10 -0.00008 0.00126 -0.00101
Cu11 -0.00005 -0.00091 0.00095
Cu12 -0.00012 0.00046 -0.00095

O24 moved by -0.01500 0.00000 0.00000; energy -164871.574130
O1 -0.00007 0.00018 0.00066
O2 -0.00003 0.00076 -0.00082
O3 -0.00012 -0.00156 -0.00022
O4 -0.00014 0.00086 0.00101
O5 -0.00085 0.00079 -0.00162
O6 0.00004 -0.00078 0.00073
O7 0.00056 -0.00009 0.00091
O8 -0.00762 -0.00067 -0.00255
O9 -0.00002 0.00144 0.00214
O10 -0.00011 -0.00059 -0.00133
O11 0.00020 -0.00183 -0.00143
O12 -0.00005 0.00170 0.00191
O13 -0.00579 -0.00042 -0.00016
O14 0.00045 -0.00084 0.00029
O15 0.00006 0.00046 0.00197
O16 -0.00645 0.00197 0.00115
O17 -0.00034 -0.00053 0.00214
O18 -0.00005 0.00134 -0.00098
O19 -0.00014 0.00029 0.00091
O20 0.00000 0.00184 0.00289
O21 -0.02115 0.00047 0.00124
O22 0.00014 0.00078 0.00102
O23 0.00002 0.00038 0.00276
O24 0.14007 0.00022 0.00413
Na1 -0.00005 0.00065 -0.00039
Na2 0.00003 -0.00274 -0.00076
Na3 -0.00016 -0.00098 -0.00011
Na4 0.00002 -0.00007 0.00104
Na5 -0.00020 -0.00039 0.00095
Na6 -0.00006 -0.00039 0.00049
Na7 -0.03443 0.00006 0.00104
Na8 -0.00010 0.00008 0.00076
Na9 -0.00011 -0.00074 -0.00098
Na10 0.00010 -0.00013 -0.00008
Na11 -0.00001 0.00028 0.00003
Na12 0.00006 -0.00133 -0.00092
Fe1 -0.00011 -0.00050 -0.00238
Fe2 0.00009 0.00222 0.00194
Fe3 -0.00026 0.00029 -0.00030
Fe4 -0.00023 0.00174 -0.00151
Fe5 -0.01186 -0.00158 0.00201
Fe6 -0.00008 0.00161 0.00052
Fe7 -0.05114 -0.00339 -0.00567
Fe8 -0.00034 -0.00025 -0.00117
Fe9 0.00024 -0.00105 -0.00153
Fe10 -0.00002 0.00022 -0.00026
Fe11 -0.00009 -0.00088 -0.00315
Fe12 0.00020 -0.00174 -0.00086
Cu1 0.00013 -0.00219 0.00128
Cu2 -0.00001 -0.00024 0.00059
Cu3 -0.00033 0.00027 -0.00066
Cu4 -0.00016 -0.00018 -0.00119
Cu5 -0.00015 -0.00032 -0.00001
Cu6 0.00031 0.00304 -0.00181
Cu7 0.00023 0.00067 0.00080
Cu8 0.00004 0.00110 -0.00191
Cu9 0.00011 -0.00017 -0.00149
Cu10 -0.00001 0.00126 -0.00101
Cu11 -0.00008 -0.00091 0.00095
Cu12 -0.00016 0.00046 -0.00095

O24 moved by -0.00146 0.01493 -0.00001; energy -164871.573696
O1 0.00003 0.00097 -0.00313
O2 0.00004 0.00683 -0.00029
O3 -0.00014 0.00106 -0.00001
O4 0.00004 -0.00158 -0.00335
O5 -0.00003 0.00433 -0.01264
O6 0.00004 0.00079 0.00058
O7 0.00057 0.00182 0.00183
O8 -0.00079 -0.01410 -0.01053
O9 0.00000 0.00164 0.00074
O10 -0.00011 0.00277 -0.00194
O11 0.00021 0.00093 -0.00178
O12 -0.00004 0.00037 -0.00010
O13 -0.00064 0.00257 0.02512
O14 0.00046 -0.00001 0.00098
O15 0.00008 0.00134 0.00264
O16 -0.00064 -0.00836 -0.00647
O17 -0.00009 -0.00329 0.00339
O18 -0.00005 0.00545 0.00097
O19 -0.00014 0.00399 0.00203
O20 0.00011 -0.00021 0.00198
O21 -0.00210 0.03995 -0.00665
O22 0.00022 0.00264 0.00248
O23 0.00003 0.00277 0.00343
O24 0.01292 -0.19368 -0.00817
Na1 -0.00005 -0.00020 -0.00015
Na2 0.00003 -0.00086 0.00012
Na3 -0.00016 -0.00154 -0.00047
Na4 0.00002 -0.00221 0.00203
Na5 -0.00005 0.00287 -0.00012
Na6 -0.00003 -0.00527 0.00206
Na7 -0.00334 0.02628 0.01599
Na8 -0.00006 -0.00524 -0.00268
Na9 -0.00010 -0.00148 -0.00115
Na10 0.00006 -0.00189 -0.00246
Na11 -0.00001 -0.00008 -0.00077
Na12 0.00006 -0.00026 -0.00033
Fe1 -0.00012 -0.00043 0.00177
Fe2 0.00010 -0.00182 0.00314
Fe3 -0.00010 0.00261 0.00870
Fe4 -0.00021 0.00050 -0.00218
Fe5 -0.00102 0.06320 -0.02055
Fe6 -0.00008 -0.00103 0.00112
Fe7 -0.00423 0.06804 0.02070
Fe8 -0.00048 -0.00111 -0.00225
Fe9 0.00009 0.00977 -0.00396
Fe10 -0.00001 -0.00452 -0.00199
Fe11 -0.00006 0.00032 -0.00205
Fe12 0.00023 -0.00511 -0.00255
Cu1 0.00015 -0.00328 0.00079
Cu2 -0.00001 -0.00104 0.00062
Cu3 -0.00034 -0.00001 -0.00087
Cu4 -0.00015 0.00170 0.00023
Cu5 -0.00017 -0.00186 0.00010
Cu6 0.00006 0.00156 -0.00092
Cu7 0.00024 0.00339 0.00079
Cu8 -0.00003 0.00179 -0.00045
Cu9 0.00006 0.00010 -0.00162
Cu10 -0.00004 -0.00016 -0.00138
Cu11 -0.00006 -0.00102 0.00069
Cu12 -0.00014 -0.00073 -0.00093

O24 moved by 0.00146 -0.01493 0.00001; energy -164871.573750
O1 0.00005 -0.00063 0.00453
O2 0.00007 -0.00532 -0.00137
O3 -0.00015 -0.00420 -0.00044
O4 0.00009 0.00332 0.00544
O5 0.00012 -0.00293 0.00962
O6 0.00004 -0.00236 0.00089
O7 0.00054 -0.00200 -0.00001
O8 0.00071 0.01290 0.00541
O9 0.00000 0.00123 0.00359
O10 -0.00010 -0.00398 -0.00071
O11 0.00022 -0.00461 -0.00108
O12 -0.00003 0.00303 0.00397
O13 0.00059 -0.00350 -0.02585
O14 0.00043 -0.00165 -0.00038
O15 0.00005 -0.00042 0.00132
O16 0.00079 0.01181 0.00948
O17 -0.00004 0.00222 0.00101
O18 -0.00005 -0.00272 -0.00294
O19 -0.00013 -0.00339 -0.00022
O20 0.00014 0.00385 0.00387
O21 0.00224 -0.03928 0.00890
O22 0.00006 -0.00104 -0.00043
O23 0.00001 -0.00199 0.00209
O24 -0.01352 0.19399 0.00741
Na1 -0.00005 0.00150 -0.00065
Na2 0.00003 -0.00463 -0.00166
Na3 -0.00016 -0.00042 0.00025
Na4 0.00002 0.00209 0.00003
Na5 -0.00002 -0.00368 0.00197
Na6 -0.00002 0.00455 -0.00106
Na7 0.00318 -0.02692 -0.01398
Na8 -0.00004 0.00539 0.00427
Na9 -0.00011 0.00000 -0.00081
Na10 0.00010 0.00157 0.00225
Na11 -0.00001 0.00064 0.00081
Na12 0.00006 -0.00239 -0.00152
Fe1 -0.00013 -0.00055 -0.00662
Fe2 0.00009 0.00629 0.00075
Fe3 -0.00007 -0.00206 -0.00946
Fe4 -0.00024 0.00299 -0.00085
Fe5 0.00109 -0.06904 0.02846
Fe6 -0.00009 0.00427 -0.00009
Fe7 0.00492 -0.07043 -0.02699
Fe8 -0.00020 0.00060 -0.00010
Fe9 -0.00002 -0.01187 0.00072
Fe10 -0.00002 0.00496 0.00150
Fe11 -0.00007 -0.00204 -0.00435
Fe12 0.00019 0.00159 0.00084
Cu1 0.00016 -0.00110 0.00176
Cu2 -0.00001 0.00057 0.00057
Cu3 -0.00031 0.00055 -0.00044
Cu4 -0.00016 -0.00204 -0.00259
Cu5 -0.00016 0.00121 -0.00012
Cu6 -0.00003 0.00452 -0.00257
Cu7 0.00024 -0.00202 0.00082
Cu8 -0.00005 0.00043 -0.00336
Cu9 0.00005 -0.00043 -0.00138
Cu10 -0.00005 0.00268 -0.00064
Cu11 -0.00006 -0.00081 0.00123
Cu12 -0.00014 0.00165 -0.00096

O24 moved by -0.00005 -0.00381 0.01451; energy -164871.573732
O1 0.00004 -0.00299 0.00935
O2 0.00006 -0.00302 -0.00276
O3 -0.00014 -0.00294 -0.00083
O4 0.00007 0.00257 0.01136
O5 0.00002 -0.00916 0.00994
O6 0.00004 -0.00277 0.00171
O7 0.00055 -0.00122 0.00136
O8 0.00000 -0.00457 0.03006
O9 0.00001 -0.00054 0.00828
O10 -0.00010 -0.00472 -0.00131
O11 0.00022 -0.00406 -0.00111
O12 -0.00003 0.00166 0.00794
O13 -0.00005 0.01954 0.02136
O14 0.00045 -0.00077 0.00149
O15 0.00008 0.00038 0.00252
O16 0.00018 -0.01091 0.02709
O17 -0.00007 -0.00174 0.01047
O18 -0.00006 0.00282 -0.00356
O19 -0.00013 0.00062 -0.00062
O20 0.00013 -0.00190 0.00796
O21 -0.00001 -0.01741 -0.02863
O22 0.00020 0.00366 0.00155
O23 0.00004 0.00100 0.00210
O24 -0.00024 0.04414 -0.18630
Na1 -0.00005 0.00188 -0.00186
Na2 0.00003 -0.00530 -0.00296
Na3 -0.00016 -0.00064 -0.00007
Na4 0.00002 0.00349 -0.00021
Na5 -0.00004 -0.00689 -0.00419
Na6 -0.00003 0.00463 0.00171
Na7 0.00004 0.00418 0.01480
Na8 -0.00004 -0.00043 0.00666
Na9 -0.00011 -0.00066 -0.00085
Na10 0.00005 -0.00380 -0.00139
Na11 -0.00001 -0.00040 -0.00199
Na12 0.00006 -0.00163 -0.00194
Fe1 -0.00012 0.00159 -0.01360
Fe2 0.00009 0.00559 0.00232
Fe3 -0.00008 0.00612 -0.01987
Fe4 -0.00023 0.00263 -0.00299
Fe5 -0.00007 -0.03795 0.06179
Fe6 -0.00009 0.00438 -0.00066
Fe7 0.00027 -0.00268 0.06713
Fe8 -0.00045 -0.00084 -0.00199
Fe9 0.00004 0.00269 -0.01788
Fe10 -0.00001 0.00155 0.00298
Fe11 -0.00006 0.00235 -0.01253
Fe12 0.00023 -0.00356 0.00109
Cu1 0.00015 -0.00142 0.00125
Cu2 0.00000 0.00147 0.00096
Cu3 -0.00032 0.00033 -0.00051
Cu4 -0.00015 0.00130 -0.00154
Cu5 -0.00016 0.00045 -0.00013
Cu6 0.00000 0.01055 -0.00002
Cu7 0.00024 -0.00026 0.00105
Cu8 -0.00005 0.00290 -0.00190
Cu9 0.00005 -0.00077 -0.00201
Cu10 -0.00005 0.00146 -0.00066
Cu11 -0.00006 -0.00070 0.00114
Cu12 -0.00013 0.00070 -0.00045

O24 moved by 0.00005 0.00381 -0.01451; energy -164871.573771
O1 0.00004 0.00330 -0.00789
O2 0.00005 0.00456 0.00109
O3 -0.00015 -0.00019 0.00038
O4 0.00006 -0.00081 -0.00917
O5 0.00006 0.01046 -0.01296
O6 0.00004 0.00118 -0.00023
O7 0.00056 0.00102 0.00046
O8 -0.00009 0.00320 -0.03449
O9 0.00000 0.00340 -0.00393
O10 -0.00011 0.00349 -0.00135
O11 0.00021 0.00036 -0.00175
O12 -0.00003 0.00176 -0.00404
O13 0.00001 -0.02082 -0.02205
O14 0.00044 -0.00091 -0.00090
O15 0.00005 0.00053 0.00144
O16 -0.00002 0.01461 -0.02455
O17 -0.00006 0.00066 -0.00608
O18 -0.00004 -0.00010 0.00160
O19 -0.00014 -0.00002 0.00243
O20 0.00012 0.00556 -0.00212
O21 -0.00001 0.01902 0.03014
O22 0.00007 -0.00209 0.00050
O23 -0.00001 -0.00022 0.00342
O24 0.00002 -0.03923 0.18560
Na1 -0.00005 -0.00056 0.00106
Na2 0.00003 -0.00023 0.00139
Na3 -0.00016 -0.00130 -0.00016
Na4 0.00002 -0.00357 0.00227
Na5 -0.00004 0.00601 0.00600
Na6 -0.00003 -0.00535 -0.00066
Na7 0.00018 -0.00568 -0.01402
Na8 -0.00006 0.00055 -0.00513
Na9 -0.00011 -0.00081 -0.00110
Na10 0.00011 0.00349 0.00118
Na11 -0.00002 0.00097 0.00203
Na12 0.00006 -0.00104 0.00008
Fe1 -0.00012 -0.00255 0.00869
Fe2 0.00010 -0.00112 0.00159
Fe3 -0.00009 -0.00544 0.01896
Fe4 -0.00023 0.00087 -0.00004
Fe5 0.00022 0.02955 -0.05249
Fe6 -0.00007 -0.00112 0.00169
Fe7 -0.00024 -0.00138 -0.07304
Fe8 -0.00023 0.00034 -0.00036
Fe9 0.00003 -0.00473 0.01471
Fe10 -0.00001 -0.00113 -0.00348
Fe11 -0.00007 -0.00407 0.00612
Fe12 0.00018 0.00006 -0.00281
Cu1 0.00015 -0.00295 0.00130
Cu2 -0.00001 -0.00193 0.00022
Cu3 -0.00032 0.00019 -0.00080
Cu4 -0.00016 -0.00165 -0.00085
Cu5 -0.00017 -0.00108 0.00011
Cu6 0.00003 -0.00447 -0.00356
Cu7 0.00024 0.00159 0.00056
Cu8 -0.00004 -0.00071 -0.00193
Cu9 0.00005 0.00043 -0.00098
Cu10 -0.00004 0.00106 -0.00135
Cu11 -0.00006 -0.00113 0.00077
Cu12 -0.00014 0.00021 -0.00145

Na1 moved by 0.01500 0.00000 0.00000; energy -164871.574846
O1 0.00183 0.00011 0.00073
O2 0.00006 0.00076 -0.00083
O3 -0.00014 -0.00156 -0.00022
O4 0.00012 0.00087 0.00104
O5 0.00006 0.00072 -0.00155
O6 0.01943 -0.00067 0.00085
O7 0.00070 -0.00008 0.00092
O8 -0.00004 -0.00066 -0.00252
O9 0.01410 0.00268 0.00323
O10 -0.00001 -0.00060 -0.00133
O11 0.00019 -0.00183 -0.00142
O12 0.00003 0.00171 0.00192
O13 -0.00002 -0.00049 -0.00028
O14 0.00179 -0.00083 0.00034
O15 0.00012 0.00046 0.00199
O16 0.00008 0.00181 0.00149
O17 0.00007 -0.00053 0.00221
O18 -0.00005 0.00136 -0.00098
O19 -0.00014 0.00030 0.00091
O20 0.00009 0.00184 0.00294
O21 -0.00001 0.00075 0.00105
O22 0.00015 0.00078 0.00101
O23 0.00001 0.00040 0.00276
O24 -0.00010 -0.00115 0.00145
Na1 -0.04448 -0.00073 -0.00161
Na2 0.00003 -0.00275 -0.00077
Na3 -0.00016 -0.00098 -0.00011
Na4 0.00263 -0.00005 0.00099
Na5 -0.00004 -0.00041 0.00093
Na6 -0.00003 -0.00037 0.00050
Na7 0.00011 -0.00082 0.00044
Na8 -0.00005 0.00007 0.00078
Na9 -0.00011 -0.00074 -0.00098
Na10 0.00008 -0.00014 -0.00010
Na11 0.00256 0.00027 0.00010
Na12 0.00006 -0.00133 -0.00092
Fe1 0.00231 -0.00038 -0.00237
Fe2 0.00010 0.00223 0.00195
Fe3 0.00002 0.00030 -0.00038
Fe4 0.00221 0.00178 -0.00151
Fe5 0.00008 -0.00153 0.00208
Fe6 -0.00171 0.00162 0.00050
Fe7 0.00001 -0.00121 -0.00252
Fe8 -0.00028 -0.00024 -0.00120
Fe9 0.00003 -0.00105 -0.00158
Fe10 -0.00001 0.00021 -0.00025
Fe11 -0.00137 -0.00095 -0.00330
Fe12 0.00021 -0.00176 -0.00085
Cu1 0.00015 -0.00219 0.00128
Cu2 -0.00001 -0.00023 0.00059
Cu3 -0.00032 0.00026 -0.00066
Cu4 -0.00016 -0.00017 -0.00118
Cu5 -0.00016 -0.00032 -0.00001
Cu6 0.00001 0.00307 -0.00181
Cu7 0.00024 0.00067 0.00080
Cu8 -0.00004 0.00110 -0.00192
Cu9 0.00005 -0.00017 -0.00149
Cu10 -0.00004 0.00126 -0.00101
Cu11 -0.00006 -0.00091 0.00096
Cu12 -0.00014 0.00045 -0.00095

Na1 moved by -0.01500 0.00000 0.00000; energy -164871.574847
O1 -0.00175 0.00015 0.00070
O2 0.00005 0.00077 -0.00083
O3 -0.00015 -0.00157 -0.00023
O4 0.00001 0.00086 0.00105
O5 0.00003 0.00072 -0.00154
O6 -0.01936 -0.00196 -0.00044
O7 0.00041 -0.00010 0.00092
O8 -0.00005 -0.00066 -0.00252
O9 -0.01409 0.00107 0.00184
O10 -0.00020 -0.00059 -0.00134
O11 0.00024 -0.00185 -0.00145
O12 -0.00009 0.00169 0.00193
O13 -0.00003 -0.00049 -0.00029
O14 -0.00090 -0.00064 0.00016
O15 0.00001 0.00047 0.00197
O16 0.00008 0.00180 0.00148
O17 -0.00020 -0.00053 0.00218
O18 -0.00005 0.00136 -0.00098
O19 -0.00014 0.00030 0.00091
O20 0.00016 0.00181 0.00291
O21 -0.00001 0.00075 0.00105
O22 0.00013 0.00080 0.00102
O23 0.00002 0.00038 0.00276
O24 -0.00010 -0.00115 0.00145
Na1 0.04438 0.00212 0.00119
Na2 0.00003 -0.00274 -0.00077
Na3 -0.00016 -0.00098 -0.00011
Na4 -0.00259 -0.00006 0.00097
Na5 -0.00004 -0.00040 0.00093
Na6 -0.00003 -0.00038 0.00050
Na7 0.00011 -0.00082 0.00044
Na8 -0.00005 0.00007 0.00078
Na9 -0.00011 -0.00074 -0.00098
Na10 0.00008 -0.00015 -0.00010
Na11 -0.00258 0.00027 0.00005
Na12 0.00006 -0.00132 -0.00092
Fe1 -0.00256 -0.00047 -0.00242
Fe2 0.00010 0.00223 0.00196
Fe3 -0.00020 0.00030 -0.00039
Fe4 -0.00266 0.00157 -0.00156
Fe5 0.00008 -0.00153 0.00208
Fe6 0.00155 0.00168 0.00061
Fe7 0.00001 -0.00121 -0.00252
Fe8 -0.00040 -0.00027 -0.00114
Fe9 0.00004 -0.00105 -0.00156
Fe10 -0.00001 0.00021 -0.00025
Fe11 0.00124 -0.00083 -0.00314
Fe12 0.00021 -0.00175 -0.00086
Cu1 0.00015 -0.00219 0.00128
Cu2 -0.00001 -0.00023 0.00059
Cu3 -0.00033 0.00027 -0.00066
Cu4 -0.00016 -0.00017 -0.00118
Cu5 -0.00017 -0.00031 0.00000
Cu6 0.00001 0.00307 -0.00181
Cu7 0.00024 0.00067 0.00080
Cu8 -0.00004 0.00111 -0.00191
Cu9 0.00005 -0.00018 -0.00150
Cu10 -0.00004 0.00126 -0.00101
Cu11 -0.00006 -0.00091 0.00095
Cu12 -0.00014 0.00046 -0.00095

Na1 moved by -0.00146 0.01493 -0.00001; energy -164871.574532
O1 -0.00015 0.00110 0.00324
O2 0.00005 0.00192 -0.00116
O3 -0.00014 -0.00209 -0.00130
O4 0.00006 -0.00410 0.00313
O5 0.00004 0.00098 0.00257
O6 -0.00121 0.01323 0.00461
O7 0.00051 -0.00595 -0.00381
O8 -0.00005 -0.00274 0.00003
O9 -0.00066 0.01386 0.00310
O10 -0.00012 0.00289 -0.00458
O11 0.00023 -0.00473 -0.00638
O12 -0.00004 -0.00345 -0.00120
O13 -0.00002 0.00041 -0.00040
O14 0.00037 0.00993 -0.00482
O15 0.00020 -0.00440 0.00401
O16 0.00008 0.00056 0.00046
O17 -0.00007 0.00303 -0.00118
O18 -0.00005 0.00179 0.00014
O19 -0.00014 -0.00023 0.00135
O20 0.00013 -0.00088 -0.00295
O21 -0.00001 0.00128 0.00258
O22 0.00028 0.00026 0.00480
O23 0.00005 -0.00142 0.00395
O24 -0.00010 -0.00200 0.00249
Na1 0.00286 -0.08567 -0.01085
Na2 0.00003 -0.00030 -0.00051
Na3 -0.00015 0.00085 0.00057
Na4 -0.00023 -0.00629 -0.00499
Na5 -0.00004 0.00125 0.00077
Na6 -0.00003 -0.00216 -0.00035
Na7 0.00011 0.00007 0.00030
Na8 -0.00005 -0.00097 0.00024
Na9 -0.00011 0.00049 -0.00146
Na10 0.00007 -0.00169 -0.00103
Na11 -0.00025 -0.00502 -0.00691
Na12 0.00006 0.00075 0.00032
Fe1 -0.00031 0.02237 -0.00220
Fe2 0.00010 0.00132 0.00498
Fe3 -0.00009 0.00496 -0.00817
Fe4 -0.00038 0.02624 0.00000
Fe5 0.00009 -0.00080 -0.00131
Fe6 0.00004 0.01005 0.01920
Fe7 0.00001 -0.00103 -0.00342
Fe8 -0.00069 0.00214 -0.00535
Fe9 0.00004 -0.00166 0.00164
Fe10 -0.00001 0.00015 -0.00046
Fe11 0.00002 0.00622 0.01553
Fe12 0.00021 -0.00038 -0.00321
Cu1 0.00015 -0.00155 0.00143
Cu2 -0.00001 -0.00065 0.00051
Cu3 -0.00031 0.00269 0.00112
Cu4 -0.00016 -0.00043 -0.00133
Cu5 -0.00016 0.00106 0.00060
Cu6 0.00001 0.00394 -0.00159
Cu7 0.00024 0.00039 0.00092
Cu8 -0.00005 0.00268 -0.00075
Cu9 0.00006 -0.00022 -0.00161
Cu10 -0.00005 0.00153 -0.00103
Cu11 -0.00006 -0.00108 0.00073
Cu12 -0.00014 0.00148 -0.00091

Na1 moved by 0.00146 -0.01493 0.00001; energy -164871.574530
O1 0.00023 -0.00006 -0.00224
O2 0.00005 -0.00039 -0.00051
O3 -0.00015 -0.00104 0.00085
O4 0.00007 0.00584 -0.00103
O5 0.00005 0.00046 -0.00566
O6 0.00146 -0.01529 -0.00368
O7 0.00060 0.00577 0.00566
O8 -0.00004 0.00143 -0.00507
O9 0.00053 -0.01041 0.00173
O10 -0.00009 -0.00409 0.00190
O11 0.00020 0.00104 0.00351
O12 -0.00002 0.00685 0.00503
O13 -0.00002 -0.00139 -0.00017
O14 0.00051 -0.01300 0.00623
O15 -0.00008 0.00531 -0.00007
O16 0.00009 0.00306 0.00252
O17 -0.00006 -0.00408 0.00557
O18 -0.00004 0.00092 -0.00210
O19 -0.00013 0.00083 0.00047
O20 0.00012 0.00455 0.00880
O21 -0.00001 0.00022 -0.00048
O22 0.00000 0.00132 -0.00275
O23 -0.00002 0.00219 0.00157
O24 -0.00010 -0.00030 0.00042
Na1 -0.00298 0.08758 0.00964
Na2 0.00003 -0.00519 -0.00102
Na3 -0.00016 -0.00281 -0.00079
Na4 0.00027 0.00610 0.00713
Na5 -0.00004 -0.00207 0.00108
Na6 -0.00003 0.00141 0.00136
Na7 0.00011 -0.00172 0.00059
Na8 -0.00005 0.00111 0.00132
Na9 -0.00010 -0.00197 -0.00049
Na10 0.00009 0.00140 0.00083
Na11 0.00023 0.00564 0.00691
Na12 0.00006 -0.00341 -0.00216
Fe1 0.00004 -0.02295 -0.00265
Fe2 0.00010 0.00315 -0.00106
Fe3 -0.00008 -0.00436 0.00741
Fe4 -0.00006 -0.02315 -0.00296
Fe5 0.00008 -0.00226 0.00547
Fe6 -0.00021 -0.00680 -0.01833
Fe7 0.00001 -0.00139 -0.00162
Fe8 0.00002 -0.00263 0.00299
Fe9 0.00003 -0.00046 -0.00481
Fe10 -0.00001 0.00029 -0.00003
Fe11 -0.00015 -0.00793 -0.02175
Fe12 0.00020 -0.00312 0.00149
Cu1 0.00015 -0.00282 0.00112
Cu2 0.00000 0.00018 0.00066
Cu3 -0.00034 -0.00216 -0.00245
Cu4 -0.00016 0.00009 -0.00104
Cu5 -0.00017 -0.00169 -0.00060
Cu6 0.00001 0.00220 -0.00202
Cu7 0.00024 0.00095 0.00069
Cu8 -0.00003 -0.00047 -0.00308
Cu9 0.00005 -0.00013 -0.00138
Cu10 -0.00004 0.00100 -0.00099
Cu11 -0.00006 -0.00075 0.00118
Cu12 -0.00014 -0.00057 -0.00099

Na1 moved by -0.00005 -0.00381 0.01451; energy -164871.574632
O1 0.00005 0.00500 0.00807
O2 0.00005 0.00066 -0.00273
O3 -0.00014 -0.00282 -0.00200
O4 0.00007 0.00351 0.00206
O5 0.00005 0.00259 -0.00413
O6 0.00050 -0.00335 0.01718
O7 0.00059 -0.00209 0.00574
O8 -0.00004 0.00090 -0.00408
O9 0.00042 -0.00250 0.01623
O10 -0.00011 -0.00377 -0.00593
O11 0.00021 -0.00483 -0.00272
O12 -0.00003 0.00032 0.00645
O13 -0.00002 -0.00036 -0.00239
O14 0.00049 -0.00608 0.01506
O15 0.00014 0.00276 0.00252
O16 0.00008 0.00068 -0.00059
O17 -0.00005 -0.00390 -0.00288
O18 -0.00005 0.00182 -0.00256
O19 -0.00013 0.00070 -0.00023
O20 0.00013 -0.00052 0.00171
O21 -0.00001 0.00119 -0.00075
O22 0.00008 0.00314 -0.00145
O23 0.00003 0.00170 0.00193
O24 -0.00010 -0.00069 -0.00021
Na1 -0.00089 0.01297 -0.07090
Na2 0.00003 -0.00343 -0.00124
Na3 -0.00016 -0.00144 -0.00062
Na4 0.00002 -0.00404 0.01570
Na5 -0.00004 -0.00120 0.00096
Na6 -0.00003 -0.00054 0.00185
Na7 0.00011 -0.00115 0.00070
Na8 -0.00005 -0.00002 0.00153
Na9 -0.00010 -0.00138 -0.00081
Na10 0.00008 -0.00057 0.00130
Na11 0.00000 -0.00502 0.01459
Na12 0.00006 -0.00102 -0.00120
Fe1 -0.00015 -0.00648 -0.01772
Fe2 0.00009 0.00431 0.00556
Fe3 -0.00009 -0.00443 0.00336
Fe4 -0.00031 -0.00442 -0.01611
Fe5 0.00008 -0.00281 0.00515
Fe6 -0.00012 0.01639 0.00838
Fe7 0.00001 -0.00154 0.00021
Fe8 -0.00036 -0.00290 0.00064
Fe9 0.00004 0.00077 0.00257
Fe10 -0.00001 0.00008 0.00199
Fe11 -0.00009 0.01180 0.00259
Fe12 0.00023 -0.00345 0.00154
Cu1 0.00015 -0.00159 0.00137
Cu2 -0.00001 0.00004 0.00060
Cu3 -0.00033 0.00040 -0.00086
Cu4 -0.00016 -0.00021 -0.00126
Cu5 -0.00016 0.00064 0.00036
Cu6 0.00001 0.00361 -0.00170
Cu7 0.00024 0.00062 0.00091
Cu8 -0.00004 0.00176 -0.00136
Cu9 0.00005 -0.00024 -0.00159
Cu10 -0.00004 0.00126 -0.00095
Cu11 -0.00006 -0.00090 0.00092
Cu12 -0.00013 0.00009 -0.00067

Na1 moved by 0.00005 0.00381 -0.01451; energy -164871.574659
O1 0.00002 -0.00412 -0.00709
O2 0.00005 0.00087 0.00108
O3 -0.00015 -0.00029 0.00157
O4 0.00006 -0.00177 0.00001
O5 0.00004 -0.00117 0.00103
O6 -0.00042 0.00145 -0.01590
O7 0.00052 0.00189 -0.00393
O8 -0.00005 -0.00222 -0.00097
O9 -0.00041 0.00558 -0.01179
O10 -0.00011 0.00264 0.00333
O11 0.00021 0.00116 -0.00018
O12 -0.00003 0.00310 -0.00259
O13 -0.00002 -0.00062 0.00181
O14 0.00041 0.00339 -0.01394
O15 -0.00001 -0.00186 0.00144
O16 0.00008 0.00291 0.00355
O17 -0.00008 0.00277 0.00718
O18 -0.00005 0.00090 0.00061
O19 -0.00014 -0.00009 0.00205
O20 0.00013 0.00416 0.00415
O21 -0.00001 0.00031 0.00285
O22 0.00020 -0.00154 0.00350
O23 0.00000 -0.00092 0.00360
O24 -0.00010 -0.00161 0.00311
Na1 0.00078 -0.01100 0.07006
Na2 0.00003 -0.00207 -0.00029
Na3 -0.00016 -0.00051 0.00040
Na4 0.00003 0.00401 -0.01388
Na5 -0.00004 0.00039 0.00090
Na6 -0.00003 -0.00020 -0.00085
Na7 0.00011 -0.00049 0.00019
Na8 -0.00005 0.00016 0.00002
Na9 -0.00011 -0.00009 -0.00115
Na10 0.00007 0.00027 -0.00149
Na11 -0.00002 0.00545 -0.01432
Na12 0.00006 -0.00163 -0.00065
Fe1 -0.00010 0.00543 0.01299
Fe2 0.00010 0.00011 -0.00168
Fe3 -0.00008 0.00504 -0.00408
Fe4 -0.00014 0.00799 0.01302
Fe5 0.00009 -0.00024 -0.00098
Fe6 -0.00004 -0.01332 -0.00729
Fe7 0.00001 -0.00088 -0.00524
Fe8 -0.00031 0.00239 -0.00302
Fe9 0.00003 -0.00285 -0.00568
Fe10 -0.00001 0.00034 -0.00250
Fe11 -0.00004 -0.01339 -0.00904
Fe12 0.00019 -0.00007 -0.00326
Cu1 0.00015 -0.00279 0.00118
Cu2 -0.00001 -0.00051 0.00058
Cu3 -0.00031 0.00014 -0.00045
Cu4 -0.00016 -0.00013 -0.00111
Cu5 -0.00017 -0.00128 -0.00037
Cu6 0.00001 0.00254 -0.00191
Cu7 0.00024 0.00072 0.00070
Cu8 -0.00004 0.00046 -0.00246
Cu9 0.00005 -0.00011 -0.00140
Cu10 -0.00004 0.00126 -0.00107
Cu11 -0.00006 -0.00092 0.00099
Cu12 -0.00014 0.00082 -0.00123

Na2 moved by 0.01500 0.00000 0.00000; energy -164871.574943
O1 0.00019 0.00016 0.00071
O2 0.00005 0.00076 -0.00083
O3 -0.00015 -0.00157 -0.00022
O4 0.02384 0.00026 0.00048
O5 0.00004 0.00071 -0.00157
O6 0.00004 -0.00079 0.00074
O7 0.00056 -0.00009 0.00091
O8 0.00006 -0.00065 -0.00253
O9 0.00003 0.00144 0.00217
O10 -0.00011 -0.00061 -0.00133
O11 0.00021 -0.00184 -0.00143
O12 0.00168 0.00179 0.00188
O13 -0.00002 -0.00049 -0.00029
O14 0.00045 -0.00083 0.00029
O15 0.00007 0.00046 0.00198
O16 0.00008 0.00181 0.00149
O17 -0.00006 -0.00053 0.00219
O18 -0.00005 0.00136 -0.00098
O19 -0.00014 0.00030 0.00091
O20 0.00015 0.00182 0.00292
O21 0.00000 0.00075 0.00104
O22 0.00014 0.00079 0.00102
O23 0.00002 0.00039 0.00276
O24 -0.00010 -0.00115 0.00144
Na1 -0.00005 0.00065 -0.00040
Na2 -0.03158 -0.00208 -0.00020
Na3 -0.00005 -0.00100 -0.00012
Na4 0.00002 -0.00005 0.00103
Na5 0.00208 -0.00041 0.00092
Na6 -0.00003 -0.00037 0.00051
Na7 0.00011 -0.00082 0.00044
Na8 -0.00005 0.00007 0.00078
Na9 -0.00013 -0.00074 -0.00098
Na10 0.00008 -0.00015 -0.00010
Na11 -0.00001 0.00028 0.00002
Na12 0.00192 -0.00134 -0.00087
Fe1 0.00326 -0.00060 -0.00245
Fe2 0.00010 0.00223 0.00195
Fe3 -0.00175 0.00032 -0.00034
Fe4 -0.00023 0.00174 -0.00151
Fe5 0.00008 -0.00153 0.00210
Fe6 -0.00008 0.00162 0.00051
Fe7 0.00001 -0.00121 -0.00251
Fe8 -0.00034 -0.00025 -0.00117
Fe9 0.00004 -0.00106 -0.00157
Fe10 -0.00001 0.00022 -0.00025
Fe11 0.00003 -0.00087 -0.00319
Fe12 0.00021 -0.00175 -0.00086
Cu1 0.00015 -0.00219 0.00128
Cu2 -0.00003 -0.00023 0.00059
Cu3 -0.00036 0.00027 -0.00066
Cu4 -0.00018 -0.00017 -0.00118
Cu5 -0.00016 -0.00032 0.00000
Cu6 0.00001 0.00307 -0.00181
Cu7 0.00023 0.00067 0.00080
Cu8 -0.00004 0.00111 -0.00191
Cu9 0.00005 -0.00017 -0.00150
Cu10 -0.00004 0.00126 -0.00101
Cu11 -0.00006 -0.00091 0.00095
Cu12 -0.00014 0.00046 -0.00095

Na2 moved by -0.01500 0.00000 0.00000; energy -164871.574942
O1 -0.00012 0.00017 0.00071
O2 0.00005 0.00076 -0.00083
O3 -0.00014 -0.00157 -0.00022
O4 -0.02371 0.00018 0.00041
O5 0.00004 0.00072 -0.00156
O6 0.00004 -0.00079 0.00074
O7 0.00055 -0.00009 0.00091
O8 -0.00015 -0.00065 -0.00253
O9 -0.00003 0.00144 0.00217
O10 -0.00011 -0.00061 -0.00133
O11 0.00021 -0.00184 -0.00143
O12 -0.00175 0.00172 0.00192
O13 -0.00002 -0.00049 -0.00029
O14 0.00045 -0.00083 0.00029
O15 0.00006 0.00046 0.00198
O16 0.00008 0.00181 0.00149
O17 -0.00007 -0.00053 0.00219
O18 -0.00005 0.00136 -0.00098
O19 -0.00014 0.00030 0.00091
O20 0.00010 0.00182 0.00292
O21 -0.00001 0.00075 0.00104
O22 0.00014 0.00079 0.00102
O23 0.00002 0.00039 0.00276
O24 -0.00011 -0.00115 0.00145
Na1 -0.00005 0.00065 -0.00040
Na2 0.03163 -0.00210 -0.00009
Na3 -0.00027 -0.00095 -0.00011
Na4 0.00002 -0.00005 0.00103
Na5 -0.00215 -0.00041 0.00086
Na6 -0.00003 -0.00037 0.00051
Na7 0.00011 -0.00082 0.00044
Na8 -0.00005 0.00007 0.00078
Na9 -0.00008 -0.00073 -0.00098
Na10 0.00008 -0.00015 -0.00010
Na11 -0.00001 0.00028 0.00002
Na12 -0.00180 -0.00133 -0.00091
Fe1 -0.00351 -0.00052 -0.00245
Fe2 0.00010 0.00223 0.00195
Fe3 0.00157 0.00033 -0.00033
Fe4 -0.00023 0.00175 -0.00151
Fe5 0.00009 -0.00153 0.00209
Fe6 -0.00008 0.00162 0.00052
Fe7 0.00001 -0.00121 -0.00251
Fe8 -0.00034 -0.00025 -0.00117
Fe9 0.00003 -0.00106 -0.00157
Fe10 -0.00001 0.00022 -0.00025
Fe11 -0.00016 -0.00087 -0.00319
Fe12 0.00021 -0.00175 -0.00086
Cu1 0.00015 -0.00219 0.00128
Cu2 0.00002 -0.00024 0.00059
Cu3 -0.00029 0.00027 -0.00066
Cu4 -0.00013 -0.00017 -0.00118
Cu5 -0.00017 -0.00032 -0.00001
Cu6 0.00001 0.00307 -0.00181
Cu7 0.00025 0.00067 0.00080
Cu8 -0.00004 0.00111 -0.00191
Cu9 0.00006 -0.00017 -0.00150
Cu10 -0.00005 0.00126 -0.00101
Cu11 -0.00007 -0.00091 0.00095
Cu12 -0.00013 0.00046 -0.00095

Na2 moved by -0.00146 0.01493 -0.00001; energy -164871.574807
O1 0.00002 -0.00444 -0.00127
O2 0.00006 -0.00092 -0.00194
O3 -0.00014 -0.00326 -0.00112
O4 -0.00209 0.01772 0.00816
O5 0.00004 -0.00071 -0.00701
O6 0.00004 -0.00334 -0.00009
O7 0.00055 -0.00174 -0.00016
O8 -0.00005 0.00251 -0.00757
O9 0.00000 -0.00251 0.00696
O10 -0.00010 -0.00306 -0.00272
O11 0.00022 -0.00320 -0.00250
O12 -0.00019 0.00589 0.00422
O13 -0.00002 -0.00033 -0.00058
O14 0.00046 -0.00227 0.00008
O15 0.00008 0.00089 0.00227
O16 0.00009 0.00467 0.00235
O17 -0.00007 -0.00150 0.00526
O18 -0.00005 0.00020 -0.00100
O19 -0.00013 -0.00178 0.00063
O20 0.00012 0.00352 0.00876
O21 -0.00001 0.00071 -0.00168
O22 0.00014 -0.00030 0.00171
O23 0.00002 -0.00077 0.00340
O24 -0.00010 0.00074 -0.00066
Na1 -0.00005 0.00310 -0.00045
Na2 0.00300 -0.04871 -0.00863
Na3 -0.00020 0.00017 0.00087
Na4 0.00002 0.00266 0.00222
Na5 -0.00025 -0.00581 -0.00217
Na6 -0.00003 0.00131 0.00183
Na7 0.00011 -0.00272 0.00086
Na8 -0.00005 0.00093 0.00137
Na9 -0.00010 -0.00042 -0.00198
Na10 0.00008 0.00054 -0.00018
Na11 -0.00001 0.00157 -0.00045
Na12 -0.00012 -0.00525 -0.00686
Fe1 -0.00047 0.02573 -0.00653
Fe2 0.00010 0.00425 0.00372
Fe3 0.00006 0.00836 0.01700
Fe4 -0.00022 0.00307 -0.00072
Fe5 0.00008 -0.00300 0.00801
Fe6 -0.00009 0.00396 0.00177
Fe7 0.00001 -0.00267 -0.00009
Fe8 -0.00037 0.00014 -0.00198
Fe9 0.00003 -0.00196 -0.00466
Fe10 -0.00002 0.00199 0.00069
Fe11 -0.00008 0.00344 -0.01330
Fe12 0.00020 -0.00015 -0.00162
Cu1 0.00015 -0.00130 0.00137
Cu2 -0.00001 -0.00130 0.00240
Cu3 -0.00031 0.00138 -0.00041
Cu4 -0.00015 0.00038 -0.00121
Cu5 -0.00017 -0.00004 0.00076
Cu6 0.00001 0.00154 -0.00208
Cu7 0.00024 0.00049 0.00078
Cu8 -0.00003 -0.00081 -0.00351
Cu9 0.00006 -0.00008 -0.00140
Cu10 -0.00004 0.00212 -0.00090
Cu11 -0.00006 -0.00074 0.00141
Cu12 -0.00014 0.00107 -0.00129

Na2 moved by 0.00146 -0.01493 0.00001; energy -164871.574851
O1 0.00005 0.00481 0.00270
O2 0.00005 0.00244 0.00029
O3 -0.00015 0.00013 0.00069
O4 0.00246 -0.01655 -0.00674
O5 0.00004 0.00214 0.00390
O6 0.00004 0.00177 0.00157
O7 0.00056 0.00157 0.00198
O8 -0.00004 -0.00383 0.00252
O9 0.00001 0.00538 -0.00267
O10 -0.00011 0.00186 0.00007
O11 0.00021 -0.00048 -0.00036
O12 0.00011 -0.00331 0.00024
O13 -0.00002 -0.00066 0.00001
O14 0.00043 0.00060 0.00051
O15 0.00004 0.00002 0.00168
O16 0.00008 -0.00105 0.00063
O17 -0.00006 0.00044 -0.00088
O18 -0.00005 0.00252 -0.00096
O19 -0.00014 0.00238 0.00119
O20 0.00013 0.00014 -0.00292
O21 -0.00001 0.00078 0.00377
O22 0.00013 0.00188 0.00033
O23 0.00002 0.00155 0.00212
O24 -0.00010 -0.00303 0.00356
Na1 -0.00004 -0.00180 -0.00034
Na2 -0.00319 0.04501 0.00723
Na3 -0.00012 -0.00206 -0.00109
Na4 0.00002 -0.00278 -0.00017
Na5 0.00017 0.00494 0.00409
Na6 -0.00003 -0.00205 -0.00082
Na7 0.00011 0.00108 0.00003
Na8 -0.00005 -0.00078 0.00018
Na9 -0.00011 -0.00104 0.00004
Na10 0.00008 -0.00084 -0.00002
Na11 -0.00001 -0.00101 0.00050
Na12 0.00025 0.00264 0.00496
Fe1 0.00025 -0.02718 0.00178
Fe2 0.00010 0.00021 0.00017
Fe3 -0.00024 -0.00778 -0.01792
Fe4 -0.00023 0.00042 -0.00231
Fe5 0.00009 -0.00006 -0.00383
Fe6 -0.00008 -0.00072 -0.00074
Fe7 0.00001 0.00024 -0.00494
Fe8 -0.00031 -0.00065 -0.00036
Fe9 0.00004 -0.00015 0.00151
Fe10 -0.00001 -0.00156 -0.00119
Fe11 -0.00006 -0.00516 0.00693
Fe12 0.00022 -0.00336 -0.00009
Cu1 0.00015 -0.00308 0.00117
Cu2 -0.00001 0.00085 -0.00122
Cu3 -0.00033 -0.00086 -0.00090
Cu4 -0.00016 -0.00072 -0.00116
Cu5 -0.00016 -0.00059 -0.00078
Cu6 0.00001 0.00459 -0.00154
Cu7 0.00024 0.00086 0.00083
Cu8 -0.00005 0.00303 -0.00032
Cu9 0.00005 -0.00026 -0.00158
Cu10 -0.00004 0.00040 -0.00111
Cu11 -0.00006 -0.00109 0.00050
Cu12 -0.00013 -0.00016 -0.00060

Na2 moved by -0.00005 -0.00381 0.01451; energy -164871.574854
O1 0.00004 -0.00134 0.00516
O2 0.00005 0.00029 -0.00094
O3 -0.00015 -0.00172 -0.00019
O4 0.00000 0.00282 0.01798
O5 0.00004 -0.00063 -0.00237
O6 0.00004 -0.00065 0.00083
O7 0.00055 0.00023 0.00084
O8 -0.00004 -0.00144 -0.00552
O9 0.00000 0.00317 0.00255
O10 -0.00011 -0.00110 -0.00126
O11 0.00022 -0.00249 -0.00118
O12 -0.00006 -0.00047 0.01155
O13 -0.00002 -0.00020 -0.00141
O14 0.00045 -0.00031 0.00037
O15 0.00006 0.00123 0.00172
O16 0.00008 0.00208 0.00040
O17 -0.00006 0.00033 0.00097
O18 -0.00005 0.00123 -0.00107
O19 -0.00014 0.00010 0.00094
O20 0.00013 0.00222 0.00071
O21 -0.00001 0.00049 -0.00037
O22 0.00014 0.00100 0.00104
O23 0.00002 0.00024 0.00298
O24 -0.00010 -0.00077 0.00005
Na1 -0.00005 0.00028 -0.00079
Na2 0.00008 0.00210 -0.04722
Na3 -0.00016 -0.00148 0.00064
Na4 0.00002 0.00034 0.00064
Na5 -0.00002 -0.00346 0.01443
Na6 -0.00003 0.00024 0.00072
Na7 0.00011 -0.00154 0.00075
Na8 -0.00005 0.00028 0.00107
Na9 -0.00010 -0.00168 -0.00184
Na10 0.00008 -0.00031 0.00010
Na11 -0.00001 -0.00020 0.00008
Na12 0.00007 -0.00354 0.01195
Fe1 -0.00012 -0.00840 -0.01611
Fe2 0.00010 0.00266 0.00177
Fe3 -0.00009 0.01113 0.00491
Fe4 -0.00022 0.00128 -0.00129
Fe5 0.00008 -0.00096 0.00469
Fe6 -0.00008 0.00187 0.00061
Fe7 0.00001 -0.00163 -0.00056
Fe8 -0.00036 -0.00056 -0.00132
Fe9 0.00003 -0.00171 0.00032
Fe10 -0.00001 0.00051 -0.00013
Fe11 -0.00008 -0.00440 0.00044
Fe12 0.00021 -0.00178 -0.00089
Cu1 0.00015 -0.00211 0.00154
Cu2 0.00000 0.00358 -0.00183
Cu3 -0.00033 -0.00035 -0.00029
Cu4 -0.00016 -0.00070 -0.00091
Cu5 -0.00017 0.00040 -0.00041
Cu6 0.00001 0.00310 -0.00163
Cu7 0.00024 0.00048 0.00115
Cu8 -0.00005 0.00132 -0.00127
Cu9 0.00006 -0.00041 -0.00179
Cu10 -0.00004 0.00120 -0.00122
Cu11 -0.00006 -0.00089 0.00060
Cu12 -0.00014 0.00102 -0.00054

Na2 moved by 0.00005 0.00381 -0.01451; energy -164871.574820
O1 0.00004 0.00167 -0.00376
O2 0.00005 0.00123 -0.00072
O3 -0.00014 -0.00141 -0.00025
O4 0.00013 -0.00140 -0.01599
O5 0.00004 0.00208 -0.00077
O6 0.00004 -0.00093 0.00065
O7 0.00056 -0.00042 0.00098
O8 -0.00005 0.00018 0.00052
O9 0.00000 -0.00032 0.00178
O10 -0.00011 -0.00011 -0.00140
O11 0.00021 -0.00119 -0.00167
O12 -0.00001 0.00304 -0.00706
O13 -0.00002 -0.00078 0.00085
O14 0.00044 -0.00137 0.00022
O15 0.00006 -0.00034 0.00223
O16 0.00008 0.00153 0.00259
O17 -0.00007 -0.00139 0.00341
O18 -0.00005 0.00149 -0.00089
O19 -0.00014 0.00051 0.00089
O20 0.00012 0.00143 0.00513
O21 -0.00001 0.00102 0.00247
O22 0.00014 0.00057 0.00100
O23 0.00001 0.00054 0.00253
O24 -0.00010 -0.00153 0.00286
Na1 -0.00005 0.00104 0.00000
Na2 -0.00003 -0.00631 0.04523
Na3 -0.00016 -0.00046 -0.00087
Na4 0.00002 -0.00045 0.00143
Na5 -0.00006 0.00267 -0.01283
Na6 -0.00003 -0.00098 0.00029
Na7 0.00011 -0.00010 0.00013
Na8 -0.00005 -0.00014 0.00048
Na9 -0.00011 0.00021 -0.00009
Na10 0.00008 0.00002 -0.00030
Na11 -0.00001 0.00076 -0.00004
Na12 0.00005 0.00078 -0.01355
Fe1 -0.00012 0.00748 0.01115
Fe2 0.00010 0.00181 0.00213
Fe3 -0.00009 -0.01066 -0.00558
Fe4 -0.00024 0.00223 -0.00174
Fe5 0.00008 -0.00213 -0.00053
Fe6 -0.00008 0.00137 0.00042
Fe7 0.00001 -0.00079 -0.00449
Fe8 -0.00031 0.00006 -0.00101
Fe9 0.00004 -0.00039 -0.00347
Fe10 -0.00001 -0.00008 -0.00037
Fe11 -0.00006 0.00267 -0.00685
Fe12 0.00021 -0.00173 -0.00082
Cu1 0.00015 -0.00227 0.00100
Cu2 -0.00001 -0.00407 0.00300
Cu3 -0.00032 0.00088 -0.00102
Cu4 -0.00015 0.00036 -0.00146
Cu5 -0.00016 -0.00103 0.00039
Cu6 0.00001 0.00305 -0.00198
Cu7 0.00024 0.00088 0.00046
Cu8 -0.00004 0.00090 -0.00256
Cu9 0.00005 0.00006 -0.00119
Cu10 -0.00004 0.00132 -0.00079
Cu11 -0.00007 -0.00094 0.00130
Cu12 -0.00014 -0.00011 -0.00134

Na3 moved by 0.01500 0.00000 0.00000; energy -164871.574940
O1 0.00004 0.00017 0.00070
O2 0.00006 0.00077 -0.00083
O3 -0.00014 -0.00157 -0.00022
O4 0.00007 0.00087 0.00104
O5 0.00004 0.00072 -0.00155
O6 0.00011 -0.00080 0.00075
O7 0.00156 -0.00069 0.00125
O8 -0.00004 -0.00066 -0.00252
O9 0.00000 0.00143 0.00216
O10 -0.00010 -0.00059 -0.00133
O11 0.00030 -0.00182 -0.00143
O12 -0.00003 0.00170 0.00193
O13 -0.00002 -0.00049 -0.00029
O14 0.00063 -0.00080 0.00026
O15 0.02870 0.00065 0.00207
O16 0.00009 0.00180 0.00149
O17 -0.00006 -0.00053 0.00219
O18 -0.00005 0.00136 -0.00099
O19 -0.00014 0.00030 0.00091
O20 0.00013 0.00182 0.00292
O21 -0.00001 0.00075 0.00105
O22 0.00003 0.00080 0.00097
O23 0.00006 0.00038 0.00277
O24 -0.00010 -0.00115 0.00145
Na1 -0.00005 0.00066 -0.00040
Na2 0.00014 -0.00277 -0.00077
Na3 -0.03182 -0.00084 -0.00175
Na4 0.00002 -0.00006 0.00103
Na5 -0.00004 -0.00040 0.00093
Na6 -0.00003 -0.00037 0.00050
Na7 0.00011 -0.00082 0.00044
Na8 -0.00005 0.00007 0.00078
Na9 0.00149 -0.00086 -0.00047
Na10 0.00008 -0.00015 -0.00010
Na11 -0.00001 0.00028 0.00002
Na12 0.00006 -0.00132 -0.00092
Fe1 -0.00012 -0.00049 -0.00242
Fe2 0.00010 0.00223 0.00195
Fe3 -0.00009 0.00030 -0.00038
Fe4 0.00373 0.00276 -0.00143
Fe5 0.00008 -0.00153 0.00208
Fe6 0.00001 0.00162 0.00048
Fe7 0.00001 -0.00121 -0.00251
Fe8 -0.00149 -0.00049 -0.00129
Fe9 0.00003 -0.00105 -0.00157
Fe10 -0.00001 0.00021 -0.00025
Fe11 -0.00007 -0.00086 -0.00319
Fe12 0.00022 -0.00177 -0.00085
Cu1 0.00014 -0.00219 0.00127
Cu2 0.00037 -0.00029 0.00039
Cu3 -0.00350 -0.00007 0.00035
Cu4 -0.00008 -0.00016 -0.00118
Cu5 -0.00029 -0.00032 0.00000
Cu6 0.00001 0.00307 -0.00181
Cu7 0.00025 0.00067 0.00081
Cu8 -0.00004 0.00111 -0.00191
Cu9 0.00006 -0.00017 -0.00149
Cu10 -0.00005 0.00126 -0.00101
Cu11 -0.00007 -0.00091 0.00095
Cu12 -0.00014 0.00045 -0.00094

Na3 moved by -0.01500 0.00000 0.00000; energy -164871.574945
O1 0.00004 0.00018 0.00069
O2 0.00005 0.00076 -0.00083
O3 -0.00015 -0.00157 -0.00022
O4 0.00006 0.00087 0.00104
O5 0.00004 0.00072 -0.00155
O6 -0.00002 -0.00077 0.00071
O7 -0.00044 0.00035 0.00064
O8 -0.00004 -0.00066 -0.00252
O9 0.00000 0.00144 0.00216
O10 -0.00011 -0.00061 -0.00133
O11 0.00012 -0.00185 -0.00143
O12 -0.00003 0.00171 0.00193
O13 -0.00002 -0.00048 -0.00028
O14 0.00026 -0.00085 0.00031
O15 -0.02857 0.00161 0.00340
O16 0.00008 0.00182 0.00149
O17 -0.00006 -0.00051 0.00219
O18 -0.00004 0.00135 -0.00096
O19 -0.00013 0.00028 0.00092
O20 0.00013 0.00183 0.00292
O21 -0.00001 0.00075 0.00105
O22 0.00025 0.00078 0.00111
O23 -0.00003 0.00038 0.00276
O24 -0.00010 -0.00115 0.00145
Na1 -0.00005 0.00064 -0.00039
Na2 -0.00008 -0.00272 -0.00076
Na3 0.03151 -0.00238 -0.00027
Na4 0.00002 -0.00006 0.00103
Na5 -0.00003 -0.00041 0.00092
Na6 -0.00003 -0.00037 0.00050
Na7 0.00011 -0.00082 0.00044
Na8 -0.00005 0.00007 0.00077
Na9 -0.00172 -0.00060 -0.00143
Na10 0.00008 -0.00016 -0.00011
Na11 -0.00001 0.00026 0.00002
Na12 0.00007 -0.00133 -0.00092
Fe1 -0.00012 -0.00049 -0.00242
Fe2 0.00010 0.00223 0.00195
Fe3 -0.00009 0.00029 -0.00038
Fe4 -0.00420 0.00088 -0.00149
Fe5 0.00008 -0.00153 0.00208
Fe6 -0.00017 0.00163 0.00055
Fe7 0.00001 -0.00122 -0.00252
Fe8 0.00082 -0.00005 -0.00113
Fe9 0.00003 -0.00106 -0.00158
Fe10 -0.00001 0.00022 -0.00026
Fe11 -0.00007 -0.00087 -0.00319
Fe12 0.00020 -0.00173 -0.00089
Cu1 0.00017 -0.00219 0.00128
Cu2 -0.00039 -0.00018 0.00076
Cu3 0.00287 0.00055 -0.00152
Cu4 -0.00023 -0.00018 -0.00118
Cu5 -0.00003 -0.00032 -0.00001
Cu6 0.00001 0.00307 -0.00180
Cu7 0.00023 0.00068 0.00080
Cu8 -0.00004 0.00111 -0.00191
Cu9 0.00005 -0.00018 -0.00150
Cu10 -0.00004 0.00127 -0.00101
Cu11 -0.00006 -0.00091 0.00096
Cu12 -0.00013 0.00047 -0.00095

Na3 moved by -0.00146 0.01493 -0.00001; energy -164871.574730
O1 0.00004 -0.00081 0.00075
O2 0.00005 0.00102 -0.00012
O3 -0.00015 0.00000 0.00107
O4 0.00006 0.00094 0.00158
O5 0.00004 0.00018 -0.00105
O6 0.00003 -0.00369 0.00373
O7 0.00014 0.01436 0.00134
O8 -0.00004 -0.00143 -0.00218
O9 0.00000 -0.00012 0.00126
O10 -0.00011 -0.00134 0.00140
O11 0.00020 -0.00030 0.00293
O12 -0.00003 0.00160 0.00123
O13 -0.00003 -0.00142 -0.00062
O14 0.00038 -0.00449 -0.00134
O15 -0.00351 0.01826 0.01211
O16 0.00008 0.00028 0.00104
O17 -0.00006 -0.00208 0.00104
O18 -0.00004 0.00199 -0.00254
O19 -0.00013 0.00276 0.00034
O20 0.00013 0.00068 0.00182
O21 -0.00001 0.00029 0.00123
O22 -0.00002 0.00059 -0.00393
O23 -0.00006 0.00364 -0.00007
O24 -0.00010 -0.00171 0.00164
Na1 -0.00005 0.00249 -0.00040
Na2 -0.00001 -0.00166 -0.00101
Na3 0.00383 -0.05808 -0.00060
Na4 0.00002 0.00082 0.00061
Na5 -0.00003 0.00003 0.00042
Na6 -0.00003 -0.00009 0.00025
Na7 0.00011 -0.00024 0.00039
Na8 -0.00005 0.00035 0.00103
Na9 -0.00037 -0.00418 -0.00358
Na10 0.00009 0.00063 0.00074
Na11 -0.00002 0.00209 0.00137
Na12 0.00006 -0.00168 0.00020
Fe1 -0.00012 0.00009 -0.00212
Fe2 0.00010 0.00172 -0.00117
Fe3 -0.00009 0.00088 -0.00129
Fe4 0.00012 0.02931 -0.00170
Fe5 0.00008 -0.00090 0.00154
Fe6 -0.00011 0.00511 -0.00721
Fe7 0.00001 -0.00029 -0.00277
Fe8 0.00000 0.00457 0.01024
Fe9 0.00004 0.00035 -0.00039
Fe10 -0.00001 -0.00128 -0.00017
Fe11 -0.00006 0.00031 -0.00155
Fe12 0.00022 -0.00445 0.00311
Cu1 0.00016 -0.00335 0.00094
Cu2 -0.00009 -0.00004 0.00038
Cu3 -0.00030 -0.00427 -0.01302
Cu4 -0.00017 -0.00027 -0.00098
Cu5 -0.00015 -0.00153 -0.00100
Cu6 0.00001 0.00372 -0.00185
Cu7 0.00024 0.00117 0.00067
Cu8 -0.00004 0.00169 -0.00132
Cu9 0.00005 -0.00019 -0.00135
Cu10 -0.00004 0.00022 -0.00110
Cu11 -0.00006 -0.00092 0.00063
Cu12 -0.00014 -0.00134 -0.00047

Na3 moved by 0.00146 -0.01493 0.00001; energy -164871.574789
O1 0.00004 0.00116 0.00064
O2 0.00005 0.00051 -0.00154
O3 -0.00014 -0.00313 -0.00150
O4 0.00007 0.00080 0.00051
O5 0.00004 0.00127 -0.00205
O6 0.00005 0.00212 -0.00224
O7 0.00094 -0.01318 -0.00033
O8 -0.00004 0.00011 -0.00286
O9 0.00000 0.00299 0.00306
O10 -0.00011 0.00014 -0.00406
O11 0.00023 -0.00339 -0.00578
O12 -0.00003 0.00180 0.00263
O13 -0.00002 0.00044 0.00005
O14 0.00052 0.00281 0.00191
O15 0.00338 -0.01696 -0.00756
O16 0.00009 0.00333 0.00194
O17 -0.00006 0.00102 0.00333
O18 -0.00006 0.00073 0.00058
O19 -0.00014 -0.00216 0.00148
O20 0.00013 0.00296 0.00401
O21 -0.00001 0.00121 0.00087
O22 0.00030 0.00099 0.00596
O23 0.00009 -0.00287 0.00559
O24 -0.00010 -0.00059 0.00126
Na1 -0.00004 -0.00118 -0.00040
Na2 0.00007 -0.00389 -0.00054
Na3 -0.00388 0.05401 0.00049
Na4 0.00002 -0.00094 0.00145
Na5 -0.00004 -0.00084 0.00144
Na6 -0.00003 -0.00066 0.00076
Na7 0.00011 -0.00140 0.00050
Na8 -0.00005 -0.00020 0.00052
Na9 0.00016 0.00277 0.00158
Na10 0.00007 -0.00093 -0.00093
Na11 -0.00001 -0.00152 -0.00132
Na12 0.00006 -0.00098 -0.00205
Fe1 -0.00013 -0.00106 -0.00271
Fe2 0.00010 0.00274 0.00506
Fe3 -0.00009 -0.00029 0.00054
Fe4 -0.00057 -0.02534 -0.00128
Fe5 0.00008 -0.00216 0.00262
Fe6 -0.00005 -0.00187 0.00824
Fe7 0.00001 -0.00213 -0.00226
Fe8 -0.00067 -0.00509 -0.01251
Fe9 0.00003 -0.00246 -0.00275
Fe10 -0.00002 0.00171 -0.00033
Fe11 -0.00007 -0.00204 -0.00482
Fe12 0.00019 0.00093 -0.00482
Cu1 0.00015 -0.00103 0.00160
Cu2 0.00008 -0.00044 0.00079
Cu3 -0.00034 0.00472 0.01176
Cu4 -0.00014 -0.00007 -0.00140
Cu5 -0.00018 0.00089 0.00099
Cu6 0.00001 0.00242 -0.00176
Cu7 0.00024 0.00018 0.00094
Cu8 -0.00004 0.00053 -0.00251
Cu9 0.00006 -0.00015 -0.00163
Cu10 -0.00004 0.00230 -0.00092
Cu11 -0.00006 -0.00091 0.00128
Cu12 -0.00014 0.00226 -0.00142

Na3 moved by -0.00005 -0.00381 0.01451; energy -164871.574695
O1 0.00004 0.00020 0.00069
O2 0.00005 0.00098 -0.00157
O3 -0.00014 -0.00128 -0.00074
O4 0.00006 0.00088 0.00079
O5 0.00004 0.00080 -0.00165
O6 0.00003 -0.00028 0.00223
O7 0.00095 -0.01040 0.01064
O8 -0.00004 -0.00060 -0.00258
O9 0.00000 0.00104 0.00237
O10 -0.00011 -0.00007 -0.00182
O11 0.00021 -0.00070 -0.00232
O12 -0.00003 0.00092 0.00201
O13 -0.00002 -0.00088 -0.00053
O14 0.00038 -0.00280 0.00259
O15 -0.00027 0.00524 0.02364
O16 0.00008 0.00138 0.00130
O17 -0.00006 -0.00099 0.00211
O18 -0.00004 0.00142 -0.00217
O19 -0.00013 0.00115 -0.00006
O20 0.00013 0.00196 0.00298
O21 -0.00001 0.00064 0.00090
O22 0.00005 -0.00033 -0.00132
O23 -0.00002 0.00190 0.00008
O24 -0.00010 -0.00136 0.00136
Na1 -0.00005 0.00084 -0.00073
Na2 0.00003 -0.00208 0.00029
Na3 -0.00091 0.01180 -0.06418
Na4 0.00002 -0.00018 0.00100
Na5 -0.00004 -0.00051 0.00084
Na6 -0.00003 -0.00043 0.00064
Na7 0.00011 -0.00081 0.00045
Na8 -0.00005 0.00023 0.00105
Na9 0.00045 -0.00494 0.01134
Na10 0.00008 0.00030 0.00013
Na11 -0.00002 0.00100 0.00009
Na12 0.00006 -0.00013 -0.00161
Fe1 -0.00012 -0.00012 -0.00235
Fe2 0.00010 0.00163 0.00317
Fe3 -0.00009 0.00024 -0.00023
Fe4 -0.00058 -0.00048 -0.01548
Fe5 0.00008 -0.00152 0.00221
Fe6 -0.00007 -0.00117 0.00134
Fe7 0.00001 -0.00095 -0.00229
Fe8 -0.00052 0.00651 0.00613
Fe9 0.00004 -0.00073 -0.00131
Fe10 -0.00001 -0.00027 0.00097
Fe11 -0.00007 -0.00044 -0.00361
Fe12 0.00023 -0.00211 0.00169
Cu1 0.00015 -0.00189 0.00133
Cu2 -0.00012 0.00016 0.00031
Cu3 0.00061 -0.00517 0.02424
Cu4 -0.00016 -0.00023 -0.00067
Cu5 -0.00016 -0.00073 0.00096
Cu6 0.00001 0.00333 -0.00167
Cu7 0.00024 0.00021 0.00072
Cu8 -0.00004 0.00070 -0.00147
Cu9 0.00006 -0.00044 -0.00184
Cu10 -0.00005 0.00069 -0.00102
Cu11 -0.00006 -0.00056 0.00133
Cu12 -0.00013 -0.00058 -0.00061

Na3 moved by 0.00005 0.00381 -0.01451; energy -164871.574678
O1 0.00004 0.00016 0.00070
O2 0.00005 0.00055 -0.00009
O3 -0.00015 -0.00186 0.00030
O4 0.00007 0.00088 0.00131
O5 0.00004 0.00065 -0.00144
O6 0.00005 -0.00127 -0.00077
O7 0.00013 0.01119 -0.00929
O8 -0.00004 -0.00072 -0.00245
O9 0.00000 0.00185 0.00195
O10 -0.00011 -0.00112 -0.00085
O11 0.00022 -0.00299 -0.00056
O12 -0.00003 0.00252 0.00184
O13 -0.00002 -0.00010 -0.00004
O14 0.00051 0.00116 -0.00199
O15 0.00038 -0.00380 -0.01940
O16 0.00009 0.00223 0.00168
O17 -0.00006 -0.00006 0.00227
O18 -0.00005 0.00129 0.00021
O19 -0.00014 -0.00054 0.00187
O20 0.00013 0.00169 0.00285
O21 -0.00001 0.00086 0.00121
O22 0.00023 0.00188 0.00339
O23 0.00005 -0.00114 0.00541
O24 -0.00010 -0.00094 0.00155
Na1 -0.00005 0.00045 -0.00006
Na2 0.00003 -0.00342 -0.00183
Na3 0.00068 -0.01544 0.06495
Na4 0.00002 0.00005 0.00107
Na5 -0.00004 -0.00031 0.00100
Na6 -0.00003 -0.00032 0.00036
Na7 0.00011 -0.00083 0.00043
Na8 -0.00005 -0.00009 0.00050
Na9 -0.00065 0.00344 -0.01306
Na10 0.00007 -0.00060 -0.00034
Na11 -0.00001 -0.00045 -0.00005
Na12 0.00006 -0.00254 -0.00022
Fe1 -0.00012 -0.00088 -0.00248
Fe2 0.00010 0.00283 0.00074
Fe3 -0.00009 0.00034 -0.00054
Fe4 0.00013 0.00380 0.01252
Fe5 0.00008 -0.00154 0.00195
Fe6 -0.00010 0.00440 -0.00024
Fe7 0.00001 -0.00146 -0.00275
Fe8 -0.00017 -0.00692 -0.00850
Fe9 0.00003 -0.00138 -0.00184
Fe10 -0.00001 0.00070 -0.00147
Fe11 -0.00007 -0.00131 -0.00275
Fe12 0.00018 -0.00137 -0.00339
Cu1 0.00015 -0.00249 0.00121
Cu2 0.00011 -0.00066 0.00079
Cu3 -0.00131 0.00605 -0.02664
Cu4 -0.00015 -0.00011 -0.00171
Cu5 -0.00017 0.00010 -0.00098
Cu6 0.00001 0.00281 -0.00194
Cu7 0.00024 0.00115 0.00089
Cu8 -0.00004 0.00152 -0.00235
Cu9 0.00005 0.00010 -0.00114
Cu10 -0.00004 0.00183 -0.00100
Cu11 -0.00006 -0.00127 0.00059
Cu12 -0.00014 0.00148 -0.00128

Na4 moved by 0.01500 0.00000 0.00000; energy -164871.574825
O1 0.01422 0.00097 0.00141
O2 0.00014 0.00077 -0.00083
O3 -0.00015 -0.00157 -0.00022
O4 0.00012 0.00087 0.00103
O5 0.00136 0.00063 -0.00148
O6 0.00161 -0.00077 0.00073
O7 0.00064 -0.00008 0.00091
O8 0.00000 -0.00066 -0.00252
O9 0.00010 0.00143 0.00217
O10 0.01992 -0.00095 -0.00168
O11 0.00029 -0.00183 -0.00142
O12 -0.00007 0.00171 0.00194
O13 -0.00002 -0.00049 -0.00028
O14 0.00046 -0.00083 0.00029
O15 0.00006 0.00046 0.00198
O16 0.00008 0.00181 0.00149
O17 -0.00006 -0.00053 0.00219
O18 -0.00005 0.00136 -0.00098
O19 -0.00013 0.00030 0.00091
O20 0.00013 0.00182 0.00292
O21 0.00001 0.00075 0.00105
O22 0.00014 0.00079 0.00102
O23 0.00002 0.00039 0.00276
O24 -0.00010 -0.00115 0.00145
Na1 0.00256 0.00065 -0.00034
Na2 0.00003 -0.00275 -0.00077
Na3 -0.00016 -0.00098 -0.00011
Na4 -0.04726 -0.00051 0.00062
Na5 -0.00004 -0.00041 0.00093
Na6 0.00240 -0.00037 0.00045
Na7 0.00011 -0.00082 0.00044
Na8 -0.00005 0.00007 0.00078
Na9 -0.00011 -0.00074 -0.00098
Na10 0.00008 -0.00015 -0.00010
Na11 -0.00001 0.00028 0.00002
Na12 0.00006 -0.00133 -0.00093
Fe1 -0.00137 -0.00054 -0.00248
Fe2 -0.00137 0.00225 0.00197
Fe3 0.00333 0.00040 -0.00035
Fe4 -0.00015 0.00173 -0.00150
Fe5 0.00018 -0.00152 0.00208
Fe6 0.00376 0.00162 0.00050
Fe7 0.00001 -0.00121 -0.00252
Fe8 -0.00034 -0.00025 -0.00117
Fe9 0.00003 -0.00105 -0.00158
Fe10 -0.00002 0.00021 -0.00025
Fe11 -0.00007 -0.00086 -0.00319
Fe12 0.00021 -0.00176 -0.00086
Cu1 0.00015 -0.00219 0.00128
Cu2 -0.00001 -0.00023 0.00059
Cu3 -0.00032 0.00026 -0.00066
Cu4 -0.00016 -0.00017 -0.00118
Cu5 -0.00016 -0.00032 -0.00001
Cu6 0.00001 0.00307 -0.00181
Cu7 0.00024 0.00067 0.00080
Cu8 -0.00004 0.00111 -0.00191
Cu9 0.00005 -0.00017 -0.00150
Cu10 -0.00004 0.00126 -0.00101
Cu11 -0.00006 -0.00091 0.00095
Cu12 -0.00014 0.00045 -0.00095

Na4 moved by -0.01500 0.00000 0.00000; energy -164871.574825
O1 -0.01414 0.00025 0.00076
O2 -0.00003 0.00077 -0.00084
O3 -0.00014 -0.00158 -0.00024
O4 0.00001 0.00087 0.00104
O5 -0.00127 0.00065 -0.00151
O6 -0.00153 -0.00065 0.00066
O7 0.00047 -0.00008 0.00091
O8 -0.00009 -0.00067 -0.00252
O9 -0.00010 0.00143 0.00216
O10 -0.02014 -0.00134 -0.00206
O11 0.00014 -0.00185 -0.00142
O12 0.00000 0.00170 0.00193
O13 -0.00002 -0.00049 -0.00029
O14 0.00043 -0.00083 0.00029
O15 0.00006 0.00046 0.00198
O16 0.00008 0.00181 0.00149
O17 -0.00006 -0.00053 0.00219
O18 -0.00005 0.00136 -0.00098
O19 -0.00014 0.00030 0.00091
O20 0.00013 0.00182 0.00291
O21 -0.00002 0.00075 0.00105
O22 0.00014 0.00079 0.00102
O23 0.00002 0.00039 0.00276
O24 -0.00011 -0.00115 0.00145
Na1 -0.00266 0.00064 -0.00035
Na2 0.00003 -0.00275 -0.00077
Na3 -0.00016 -0.00098 -0.00011
Na4 0.04730 0.00064 0.00173
Na5 -0.00004 -0.00040 0.00093
Na6 -0.00245 -0.00038 0.00046
Na7 0.00011 -0.00082 0.00044
Na8 -0.00005 0.00007 0.00078
Na9 -0.00011 -0.00074 -0.00098
Na10 0.00008 -0.00015 -0.00010
Na11 -0.00001 0.00028 0.00002
Na12 0.00006 -0.00133 -0.00092
Fe1 0.00112 -0.00049 -0.00242
Fe2 0.00157 0.00227 0.00200
Fe3 -0.00350 0.00036 -0.00037
Fe4 -0.00030 0.00174 -0.00151
Fe5 -0.00001 -0.00152 0.00207
Fe6 -0.00392 0.00143 0.00048
Fe7 0.00001 -0.00121 -0.00252
Fe8 -0.00034 -0.00025 -0.00117
Fe9 0.00003 -0.00105 -0.00157
Fe10 -0.00001 0.00021 -0.00024
Fe11 -0.00006 -0.00086 -0.00318
Fe12 0.00021 -0.00176 -0.00086
Cu1 0.00015 -0.00218 0.00128
Cu2 -0.00001 -0.00023 0.00059
Cu3 -0.00032 0.00027 -0.00066
Cu4 -0.00016 -0.00017 -0.00118
Cu5 -0.00017 -0.00032 0.00000
Cu6 0.00001 0.00307 -0.00181
Cu7 0.00024 0.00067 0.00080
Cu8 -0.00004 0.00111 -0.00191
Cu9 0.00005 -0.00018 -0.00150
Cu10 -0.00004 0.00126 -0.00101
Cu11 -0.00006 -0.00091 0.00095
Cu12 -0.00014 0.00046 -0.00095

Na4 moved by -0.00146 0.01493 -0.00001; energy -164871.574424
O1 -0.00107 0.01251 0.00211
O2 0.00005 0.00387 -0.00376
O3 -0.00014 -0.00419 -0.00422
O4 0.00006 -0.00502 -0.00181
O5 -0.00009 0.01142 -0.00483
O6 -0.00017 0.00633 -0.00190
O7 0.00055 -0.00518 0.00168
O8 -0.00005 -0.00569 0.00056
O9 -0.00001 0.00511 -0.00225
O10 -0.00178 0.01381 0.00311
O11 0.00021 -0.00840 -0.00490
O12 -0.00003 -0.00066 -0.00357
O13 -0.00002 -0.00021 0.00126
O14 0.00048 -0.00083 0.00351
O15 0.00017 -0.00143 0.00358
O16 0.00008 0.00006 0.00209
O17 -0.00006 0.00051 0.00148
O18 -0.00005 0.00241 -0.00114
O19 -0.00013 0.00003 0.00007
O20 0.00013 0.00081 0.00068
O21 -0.00001 0.00103 0.00544
O22 0.00019 0.00126 0.00218
O23 0.00004 -0.00018 0.00304
O24 -0.00011 -0.00330 0.00452
Na1 -0.00029 -0.00551 -0.00621
Na2 0.00003 -0.00002 0.00035
Na3 -0.00016 -0.00009 0.00000
Na4 0.00403 -0.09994 -0.00337
Na5 -0.00004 0.00240 0.00107
Na6 -0.00026 -0.00675 -0.00450
Na7 0.00011 0.00096 0.00010
Na8 -0.00005 -0.00164 -0.00009
Na9 -0.00011 -0.00031 -0.00121
Na10 0.00007 -0.00117 -0.00065
Na11 -0.00001 -0.00142 -0.00089
Na12 0.00006 0.00010 0.00014
Fe1 -0.00002 0.00674 0.01545
Fe2 0.00023 0.01010 0.01820
Fe3 -0.00040 0.02706 -0.00249
Fe4 -0.00027 0.00692 -0.00677
Fe5 0.00008 0.00299 -0.00661
Fe6 -0.00037 0.03069 0.00134
Fe7 0.00001 -0.00001 -0.00641
Fe8 -0.00052 -0.00005 -0.00276
Fe9 0.00004 -0.00061 -0.00145
Fe10 -0.00001 -0.00058 0.00215
Fe11 -0.00006 -0.00208 0.00143
Fe12 0.00022 -0.00177 -0.00113
Cu1 0.00015 -0.00069 0.00152
Cu2 -0.00001 -0.00085 0.00055
Cu3 -0.00033 0.00237 0.00008
Cu4 -0.00016 -0.00071 -0.00129
Cu5 -0.00016 0.00197 0.00112
Cu6 0.00001 0.00404 -0.00165
Cu7 0.00024 0.00040 0.00088
Cu8 -0.00005 0.00200 -0.00139
Cu9 0.00005 -0.00031 -0.00159
Cu10 -0.00005 0.00170 -0.00084
Cu11 -0.00006 -0.00097 0.00082
Cu12 -0.00014 0.00097 -0.00075

Na4 moved by 0.00146 -0.01493 0.00001; energy -164871.574439
O1 0.00099 -0.01163 -0.00024
O2 0.00006 -0.00235 0.00208
O3 -0.00015 0.00103 0.00377
O4 0.00007 0.00675 0.00386
O5 0.00019 -0.00884 0.00091
O6 0.00024 -0.00904 0.00411
O7 0.00056 0.00499 0.00011
O8 -0.00003 0.00437 -0.00558
O9 0.00001 -0.00223 0.00659
O10 0.00177 -0.01550 -0.00634
O11 0.00022 0.00474 0.00208
O12 -0.00003 0.00408 0.00744
O13 -0.00002 -0.00076 -0.00183
O14 0.00041 -0.00084 -0.00292
O15 -0.00005 0.00234 0.00038
O16 0.00009 0.00356 0.00089
O17 -0.00006 -0.00156 0.00290
O18 -0.00004 0.00030 -0.00083
O19 -0.00014 0.00056 0.00174
O20 0.00013 0.00284 0.00517
O21 0.00000 0.00047 -0.00334
O22 0.00009 0.00031 -0.00014
O23 -0.00001 0.00096 0.00248
O24 -0.00010 0.00100 -0.00162
Na1 0.00020 0.00688 0.00535
Na2 0.00003 -0.00547 -0.00188
Na3 -0.00016 -0.00186 -0.00022
Na4 -0.00405 0.09978 0.00561
Na5 -0.00004 -0.00321 0.00078
Na6 0.00021 0.00595 0.00559
Na7 0.00011 -0.00260 0.00078
Na8 -0.00005 0.00179 0.00165
Na9 -0.00011 -0.00116 -0.00074
Na10 0.00008 0.00088 0.00045
Na11 -0.00002 0.00197 0.00094
Na12 0.00006 -0.00276 -0.00199
Fe1 -0.00022 -0.00770 -0.02012
Fe2 -0.00004 -0.00564 -0.01445
Fe3 0.00020 -0.02599 0.00166
Fe4 -0.00018 -0.00341 0.00373
Fe5 0.00009 -0.00606 0.01078
Fe6 0.00023 -0.02798 -0.00025
Fe7 0.00001 -0.00241 0.00138
Fe8 -0.00016 -0.00045 0.00041
Fe9 0.00003 -0.00150 -0.00170
Fe10 -0.00001 0.00102 -0.00264
Fe11 -0.00007 0.00035 -0.00782
Fe12 0.00020 -0.00173 -0.00059
Cu1 0.00015 -0.00368 0.00104
Cu2 0.00000 0.00038 0.00063
Cu3 -0.00032 -0.00183 -0.00139
Cu4 -0.00016 0.00037 -0.00108
Cu5 -0.00018 -0.00261 -0.00114
Cu6 0.00001 0.00210 -0.00196
Cu7 0.00024 0.00095 0.00072
Cu8 -0.00004 0.00021 -0.00244
Cu9 0.00005 -0.00004 -0.00140
Cu10 -0.00004 0.00082 -0.00118
Cu11 -0.00006 -0.00086 0.00109
Cu12 -0.00014 -0.00006 -0.00114

Na4 moved by -0.00005 -0.00381 0.01451; energy -164871.574625
O1 0.00021 -0.00348 0.01578
O2 0.00005 -0.00224 -0.00489
O3 -0.00014 -0.00433 -0.00147
O4 0.00006 -0.00056 0.00634
O5 0.00005 -0.00282 0.01164
O6 0.00009 -0.00278 0.01365
O7 0.00057 0.00296 0.00249
O8 -0.00004 0.00204 -0.00174
O9 0.00001 -0.00155 -0.00254
O10 -0.00002 -0.00238 0.01594
O11 0.00022 -0.00346 0.00316
O12 -0.00003 -0.00049 0.00105
O13 -0.00002 0.00004 -0.00221
O14 0.00041 0.00153 -0.00151
O15 -0.00001 0.00204 0.00094
O16 0.00009 0.00241 -0.00002
O17 -0.00006 -0.00031 0.00003
O18 -0.00005 0.00123 -0.00277
O19 -0.00013 -0.00091 -0.00068
O20 0.00013 0.00088 0.00065
O21 0.00000 0.00259 -0.00173
O22 0.00009 0.00138 -0.00062
O23 0.00001 0.00056 0.00186
O24 -0.00010 0.00037 -0.00033
Na1 -0.00005 -0.00369 0.01445
Na2 0.00003 -0.00228 -0.00114
Na3 -0.00016 -0.00161 -0.00028
Na4 -0.00021 0.02095 -0.07248
Na5 -0.00004 -0.00114 0.00040
Na6 -0.00004 -0.00320 0.01494
Na7 0.00011 -0.00160 0.00060
Na8 -0.00005 -0.00001 0.00209
Na9 -0.00011 -0.00110 -0.00077
Na10 0.00008 -0.00028 0.00065
Na11 -0.00002 -0.00013 0.00147
Na12 0.00006 -0.00059 -0.00058
Fe1 -0.00013 0.01174 0.00254
Fe2 0.00009 0.01505 0.00861
Fe3 -0.00010 -0.00814 -0.01694
Fe4 -0.00020 -0.00368 0.00097
Fe5 0.00008 -0.00639 0.00632
Fe6 -0.00012 -0.00666 -0.01603
Fe7 0.00000 -0.00262 0.00078
Fe8 -0.00021 -0.00087 0.00040
Fe9 0.00003 -0.00150 0.00118
Fe10 -0.00002 0.00209 0.00308
Fe11 -0.00006 0.00054 0.00103
Fe12 0.00021 -0.00201 0.00121
Cu1 0.00016 -0.00130 0.00151
Cu2 -0.00001 -0.00006 0.00065
Cu3 -0.00033 -0.00042 -0.00150
Cu4 -0.00016 -0.00006 -0.00117
Cu5 -0.00017 -0.00025 -0.00001
Cu6 0.00001 0.00293 -0.00184
Cu7 0.00024 0.00071 0.00085
Cu8 -0.00004 0.00158 -0.00155
Cu9 0.00005 -0.00021 -0.00148
Cu10 -0.00004 0.00187 -0.00096
Cu11 -0.00006 -0.00095 0.00086
Cu12 -0.00014 0.00057 -0.00070

Na4 moved by 0.00005 0.00381 -0.01451; energy -164871.574586
O1 -0.00013 0.00405 -0.01425
O2 0.00005 0.00384 0.00328
O3 -0.00015 0.00120 0.00100
O4 0.00007 0.00231 -0.00426
O5 0.00003 0.00533 -0.01545
O6 0.00000 0.00025 -0.01158
O7 0.00054 -0.00316 -0.00066
O8 -0.00004 -0.00334 -0.00330
O9 0.00000 0.00434 0.00680
O10 -0.00019 0.00086 -0.01879
O11 0.00021 -0.00023 -0.00601
O12 -0.00003 0.00389 0.00284
O13 -0.00002 -0.00103 0.00164
O14 0.00048 -0.00317 0.00211
O15 0.00014 -0.00113 0.00303
O16 0.00008 0.00120 0.00300
O17 -0.00006 -0.00074 0.00434
O18 -0.00005 0.00149 0.00082
O19 -0.00014 0.00153 0.00251
O20 0.00012 0.00275 0.00517
O21 -0.00001 -0.00112 0.00382
O22 0.00019 0.00020 0.00266
O23 0.00002 0.00023 0.00366
O24 -0.00010 -0.00267 0.00321
Na1 -0.00004 0.00490 -0.01499
Na2 0.00003 -0.00321 -0.00039
Na3 -0.00016 -0.00034 0.00006
Na4 0.00025 -0.02108 0.07474
Na5 -0.00004 0.00032 0.00146
Na6 -0.00001 0.00252 -0.01419
Na7 0.00011 -0.00005 0.00029
Na8 -0.00005 0.00016 -0.00055
Na9 -0.00011 -0.00037 -0.00118
Na10 0.00008 -0.00002 -0.00085
Na11 -0.00001 0.00068 -0.00141
Na12 0.00006 -0.00206 -0.00127
Fe1 -0.00012 -0.01258 -0.00744
Fe2 0.00011 -0.01074 -0.00466
Fe3 -0.00007 0.00866 0.01630
Fe4 -0.00025 0.00716 -0.00404
Fe5 0.00009 0.00336 -0.00211
Fe6 -0.00004 0.01000 0.01696
Fe7 0.00001 0.00021 -0.00581
Fe8 -0.00047 0.00036 -0.00275
Fe9 0.00004 -0.00061 -0.00432
Fe10 -0.00001 -0.00169 -0.00360
Fe11 -0.00008 -0.00223 -0.00738
Fe12 0.00020 -0.00150 -0.00294
Cu1 0.00015 -0.00308 0.00104
Cu2 -0.00001 -0.00041 0.00053
Cu3 -0.00031 0.00096 0.00019
Cu4 -0.00016 -0.00028 -0.00120
Cu5 -0.00016 -0.00038 0.00000
Cu6 0.00001 0.00322 -0.00177
Cu7 0.00024 0.00064 0.00076
Cu8 -0.00004 0.00064 -0.00227
Cu9 0.00005 -0.00014 -0.00151
Cu10 -0.00004 0.00065 -0.00105
Cu11 -0.00006 -0.00087 0.00105
Cu12 -0.00014 0.00034 -0.00119

Na5 moved by 0.01500 0.00000 0.00000; energy -164871.574852
O1 0.00006 0.00018 0.00070
O2 0.00005 0.00076 -0.00083
O3 -0.00015 -0.00157 -0.00022
O4 0.00165 0.00097 0.00097
O5 0.00022 0.00071 -0.00153
O6 0.00004 -0.00079 0.00074
O7 0.00051 -0.00009 0.00091
O8 0.02936 -0.00151 -0.00323
O9 0.00001 0.00144 0.00216
O10 -0.00011 -0.00060 -0.00133
O11 0.00025 -0.00184 -0.00143
O12 0.00000 0.00170 0.00193
O13 -0.00002 -0.00049 -0.00030
O14 0.00045 -0.00083 0.00029
O15 0.00006 0.00046 0.00198
O16 0.00008 0.00181 0.00148
O17 -0.00006 -0.00052 0.00219
O18 -0.00005 0.00135 -0.00098
O19 -0.00013 0.00030 0.00091
O20 0.00013 0.00183 0.00292
O21 0.00001 0.00074 0.00103
O22 0.00014 0.00079 0.00102
O23 0.00002 0.00039 0.00276
O24 0.00006 -0.00114 0.00144
Na1 -0.00005 0.00065 -0.00040
Na2 0.00215 -0.00276 -0.00069
Na3 -0.00017 -0.00097 -0.00011
Na4 0.00002 -0.00006 0.00103
Na5 -0.04367 0.00047 0.00165
Na6 -0.00002 -0.00037 0.00050
Na7 0.00225 -0.00083 0.00042
Na8 -0.00005 0.00008 0.00078
Na9 -0.00011 -0.00074 -0.00098
Na10 0.00008 -0.00015 -0.00010
Na11 -0.00001 0.00028 0.00002
Na12 0.00006 -0.00133 -0.00092
Fe1 -0.00003 -0.00049 -0.00242
Fe2 0.00010 0.00223 0.00195
Fe3 0.00397 0.00016 -0.00041
Fe4 -0.00022 0.00174 -0.00151
Fe5 -0.00185 -0.00149 0.00213
Fe6 -0.00008 0.00162 0.00052
Fe7 0.00000 -0.00122 -0.00250
Fe8 -0.00034 -0.00025 -0.00117
Fe9 0.00004 -0.00106 -0.00157
Fe10 -0.00001 0.00022 -0.00025
Fe11 -0.00007 -0.00087 -0.00319
Fe12 0.00021 -0.00175 -0.00086
Cu1 0.00015 -0.00219 0.00128
Cu2 0.00579 -0.00024 0.00059
Cu3 -0.00003 0.00027 -0.00066
Cu4 -0.00032 -0.00017 -0.00118
Cu5 -0.00027 -0.00032 0.00000
Cu6 0.00002 0.00307 -0.00181
Cu7 0.00020 0.00068 0.00080
Cu8 -0.00004 0.00111 -0.00191
Cu9 0.00003 -0.00018 -0.00149
Cu10 -0.00004 0.00126 -0.00101
Cu11 -0.00006 -0.00091 0.00096
Cu12 -0.00013 0.00046 -0.00095

Na5 moved by -0.01500 0.00000 0.00000; energy -164871.574853
O1 0.00002 0.00018 0.00070
O2 0.00005 0.00076 -0.00083
O3 -0.00014 -0.00157 -0.00022
O4 -0.00152 0.00090 0.00102
O5 -0.00013 0.00072 -0.00154
O6 0.00004 -0.00079 0.00074
O7 0.00060 -0.00009 0.00091
O8 -0.02945 -0.00142 -0.00315
O9 0.00000 0.00144 0.00216
O10 -0.00011 -0.00060 -0.00133
O11 0.00018 -0.00184 -0.00143
O12 -0.00006 0.00170 0.00193
O13 -0.00002 -0.00049 -0.00029
O14 0.00045 -0.00083 0.00029
O15 0.00006 0.00046 0.00198
O16 0.00009 0.00181 0.00149
O17 -0.00006 -0.00052 0.00219
O18 -0.00005 0.00136 -0.00098
O19 -0.00014 0.00030 0.00091
O20 0.00013 0.00182 0.00291
O21 -0.00003 0.00074 0.00104
O22 0.00014 0.00079 0.00102
O23 0.00002 0.00039 0.00276
O24 -0.00026 -0.00115 0.00144
Na1 -0.00005 0.00065 -0.00040
Na2 -0.00209 -0.00275 -0.00075
Na3 -0.00015 -0.00098 -0.00011
Na4 0.00002 -0.00006 0.00103
Na5 0.04360 0.00010 0.00158
Na6 -0.00003 -0.00037 0.00050
Na7 -0.00202 -0.00082 0.00039
Na8 -0.00005 0.00008 0.00078
Na9 -0.00011 -0.00074 -0.00098
Na10 0.00008 -0.00015 -0.00010
Na11 -0.00001 0.00028 0.00002
Na12 0.00006 -0.00133 -0.00092
Fe1 -0.00022 -0.00049 -0.00241
Fe2 0.00010 0.00223 0.00195
Fe3 -0.00415 0.00024 -0.00040
Fe4 -0.00023 0.00174 -0.00151
Fe5 0.00202 -0.00149 0.00212
Fe6 -0.00008 0.00162 0.00052
Fe7 0.00001 -0.00121 -0.00251
Fe8 -0.00034 -0.00025 -0.00117
Fe9 0.00003 -0.00106 -0.00157
Fe10 -0.00001 0.00022 -0.00025
Fe11 -0.00007 -0.00087 -0.00318
Fe12 0.00021 -0.00175 -0.00086
Cu1 0.00015 -0.00219 0.00128
Cu2 -0.00580 0.00003 0.00062
Cu3 -0.00062 0.00026 -0.00065
Cu4 0.00001 -0.00019 -0.00118
Cu5 -0.00006 -0.00031 -0.00001
Cu6 0.00000 0.00307 -0.00181
Cu7 0.00028 0.00068 0.00081
Cu8 -0.00004 0.00111 -0.00191
Cu9 0.00007 -0.00017 -0.00150
Cu10 -0.00005 0.00126 -0.00101
Cu11 -0.00007 -0.00091 0.00095
Cu12 -0.00014 0.00045 -0.00095

Na5 moved by -0.00146 0.01493 -0.00001; energy -164871.574625
O1 0.00004 -0.00381 0.00474
O2 0.00006 -0.00186 -0.00193
O3 -0.00014 -0.00358 -0.00099
O4 -0.00008 0.00825 0.00149
O5 0.00003 -0.00409 -0.00370
O6 0.00004 -0.00288 0.00060
O7 0.00056 -0.00151 0.00036
O8 -0.00279 0.02055 0.00740
O9 0.00000 -0.00006 0.00568
O10 -0.00010 -0.00365 -0.00195
O11 0.00021 -0.00368 -0.00171
O12 -0.00003 0.00273 0.00691
O13 -0.00002 -0.00005 -0.00299
O14 0.00045 -0.00197 0.00012
O15 0.00007 -0.00034 0.00198
O16 0.00009 0.00543 0.00039
O17 -0.00006 -0.00055 0.00282
O18 -0.00005 -0.00018 -0.00165
O19 -0.00013 -0.00186 0.00044
O20 0.00013 0.00336 0.00506
O21 -0.00001 -0.00061 -0.00475
O22 0.00012 -0.00017 0.00089
O23 0.00001 -0.00065 0.00275
O24 -0.00011 0.00211 -0.00433
Na1 -0.00005 0.00231 -0.00078
Na2 -0.00018 -0.00811 -0.00539
Na3 -0.00016 -0.00054 -0.00010
Na4 0.00002 0.00274 0.00102
Na5 0.00427 -0.07669 -0.00770
Na6 -0.00003 0.00249 0.00174
Na7 -0.00010 -0.00569 -0.00231
Na8 -0.00005 0.00165 0.00206
Na9 -0.00011 -0.00017 -0.00075
Na10 0.00008 0.00058 0.00042
Na11 -0.00001 0.00108 -0.00003
Na12 0.00006 -0.00302 -0.00196
Fe1 -0.00013 0.00370 -0.01161
Fe2 0.00009 0.00486 0.00280
Fe3 -0.00050 0.02753 -0.00594
Fe4 -0.00024 0.00319 -0.00143
Fe5 0.00026 0.00759 0.02156
Fe6 -0.00009 0.00400 0.00074
Fe7 0.00000 -0.00344 0.00425
Fe8 -0.00030 0.00033 -0.00109
Fe9 0.00003 -0.00273 -0.00117
Fe10 -0.00002 0.00237 0.00099
Fe11 -0.00007 -0.00063 -0.00717
Fe12 0.00020 -0.00023 -0.00062
Cu1 0.00015 -0.00186 0.00150
Cu2 -0.00075 0.01958 0.00200
Cu3 -0.00034 0.00107 0.00009
Cu4 -0.00013 0.00089 -0.00197
Cu5 -0.00015 0.00156 -0.00003
Cu6 0.00001 0.00129 -0.00214
Cu7 0.00024 0.00108 0.00102
Cu8 -0.00004 0.00023 -0.00297
Cu9 0.00005 -0.00004 -0.00111
Cu10 -0.00004 0.00237 -0.00094
Cu11 -0.00006 -0.00095 0.00087
Cu12 -0.00014 0.00066 -0.00139

Na5 moved by 0.00146 -0.01493 0.00001; energy -164871.574581
O1 0.00004 0.00416 -0.00338
O2 0.00005 0.00339 0.00027
O3 -0.00015 0.00046 0.00055
O4 0.00019 -0.00732 0.00128
O5 0.00006 0.00556 0.00064
O6 0.00004 0.00131 0.00087
O7 0.00055 0.00134 0.00146
O8 0.00301 -0.02257 -0.01322
O9 0.00000 0.00293 -0.00136
O10 -0.00011 0.00245 -0.00071
O11 0.00022 0.00000 -0.00114
O12 -0.00003 0.00068 -0.00304
O13 -0.00003 -0.00093 0.00241
O14 0.00045 0.00030 0.00047
O15 0.00006 0.00126 0.00197
O16 0.00008 -0.00181 0.00259
O17 -0.00007 -0.00050 0.00156
O18 -0.00005 0.00289 -0.00030
O19 -0.00014 0.00246 0.00138
O20 0.00013 0.00029 0.00077
O21 -0.00001 0.00209 0.00684
O22 0.00016 0.00174 0.00115
O23 0.00002 0.00143 0.00277
O24 -0.00009 -0.00442 0.00721
Na1 -0.00005 -0.00100 -0.00001
Na2 0.00024 0.00265 0.00378
Na3 -0.00016 -0.00141 -0.00012
Na4 0.00002 -0.00286 0.00105
Na5 -0.00461 0.07703 0.00978
Na6 -0.00003 -0.00323 -0.00074
Na7 0.00032 0.00399 0.00326
Na8 -0.00005 -0.00150 -0.00051
Na9 -0.00010 -0.00130 -0.00120
Na10 0.00007 -0.00087 -0.00062
Na11 -0.00001 -0.00052 0.00008
Na12 0.00006 0.00036 0.00012
Fe1 -0.00012 -0.00466 0.00678
Fe2 0.00010 -0.00040 0.00108
Fe3 0.00037 -0.02744 0.00531
Fe4 -0.00021 0.00030 -0.00159
Fe5 -0.00010 -0.01068 -0.01761
Fe6 -0.00008 -0.00076 0.00030
Fe7 0.00001 0.00102 -0.00928
Fe8 -0.00037 -0.00083 -0.00126
Fe9 0.00004 0.00062 -0.00198
Fe10 -0.00001 -0.00194 -0.00149
Fe11 -0.00006 -0.00110 0.00080
Fe12 0.00022 -0.00328 -0.00109
Cu1 0.00015 -0.00251 0.00105
Cu2 0.00068 -0.01931 -0.00074
Cu3 -0.00031 -0.00055 -0.00140
Cu4 -0.00018 -0.00111 -0.00050
Cu5 -0.00018 -0.00219 0.00001
Cu6 0.00001 0.00485 -0.00147
Cu7 0.00024 0.00027 0.00060
Cu8 -0.00005 0.00198 -0.00086
Cu9 0.00006 -0.00031 -0.00188
Cu10 -0.00005 0.00015 -0.00108
Cu11 -0.00006 -0.00087 0.00104
Cu12 -0.00013 0.00026 -0.00050

Na5 moved by -0.00005 -0.00381 0.01451; energy -164871.574786
O1 0.00004 0.00223 0.00120
O2 0.00005 0.00041 -0.00071
O3 -0.00014 -0.00151 -0.00018
O4 0.00003 -0.00323 0.01292
O5 0.00004 -0.00045 0.00313
O6 0.00004 -0.00025 0.00095
O7 0.00055 -0.00014 0.00104
O8 -0.00017 0.00356 0.01599
O9 0.00000 0.00239 0.00060
O10 -0.00011 -0.00026 -0.00101
O11 0.00021 -0.00107 -0.00146
O12 -0.00003 0.00200 -0.00048
O13 -0.00002 -0.00062 -0.00202
O14 0.00044 -0.00056 0.00024
O15 0.00006 0.00043 0.00193
O16 0.00008 0.00267 0.00028
O17 -0.00006 -0.00014 0.00104
O18 -0.00005 0.00095 -0.00111
O19 -0.00013 0.00007 0.00093
O20 0.00013 0.00180 0.00160
O21 -0.00001 -0.00060 0.00056
O22 0.00013 0.00074 0.00082
O23 0.00001 0.00051 0.00257
O24 -0.00010 -0.00297 -0.00241
Na1 -0.00005 0.00008 -0.00031
Na2 0.00005 -0.00444 0.01336
Na3 -0.00015 -0.00158 -0.00032
Na4 0.00002 -0.00063 0.00054
Na5 0.00010 0.01139 -0.05058
Na6 -0.00003 -0.00009 0.00001
Na7 0.00012 -0.00425 0.01381
Na8 -0.00005 0.00061 0.00098
Na9 -0.00011 -0.00075 -0.00100
Na10 0.00008 -0.00001 0.00021
Na11 -0.00001 0.00005 0.00027
Na12 0.00006 -0.00080 -0.00050
Fe1 -0.00013 -0.00432 0.00188
Fe2 0.00010 0.00215 0.00187
Fe3 -0.00008 -0.01009 -0.01456
Fe4 -0.00023 0.00145 -0.00150
Fe5 0.00009 0.01053 0.00660
Fe6 -0.00008 0.00116 0.00000
Fe7 0.00001 -0.00065 0.00077
Fe8 -0.00032 -0.00027 -0.00097
Fe9 0.00003 -0.00173 0.00021
Fe10 -0.00001 0.00061 -0.00024
Fe11 -0.00007 -0.00163 -0.00093
Fe12 0.00021 -0.00153 -0.00077
Cu1 0.00015 -0.00176 0.00122
Cu2 0.00000 -0.00445 0.00079
Cu3 -0.00032 0.00035 -0.00116
Cu4 -0.00016 0.00117 -0.00076
Cu5 -0.00017 -0.00158 0.00046
Cu6 0.00001 0.00265 -0.00179
Cu7 0.00024 0.00040 0.00080
Cu8 -0.00004 0.00110 -0.00184
Cu9 0.00006 0.00004 -0.00155
Cu10 -0.00004 0.00118 -0.00107
Cu11 -0.00006 -0.00096 0.00080
Cu12 -0.00014 0.00055 -0.00103

Na5 moved by 0.00005 0.00381 -0.01451; energy -164871.574791
O1 0.00004 -0.00190 0.00020
O2 0.00005 0.00111 -0.00096
O3 -0.00015 -0.00161 -0.00027
O4 0.00010 0.00392 -0.00997
O5 0.00005 0.00187 -0.00622
O6 0.00004 -0.00133 0.00052
O7 0.00056 -0.00005 0.00077
O8 0.00009 -0.00515 -0.02102
O9 0.00000 0.00047 0.00374
O10 -0.00011 -0.00095 -0.00165
O11 0.00022 -0.00261 -0.00140
O12 -0.00003 0.00142 0.00435
O13 -0.00002 -0.00035 0.00145
O14 0.00045 -0.00112 0.00035
O15 0.00006 0.00048 0.00202
O16 0.00008 0.00094 0.00271
O17 -0.00006 -0.00092 0.00334
O18 -0.00005 0.00176 -0.00086
O19 -0.00014 0.00052 0.00088
O20 0.00012 0.00184 0.00424
O21 -0.00001 0.00210 0.00150
O22 0.00015 0.00083 0.00122
O23 0.00002 0.00027 0.00294
O24 -0.00011 0.00074 0.00536
Na1 -0.00005 0.00123 -0.00048
Na2 0.00001 -0.00113 -0.01464
Na3 -0.00016 -0.00037 0.00010
Na4 0.00002 0.00052 0.00152
Na5 -0.00017 -0.01077 0.05159
Na6 -0.00003 -0.00065 0.00100
Na7 0.00011 0.00264 -0.01318
Na8 -0.00005 -0.00047 0.00057
Na9 -0.00011 -0.00072 -0.00095
Na10 0.00008 -0.00029 -0.00041
Na11 -0.00001 0.00051 -0.00022
Na12 0.00006 -0.00186 -0.00135
Fe1 -0.00012 0.00335 -0.00676
Fe2 0.00010 0.00231 0.00203
Fe3 -0.00009 0.01072 0.01368
Fe4 -0.00022 0.00204 -0.00152
Fe5 0.00008 -0.01372 -0.00233
Fe6 -0.00008 0.00209 0.00103
Fe7 0.00001 -0.00180 -0.00581
Fe8 -0.00035 -0.00023 -0.00137
Fe9 0.00004 -0.00038 -0.00337
Fe10 -0.00001 -0.00018 -0.00026
Fe11 -0.00007 -0.00010 -0.00546
Fe12 0.00021 -0.00198 -0.00094
Cu1 0.00016 -0.00261 0.00134
Cu2 -0.00001 0.00390 0.00043
Cu3 -0.00033 0.00018 -0.00016
Cu4 -0.00015 -0.00145 -0.00166
Cu5 -0.00016 0.00094 -0.00048
Cu6 0.00001 0.00350 -0.00181
Cu7 0.00024 0.00093 0.00082
Cu8 -0.00004 0.00111 -0.00199
Cu9 0.00005 -0.00039 -0.00144
Cu10 -0.00004 0.00134 -0.00095
Cu11 -0.00006 -0.00087 0.00112
Cu12 -0.00014 0.00036 -0.00086

Na6 moved by 0.01500 0.00000 0.00000; energy -164871.574831
O1 0.00010 0.00017 0.00070
O2 0.02000 0.00012 -0.00144
O3 -0.00009 -0.00157 -0.00021
O4 0.00003 0.00087 0.00105
O5 0.01348 0.00116 -0.00114
O6 0.00006 -0.00078 0.00073
O7 0.00056 -0.00009 0.00091
O8 -0.00001 -0.00066 -0.00253
O9 0.00000 0.00143 0.00216
O10 0.00079 -0.00053 -0.00138
O11 0.00023 -0.00183 -0.00143
O12 -0.00003 0.00170 0.00193
O13 -0.00001 -0.00049 -0.00028
O14 0.00045 -0.00083 0.00029
O15 0.00006 0.00046 0.00198
O16 0.00009 0.00180 0.00149
O17 -0.00006 -0.00053 0.00219
O18 0.00003 0.00136 -0.00098
O19 -0.00014 0.00029 0.00090
O20 0.00013 0.00182 0.00292
O21 0.00084 0.00068 0.00110
O22 0.00014 0.00079 0.00102
O23 0.00002 0.00039 0.00276
O24 -0.00007 -0.00116 0.00145
Na1 -0.00005 0.00065 -0.00039
Na2 0.00003 -0.00275 -0.00077
Na3 -0.00016 -0.00098 -0.00011
Na4 0.00245 -0.00006 0.00108
Na5 -0.00004 -0.00041 0.00093
Na6 -0.04648 -0.00015 0.00072
Na7 0.00011 -0.00082 0.00044
Na8 0.00225 0.00007 0.00072
Na9 -0.00011 -0.00074 -0.00098
Na10 0.00008 -0.00015 -0.00010
Na11 -0.00001 0.00028 0.00002
Na12 0.00006 -0.00133 -0.00092
Fe1 -0.00013 -0.00049 -0.00242
Fe2 0.00463 0.00215 0.00193
Fe3 -0.00127 0.00027 -0.00041
Fe4 -0.00022 0.00174 -0.00151
Fe5 0.00431 -0.00146 0.00210
Fe6 0.00000 0.00161 0.00052
Fe7 0.00010 -0.00120 -0.00253
Fe8 -0.00034 -0.00025 -0.00117
Fe9 0.00003 -0.00105 -0.00158
Fe10 -0.00145 0.00025 -0.00021
Fe11 -0.00007 -0.00086 -0.00319
Fe12 0.00020 -0.00176 -0.00085
Cu1 0.00016 -0.00219 0.00128
Cu2 -0.00001 -0.00023 0.00059
Cu3 -0.00032 0.00027 -0.00066
Cu4 -0.00016 -0.00017 -0.00118
Cu5 -0.00016 -0.00032 -0.00001
Cu6 0.00001 0.00307 -0.00181
Cu7 0.00024 0.00067 0.00080
Cu8 -0.00004 0.00111 -0.00191
Cu9 0.00005 -0.00018 -0.00150
Cu10 -0.00004 0.00126 -0.00101
Cu11 -0.00006 -0.00091 0.00095
Cu12 -0.00013 0.00046 -0.00095

Na6 moved by -0.01500 0.00000 0.00000; energy -164871.574832
O1 -0.00002 0.00017 0.00070
O2 -0.01989 0.00029 -0.00128
O3 -0.00020 -0.00157 -0.00021
O4 0.00010 0.00087 0.00105
O5 -0.01339 0.00112 -0.00118
O6 0.00002 -0.00078 0.00073
O7 0.00055 -0.00009 0.00091
O8 -0.00008 -0.00066 -0.00253
O9 0.00000 0.00143 0.00216
O10 -0.00100 -0.00045 -0.00143
O11 0.00020 -0.00183 -0.00143
O12 -0.00003 0.00170 0.00193
O13 -0.00004 -0.00049 -0.00028
O14 0.00045 -0.00083 0.00029
O15 0.00006 0.00046 0.00198
O16 0.00008 0.00181 0.00149
O17 -0.00006 -0.00053 0.00219
O18 -0.00012 0.00136 -0.00098
O19 -0.00013 0.00029 0.00090
O20 0.00013 0.00182 0.00292
O21 -0.00086 0.00061 0.00115
O22 0.00014 0.00079 0.00102
O23 0.00001 0.00039 0.00276
O24 -0.00013 -0.00116 0.00145
Na1 -0.00005 0.00065 -0.00039
Na2 0.00003 -0.00275 -0.00077
Na3 -0.00016 -0.00098 -0.00011
Na4 -0.00241 -0.00006 0.00109
Na5 -0.00004 -0.00041 0.00093
Na6 0.04644 -0.00029 0.00057
Na7 0.00011 -0.00082 0.00044
Na8 -0.00235 0.00007 0.00074
Na9 -0.00011 -0.00074 -0.00098
Na10 0.00008 -0.00015 -0.00010
Na11 -0.00001 0.00028 0.00002
Na12 0.00006 -0.00133 -0.00092
Fe1 -0.00012 -0.00049 -0.00242
Fe2 -0.00443 0.00209 0.00192
Fe3 0.00109 0.00027 -0.00040
Fe4 -0.00023 0.00174 -0.00151
Fe5 -0.00414 -0.00138 0.00210
Fe6 -0.00016 0.00161 0.00052
Fe7 -0.00008 -0.00120 -0.00253
Fe8 -0.00034 -0.00025 -0.00117
Fe9 0.00004 -0.00105 -0.00158
Fe10 0.00143 0.00024 -0.00022
Fe11 -0.00007 -0.00086 -0.00319
Fe12 0.00021 -0.00176 -0.00085
Cu1 0.00015 -0.00219 0.00128
Cu2 -0.00001 -0.00023 0.00059
Cu3 -0.00032 0.00027 -0.00066
Cu4 -0.00016 -0.00017 -0.00118
Cu5 -0.00017 -0.00032 -0.00001
Cu6 0.00001 0.00307 -0.00181
Cu7 0.00024 0.00067 0.00080
Cu8 -0.00004 0.00111 -0.00191
Cu9 0.00005 -0.00018 -0.00150
Cu10 -0.00004 0.00126 -0.00101
Cu11 -0.00006 -0.00091 0.00095
Cu12 -0.00014 0.00046 -0.00095

Na6 moved by -0.00146 0.01493 -0.00001; energy -164871.574317
O1 0.00003 0.00350 -0.00352
O2 -0.00187 0.01531 0.00375
O3 -0.00015 -0.00819 -0.00301
O4 0.00007 -0.00166 -0.00437
O5 -0.00132 0.01237 -0.00034
O6 0.00003 -0.00076 0.00375
O7 0.00056 -0.00184 0.00211
O8 -0.00005 -0.00653 -0.00510
O9 0.00000 0.00259 0.00088
O10 -0.00024 0.01330 -0.00841
O11 0.00022 -0.00708 0.00023
O12 -0.00003 0.00098 -0.00015
O13 -0.00003 -0.00082 0.00422
O14 0.00045 -0.00018 0.00123
O15 0.00008 -0.00001 0.00231
O16 0.00007 -0.00156 0.00390
O17 -0.00006 -0.00032 0.00313
O18 -0.00006 0.00410 -0.00380
O19 -0.00013 -0.00246 -0.00287
O20 0.00013 0.00053 0.00256
O21 -0.00005 0.01631 -0.00572
O22 0.00015 0.00199 0.00076
O23 0.00003 -0.00013 0.00200
O24 -0.00011 -0.00605 0.00532
Na1 -0.00004 -0.00113 -0.00104
Na2 0.00003 -0.00107 0.00030
Na3 -0.00016 -0.00069 -0.00009
Na4 -0.00021 -0.00638 -0.00363
Na5 -0.00004 0.00245 0.00197
Na6 0.00455 -0.11484 0.00641
Na7 0.00011 0.00202 0.00031
Na8 -0.00028 -0.00617 -0.00380
Na9 -0.00011 -0.00052 -0.00093
Na10 0.00007 -0.00179 -0.00099
Na11 -0.00001 -0.00077 -0.00046
Na12 0.00006 -0.00049 -0.00046
Fe1 -0.00012 -0.00167 0.00219
Fe2 -0.00031 0.03249 0.00055
Fe3 0.00003 0.00769 0.01682
Fe4 -0.00024 0.00231 -0.00318
Fe5 -0.00038 0.02775 -0.00145
Fe6 -0.00010 0.00674 -0.00513
Fe7 0.00001 0.00410 -0.01195
Fe8 -0.00037 -0.00043 -0.00134
Fe9 0.00004 0.00067 -0.00416
Fe10 0.00013 0.00845 0.01525
Fe11 -0.00007 -0.00088 -0.00216
Fe12 0.00022 -0.00236 0.00140
Cu1 0.00016 0.00035 0.00179
Cu2 -0.00001 -0.00086 0.00049
Cu3 -0.00033 0.00142 -0.00064
Cu4 -0.00016 -0.00086 -0.00123
Cu5 -0.00016 0.00134 0.00065
Cu6 0.00001 0.00465 -0.00159
Cu7 0.00024 0.00038 0.00080
Cu8 -0.00004 0.00201 -0.00167
Cu9 0.00005 -0.00046 -0.00153
Cu10 -0.00005 0.00288 -0.00068
Cu11 -0.00006 -0.00092 0.00088
Cu12 -0.00014 0.00121 -0.00043

Na6 moved by 0.00146 -0.01493 0.00001; energy -164871.574326
O1 0.00004 -0.00314 0.00492
O2 0.00220 -0.01431 -0.00598
O3 -0.00014 0.00509 0.00260
O4 0.00006 0.00342 0.00646
O5 0.00125 -0.01043 -0.00230
O6 0.00005 -0.00081 -0.00227
O7 0.00055 0.00164 -0.00029
O8 -0.00004 0.00520 0.00002
O9 0.00000 0.00028 0.00345
O10 0.00000 -0.01584 0.00681
O11 0.00021 0.00340 -0.00312
O12 -0.00003 0.00242 0.00402
O13 -0.00002 -0.00016 -0.00480
O14 0.00045 -0.00149 -0.00064
O15 0.00005 0.00092 0.00165
O16 0.00009 0.00519 -0.00092
O17 -0.00006 -0.00073 0.00124
O18 -0.00003 -0.00139 0.00182
O19 -0.00014 0.00303 0.00468
O20 0.00013 0.00312 0.00327
O21 0.00006 -0.01349 0.00677
O22 0.00013 -0.00041 0.00128
O23 0.00000 0.00090 0.00352
O24 -0.00010 0.00376 -0.00238
Na1 -0.00005 0.00243 0.00025
Na2 0.00003 -0.00443 -0.00184
Na3 -0.00016 -0.00126 -0.00013
Na4 0.00025 0.00631 0.00562
Na5 -0.00004 -0.00326 -0.00011
Na6 -0.00467 0.11416 -0.00529
Na7 0.00011 -0.00366 0.00057
Na8 0.00017 0.00626 0.00543
Na9 -0.00011 -0.00094 -0.00102
Na10 0.00009 0.00149 0.00080
Na11 -0.00002 0.00133 0.00050
Na12 0.00006 -0.00217 -0.00139
Fe1 -0.00012 0.00069 -0.00703
Fe2 0.00054 -0.02859 0.00344
Fe3 -0.00019 -0.00709 -0.01741
Fe4 -0.00022 0.00119 0.00015
Fe5 0.00051 -0.03027 0.00551
Fe6 -0.00006 -0.00348 0.00616
Fe7 0.00000 -0.00653 0.00691
Fe8 -0.00030 -0.00007 -0.00100
Fe9 0.00003 -0.00279 0.00101
Fe10 -0.00016 -0.00802 -0.01590
Fe11 -0.00007 -0.00085 -0.00422
Fe12 0.00020 -0.00114 -0.00311
Cu1 0.00015 -0.00473 0.00077
Cu2 0.00000 0.00039 0.00068
Cu3 -0.00032 -0.00089 -0.00068
Cu4 -0.00016 0.00052 -0.00114
Cu5 -0.00017 -0.00197 -0.00066
Cu6 0.00002 0.00149 -0.00202
Cu7 0.00024 0.00097 0.00081
Cu8 -0.00004 0.00020 -0.00215
Cu9 0.00005 0.00011 -0.00146
Cu10 -0.00004 -0.00035 -0.00133
Cu11 -0.00006 -0.00091 0.00103
Cu12 -0.00014 -0.00030 -0.00147

Na6 moved by -0.00005 -0.00381 0.01451; energy -164871.574539
O1 0.00004 -0.00234 -0.00314
O2 -0.00006 -0.00093 0.01654
O3 -0.00015 -0.00290 0.00413
O4 0.00006 -0.00146 0.00015
O5 0.00000 -0.00318 0.01355
O6 0.00004 0.00175 -0.00140
O7 0.00055 0.00181 0.00016
O8 -0.00005 -0.00229 0.00334
O9 0.00000 0.00172 0.00009
O10 -0.00008 -0.00966 0.01654
O11 0.00021 0.00179 -0.00030
O12 -0.00003 0.00092 0.00001
O13 -0.00002 0.00167 -0.00315
O14 0.00042 -0.00029 -0.00101
O15 0.00001 0.00098 0.00085
O16 0.00009 0.00397 0.00005
O17 -0.00006 0.00015 0.00045
O18 -0.00006 -0.00162 -0.00469
O19 -0.00013 -0.00275 -0.00006
O20 0.00013 0.00220 0.00157
O21 -0.00004 -0.00739 0.01759
O22 0.00008 0.00090 -0.00078
O23 0.00001 -0.00087 0.00163
O24 -0.00010 0.00162 0.00204
Na1 -0.00005 0.00028 0.00091
Na2 0.00003 -0.00189 -0.00049
Na3 -0.00016 -0.00130 -0.00004
Na4 0.00001 -0.00336 0.01562
Na5 -0.00004 0.00007 0.00048
Na6 0.00019 0.03450 -0.08107
Na7 0.00011 -0.00150 0.00004
Na8 -0.00007 -0.00240 0.01491
Na9 -0.00011 -0.00065 -0.00075
Na10 0.00008 -0.00040 0.00119
Na11 -0.00001 0.00005 0.00083
Na12 0.00006 -0.00095 -0.00058
Fe1 -0.00012 0.00076 0.00116
Fe2 0.00008 -0.00737 -0.01490
Fe3 -0.00008 0.01252 0.00445
Fe4 -0.00022 0.00002 0.00060
Fe5 0.00009 -0.01141 -0.01524
Fe6 -0.00007 -0.00455 0.00374
Fe7 0.00000 -0.00661 0.00223
Fe8 -0.00019 -0.00022 0.00033
Fe9 0.00003 -0.00277 0.00115
Fe10 -0.00001 0.01255 0.00582
Fe11 -0.00007 -0.00138 -0.00050
Fe12 0.00021 0.00005 0.00201
Cu1 0.00015 -0.00232 0.00142
Cu2 -0.00001 -0.00035 0.00063
Cu3 -0.00032 -0.00040 -0.00087
Cu4 -0.00016 -0.00001 -0.00106
Cu5 -0.00017 -0.00127 -0.00049
Cu6 0.00001 0.00234 -0.00196
Cu7 0.00024 0.00080 0.00072
Cu8 -0.00004 0.00114 -0.00188
Cu9 0.00005 -0.00014 -0.00137
Cu10 -0.00004 0.00224 -0.00112
Cu11 -0.00006 -0.00097 0.00087
Cu12 -0.00014 0.00111 -0.00085

Na6 moved by 0.00005 0.00381 -0.01451; energy -164871.574504
O1 0.00004 0.00263 0.00449
O2 0.00018 0.00217 -0.01836
O3 -0.00014 -0.00025 -0.00457
O4 0.00007 0.00319 0.00197
O5 0.00008 0.00485 -0.01646
O6 0.00004 -0.00328 0.00288
O7 0.00056 -0.00199 0.00167
O8 -0.00004 0.00098 -0.00838
O9 0.00000 0.00116 0.00422
O10 -0.00013 0.00708 -0.01828
O11 0.00021 -0.00548 -0.00255
O12 -0.00003 0.00247 0.00384
O13 -0.00003 -0.00268 0.00257
O14 0.00047 -0.00138 0.00160
O15 0.00012 -0.00006 0.00311
O16 0.00008 -0.00035 0.00291
O17 -0.00006 -0.00121 0.00392
O18 -0.00004 0.00440 0.00277
O19 -0.00014 0.00335 0.00186
O20 0.00013 0.00144 0.00426
O21 0.00003 0.01025 -0.01641
O22 0.00020 0.00068 0.00284
O23 0.00002 0.00167 0.00390
O24 -0.00010 -0.00391 0.00085
Na1 -0.00005 0.00102 -0.00169
Na2 0.00003 -0.00360 -0.00104
Na3 -0.00016 -0.00066 -0.00018
Na4 0.00004 0.00317 -0.01330
Na5 -0.00004 -0.00088 0.00137
Na6 -0.00024 -0.03516 0.08203
Na7 0.00011 -0.00015 0.00085
Na8 -0.00003 0.00260 -0.01361
Na9 -0.00011 -0.00082 -0.00121
Na10 0.00008 0.00011 -0.00140
Na11 -0.00001 0.00050 -0.00078
Na12 0.00006 -0.00170 -0.00126
Fe1 -0.00013 -0.00171 -0.00598
Fe2 0.00012 0.01192 0.01868
Fe3 -0.00009 -0.01181 -0.00525
Fe4 -0.00023 0.00346 -0.00363
Fe5 0.00008 0.00828 0.01952
Fe6 -0.00009 0.00777 -0.00274
Fe7 0.00002 0.00421 -0.00722
Fe8 -0.00049 -0.00028 -0.00268
Fe9 0.00004 0.00067 -0.00429
Fe10 -0.00001 -0.01226 -0.00627
Fe11 -0.00007 -0.00035 -0.00586
Fe12 0.00021 -0.00359 -0.00375
Cu1 0.00015 -0.00205 0.00114
Cu2 -0.00001 -0.00012 0.00055
Cu3 -0.00033 0.00093 -0.00045
Cu4 -0.00016 -0.00033 -0.00131
Cu5 -0.00016 0.00064 0.00048
Cu6 0.00001 0.00380 -0.00165
Cu7 0.00024 0.00055 0.00089
Cu8 -0.00004 0.00108 -0.00194
Cu9 0.00005 -0.00021 -0.00162
Cu10 -0.00004 0.00029 -0.00089
Cu11 -0.00006 -0.00086 0.00103
Cu12 -0.00014 -0.00021 -0.00104

Na7 moved by 0.01500 0.00000 0.00000; energy -164871.574871
O1 0.00005 0.00017 0.00070
O2 0.00006 0.00076 -0.00083
O3 -0.00009 -0.00157 -0.00022
O4 0.00009 0.00087 0.00104
O5 0.00009 0.00073 -0.00155
O6 0.00004 -0.00079 0.00074
O7 0.00057 -0.00009 0.00091
O8 0.00191 -0.00062 -0.00255
O9 0.00000 0.00144 0.00216
O10 -0.00011 -0.00060 -0.00133
O11 0.00013 -0.00183 -0.00143
O12 -0.00003 0.00170 0.00193
O13 -0.00002 -0.00049 -0.00030
O14 0.00045 -0.00083 0.00029
O15 0.00006 0.00046 0.00198
O16 0.00032 0.00182 0.00148
O17 -0.00006 -0.00052 0.00218
O18 -0.00005 0.00135 -0.00098
O19 -0.00014 0.00030 0.00091
O20 0.00014 0.00183 0.00292
O21 0.00025 0.00074 0.00106
O22 0.00014 0.00079 0.00102
O23 0.00001 0.00039 0.00276
O24 0.03444 -0.00203 0.00086
Na1 -0.00005 0.00065 -0.00040
Na2 0.00003 -0.00275 -0.00077
Na3 -0.00016 -0.00098 -0.00011
Na4 0.00002 -0.00006 0.00103
Na5 0.00210 -0.00042 0.00099
Na6 -0.00003 -0.00037 0.00050
Na7 -0.04133 0.00009 0.00098
Na8 -0.00005 0.00008 0.00078
Na9 -0.00011 -0.00074 -0.00098
Na10 0.00008 -0.00015 -0.00010
Na11 -0.00001 0.00028 0.00002
Na12 0.00006 -0.00133 -0.00092
Fe1 -0.00013 -0.00049 -0.00242
Fe2 0.00010 0.00223 0.00195
Fe3 0.00004 0.00029 -0.00038
Fe4 -0.00023 0.00174 -0.00151
Fe5 0.00340 -0.00163 0.00206
Fe6 -0.00007 0.00162 0.00051
Fe7 -0.00247 -0.00118 -0.00246
Fe8 -0.00034 -0.00025 -0.00117
Fe9 0.00001 -0.00106 -0.00156
Fe10 -0.00001 0.00022 -0.00025
Fe11 -0.00007 -0.00087 -0.00318
Fe12 0.00021 -0.00175 -0.00086
Cu1 -0.00006 -0.00219 0.00128
Cu2 -0.00001 -0.00023 0.00059
Cu3 -0.00042 0.00027 -0.00066
Cu4 0.00414 -0.00015 -0.00118
Cu5 0.00016 -0.00032 -0.00001
Cu6 -0.00107 0.00307 -0.00181
Cu7 -0.00147 0.00067 0.00080
Cu8 -0.00017 0.00111 -0.00191
Cu9 -0.00004 -0.00017 -0.00150
Cu10 -0.00007 0.00126 -0.00101
Cu11 -0.00006 -0.00091 0.00095
Cu12 -0.00011 0.00046 -0.00095

Na7 moved by -0.01500 0.00000 0.00000; energy -164871.574867
O1 0.00003 0.00017 0.00069
O2 0.00005 0.00076 -0.00083
O3 -0.00020 -0.00156 -0.00022
O4 0.00004 0.00087 0.00104
O5 0.00000 0.00073 -0.00155
O6 0.00004 -0.00079 0.00074
O7 0.00054 -0.00009 0.00091
O8 -0.00200 -0.00063 -0.00254
O9 0.00000 0.00144 0.00216
O10 -0.00010 -0.00060 -0.00133
O11 0.00029 -0.00184 -0.00143
O12 -0.00003 0.00170 0.00193
O13 -0.00003 -0.00049 -0.00030
O14 0.00045 -0.00083 0.00029
O15 0.00006 0.00046 0.00198
O16 -0.00015 0.00181 0.00147
O17 -0.00007 -0.00052 0.00218
O18 -0.00005 0.00135 -0.00098
O19 -0.00013 0.00029 0.00091
O20 0.00011 0.00182 0.00291
O21 -0.00026 0.00074 0.00106
O22 0.00014 0.00079 0.00102
O23 0.00002 0.00039 0.00276
O24 -0.03465 -0.00226 0.00070
Na1 -0.00005 0.00065 -0.00040
Na2 0.00003 -0.00275 -0.00077
Na3 -0.00016 -0.00098 -0.00011
Na4 0.00002 -0.00006 0.00103
Na5 -0.00217 -0.00041 0.00095
Na6 -0.00003 -0.00037 0.00050
Na7 0.04156 0.00023 0.00100
Na8 -0.00005 0.00008 0.00078
Na9 -0.00011 -0.00074 -0.00098
Na10 0.00008 -0.00015 -0.00010
Na11 -0.00001 0.00028 0.00002
Na12 0.00006 -0.00133 -0.00092
Fe1 -0.00012 -0.00049 -0.00241
Fe2 0.00010 0.00223 0.00195
Fe3 -0.00022 0.00029 -0.00037
Fe4 -0.00022 0.00174 -0.00151
Fe5 -0.00323 -0.00157 0.00205
Fe6 -0.00009 0.00162 0.00052
Fe7 0.00249 -0.00116 -0.00245
Fe8 -0.00034 -0.00025 -0.00117
Fe9 0.00006 -0.00106 -0.00157
Fe10 -0.00002 0.00022 -0.00025
Fe11 -0.00007 -0.00087 -0.00318
Fe12 0.00021 -0.00175 -0.00086
Cu1 0.00037 -0.00219 0.00128
Cu2 -0.00001 -0.00024 0.00058
Cu3 -0.00023 0.00026 -0.00066
Cu4 -0.00445 0.00000 -0.00111
Cu5 -0.00049 -0.00032 0.00000
Cu6 0.00110 0.00304 -0.00175
Cu7 0.00195 0.00058 0.00084
Cu8 0.00009 0.00111 -0.00191
Cu9 0.00015 -0.00018 -0.00149
Cu10 -0.00002 0.00126 -0.00100
Cu11 -0.00007 -0.00091 0.00095
Cu12 -0.00016 0.00046 -0.00095

Na7 moved by -0.00146 0.01493 -0.00001; energy -164871.574562
O1 0.00004 -0.00143 0.00399
O2 0.00006 -0.00229 -0.00144
O3 -0.00015 -0.00353 -0.00071
O4 0.00006 0.00211 0.00595
O5 0.00004 -0.00325 0.00201
O6 0.00004 -0.00205 0.00058
O7 0.00055 -0.00092 0.00058
O8 -0.00024 0.00048 0.00254
O9 0.00000 0.00117 0.00337
O10 -0.00010 -0.00290 -0.00152
O11 0.00023 -0.00346 -0.00158
O12 -0.00003 0.00305 0.00383
O13 -0.00002 -0.00101 -0.00662
O14 0.00044 -0.00165 -0.00006
O15 0.00007 -0.00028 0.00181
O16 0.00008 0.00801 -0.00334
O17 -0.00006 0.00009 0.00052
O18 -0.00005 -0.00101 -0.00177
O19 -0.00013 -0.00229 0.00039
O20 0.00012 0.00412 0.00328
O21 -0.00003 -0.00372 -0.00152
O22 0.00010 -0.00061 0.00053
O23 0.00001 -0.00111 0.00266
O24 -0.00317 0.02496 0.01303
Na1 -0.00005 0.00155 -0.00050
Na2 0.00003 -0.00465 -0.00201
Na3 -0.00016 -0.00040 0.00005
Na4 0.00002 0.00172 0.00070
Na5 -0.00025 -0.00523 -0.00394
Na6 -0.00003 0.00247 0.00056
Na7 0.00391 -0.08721 -0.01961
Na8 -0.00005 0.00275 0.00206
Na9 -0.00011 -0.00017 -0.00086
Na10 0.00009 0.00118 0.00106
Na11 -0.00002 0.00092 0.00048
Na12 0.00006 -0.00251 -0.00136
Fe1 -0.00013 -0.00014 -0.00639
Fe2 0.00009 0.00456 0.00210
Fe3 -0.00009 0.00434 -0.00946
Fe4 -0.00024 0.00275 -0.00125
Fe5 -0.00025 0.02267 -0.00280
Fe6 -0.00009 0.00330 0.00070
Fe7 0.00022 0.00971 0.02186
Fe8 -0.00027 0.00042 -0.00081
Fe9 0.00002 -0.00417 0.00291
Fe10 -0.00002 0.00280 0.00065
Fe11 -0.00007 -0.00184 -0.00374
Fe12 0.00019 0.00038 -0.00039
Cu1 0.00018 -0.00127 0.00163
Cu2 0.00000 0.00082 0.00018
Cu3 -0.00031 0.00065 -0.00004
Cu4 -0.00068 0.01294 0.00506
Cu5 -0.00019 0.00138 0.00014
Cu6 0.00014 0.00047 -0.00490
Cu7 0.00046 0.01543 -0.00381
Cu8 -0.00002 0.00012 -0.00292
Cu9 0.00006 -0.00057 -0.00085
Cu10 -0.00004 0.00240 -0.00102
Cu11 -0.00007 -0.00097 0.00135
Cu12 -0.00014 0.00097 -0.00124

Na7 moved by 0.00146 -0.01493 0.00001; energy -164871.574497
O1 0.00004 0.00178 -0.00260
O2 0.00005 0.00383 -0.00022
O3 -0.00014 0.00040 0.00026
O4 0.00007 -0.00037 -0.00387
O5 0.00005 0.00470 -0.00513
O6 0.00004 0.00048 0.00089
O7 0.00056 0.00075 0.00124
O8 0.00015 -0.00230 -0.00722
O9 0.00000 0.00170 0.00095
O10 -0.00011 0.00170 -0.00114
O11 0.00020 -0.00021 -0.00128
O12 -0.00003 0.00037 0.00003
O13 -0.00003 0.00001 0.00603
O14 0.00045 -0.00002 0.00065
O15 0.00006 0.00119 0.00215
O16 0.00009 -0.00438 0.00631
O17 -0.00007 -0.00114 0.00385
O18 -0.00005 0.00372 -0.00019
O19 -0.00014 0.00290 0.00144
O20 0.00013 -0.00047 0.00255
O21 0.00002 0.00524 0.00366
O22 0.00018 0.00218 0.00151
O23 0.00002 0.00189 0.00286
O24 0.00334 -0.02823 -0.01107
Na1 -0.00005 -0.00024 -0.00029
Na2 0.00003 -0.00085 0.00047
Na3 -0.00016 -0.00155 -0.00028
Na4 0.00002 -0.00184 0.00136
Na5 0.00017 0.00446 0.00572
Na6 -0.00003 -0.00321 0.00046
Na7 -0.00405 0.08647 0.02130
Na8 -0.00005 -0.00261 -0.00052
Na9 -0.00010 -0.00130 -0.00109
Na10 0.00007 -0.00148 -0.00126
Na11 -0.00001 -0.00036 -0.00043
Na12 0.00006 -0.00015 -0.00049
Fe1 -0.00012 -0.00084 0.00156
Fe2 0.00010 -0.00010 0.00180
Fe3 -0.00008 -0.00375 0.00871
Fe4 -0.00021 0.00074 -0.00178
Fe5 0.00044 -0.02614 0.00707
Fe6 -0.00008 -0.00006 0.00033
Fe7 -0.00022 -0.01222 -0.02719
Fe8 -0.00040 -0.00092 -0.00154
Fe9 0.00005 0.00205 -0.00605
Fe10 -0.00001 -0.00238 -0.00116
Fe11 -0.00006 0.00011 -0.00263
Fe12 0.00022 -0.00389 -0.00133
Cu1 0.00013 -0.00311 0.00093
Cu2 -0.00001 -0.00127 0.00102
Cu3 -0.00033 -0.00012 -0.00127
Cu4 0.00033 -0.01284 -0.00714
Cu5 -0.00014 -0.00202 -0.00015
Cu6 -0.00011 0.00562 0.00126
Cu7 0.00004 -0.01339 0.00517
Cu8 -0.00006 0.00209 -0.00090
Cu9 0.00005 0.00022 -0.00214
Cu10 -0.00005 0.00013 -0.00100
Cu11 -0.00006 -0.00086 0.00056
Cu12 -0.00013 -0.00006 -0.00065

Na7 moved by -0.00005 -0.00381 0.01451; energy -164871.574893
O1 0.00004 0.00127 -0.00120
O2 0.00005 0.00131 -0.00045
O3 -0.00015 -0.00167 -0.00011
O4 0.00007 0.00081 -0.00195
O5 0.00004 0.00305 -0.00141
O6 0.00004 -0.00025 0.00057
O7 0.00057 0.00044 0.00104
O8 -0.00005 0.00213 0.00238
O9 0.00000 0.00183 0.00092
O10 -0.00011 0.00024 -0.00130
O11 0.00022 -0.00127 -0.00154
O12 -0.00003 0.00146 0.00051
O13 -0.00002 -0.00136 0.00002
O14 0.00045 -0.00066 0.00020
O15 0.00006 0.00066 0.00198
O16 0.00009 0.00115 -0.00080
O17 -0.00006 -0.00073 0.00107
O18 -0.00005 0.00139 -0.00060
O19 -0.00014 0.00044 0.00130
O20 0.00012 0.00205 0.00196
O21 -0.00001 0.00031 0.00511
O22 0.00014 0.00066 0.00109
O23 0.00001 0.00052 0.00296
O24 -0.00018 0.00657 0.01670
Na1 -0.00005 0.00028 -0.00015
Na2 0.00003 -0.00186 -0.00003
Na3 -0.00016 -0.00118 -0.00016
Na4 0.00002 -0.00084 0.00118
Na5 -0.00003 -0.00190 0.01506
Na6 -0.00003 -0.00122 0.00005
Na7 0.00026 0.00174 -0.04089
Na8 -0.00005 -0.00001 0.00022
Na9 -0.00011 -0.00089 -0.00104
Na10 0.00008 0.00008 -0.00012
Na11 -0.00001 0.00028 0.00022
Na12 0.00006 -0.00102 -0.00063
Fe1 -0.00012 -0.00109 0.00026
Fe2 0.00010 0.00161 0.00190
Fe3 -0.00009 -0.00358 0.00496
Fe4 -0.00022 0.00136 -0.00133
Fe5 0.00009 -0.01218 -0.00971
Fe6 -0.00008 0.00094 0.00075
Fe7 0.00001 0.01214 0.00156
Fe8 -0.00034 -0.00030 -0.00118
Fe9 0.00004 -0.00016 0.00017
Fe10 -0.00001 -0.00009 -0.00082
Fe11 -0.00007 -0.00114 -0.00150
Fe12 0.00021 -0.00181 -0.00124
Cu1 0.00015 -0.00285 0.00105
Cu2 -0.00001 -0.00205 -0.00002
Cu3 -0.00033 0.00079 -0.00055
Cu4 -0.00019 0.00125 -0.00012
Cu5 -0.00017 -0.00024 0.00008
Cu6 -0.00001 -0.00229 0.00561
Cu7 0.00022 -0.00587 0.00222
Cu8 -0.00004 0.00097 -0.00100
Cu9 0.00005 0.00059 -0.00153
Cu10 -0.00004 0.00115 -0.00116
Cu11 -0.00006 -0.00108 0.00063
Cu12 -0.00014 0.00013 -0.00110

Na7 moved by 0.00005 0.00381 -0.01451; energy -164871.574863
O1 0.00004 -0.00093 0.00261
O2 0.00005 0.00021 -0.00122
O3 -0.00014 -0.00147 -0.00034
O4 0.00006 0.00095 0.00405
O5 0.00005 -0.00162 -0.00168
O6 0.00004 -0.00133 0.00091
O7 0.00054 -0.00062 0.00079
O8 -0.00004 -0.00405 -0.00682
O9 0.00000 0.00104 0.00341
O10 -0.00011 -0.00144 -0.00136
O11 0.00021 -0.00241 -0.00131
O12 -0.00003 0.00195 0.00335
O13 -0.00002 0.00038 -0.00063
O14 0.00045 -0.00100 0.00039
O15 0.00006 0.00025 0.00197
O16 0.00008 0.00250 0.00381
O17 -0.00007 -0.00032 0.00331
O18 -0.00005 0.00132 -0.00136
O19 -0.00014 0.00016 0.00052
O20 0.00013 0.00160 0.00388
O21 0.00000 0.00117 -0.00300
O22 0.00014 0.00092 0.00095
O23 0.00002 0.00026 0.00256
O24 -0.00002 -0.00899 -0.01361
Na1 -0.00005 0.00102 -0.00064
Na2 0.00003 -0.00364 -0.00150
Na3 -0.00016 -0.00077 -0.00007
Na4 0.00002 0.00073 0.00088
Na5 -0.00005 0.00101 -0.01297
Na6 -0.00003 0.00048 0.00096
Na7 -0.00004 -0.00276 0.04114
Na8 -0.00005 0.00017 0.00134
Na9 -0.00011 -0.00058 -0.00091
Na10 0.00008 -0.00038 -0.00007
Na11 -0.00001 0.00028 -0.00017
Na12 0.00006 -0.00164 -0.00122
Fe1 -0.00012 0.00011 -0.00511
Fe2 0.00010 0.00286 0.00200
Fe3 -0.00008 0.00416 -0.00574
Fe4 -0.00023 0.00212 -0.00170
Fe5 0.00008 0.00915 0.01371
Fe6 -0.00008 0.00231 0.00028
Fe7 0.00001 -0.01470 -0.00646
Fe8 -0.00033 -0.00020 -0.00117
Fe9 0.00003 -0.00198 -0.00332
Fe10 -0.00001 0.00053 0.00032
Fe11 -0.00007 -0.00059 -0.00488
Fe12 0.00021 -0.00170 -0.00048
Cu1 0.00015 -0.00152 0.00150
Cu2 0.00000 0.00158 0.00123
Cu3 -0.00032 -0.00025 -0.00077
Cu4 -0.00013 -0.00163 -0.00229
Cu5 -0.00016 -0.00041 -0.00009
Cu6 0.00004 0.00861 -0.00959
Cu7 0.00026 0.00739 -0.00060
Cu8 -0.00004 0.00125 -0.00283
Cu9 0.00006 -0.00095 -0.00146
Cu10 -0.00005 0.00138 -0.00085
Cu11 -0.00006 -0.00074 0.00128
Cu12 -0.00014 0.00078 -0.00079

Na8 moved by 0.01500 0.00000 0.00000; energy -164871.574838
O1 0.00004 0.00017 0.00069
O2 0.00105 0.00086 -0.00090
O3 -0.00012 -0.00156 -0.00022
O4 0.00007 0.00087 0.00104
O5 0.00010 0.00072 -0.00155
O6 0.00004 -0.00078 0.00074
O7 0.00056 -0.00009 0.00091
O8 -0.00007 -0.00066 -0.00252
O9 0.00000 0.00144 0.00216
O10 -0.00009 -0.00060 -0.00133
O11 0.00022 -0.00183 -0.00143
O12 -0.00003 0.00170 0.00193
O13 0.00133 -0.00049 -0.00029
O14 0.00045 -0.00083 0.00029
O15 0.00006 0.00046 0.00197
O16 0.00012 0.00180 0.00149
O17 -0.00005 -0.00053 0.00219
O18 0.01745 0.00047 -0.00177
O19 -0.00007 0.00029 0.00092
O20 0.00013 0.00182 0.00292
O21 0.01452 0.00087 0.00116
O22 0.00025 0.00079 0.00100
O23 0.00000 0.00038 0.00275
O24 -0.00006 -0.00115 0.00145
Na1 -0.00005 0.00065 -0.00040
Na2 0.00003 -0.00275 -0.00077
Na3 -0.00016 -0.00098 -0.00011
Na4 0.00002 -0.00006 0.00103
Na5 -0.00004 -0.00041 0.00093
Na6 0.00227 -0.00038 0.00054
Na7 0.00012 -0.00082 0.00044
Na8 -0.04547 0.00085 0.00162
Na9 -0.00011 -0.00073 -0.00098
Na10 0.00280 -0.00014 -0.00022
Na11 -0.00001 0.00027 0.00002
Na12 0.00006 -0.00133 -0.00092
Fe1 -0.00012 -0.00049 -0.00242
Fe2 0.00019 0.00222 0.00196
Fe3 -0.00009 0.00029 -0.00037
Fe4 -0.00023 0.00174 -0.00151
Fe5 -0.00113 -0.00153 0.00208
Fe6 -0.00008 0.00162 0.00052
Fe7 0.00373 -0.00123 -0.00251
Fe8 -0.00034 -0.00025 -0.00117
Fe9 0.00014 -0.00105 -0.00158
Fe10 0.00431 0.00010 -0.00028
Fe11 -0.00007 -0.00086 -0.00319
Fe12 -0.00113 -0.00171 -0.00081
Cu1 0.00015 -0.00219 0.00128
Cu2 -0.00001 -0.00023 0.00059
Cu3 -0.00032 0.00027 -0.00066
Cu4 -0.00016 -0.00017 -0.00118
Cu5 -0.00017 -0.00032 -0.00001
Cu6 0.00001 0.00307 -0.00180
Cu7 0.00024 0.00067 0.00080
Cu8 -0.00004 0.00111 -0.00191
Cu9 0.00005 -0.00018 -0.00150
Cu10 -0.00004 0.00126 -0.00101
Cu11 -0.00006 -0.00091 0.00095
Cu12 -0.00014 0.00046 -0.00095

Na8 moved by -0.01500 0.00000 0.00000; energy -164871.574840
O1 0.00004 0.00017 0.00070
O2 -0.00095 0.00087 -0.00090
O3 -0.00017 -0.00156 -0.00022
O4 0.00006 0.00087 0.00105
O5 -0.00001 0.00072 -0.00154
O6 0.00004 -0.00079 0.00074
O7 0.00055 -0.00009 0.00091
O8 -0.00002 -0.00065 -0.00250
O9 0.00000 0.00143 0.00216
O10 -0.00012 -0.00060 -0.00133
O11 0.00021 -0.00183 -0.00143
O12 -0.00003 0.00170 0.00193
O13 -0.00137 -0.00065 -0.00019
O14 0.00044 -0.00083 0.00030
O15 0.00007 0.00046 0.00198
O16 0.00005 0.00180 0.00149
O17 -0.00008 -0.00053 0.00219
O18 -0.01754 0.00121 -0.00110
O19 -0.00020 0.00030 0.00091
O20 0.00012 0.00182 0.00292
O21 -0.01453 0.00149 0.00177
O22 0.00003 0.00079 0.00103
O23 0.00003 0.00039 0.00276
O24 -0.00015 -0.00114 0.00144
Na1 -0.00005 0.00065 -0.00040
Na2 0.00003 -0.00275 -0.00077
Na3 -0.00016 -0.00098 -0.00011
Na4 0.00002 -0.00006 0.00103
Na5 -0.00004 -0.00041 0.00093
Na6 -0.00233 -0.00037 0.00056
Na7 0.00011 -0.00082 0.00044
Na8 0.04538 -0.00056 0.00007
Na9 -0.00011 -0.00074 -0.00098
Na10 -0.00264 -0.00016 -0.00009
Na11 -0.00001 0.00028 0.00002
Na12 0.00006 -0.00133 -0.00092
Fe1 -0.00012 -0.00049 -0.00242
Fe2 0.00001 0.00222 0.00196
Fe3 -0.00009 0.00030 -0.00039
Fe4 -0.00023 0.00174 -0.00151
Fe5 0.00129 -0.00157 0.00203
Fe6 -0.00008 0.00162 0.00052
Fe7 -0.00371 -0.00101 -0.00248
Fe8 -0.00034 -0.00025 -0.00118
Fe9 -0.00007 -0.00105 -0.00158
Fe10 -0.00434 0.00012 -0.00026
Fe11 -0.00007 -0.00086 -0.00319
Fe12 0.00155 -0.00174 -0.00084
Cu1 0.00015 -0.00219 0.00128
Cu2 -0.00001 -0.00023 0.00059
Cu3 -0.00032 0.00027 -0.00066
Cu4 -0.00016 -0.00017 -0.00118
Cu5 -0.00016 -0.00032 -0.00001
Cu6 0.00001 0.00307 -0.00181
Cu7 0.00024 0.00067 0.00080
Cu8 -0.00004 0.00111 -0.00191
Cu9 0.00005 -0.00017 -0.00150
Cu10 -0.00005 0.00126 -0.00101
Cu11 -0.00006 -0.00091 0.00095
Cu12 -0.00014 0.00046 -0.00095

Na8 moved by -0.00146 0.01493 -0.00001; energy -164871.574411
O1 0.00004 0.00132 -0.00036
O2 -0.00006 0.01305 -0.00661
O3 -0.00014 -0.00669 0.00167
O4 0.00006 0.00017 -0.00088
O5 0.00004 0.00376 -0.00526
O6 0.00004 -0.00015 0.00141
O7 0.00056 -0.00055 0.00090
O8 -0.00004 -0.00281 -0.00758
O9 0.00000 0.00178 0.00262
O10 -0.00011 -0.00037 0.00183
O11 0.00022 -0.00369 0.00008
O12 -0.00003 0.00084 0.00173
O13 -0.00009 0.00765 -0.00187
O14 0.00041 0.00027 0.00003
O15 0.00000 0.00021 0.00087
O16 0.00007 -0.00485 0.00406
O17 -0.00007 -0.00108 0.00576
O18 -0.00202 0.01426 0.00275
O19 -0.00013 -0.00685 -0.00127
O20 0.00012 -0.00066 0.00403
O21 -0.00180 0.01273 0.00384
O22 0.00006 0.00432 -0.00243
O23 0.00004 -0.00319 -0.00012
O24 -0.00011 -0.00647 -0.00048
Na1 -0.00005 -0.00039 -0.00076
Na2 0.00003 -0.00189 -0.00033
Na3 -0.00016 -0.00070 0.00012
Na4 0.00002 -0.00177 0.00049
Na5 -0.00004 0.00117 0.00190
Na6 -0.00024 -0.00656 -0.00375
Na7 0.00011 0.00186 0.00106
Na8 0.00507 -0.10266 0.00162
Na9 -0.00011 -0.00002 -0.00047
Na10 -0.00020 -0.00671 -0.00528
Na11 -0.00001 -0.00143 -0.00072
Na12 0.00006 -0.00060 -0.00077
Fe1 -0.00012 -0.00068 -0.00148
Fe2 0.00008 0.00718 -0.00455
Fe3 -0.00009 -0.00089 0.00385
Fe4 -0.00024 0.00122 -0.00109
Fe5 0.00022 0.00555 0.01824
Fe6 -0.00008 0.00222 -0.00110
Fe7 -0.00047 0.02726 -0.00593
Fe8 -0.00018 -0.00041 0.00062
Fe9 0.00005 0.00530 -0.00864
Fe10 -0.00044 0.02983 -0.00326
Fe11 -0.00006 0.00024 -0.00479
Fe12 0.00035 0.00692 0.01397
Cu1 0.00016 -0.00056 0.00168
Cu2 -0.00001 -0.00061 0.00049
Cu3 -0.00033 0.00082 -0.00063
Cu4 -0.00016 -0.00071 -0.00125
Cu5 -0.00016 0.00047 0.00015
Cu6 0.00001 0.00561 -0.00119
Cu7 0.00024 0.00035 0.00076
Cu8 -0.00005 0.00248 -0.00165
Cu9 0.00005 -0.00057 -0.00154
Cu10 -0.00004 0.00410 -0.00081
Cu11 -0.00006 -0.00096 0.00088
Cu12 -0.00014 0.00255 -0.00042

Na8 moved by 0.00146 -0.01493 0.00001; energy -164871.574405
O1 0.00004 -0.00097 0.00176
O2 0.00015 -0.01271 0.00594
O3 -0.00015 0.00355 -0.00213
O4 0.00007 0.00158 0.00298
O5 0.00005 -0.00231 0.00218
O6 0.00004 -0.00142 0.00006
O7 0.00055 0.00036 0.00092
O8 -0.00005 0.00151 0.00255
O9 0.00000 0.00110 0.00170
O10 -0.00010 -0.00084 -0.00449
O11 0.00021 0.00000 -0.00293
O12 -0.00003 0.00257 0.00213
O13 0.00006 -0.00756 0.00054
O14 0.00048 -0.00194 0.00056
O15 0.00012 0.00070 0.00308
O16 0.00010 0.00848 -0.00105
O17 -0.00006 0.00003 -0.00139
O18 0.00214 -0.01213 -0.00527
O19 -0.00014 0.00747 0.00312
O20 0.00013 0.00432 0.00180
O21 0.00161 -0.01075 -0.00126
O22 0.00022 -0.00275 0.00445
O23 -0.00001 0.00394 0.00563
O24 -0.00010 0.00416 0.00334
Na1 -0.00005 0.00169 -0.00003
Na2 0.00003 -0.00361 -0.00121
Na3 -0.00016 -0.00125 -0.00035
Na4 0.00002 0.00166 0.00157
Na5 -0.00004 -0.00199 -0.00004
Na6 0.00019 0.00587 0.00468
Na7 0.00011 -0.00350 -0.00017
Na8 -0.00520 0.10310 -0.00026
Na9 -0.00011 -0.00145 -0.00148
Na10 0.00035 0.00635 0.00517
Na11 -0.00002 0.00199 0.00077
Na12 0.00006 -0.00206 -0.00108
Fe1 -0.00012 -0.00030 -0.00336
Fe2 0.00011 -0.00270 0.00844
Fe3 -0.00009 0.00147 -0.00461
Fe4 -0.00021 0.00227 -0.00193
Fe5 -0.00004 -0.00861 -0.01392
Fe6 -0.00008 0.00102 0.00213
Fe7 0.00045 -0.02917 0.00084
Fe8 -0.00049 -0.00009 -0.00296
Fe9 0.00002 -0.00742 0.00549
Fe10 0.00045 -0.02993 0.00286
Fe11 -0.00007 -0.00197 -0.00158
Fe12 0.00006 -0.01044 -0.01583
Cu1 0.00015 -0.00381 0.00087
Cu2 -0.00001 0.00014 0.00068
Cu3 -0.00032 -0.00029 -0.00068
Cu4 -0.00016 0.00037 -0.00112
Cu5 -0.00017 -0.00110 -0.00016
Cu6 0.00002 0.00053 -0.00242
Cu7 0.00024 0.00100 0.00085
Cu8 -0.00004 -0.00027 -0.00218
Cu9 0.00005 0.00022 -0.00145
Cu10 -0.00004 -0.00158 -0.00120
Cu11 -0.00006 -0.00087 0.00103
Cu12 -0.00014 -0.00164 -0.00148

Na8 moved by -0.00005 -0.00381 0.01451; energy -164871.574594
O1 0.00004 0.00045 -0.00131
O2 0.00005 -0.00677 0.01627
O3 -0.00015 0.00202 0.00070
O4 0.00007 0.00013 -0.00091
O5 0.00005 -0.00142 -0.00522
O6 0.00004 -0.00005 -0.00072
O7 0.00055 0.00039 -0.00037
O8 -0.00005 -0.00282 -0.00365
O9 0.00000 0.00212 0.00055
O10 -0.00011 0.00186 -0.00383
O11 0.00021 0.00019 -0.00260
O12 -0.00003 0.00197 0.00054
O13 -0.00008 -0.00187 0.01168
O14 0.00042 -0.00068 -0.00143
O15 0.00002 -0.00002 0.00036
O16 0.00008 0.00503 0.00273
O17 -0.00005 0.00183 -0.00011
O18 -0.00029 -0.00081 0.01516
O19 -0.00014 -0.00095 0.00550
O20 0.00013 0.00341 0.00201
O21 -0.00030 -0.00256 0.01632
O22 -0.00007 -0.00278 -0.00303
O23 -0.00001 -0.00276 0.00252
O24 -0.00011 -0.00317 0.00694
Na1 -0.00005 0.00039 0.00031
Na2 0.00003 -0.00239 -0.00043
Na3 -0.00016 -0.00080 0.00017
Na4 0.00002 -0.00047 0.00227
Na5 -0.00004 0.00044 0.00121
Na6 -0.00005 -0.00329 0.01479
Na7 0.00011 -0.00025 0.00006
Na8 0.00067 0.02741 -0.07511
Na9 -0.00011 -0.00005 -0.00077
Na10 0.00001 -0.00338 0.01501
Na11 -0.00001 -0.00021 0.00150
Na12 0.00006 -0.00146 -0.00075
Fe1 -0.00012 -0.00094 0.00021
Fe2 0.00011 -0.00396 0.00606
Fe3 -0.00009 0.00142 0.00319
Fe4 -0.00025 0.00117 0.00081
Fe5 0.00010 0.01047 0.00762
Fe6 -0.00008 -0.00017 0.00281
Fe7 0.00004 -0.00917 -0.01954
Fe8 -0.00003 0.00100 0.00144
Fe9 0.00002 -0.00680 0.00182
Fe10 -0.00002 -0.01009 -0.01662
Fe11 -0.00007 -0.00239 -0.00073
Fe12 0.00017 0.01050 0.00344
Cu1 0.00015 -0.00324 0.00110
Cu2 -0.00001 -0.00048 0.00057
Cu3 -0.00032 0.00016 -0.00052
Cu4 -0.00016 -0.00016 -0.00113
Cu5 -0.00017 -0.00098 -0.00017
Cu6 0.00001 0.00216 -0.00207
Cu7 0.00024 0.00071 0.00070
Cu8 -0.00004 0.00071 -0.00219
Cu9 0.00005 -0.00005 -0.00140
Cu10 -0.00004 0.00114 -0.00113
Cu11 -0.00006 -0.00098 0.00098
Cu12 -0.00014 0.00129 -0.00149

Na8 moved by 0.00005 0.00381 -0.01451; energy -164871.574565
O1 0.00004 -0.00010 0.00269
O2 0.00006 0.00696 -0.01696
O3 -0.00014 -0.00517 -0.00114
O4 0.00006 0.00160 0.00299
O5 0.00004 0.00281 0.00208
O6 0.00004 -0.00152 0.00220
O7 0.00056 -0.00056 0.00220
O8 -0.00004 0.00150 -0.00136
O9 0.00000 0.00075 0.00378
O10 -0.00010 -0.00303 0.00117
O11 0.00022 -0.00386 -0.00024
O12 -0.00003 0.00143 0.00332
O13 0.00004 0.00186 -0.01292
O14 0.00048 -0.00099 0.00203
O15 0.00010 0.00095 0.00361
O16 0.00008 -0.00140 0.00025
O17 -0.00007 -0.00291 0.00448
O18 0.00021 0.00328 -0.01725
O19 -0.00013 0.00154 -0.00367
O20 0.00012 0.00024 0.00381
O21 0.00028 0.00430 -0.01402
O22 0.00035 0.00444 0.00513
O23 0.00005 0.00355 0.00298
O24 -0.00010 0.00087 -0.00405
Na1 -0.00005 0.00091 -0.00111
Na2 0.00003 -0.00310 -0.00110
Na3 -0.00016 -0.00115 -0.00039
Na4 0.00002 0.00035 -0.00020
Na5 -0.00004 -0.00125 0.00064
Na6 -0.00001 0.00249 -0.01353
Na7 0.00011 -0.00139 0.00083
Na8 -0.00078 -0.02691 0.07625
Na9 -0.00010 -0.00143 -0.00119
Na10 0.00015 0.00315 -0.01546
Na11 -0.00002 0.00078 -0.00147
Na12 0.00006 -0.00119 -0.00109
Fe1 -0.00012 -0.00004 -0.00503
Fe2 0.00009 0.00840 -0.00219
Fe3 -0.00009 -0.00081 -0.00393
Fe4 -0.00020 0.00231 -0.00385
Fe5 0.00006 -0.01339 -0.00350
Fe6 -0.00009 0.00340 -0.00179
Fe7 -0.00002 0.00667 0.01462
Fe8 -0.00064 -0.00153 -0.00381
Fe9 0.00005 0.00471 -0.00493
Fe10 -0.00001 0.01059 0.01599
Fe11 -0.00007 0.00067 -0.00564
Fe12 0.00025 -0.01414 -0.00508
Cu1 0.00016 -0.00113 0.00146
Cu2 -0.00001 0.00002 0.00061
Cu3 -0.00033 0.00038 -0.00080
Cu4 -0.00016 -0.00018 -0.00124
Cu5 -0.00016 0.00034 0.00016
Cu6 0.00001 0.00397 -0.00154
Cu7 0.00024 0.00064 0.00091
Cu8 -0.00004 0.00151 -0.00163
Cu9 0.00005 -0.00030 -0.00159
Cu10 -0.00004 0.00138 -0.00089
Cu11 -0.00006 -0.00084 0.00093
Cu12 -0.00013 -0.00038 -0.00040

Na9 moved by 0.01500 0.00000 0.00000; energy -164871.574909
O1 0.00004 0.00018 0.00069
O2 0.00005 0.00076 -0.00082
O3 -0.00014 -0.00158 -0.00022
O4 0.00006 0.00087 0.00104
O5 0.00004 0.00073 -0.00155
O6 0.00004 -0.00079 0.00073
O7 0.00056 -0.00009 0.00088
O8 -0.00004 -0.00066 -0.00252
O9 0.00000 0.00144 0.00216
O10 -0.00011 -0.00060 -0.00133
O11 0.00021 -0.00184 -0.00143
O12 -0.00003 0.00171 0.00193
O13 -0.00002 -0.00047 -0.00028
O14 0.00026 -0.00080 0.00033
O15 0.00084 0.00149 0.00098
O16 0.00009 0.00182 0.00149
O17 -0.00006 -0.00051 0.00219
O18 -0.00003 0.00134 -0.00094
O19 -0.00019 0.00026 0.00092
O20 0.00013 0.00183 0.00292
O21 -0.00001 0.00075 0.00105
O22 0.00034 0.00091 0.00130
O23 0.02440 0.00110 0.00402
O24 -0.00010 -0.00115 0.00145
Na1 -0.00005 0.00065 -0.00039
Na2 0.00000 -0.00274 -0.00076
Na3 0.00145 -0.00108 0.00041
Na4 0.00002 -0.00006 0.00103
Na5 -0.00004 -0.00041 0.00092
Na6 -0.00003 -0.00037 0.00050
Na7 0.00011 -0.00082 0.00044
Na8 -0.00005 0.00007 0.00077
Na9 -0.03607 -0.00258 -0.00182
Na10 0.00008 -0.00016 -0.00011
Na11 -0.00002 0.00025 0.00002
Na12 0.00016 -0.00132 -0.00093
Fe1 -0.00012 -0.00049 -0.00241
Fe2 0.00010 0.00224 0.00195
Fe3 -0.00009 0.00029 -0.00038
Fe4 -0.00015 0.00174 -0.00138
Fe5 0.00008 -0.00153 0.00208
Fe6 -0.00008 0.00162 0.00052
Fe7 0.00001 -0.00122 -0.00252
Fe8 0.00381 -0.00018 -0.00160
Fe9 0.00004 -0.00107 -0.00158
Fe10 0.00000 0.00024 -0.00027
Fe11 -0.00007 -0.00088 -0.00319
Fe12 -0.00160 -0.00172 -0.00097
Cu1 0.00017 -0.00218 0.00128
Cu2 0.00000 -0.00023 0.00058
Cu3 -0.00032 0.00027 -0.00065
Cu4 -0.00016 -0.00017 -0.00118
Cu5 -0.00016 -0.00032 0.00000
Cu6 0.00000 0.00307 -0.00180
Cu7 0.00023 0.00067 0.00080
Cu8 -0.00007 0.00111 -0.00192
Cu9 0.00001 -0.00018 -0.00150
Cu10 0.00018 0.00127 -0.00100
Cu11 -0.00012 -0.00090 0.00095
Cu12 0.00650 0.00043 -0.00081

Na9 moved by -0.01500 0.00000 0.00000; energy -164871.574911
O1 0.00004 0.00017 0.00070
O2 0.00006 0.00077 -0.00083
O3 -0.00015 -0.00156 -0.00022
O4 0.00007 0.00086 0.00104
O5 0.00004 0.00072 -0.00155
O6 0.00005 -0.00078 0.00075
O7 0.00055 -0.00009 0.00094
O8 -0.00004 -0.00066 -0.00252
O9 0.00000 0.00143 0.00216
O10 -0.00011 -0.00060 -0.00132
O11 0.00021 -0.00183 -0.00142
O12 -0.00003 0.00170 0.00193
O13 -0.00002 -0.00050 -0.00030
O14 0.00063 -0.00087 0.00026
O15 -0.00072 -0.00071 0.00311
O16 0.00008 0.00180 0.00149
O17 -0.00006 -0.00054 0.00219
O18 -0.00007 0.00139 -0.00099
O19 -0.00008 0.00031 0.00092
O20 0.00012 0.00181 0.00291
O21 -0.00001 0.00075 0.00105
O22 -0.00006 0.00066 0.00070
O23 -0.02436 0.00065 0.00300
O24 -0.00010 -0.00115 0.00145
Na1 -0.00005 0.00066 -0.00040
Na2 0.00005 -0.00275 -0.00077
Na3 -0.00176 -0.00086 -0.00069
Na4 0.00002 -0.00006 0.00103
Na5 -0.00004 -0.00040 0.00093
Na6 -0.00003 -0.00037 0.00050
Na7 0.00011 -0.00082 0.00044
Na8 -0.00005 0.00007 0.00078
Na9 0.03586 0.00021 -0.00191
Na10 0.00008 -0.00015 -0.00009
Na11 -0.00001 0.00030 0.00003
Na12 -0.00003 -0.00134 -0.00092
Fe1 -0.00012 -0.00048 -0.00242
Fe2 0.00010 0.00223 0.00194
Fe3 -0.00009 0.00030 -0.00038
Fe4 -0.00030 0.00175 -0.00167
Fe5 0.00008 -0.00153 0.00208
Fe6 -0.00008 0.00162 0.00050
Fe7 0.00001 -0.00120 -0.00251
Fe8 -0.00449 -0.00012 -0.00070
Fe9 0.00003 -0.00104 -0.00157
Fe10 -0.00002 0.00021 -0.00025
Fe11 -0.00007 -0.00085 -0.00319
Fe12 0.00202 -0.00188 -0.00082
Cu1 0.00014 -0.00219 0.00128
Cu2 -0.00001 -0.00024 0.00060
Cu3 -0.00033 0.00026 -0.00067
Cu4 -0.00015 -0.00017 -0.00119
Cu5 -0.00017 -0.00032 -0.00001
Cu6 0.00003 0.00308 -0.00181
Cu7 0.00025 0.00068 0.00080
Cu8 -0.00001 0.00111 -0.00191
Cu9 0.00010 -0.00018 -0.00149
Cu10 -0.00027 0.00126 -0.00101
Cu11 0.00000 -0.00091 0.00094
Cu12 -0.00677 0.00043 -0.00082

Na9 moved by -0.00146 0.01493 -0.00001; energy -164871.574783
O1 0.00004 -0.00045 0.00102
O2 0.00005 0.00141 -0.00178
O3 -0.00015 0.00051 -0.00030
O4 0.00006 0.00015 0.00137
O5 0.00004 0.00031 -0.00147
O6 0.00004 -0.00195 0.00364
O7 0.00061 0.00091 0.00666
O8 -0.00004 -0.00133 -0.00256
O9 0.00000 0.00022 0.00168
O10 -0.00011 -0.00055 -0.00025
O11 0.00021 -0.00032 0.00037
O12 -0.00003 0.00226 0.00194
O13 -0.00003 -0.00229 -0.00095
O14 0.00070 -0.00456 0.00306
O15 0.00169 0.01176 -0.00181
O16 0.00008 -0.00009 0.00086
O17 -0.00007 -0.00269 0.00138
O18 -0.00005 0.00177 -0.00551
O19 -0.00014 0.00517 -0.00199
O20 0.00013 0.00044 0.00178
O21 -0.00001 0.00005 0.00073
O22 -0.00008 -0.00270 -0.00401
O23 -0.00236 0.01658 0.00829
O24 -0.00010 -0.00189 0.00133
Na1 -0.00005 0.00188 -0.00074
Na2 0.00003 -0.00244 -0.00166
Na3 -0.00044 -0.00447 -0.00537
Na4 0.00002 0.00036 0.00077
Na5 -0.00004 0.00016 0.00106
Na6 -0.00003 -0.00016 0.00064
Na7 0.00011 -0.00026 0.00043
Na8 -0.00005 0.00079 0.00167
Na9 0.00206 -0.04905 0.00055
Na10 0.00010 0.00182 0.00115
Na11 -0.00004 0.00269 0.00023
Na12 0.00006 -0.00040 0.00010
Fe1 -0.00012 -0.00006 -0.00296
Fe2 0.00010 0.00108 0.00131
Fe3 -0.00009 0.00092 -0.00074
Fe4 -0.00019 0.00751 -0.01074
Fe5 0.00008 -0.00088 0.00221
Fe6 -0.00008 0.00150 -0.00322
Fe7 0.00001 0.00015 -0.00231
Fe8 -0.00107 0.02196 -0.00131
Fe9 0.00004 0.00090 -0.00053
Fe10 -0.00001 -0.00242 0.00275
Fe11 -0.00006 0.00021 -0.00206
Fe12 0.00038 0.00187 0.01692
Cu1 0.00015 -0.00320 0.00093
Cu2 -0.00001 -0.00060 0.00118
Cu3 -0.00034 -0.00140 -0.00208
Cu4 -0.00016 0.00000 -0.00123
Cu5 -0.00017 -0.00132 -0.00056
Cu6 0.00001 0.00372 -0.00144
Cu7 0.00024 0.00077 0.00073
Cu8 -0.00004 0.00193 -0.00144
Cu9 0.00006 0.00020 -0.00194
Cu10 -0.00006 -0.00061 -0.00173
Cu11 -0.00006 -0.00082 0.00166
Cu12 -0.00079 -0.00507 -0.00559

Na9 moved by 0.00146 -0.01493 0.00001; energy -164871.574865
O1 0.00004 0.00080 0.00037
O2 0.00005 0.00012 0.00012
O3 -0.00014 -0.00364 -0.00014
O4 0.00007 0.00159 0.00072
O5 0.00004 0.00114 -0.00162
O6 0.00004 0.00038 -0.00216
O7 0.00051 -0.00109 -0.00485
O8 -0.00004 0.00001 -0.00248
O9 0.00000 0.00264 0.00265
O10 -0.00011 -0.00065 -0.00241
O11 0.00022 -0.00336 -0.00323
O12 -0.00003 0.00114 0.00192
O13 -0.00002 0.00130 0.00038
O14 0.00019 0.00288 -0.00242
O15 -0.00145 -0.00982 0.00492
O16 0.00009 0.00369 0.00211
O17 -0.00006 0.00162 0.00300
O18 -0.00004 0.00097 0.00354
O19 -0.00013 -0.00456 0.00382
O20 0.00013 0.00320 0.00404
O21 -0.00001 0.00145 0.00136
O22 0.00035 0.00423 0.00598
O23 0.00222 -0.01568 -0.00237
O24 -0.00010 -0.00041 0.00157
Na1 -0.00005 -0.00058 -0.00005
Na2 0.00003 -0.00306 0.00012
Na3 0.00012 0.00248 0.00520
Na4 0.00002 -0.00048 0.00129
Na5 -0.00004 -0.00097 0.00079
Na6 -0.00003 -0.00058 0.00036
Na7 0.00011 -0.00138 0.00045
Na8 -0.00005 -0.00065 -0.00012
Na9 -0.00217 0.04608 -0.00217
Na10 0.00006 -0.00211 -0.00133
Na11 0.00001 -0.00212 -0.00020
Na12 0.00007 -0.00231 -0.00195
Fe1 -0.00012 -0.00092 -0.00187
Fe2 0.00010 0.00338 0.00259
Fe3 -0.00009 -0.00033 -0.00001
Fe4 -0.00025 -0.00404 0.00769
Fe5 0.00008 -0.00217 0.00196
Fe6 -0.00008 0.00174 0.00425
Fe7 0.00001 -0.00257 -0.00272
Fe8 0.00033 -0.02196 -0.00114
Fe9 0.00003 -0.00300 -0.00262
Fe10 -0.00002 0.00284 -0.00325
Fe11 -0.00007 -0.00194 -0.00431
Fe12 0.00004 -0.00546 -0.01843
Cu1 0.00015 -0.00118 0.00162
Cu2 -0.00001 0.00013 0.00000
Cu3 -0.00031 0.00194 0.00077
Cu4 -0.00016 -0.00035 -0.00114
Cu5 -0.00017 0.00069 0.00054
Cu6 0.00001 0.00243 -0.00217
Cu7 0.00024 0.00058 0.00088
Cu8 -0.00004 0.00030 -0.00238
Cu9 0.00005 -0.00054 -0.00105
Cu10 -0.00002 0.00313 -0.00028
Cu11 -0.00007 -0.00107 0.00030
Cu12 0.00053 0.00610 0.00368

Na9 moved by -0.00005 -0.00381 0.01451; energy -164871.574661
O1 0.00004 0.00063 0.00061
O2 0.00005 0.00075 -0.00180
O3 -0.00015 -0.00142 -0.00100
O4 0.00007 0.00117 0.00119
O5 0.00004 0.00087 -0.00167
O6 0.00004 0.00026 -0.00103
O7 0.00050 -0.00034 -0.00304
O8 -0.00004 -0.00050 -0.00258
O9 0.00000 0.00220 0.00217
O10 -0.00011 -0.00032 -0.00236
O11 0.00022 -0.00240 -0.00275
O12 -0.00003 0.00263 0.00189
O13 -0.00002 -0.00069 -0.00005
O14 0.00050 0.00184 0.00010
O15 -0.00114 -0.00601 0.01364
O16 0.00008 0.00170 0.00189
O17 -0.00006 -0.00023 0.00261
O18 -0.00007 0.00028 -0.00189
O19 -0.00014 0.00048 -0.00067
O20 0.00013 0.00193 0.00280
O21 -0.00001 0.00058 0.00103
O22 0.00023 -0.00048 0.00633
O23 0.00054 0.00815 0.02223
O24 -0.00010 -0.00113 0.00156
Na1 -0.00005 -0.00014 -0.00026
Na2 0.00003 -0.00381 -0.00169
Na3 0.00032 -0.00248 0.01266
Na4 0.00002 -0.00040 0.00125
Na5 -0.00004 -0.00033 0.00092
Na6 -0.00003 -0.00039 0.00071
Na7 0.00011 -0.00085 0.00041
Na8 -0.00005 0.00037 0.00088
Na9 0.00037 0.01188 -0.06633
Na10 0.00007 0.00007 -0.00043
Na11 0.00000 -0.00043 -0.00078
Na12 0.00006 -0.00242 -0.00037
Fe1 -0.00013 -0.00124 -0.00240
Fe2 0.00010 0.00206 0.00328
Fe3 -0.00009 0.00001 -0.00025
Fe4 -0.00008 -0.00363 0.00459
Fe5 0.00008 -0.00153 0.00213
Fe6 -0.00008 0.00114 0.00300
Fe7 0.00001 -0.00109 -0.00279
Fe8 -0.00081 -0.00828 -0.01141
Fe9 0.00004 -0.00105 -0.00198
Fe10 -0.00001 0.00028 0.00147
Fe11 -0.00007 -0.00141 -0.00321
Fe12 0.00018 0.01014 0.00544
Cu1 0.00015 -0.00237 0.00120
Cu2 -0.00001 -0.00063 0.00086
Cu3 -0.00031 0.00094 0.00033
Cu4 -0.00016 -0.00005 -0.00175
Cu5 -0.00016 0.00026 0.00008
Cu6 0.00002 0.00329 -0.00237
Cu7 0.00024 0.00118 0.00101
Cu8 -0.00004 0.00068 -0.00169
Cu9 0.00005 -0.00037 -0.00116
Cu10 -0.00005 0.00069 0.00007
Cu11 -0.00007 -0.00125 0.00083
Cu12 -0.00014 -0.00877 0.01866

Na9 moved by 0.00005 0.00381 -0.01451; energy -164871.574703
O1 0.00004 -0.00027 0.00078
O2 0.00005 0.00078 0.00016
O3 -0.00015 -0.00172 0.00057
O4 0.00006 0.00058 0.00091
O5 0.00004 0.00059 -0.00142
O6 0.00004 -0.00182 0.00249
O7 0.00061 0.00014 0.00483
O8 -0.00004 -0.00082 -0.00244
O9 0.00000 0.00068 0.00215
O10 -0.00011 -0.00088 -0.00029
O11 0.00021 -0.00129 -0.00010
O12 -0.00003 0.00082 0.00197
O13 -0.00002 -0.00028 -0.00051
O14 0.00039 -0.00350 0.00048
O15 0.00136 0.00815 -0.01063
O16 0.00009 0.00192 0.00109
O17 -0.00006 -0.00081 0.00176
O18 -0.00002 0.00245 -0.00003
O19 -0.00013 0.00012 0.00252
O20 0.00013 0.00171 0.00301
O21 -0.00001 0.00093 0.00108
O22 0.00006 0.00207 -0.00430
O23 -0.00050 -0.00682 -0.01615
O24 -0.00010 -0.00117 0.00135
Na1 -0.00005 0.00143 -0.00053
Na2 0.00003 -0.00169 0.00013
Na3 -0.00066 0.00063 -0.01311
Na4 0.00002 0.00027 0.00082
Na5 -0.00004 -0.00048 0.00093
Na6 -0.00003 -0.00036 0.00030
Na7 0.00011 -0.00079 0.00047
Na8 -0.00005 -0.00024 0.00066
Na9 -0.00068 -0.01500 0.06421
Na10 0.00008 -0.00038 0.00023
Na11 -0.00002 0.00097 0.00083
Na12 0.00006 -0.00026 -0.00146
Fe1 -0.00012 0.00023 -0.00244
Fe2 0.00010 0.00241 0.00060
Fe3 -0.00009 0.00057 -0.00052
Fe4 -0.00036 0.00712 -0.00758
Fe5 0.00008 -0.00153 0.00201
Fe6 -0.00008 0.00211 -0.00196
Fe7 0.00001 -0.00134 -0.00226
Fe8 0.00014 0.00772 0.00917
Fe9 0.00003 -0.00106 -0.00116
Fe10 -0.00001 0.00017 -0.00200
Fe11 -0.00007 -0.00034 -0.00314
Fe12 0.00023 -0.01354 -0.00717
Cu1 0.00015 -0.00201 0.00134
Cu2 -0.00001 0.00015 0.00033
Cu3 -0.00034 -0.00041 -0.00164
Cu4 -0.00016 -0.00029 -0.00063
Cu5 -0.00017 -0.00089 -0.00010
Cu6 0.00001 0.00285 -0.00124
Cu7 0.00024 0.00018 0.00059
Cu8 -0.00004 0.00155 -0.00213
Cu9 0.00006 0.00003 -0.00182
Cu10 -0.00004 0.00183 -0.00208
Cu11 -0.00006 -0.00063 0.00114
Cu12 -0.00014 0.00946 -0.01993

Na10 moved by 0.01500 0.00000 0.00000; energy -164871.574821
O1 0.00004 0.00018 0.00069
O2 0.00007 0.00077 -0.00083
O3 -0.00014 -0.00156 -0.00022
O4 0.00007 0.00087 0.00104
O5 0.00005 0.00073 -0.00156
O6 0.00004 -0.00077 0.00072
O7 0.00056 -0.00009 0.00088
O8 -0.00004 -0.00066 -0.00253
O9 0.00002 0.00145 0.00217
O10 -0.00011 -0.00059 -0.00134
O11 0.00022 -0.00184 -0.00144
O12 -0.00003 0.00169 0.00194
O13 0.01340 -0.00130 -0.00101
O14 0.00057 -0.00080 0.00029
O15 0.00001 0.00044 0.00190
O16 0.00013 0.00176 0.00149
O17 0.00177 -0.00051 0.00216
O18 0.00135 0.00145 -0.00102
O19 -0.00010 0.00030 0.00092
O20 0.00017 0.00180 0.00292
O21 0.00007 0.00076 0.00103
O22 0.02127 -0.00182 -0.00120
O23 0.00014 0.00035 0.00279
O24 -0.00012 -0.00117 0.00142
Na1 -0.00005 0.00064 -0.00039
Na2 0.00003 -0.00274 -0.00077
Na3 -0.00016 -0.00096 -0.00010
Na4 0.00002 -0.00007 0.00103
Na5 -0.00004 -0.00040 0.00093
Na6 -0.00003 -0.00038 0.00051
Na7 0.00011 -0.00081 0.00045
Na8 0.00267 0.00006 0.00077
Na9 -0.00011 -0.00071 -0.00098
Na10 -0.04785 0.00356 0.00286
Na11 0.00292 0.00017 0.00032
Na12 0.00006 -0.00132 -0.00092
Fe1 -0.00012 -0.00049 -0.00242
Fe2 0.00010 0.00223 0.00196
Fe3 -0.00009 0.00029 -0.00037
Fe4 -0.00023 0.00172 -0.00145
Fe5 0.00008 -0.00154 0.00211
Fe6 -0.00008 0.00161 0.00054
Fe7 -0.00114 -0.00116 -0.00244
Fe8 -0.00148 -0.00047 -0.00122
Fe9 0.00257 -0.00120 -0.00160
Fe10 0.00011 0.00020 -0.00025
Fe11 0.00005 -0.00085 -0.00322
Fe12 0.00380 -0.00166 -0.00105
Cu1 0.00015 -0.00219 0.00128
Cu2 -0.00001 -0.00024 0.00059
Cu3 -0.00032 0.00027 -0.00065
Cu4 -0.00016 -0.00017 -0.00118
Cu5 -0.00017 -0.00032 0.00000
Cu6 0.00002 0.00309 -0.00180
Cu7 0.00024 0.00067 0.00080
Cu8 -0.00004 0.00112 -0.00191
Cu9 0.00005 -0.00018 -0.00150
Cu10 -0.00004 0.00126 -0.00101
Cu11 -0.00006 -0.00091 0.00095
Cu12 -0.00013 0.00047 -0.00095

Na10 moved by -0.01500 0.00000 0.00000; energy -164871.574819
O1 0.00004 0.00017 0.00070
O2 0.00004 0.00076 -0.00083
O3 -0.00015 -0.00157 -0.00022
O4 0.00006 0.00087 0.00105
O5 0.00004 0.00072 -0.00154
O6 0.00004 -0.00079 0.00075
O7 0.00055 -0.00009 0.00093
O8 -0.00005 -0.00066 -0.00250
O9 -0.00001 0.00142 0.00216
O10 -0.00011 -0.00061 -0.00132
O11 0.00021 -0.00183 -0.00142
O12 -0.00004 0.00171 0.00193
O13 -0.01346 0.00114 0.00117
O14 0.00033 -0.00085 0.00029
O15 0.00012 0.00047 0.00204
O16 0.00004 0.00186 0.00147
O17 -0.00189 -0.00061 0.00224
O18 -0.00144 0.00143 -0.00105
O19 -0.00017 0.00030 0.00090
O20 0.00008 0.00183 0.00291
O21 -0.00008 0.00073 0.00107
O22 -0.02098 0.00218 0.00226
O23 -0.00011 0.00042 0.00275
O24 -0.00008 -0.00113 0.00150
Na1 -0.00005 0.00066 -0.00040
Na2 0.00003 -0.00275 -0.00077
Na3 -0.00016 -0.00099 -0.00012
Na4 0.00002 -0.00005 0.00103
Na5 -0.00004 -0.00041 0.00092
Na6 -0.00003 -0.00036 0.00050
Na7 0.00011 -0.00083 0.00044
Na8 -0.00277 0.00008 0.00090
Na9 -0.00011 -0.00075 -0.00098
Na10 0.04798 -0.00351 -0.00269
Na11 -0.00293 0.00040 -0.00039
Na12 0.00006 -0.00133 -0.00092
Fe1 -0.00012 -0.00049 -0.00242
Fe2 0.00010 0.00223 0.00195
Fe3 -0.00009 0.00030 -0.00039
Fe4 -0.00022 0.00176 -0.00157
Fe5 0.00009 -0.00152 0.00205
Fe6 -0.00008 0.00162 0.00050
Fe7 0.00116 -0.00130 -0.00265
Fe8 0.00080 0.00000 -0.00107
Fe9 -0.00250 -0.00078 -0.00150
Fe10 -0.00013 0.00022 -0.00024
Fe11 -0.00019 -0.00087 -0.00316
Fe12 -0.00339 -0.00201 -0.00074
Cu1 0.00015 -0.00219 0.00128
Cu2 -0.00001 -0.00023 0.00059
Cu3 -0.00032 0.00026 -0.00066
Cu4 -0.00016 -0.00017 -0.00118
Cu5 -0.00016 -0.00032 -0.00001
Cu6 0.00001 0.00306 -0.00181
Cu7 0.00024 0.00068 0.00080
Cu8 -0.00004 0.00110 -0.00191
Cu9 0.00005 -0.00017 -0.00149
Cu10 -0.00005 0.00126 -0.00101
Cu11 -0.00006 -0.00091 0.00095
Cu12 -0.00015 0.00044 -0.00094

Na10 moved by -0.00146 0.01493 -0.00001; energy -164871.574531
O1 0.00004 0.00065 0.00151
O2 0.00005 0.00080 0.00292
O3 -0.00014 -0.00375 0.00164
O4 0.00006 0.00007 0.00117
O5 0.00004 0.00181 -0.00212
O6 0.00005 0.00037 0.00026
O7 0.00055 -0.00036 -0.00057
O8 -0.00004 -0.00108 -0.00390
O9 0.00000 0.00100 0.00512
O10 -0.00011 -0.00005 -0.00044
O11 0.00022 -0.00261 -0.00120
O12 -0.00004 -0.00016 0.00331
O13 -0.00257 0.01061 0.00235
O14 0.00036 0.00229 -0.00201
O15 -0.00007 -0.00124 -0.00216
O16 0.00006 -0.00508 -0.00090
O17 -0.00027 -0.00259 0.00544
O18 -0.00019 0.00932 -0.00270
O19 -0.00014 -0.00560 0.00309
O20 0.00012 -0.00331 0.00349
O21 -0.00001 0.00379 -0.00169
O22 -0.00377 0.01741 0.00760
O23 -0.00006 -0.00726 0.00150
O24 -0.00010 -0.00287 -0.00274
Na1 -0.00004 -0.00089 -0.00123
Na2 0.00003 -0.00206 -0.00076
Na3 -0.00015 -0.00020 0.00056
Na4 0.00002 -0.00108 0.00063
Na5 -0.00004 0.00032 0.00126
Na6 -0.00003 -0.00201 -0.00019
Na7 0.00011 0.00051 0.00103
Na8 -0.00030 -0.00642 -0.00435
Na9 -0.00012 0.00122 -0.00023
Na10 0.00822 -0.08488 -0.00983
Na11 -0.00037 -0.00616 -0.00581
Na12 0.00006 -0.00028 -0.00078
Fe1 -0.00012 0.00027 -0.00433
Fe2 0.00010 0.00313 -0.00032
Fe3 -0.00009 0.00007 -0.00004
Fe4 -0.00028 0.00024 0.00193
Fe5 0.00008 -0.00279 0.00523
Fe6 -0.00008 0.00142 0.00078
Fe7 0.00018 0.00647 0.01161
Fe8 -0.00007 0.00621 0.01084
Fe9 -0.00044 0.02365 -0.00112
Fe10 -0.00004 0.00583 -0.00788
Fe11 -0.00006 0.00442 -0.00876
Fe12 -0.00008 0.02734 -0.00361
Cu1 0.00015 -0.00136 0.00151
Cu2 -0.00001 -0.00043 0.00050
Cu3 -0.00032 0.00089 -0.00032
Cu4 -0.00016 -0.00044 -0.00124
Cu5 -0.00017 0.00012 0.00004
Cu6 0.00001 0.00587 -0.00091
Cu7 0.00024 0.00035 0.00076
Cu8 -0.00005 0.00313 -0.00107
Cu9 0.00006 -0.00046 -0.00162
Cu10 -0.00004 0.00332 -0.00087
Cu11 -0.00006 -0.00110 0.00086
Cu12 -0.00015 0.00362 -0.00112

Na10 moved by 0.00146 -0.01493 0.00001; energy -164871.574546
O1 0.00004 -0.00030 -0.00012
O2 0.00006 0.00072 -0.00458
O3 -0.00015 0.00060 -0.00207
O4 0.00007 0.00167 0.00091
O5 0.00004 -0.00037 -0.00098
O6 0.00003 -0.00194 0.00121
O7 0.00056 0.00017 0.00239
O8 -0.00004 -0.00024 -0.00113
O9 0.00000 0.00186 -0.00080
O10 -0.00011 -0.00115 -0.00222
O11 0.00021 -0.00107 -0.00166
O12 -0.00003 0.00357 0.00055
O13 0.00231 -0.01104 -0.00242
O14 0.00053 -0.00397 0.00259
O15 0.00019 0.00215 0.00611
O16 0.00010 0.00870 0.00384
O17 0.00015 0.00211 -0.00137
O18 0.00009 -0.00768 0.00153
O19 -0.00013 0.00619 -0.00129
O20 0.00013 0.00696 0.00236
O21 0.00000 -0.00228 0.00380
O22 0.00435 -0.01659 -0.00621
O23 0.00009 0.00805 0.00403
O24 -0.00010 0.00059 0.00566
Na1 -0.00005 0.00219 0.00044
Na2 0.00003 -0.00344 -0.00078
Na3 -0.00017 -0.00176 -0.00078
Na4 0.00002 0.00097 0.00143
Na5 -0.00004 -0.00113 0.00059
Na6 -0.00003 0.00127 0.00120
Na7 0.00011 -0.00215 -0.00014
Na8 0.00021 0.00663 0.00581
Na9 -0.00010 -0.00270 -0.00172
Na10 -0.00816 0.08537 0.00927
Na11 0.00034 0.00664 0.00594
Na12 0.00006 -0.00237 -0.00106
Fe1 -0.00013 -0.00125 -0.00050
Fe2 0.00010 0.00134 0.00422
Fe3 -0.00009 0.00052 -0.00072
Fe4 -0.00017 0.00325 -0.00494
Fe5 0.00009 -0.00027 -0.00108
Fe6 -0.00008 0.00183 0.00025
Fe7 -0.00015 -0.00888 -0.01651
Fe8 -0.00060 -0.00674 -0.01329
Fe9 0.00048 -0.02537 -0.00203
Fe10 0.00001 -0.00539 0.00737
Fe11 -0.00007 -0.00614 0.00238
Fe12 0.00052 -0.03131 0.00193
Cu1 0.00015 -0.00301 0.00104
Cu2 -0.00001 -0.00003 0.00067
Cu3 -0.00033 -0.00035 -0.00099
Cu4 -0.00016 0.00010 -0.00112
Cu5 -0.00017 -0.00076 -0.00005
Cu6 0.00002 0.00027 -0.00271
Cu7 0.00024 0.00100 0.00084
Cu8 -0.00003 -0.00092 -0.00276
Cu9 0.00005 0.00011 -0.00137
Cu10 -0.00004 -0.00079 -0.00114
Cu11 -0.00006 -0.00073 0.00104
Cu12 -0.00013 -0.00271 -0.00077

Na10 moved by -0.00005 -0.00381 0.01451; energy -164871.574654
O1 0.00004 0.00080 -0.00104
O2 0.00005 0.00317 -0.00327
O3 -0.00015 0.00022 -0.00124
O4 0.00007 0.00124 -0.00047
O5 0.00004 0.00102 -0.00356
O6 0.00004 -0.00059 -0.00126
O7 0.00055 -0.00106 -0.00137
O8 -0.00004 -0.00129 -0.00454
O9 0.00000 0.00354 0.00010
O10 -0.00011 0.00006 -0.00287
O11 0.00022 -0.00158 -0.00276
O12 -0.00003 0.00312 0.00078
O13 -0.00086 -0.00449 0.01407
O14 0.00047 -0.00368 -0.00438
O15 0.00011 -0.00190 0.00127
O16 0.00007 -0.00027 0.00575
O17 -0.00009 0.00643 0.00858
O18 -0.00004 -0.00211 0.01324
O19 -0.00015 0.00363 0.00185
O20 0.00012 0.00444 0.00441
O21 -0.00001 -0.00173 -0.00280
O22 -0.00083 -0.00059 0.01956
O23 -0.00010 -0.00036 0.00604
O24 -0.00011 -0.00301 0.00065
Na1 -0.00005 0.00015 0.00097
Na2 0.00003 -0.00300 -0.00059
Na3 -0.00016 -0.00037 0.00017
Na4 0.00002 -0.00033 0.00174
Na5 -0.00004 -0.00008 0.00129
Na6 -0.00003 -0.00083 0.00175
Na7 0.00011 -0.00003 0.00056
Na8 -0.00013 -0.00337 0.01610
Na9 -0.00011 -0.00003 -0.00118
Na10 0.00203 0.01272 -0.06844
Na11 0.00036 -0.00385 0.01544
Na12 0.00006 -0.00193 -0.00099
Fe1 -0.00013 -0.00187 0.00019
Fe2 0.00010 0.00068 0.00436
Fe3 -0.00009 -0.00021 0.00240
Fe4 -0.00021 0.00384 0.00260
Fe5 0.00008 -0.00027 0.00561
Fe6 -0.00008 0.00133 0.00298
Fe7 0.00007 0.01001 0.00214
Fe8 -0.00064 0.00793 0.00283
Fe9 0.00009 -0.00647 -0.01703
Fe10 0.00000 -0.00546 0.00348
Fe11 -0.00009 -0.00582 -0.00021
Fe12 0.00005 -0.00884 -0.01685
Cu1 0.00015 -0.00266 0.00108
Cu2 -0.00001 -0.00036 0.00053
Cu3 -0.00032 0.00075 -0.00018
Cu4 -0.00016 -0.00028 -0.00120
Cu5 -0.00017 -0.00033 0.00005
Cu6 0.00001 0.00329 -0.00170
Cu7 0.00024 0.00062 0.00078
Cu8 -0.00004 0.00049 -0.00252
Cu9 0.00005 -0.00015 -0.00154
Cu10 -0.00004 0.00030 -0.00097
Cu11 -0.00006 -0.00087 0.00107
Cu12 -0.00014 0.00026 -0.00133

Na10 moved by 0.00005 0.00381 -0.01451; energy -164871.574670
O1 0.00004 -0.00045 0.00243
O2 0.00006 -0.00161 0.00161
O3 -0.00014 -0.00335 0.00081
O4 0.00006 0.00049 0.00255
O5 0.00004 0.00043 0.00045
O6 0.00004 -0.00098 0.00276
O7 0.00056 0.00090 0.00322
O8 -0.00004 -0.00004 -0.00050
O9 0.00000 -0.00070 0.00422
O10 -0.00011 -0.00126 0.00022
O11 0.00021 -0.00208 -0.00009
O12 -0.00004 0.00028 0.00307
O13 0.00080 0.00373 -0.01449
O14 0.00042 0.00207 0.00504
O15 0.00001 0.00285 0.00266
O16 0.00009 0.00390 -0.00278
O17 -0.00003 -0.00706 -0.00455
O18 -0.00005 0.00375 -0.01443
O19 -0.00012 -0.00306 -0.00002
O20 0.00013 -0.00079 0.00141
O21 0.00000 0.00317 0.00485
O22 0.00112 0.00189 -0.01756
O23 0.00013 0.00112 -0.00051
O24 -0.00010 0.00070 0.00229
Na1 -0.00005 0.00116 -0.00178
Na2 0.00003 -0.00249 -0.00094
Na3 -0.00016 -0.00159 -0.00039
Na4 0.00002 0.00021 0.00032
Na5 -0.00004 -0.00072 0.00057
Na6 -0.00003 0.00008 -0.00074
Na7 0.00011 -0.00160 0.00032
Na8 0.00002 0.00345 -0.01429
Na9 -0.00010 -0.00144 -0.00078
Na10 -0.00188 -0.01237 0.06773
Na11 -0.00040 0.00448 -0.01563
Na12 0.00006 -0.00072 -0.00085
Fe1 -0.00012 0.00090 -0.00502
Fe2 0.00010 0.00377 -0.00047
Fe3 -0.00009 0.00080 -0.00315
Fe4 -0.00024 -0.00040 -0.00567
Fe5 0.00008 -0.00275 -0.00143
Fe6 -0.00008 0.00190 -0.00197
Fe7 -0.00005 -0.01231 -0.00723
Fe8 -0.00002 -0.00853 -0.00511
Fe9 -0.00002 0.00428 0.01399
Fe10 -0.00002 0.00587 -0.00403
Fe11 -0.00005 0.00412 -0.00614
Fe12 0.00037 0.00543 0.01502
Cu1 0.00015 -0.00172 0.00148
Cu2 -0.00001 -0.00011 0.00065
Cu3 -0.00033 -0.00023 -0.00114
Cu4 -0.00016 -0.00006 -0.00116
Cu5 -0.00017 -0.00031 -0.00007
Cu6 0.00001 0.00285 -0.00191
Cu7 0.00024 0.00073 0.00083
Cu8 -0.00005 0.00173 -0.00131
Cu9 0.00005 -0.00020 -0.00145
Cu10 -0.00004 0.00223 -0.00104
Cu11 -0.00006 -0.00095 0.00084
Cu12 -0.00013 0.00066 -0.00057

Na11 moved by 0.01500 0.00000 0.00000; energy -164871.574853
O1 0.00005 0.00017 0.00070
O2 0.00005 0.00076 -0.00083
O3 -0.00014 -0.00156 -0.00022
O4 0.00007 0.00087 0.00104
O5 0.00004 0.00072 -0.00155
O6 0.00015 -0.00078 0.00075
O7 0.00054 -0.00009 0.00093
O8 -0.00004 -0.00066 -0.00251
O9 0.00183 0.00139 0.00217
O10 -0.00011 -0.00060 -0.00132
O11 0.00021 -0.00183 -0.00142
O12 0.00002 0.00170 0.00193
O13 0.00009 -0.00051 -0.00026
O14 0.02067 -0.00035 0.00078
O15 0.00016 0.00053 0.00210
O16 0.00005 0.00183 0.00153
O17 0.01207 0.00112 0.00352
O18 -0.00004 0.00137 -0.00098
O19 -0.00013 0.00029 0.00092
O20 0.00018 0.00185 0.00290
O21 0.00000 0.00075 0.00105
O22 0.00181 0.00084 0.00087
O23 0.00003 0.00041 0.00274
O24 -0.00010 -0.00115 0.00146
Na1 0.00252 0.00067 -0.00043
Na2 0.00003 -0.00275 -0.00077
Na3 -0.00016 -0.00098 -0.00012
Na4 0.00002 -0.00006 0.00103
Na5 -0.00004 -0.00041 0.00093
Na6 -0.00003 -0.00037 0.00050
Na7 0.00011 -0.00082 0.00044
Na8 -0.00005 0.00008 0.00078
Na9 -0.00011 -0.00076 -0.00098
Na10 0.00300 -0.00023 0.00035
Na11 -0.04358 -0.00259 -0.00204
Na12 0.00006 -0.00133 -0.00092
Fe1 -0.00001 -0.00048 -0.00242
Fe2 0.00010 0.00223 0.00195
Fe3 -0.00009 0.00030 -0.00038
Fe4 -0.00190 0.00171 -0.00158
Fe5 0.00008 -0.00153 0.00207
Fe6 -0.00007 0.00162 0.00050
Fe7 0.00000 -0.00120 -0.00253
Fe8 0.00218 0.00049 -0.00126
Fe9 -0.00112 -0.00116 -0.00174
Fe10 -0.00002 0.00022 -0.00025
Fe11 0.00184 -0.00077 -0.00311
Fe12 0.00029 -0.00177 -0.00081
Cu1 0.00015 -0.00219 0.00128
Cu2 -0.00001 -0.00023 0.00059
Cu3 -0.00032 0.00026 -0.00066
Cu4 -0.00016 -0.00017 -0.00118
Cu5 -0.00016 -0.00032 -0.00001
Cu6 0.00001 0.00306 -0.00181
Cu7 0.00024 0.00068 0.00080
Cu8 -0.00004 0.00110 -0.00192
Cu9 0.00005 -0.00017 -0.00149
Cu10 -0.00004 0.00126 -0.00101
Cu11 -0.00006 -0.00091 0.00096
Cu12 -0.00014 0.00045 -0.00095

Na11 moved by -0.01500 0.00000 0.00000; energy -164871.574853
O1 0.00002 0.00018 0.00070
O2 0.00005 0.00077 -0.00083
O3 -0.00015 -0.00156 -0.00022
O4 0.00006 0.00087 0.00104
O5 0.00004 0.00073 -0.00155
O6 -0.00007 -0.00078 0.00072
O7 0.00057 -0.00010 0.00087
O8 -0.00004 -0.00066 -0.00252
O9 -0.00183 0.00145 0.00217
O10 -0.00011 -0.00060 -0.00134
O11 0.00022 -0.00184 -0.00144
O12 -0.00009 0.00170 0.00194
O13 -0.00014 -0.00048 -0.00031
O14 -0.01978 -0.00230 -0.00132
O15 -0.00004 0.00040 0.00188
O16 0.00011 0.00179 0.00146
O17 -0.01219 -0.00139 0.00149
O18 -0.00005 0.00135 -0.00098
O19 -0.00014 0.00031 0.00090
O20 0.00007 0.00180 0.00292
O21 -0.00001 0.00075 0.00104
O22 -0.00154 0.00079 0.00111
O23 0.00000 0.00038 0.00278
O24 -0.00010 -0.00115 0.00144
Na1 -0.00262 0.00065 -0.00047
Na2 0.00003 -0.00275 -0.00077
Na3 -0.00016 -0.00097 -0.00010
Na4 0.00002 -0.00006 0.00103
Na5 -0.00004 -0.00040 0.00093
Na6 -0.00003 -0.00037 0.00050
Na7 0.00011 -0.00082 0.00044
Na8 -0.00005 0.00007 0.00077
Na9 -0.00010 -0.00071 -0.00098
Na10 -0.00285 -0.00008 -0.00043
Na11 0.04357 0.00332 0.00259
Na12 0.00006 -0.00132 -0.00092
Fe1 -0.00024 -0.00049 -0.00242
Fe2 0.00010 0.00223 0.00196
Fe3 -0.00009 0.00029 -0.00038
Fe4 0.00145 0.00183 -0.00139
Fe5 0.00008 -0.00153 0.00209
Fe6 -0.00009 0.00161 0.00053
Fe7 0.00002 -0.00121 -0.00251
Fe8 -0.00283 -0.00112 -0.00110
Fe9 0.00119 -0.00099 -0.00147
Fe10 -0.00001 0.00021 -0.00024
Fe11 -0.00197 -0.00087 -0.00323
Fe12 0.00012 -0.00176 -0.00089
Cu1 0.00015 -0.00219 0.00128
Cu2 -0.00001 -0.00024 0.00059
Cu3 -0.00032 0.00027 -0.00065
Cu4 -0.00016 -0.00017 -0.00118
Cu5 -0.00017 -0.00032 0.00000
Cu6 0.00001 0.00308 -0.00180
Cu7 0.00024 0.00067 0.00080
Cu8 -0.00005 0.00112 -0.00191
Cu9 0.00005 -0.00018 -0.00150
Cu10 -0.00004 0.00126 -0.00101
Cu11 -0.00006 -0.00091 0.00095
Cu12 -0.00014 0.00046 -0.00095

Na11 moved by -0.00146 0.01493 -0.00001; energy -164871.574702
O1 0.00004 0.00020 0.00430
O2 0.00005 0.00121 0.00041
O3 -0.00014 -0.00245 0.00021
O4 0.00006 -0.00118 0.00297
O5 0.00004 0.00127 -0.00033
O6 0.00001 0.00276 -0.00221
O7 0.00052 -0.00199 -0.00454
O8 -0.00004 -0.00135 -0.00190
O9 -0.00019 -0.00422 0.00689
O10 -0.00011 0.00056 -0.00175
O11 0.00022 -0.00255 -0.00273
O12 -0.00005 -0.00266 0.00318
O13 -0.00002 0.00269 -0.00318
O14 -0.00083 0.01336 0.00534
O15 -0.00001 -0.00441 -0.00081
O16 0.00008 -0.00139 -0.00297
O17 -0.00013 0.00959 0.00276
O18 -0.00005 0.00107 0.00337
O19 -0.00014 -0.00218 0.00297
O20 0.00013 -0.00386 -0.00088
O21 -0.00001 0.00184 0.00100
O22 0.00056 0.00035 0.00562
O23 -0.00006 -0.00555 0.00455
O24 -0.00010 -0.00151 0.00065
Na1 -0.00030 -0.00472 -0.00717
Na2 0.00003 -0.00146 -0.00092
Na3 -0.00015 0.00083 0.00110
Na4 0.00002 -0.00176 0.00017
Na5 -0.00004 0.00040 0.00091
Na6 -0.00003 -0.00142 0.00000
Na7 0.00011 -0.00018 0.00061
Na8 -0.00005 -0.00163 -0.00019
Na9 -0.00014 0.00167 -0.00106
Na10 -0.00032 -0.00652 -0.00616
Na11 0.00130 -0.06260 -0.01921
Na12 0.00006 0.00043 -0.00032
Fe1 -0.00013 0.00412 -0.00887
Fe2 0.00010 0.00224 0.00188
Fe3 -0.00009 0.00101 -0.00306
Fe4 -0.00012 0.00946 0.01686
Fe5 0.00008 -0.00177 0.00166
Fe6 -0.00008 0.00051 0.00372
Fe7 0.00000 -0.00197 -0.00031
Fe8 0.00040 0.01777 -0.00113
Fe9 0.00008 0.00699 0.01499
Fe10 -0.00001 0.00152 -0.00318
Fe11 -0.00017 0.02015 -0.00160
Fe12 0.00012 0.00565 -0.00895
Cu1 0.00015 -0.00166 0.00147
Cu2 -0.00001 -0.00047 0.00050
Cu3 -0.00031 0.00168 0.00051
Cu4 -0.00016 -0.00031 -0.00130
Cu5 -0.00016 0.00023 0.00013
Cu6 0.00001 0.00478 -0.00128
Cu7 0.00024 0.00038 0.00085
Cu8 -0.00005 0.00341 -0.00040
Cu9 0.00006 -0.00027 -0.00162
Cu10 -0.00004 0.00221 -0.00101
Cu11 -0.00006 -0.00117 0.00076
Cu12 -0.00014 0.00288 -0.00117

Na11 moved by 0.00146 -0.01493 0.00001; energy -164871.574716
O1 0.00004 0.00015 -0.00290
O2 0.00006 0.00032 -0.00208
O3 -0.00015 -0.00069 -0.00066
O4 0.00007 0.00292 -0.00088
O5 0.00004 0.00017 -0.00276
O6 0.00007 -0.00434 0.00366
O7 0.00059 0.00178 0.00633
O8 -0.00004 0.00003 -0.00313
O9 0.00019 0.00744 -0.00271
O10 -0.00011 -0.00176 -0.00092
O11 0.00021 -0.00113 -0.00013
O12 -0.00002 0.00606 0.00069
O13 -0.00003 -0.00366 0.00262
O14 0.00189 -0.01544 -0.00528
O15 0.00014 0.00533 0.00482
O16 0.00009 0.00503 0.00597
O17 -0.00010 -0.01005 0.00210
O18 -0.00004 0.00165 -0.00533
O19 -0.00013 0.00277 -0.00115
O20 0.00012 0.00752 0.00669
O21 -0.00001 -0.00034 0.00110
O22 -0.00031 0.00054 -0.00318
O23 0.00009 0.00633 0.00095
O24 -0.00010 -0.00079 0.00226
Na1 0.00020 0.00594 0.00644
Na2 0.00003 -0.00404 -0.00061
Na3 -0.00017 -0.00278 -0.00133
Na4 0.00002 0.00163 0.00189
Na5 -0.00004 -0.00121 0.00095
Na6 -0.00003 0.00068 0.00101
Na7 0.00011 -0.00146 0.00028
Na8 -0.00005 0.00178 0.00174
Na9 -0.00008 -0.00315 -0.00089
Na10 0.00048 0.00630 0.00588
Na11 -0.00133 0.06330 0.01907
Na12 0.00006 -0.00309 -0.00152
Fe1 -0.00012 -0.00508 0.00402
Fe2 0.00010 0.00222 0.00203
Fe3 -0.00009 -0.00043 0.00230
Fe4 -0.00034 -0.00593 -0.02006
Fe5 0.00008 -0.00129 0.00250
Fe6 -0.00009 0.00274 -0.00266
Fe7 0.00001 -0.00046 -0.00474
Fe8 -0.00107 -0.01863 -0.00120
Fe9 -0.00001 -0.00908 -0.01801
Fe10 -0.00001 -0.00108 0.00269
Fe11 0.00002 -0.02155 -0.00476
Fe12 0.00029 -0.00918 0.00725
Cu1 0.00015 -0.00271 0.00109
Cu2 0.00000 0.00000 0.00068
Cu3 -0.00034 -0.00114 -0.00182
Cu4 -0.00016 -0.00003 -0.00107
Cu5 -0.00017 -0.00086 -0.00014
Cu6 0.00001 0.00135 -0.00234
Cu7 0.00024 0.00097 0.00076
Cu8 -0.00003 -0.00120 -0.00342
Cu9 0.00005 -0.00007 -0.00137
Cu10 -0.00004 0.00032 -0.00101
Cu11 -0.00006 -0.00066 0.00115
Cu12 -0.00013 -0.00197 -0.00073

Na11 moved by -0.00005 -0.00381 0.01451; energy -164871.574723
O1 0.00004 0.00219 -0.00167
O2 0.00005 0.00141 -0.00274
O3 -0.00014 -0.00115 -0.00163
O4 0.00007 0.00244 -0.00034
O5 0.00004 0.00131 -0.00341
O6 0.00003 -0.00350 -0.00456
O7 0.00053 -0.00323 -0.00182
O8 -0.00004 -0.00020 -0.00420
O9 0.00001 0.01100 0.00655
O10 -0.00011 -0.00044 -0.00367
O11 0.00022 -0.00325 -0.00386
O12 -0.00003 0.00414 0.00307
O13 -0.00001 -0.00400 -0.00472
O14 0.00144 -0.00232 0.01581
O15 0.00013 -0.00206 0.00645
O16 0.00008 -0.00096 0.00069
O17 0.00055 -0.00533 0.01516
O18 -0.00006 0.00378 -0.00419
O19 -0.00013 0.00278 -0.00062
O20 0.00013 0.00031 0.00681
O21 -0.00001 0.00087 -0.00097
O22 0.00011 0.00640 0.00728
O23 0.00013 0.00440 0.00309
O24 -0.00010 -0.00184 -0.00056
Na1 -0.00003 -0.00464 0.01392
Na2 0.00003 -0.00354 -0.00079
Na3 -0.00016 -0.00013 0.00000
Na4 0.00002 -0.00051 0.00245
Na5 -0.00004 -0.00066 0.00117
Na6 -0.00003 -0.00057 0.00132
Na7 0.00011 -0.00054 0.00071
Na8 -0.00005 -0.00022 0.00232
Na9 -0.00010 -0.00114 -0.00171
Na10 0.00045 -0.00422 0.01559
Na11 -0.00133 -0.00215 -0.06215
Na12 0.00006 -0.00195 -0.00142
Fe1 -0.00013 -0.00509 0.00082
Fe2 0.00010 0.00197 0.00479
Fe3 -0.00009 -0.00111 0.00260
Fe4 -0.00023 0.01691 0.00672
Fe5 0.00008 -0.00197 0.00498
Fe6 -0.00009 0.00360 0.00536
Fe7 0.00001 0.00069 0.00084
Fe8 -0.00116 -0.00567 -0.01230
Fe9 -0.00001 0.01070 0.00339
Fe10 -0.00001 -0.00162 0.00281
Fe11 -0.00010 -0.00552 -0.01768
Fe12 0.00032 -0.00888 0.00430
Cu1 0.00015 -0.00213 0.00116
Cu2 -0.00001 -0.00017 0.00055
Cu3 -0.00032 0.00132 0.00019
Cu4 -0.00016 -0.00027 -0.00131
Cu5 -0.00016 0.00034 0.00025
Cu6 0.00001 0.00409 -0.00156
Cu7 0.00024 0.00058 0.00089
Cu8 -0.00004 0.00104 -0.00188
Cu9 0.00005 -0.00024 -0.00162
Cu10 -0.00004 0.00050 -0.00093
Cu11 -0.00006 -0.00080 0.00102
Cu12 -0.00013 -0.00074 -0.00066

Na11 moved by 0.00005 0.00381 -0.01451; energy -164871.574745
O1 0.00004 -0.00186 0.00306
O2 0.00005 0.00012 0.00108
O3 -0.00015 -0.00197 0.00120
O4 0.00006 -0.00070 0.00242
O5 0.00004 0.00014 0.00031
O6 0.00006 0.00201 0.00609
O7 0.00058 0.00305 0.00359
O8 -0.00004 -0.00112 -0.00085
O9 -0.00001 -0.00791 -0.00247
O10 -0.00011 -0.00076 0.00102
O11 0.00021 -0.00041 0.00101
O12 -0.00003 -0.00073 0.00078
O13 -0.00004 0.00294 0.00409
O14 -0.00056 0.00024 -0.01552
O15 0.00000 0.00296 -0.00249
O16 0.00008 0.00457 0.00232
O17 -0.00067 0.00447 -0.01067
O18 -0.00003 -0.00103 0.00223
O19 -0.00014 -0.00218 0.00245
O20 0.00012 0.00335 -0.00098
O21 -0.00001 0.00064 0.00306
O22 0.00015 -0.00538 -0.00478
O23 -0.00009 -0.00363 0.00243
O24 -0.00010 -0.00048 0.00345
Na1 -0.00006 0.00604 -0.01493
Na2 0.00003 -0.00195 -0.00074
Na3 -0.00016 -0.00182 -0.00021
Na4 0.00002 0.00040 -0.00040
Na5 -0.00004 -0.00015 0.00069
Na6 -0.00003 -0.00018 -0.00031
Na7 0.00011 -0.00110 0.00017
Na8 -0.00005 0.00036 -0.00076
Na9 -0.00011 -0.00033 -0.00025
Na10 -0.00028 0.00384 -0.01555
Na11 0.00134 0.00331 0.06216
Na12 0.00006 -0.00071 -0.00043
Fe1 -0.00012 0.00413 -0.00564
Fe2 0.00010 0.00249 -0.00090
Fe3 -0.00008 0.00170 -0.00335
Fe4 -0.00022 -0.01359 -0.00969
Fe5 0.00009 -0.00108 -0.00080
Fe6 -0.00008 -0.00040 -0.00436
Fe7 0.00001 -0.00307 -0.00586
Fe8 0.00049 0.00524 0.00988
Fe9 0.00007 -0.01269 -0.00662
Fe10 -0.00002 0.00204 -0.00331
Fe11 -0.00004 0.00372 0.01141
Fe12 0.00010 0.00534 -0.00604
Cu1 0.00015 -0.00225 0.00140
Cu2 -0.00001 -0.00030 0.00062
Cu3 -0.00033 -0.00078 -0.00151
Cu4 -0.00016 -0.00007 -0.00106
Cu5 -0.00017 -0.00098 -0.00027
Cu6 0.00001 0.00205 -0.00205
Cu7 0.00024 0.00077 0.00072
Cu8 -0.00004 0.00118 -0.00195
Cu9 0.00005 -0.00011 -0.00137
Cu10 -0.00004 0.00202 -0.00109
Cu11 -0.00006 -0.00102 0.00089
Cu12 -0.00014 0.00165 -0.00124

Na12 moved by 0.01500 0.00000 0.00000; energy -164871.575018
O1 0.00001 0.00016 0.00067
O2 0.00005 0.00076 -0.00083
O3 -0.00014 -0.00157 -0.00022
O4 0.00015 0.00088 0.00103
O5 0.00004 0.00072 -0.00156
O6 0.00004 -0.00079 0.00074
O7 0.00056 -0.00009 0.00091
O8 -0.00004 -0.00066 -0.00252
O9 0.00011 0.00142 0.00218
O10 -0.00011 -0.00060 -0.00133
O11 0.00021 -0.00184 -0.00143
O12 0.01925 0.00108 0.00129
O13 -0.00001 -0.00049 -0.00029
O14 0.00045 -0.00084 0.00029
O15 0.00006 0.00046 0.00198
O16 0.00015 0.00181 0.00149
O17 -0.00003 -0.00052 0.00219
O18 -0.00005 0.00136 -0.00098
O19 -0.00013 0.00029 0.00091
O20 0.00148 0.00195 0.00286
O21 0.00000 0.00075 0.00105
O22 0.00014 0.00079 0.00102
O23 0.00001 0.00039 0.00276
O24 -0.00010 -0.00115 0.00145
Na1 -0.00005 0.00066 -0.00040
Na2 0.00189 -0.00276 -0.00078
Na3 -0.00017 -0.00097 -0.00011
Na4 0.00002 -0.00005 0.00104
Na5 -0.00004 -0.00041 0.00093
Na6 -0.00003 -0.00037 0.00051
Na7 0.00011 -0.00082 0.00044
Na8 -0.00005 0.00007 0.00078
Na9 -0.00001 -0.00073 -0.00098
Na10 0.00008 -0.00015 -0.00010
Na11 -0.00001 0.00028 0.00002
Na12 -0.02164 -0.00088 0.00010
Fe1 -0.00158 -0.00046 -0.00237
Fe2 0.00010 0.00223 0.00195
Fe3 -0.00009 0.00029 -0.00036
Fe4 -0.00023 0.00175 -0.00151
Fe5 0.00008 -0.00153 0.00209
Fe6 -0.00008 0.00162 0.00052
Fe7 0.00001 -0.00121 -0.00251
Fe8 -0.00034 -0.00025 -0.00117
Fe9 0.00013 -0.00106 -0.00157
Fe10 -0.00001 0.00022 -0.00025
Fe11 0.00288 -0.00102 -0.00324
Fe12 0.00021 -0.00175 -0.00086
Cu1 0.00015 -0.00219 0.00128
Cu2 -0.00001 -0.00023 0.00059
Cu3 -0.00033 0.00027 -0.00066
Cu4 -0.00017 -0.00017 -0.00118
Cu5 -0.00016 -0.00032 0.00000
Cu6 -0.00013 0.00307 -0.00181
Cu7 0.00025 0.00068 0.00080
Cu8 -0.00400 0.00123 -0.00235
Cu9 0.00014 -0.00018 -0.00150
Cu10 -0.00006 0.00127 -0.00100
Cu11 0.00114 -0.00085 0.00110
Cu12 -0.00005 0.00046 -0.00095

Na12 moved by -0.01500 0.00000 0.00000; energy -164871.575016
O1 0.00007 0.00017 0.00069
O2 0.00005 0.00076 -0.00083
O3 -0.00015 -0.00157 -0.00022
O4 -0.00002 0.00087 0.00104
O5 0.00004 0.00072 -0.00155
O6 0.00004 -0.00079 0.00074
O7 0.00055 -0.00009 0.00091
O8 -0.00004 -0.00066 -0.00252
O9 -0.00010 0.00143 0.00217
O10 -0.00011 -0.00060 -0.00133
O11 0.00021 -0.00184 -0.00143
O12 -0.01931 0.00130 0.00150
O13 -0.00003 -0.00049 -0.00029
O14 0.00045 -0.00084 0.00029
O15 0.00006 0.00046 0.00198
O16 0.00001 0.00181 0.00149
O17 -0.00010 -0.00053 0.00219
O18 -0.00005 0.00136 -0.00098
O19 -0.00014 0.00030 0.00091
O20 -0.00123 0.00180 0.00293
O21 -0.00001 0.00075 0.00105
O22 0.00014 0.00079 0.00102
O23 0.00002 0.00039 0.00276
O24 -0.00010 -0.00115 0.00145
Na1 -0.00005 0.00065 -0.00040
Na2 -0.00183 -0.00274 -0.00082
Na3 -0.00015 -0.00098 -0.00011
Na4 0.00002 -0.00006 0.00103
Na5 -0.00004 -0.00041 0.00093
Na6 -0.00003 -0.00037 0.00050
Na7 0.00011 -0.00082 0.00044
Na8 -0.00005 0.00007 0.00078
Na9 -0.00020 -0.00074 -0.00098
Na10 0.00008 -0.00015 -0.00010
Na11 -0.00001 0.00028 0.00002
Na12 0.02176 -0.00084 -0.00064
Fe1 0.00133 -0.00046 -0.00238
Fe2 0.00010 0.00223 0.00195
Fe3 -0.00009 0.00029 -0.00037
Fe4 -0.00023 0.00174 -0.00151
Fe5 0.00008 -0.00153 0.00209
Fe6 -0.00008 0.00162 0.00052
Fe7 0.00001 -0.00121 -0.00251
Fe8 -0.00034 -0.00025 -0.00117
Fe9 -0.00006 -0.00106 -0.00158
Fe10 -0.00001 0.00022 -0.00025
Fe11 -0.00302 -0.00084 -0.00320
Fe12 0.00021 -0.00175 -0.00086
Cu1 0.00016 -0.00219 0.00128
Cu2 0.00000 -0.00023 0.00059
Cu3 -0.00032 0.00027 -0.00066
Cu4 -0.00014 -0.00017 -0.00118
Cu5 -0.00017 -0.00032 -0.00001
Cu6 0.00016 0.00307 -0.00180
Cu7 0.00023 0.00067 0.00081
Cu8 0.00393 0.00104 -0.00167
Cu9 -0.00003 -0.00017 -0.00149
Cu10 -0.00003 0.00126 -0.00101
Cu11 -0.00127 -0.00095 0.00087
Cu12 -0.00022 0.00046 -0.00095

Na12 moved by -0.00146 0.01493 -0.00001; energy -164871.574875
O1 0.00004 -0.00104 -0.00394
O2 0.00005 -0.00031 -0.00142
O3 -0.00014 -0.00280 -0.00079
O4 0.00006 0.00374 -0.00297
O5 0.00004 0.00063 -0.00374
O6 0.00004 -0.00264 -0.00045
O7 0.00055 -0.00130 -0.00020
O8 -0.00004 0.00093 -0.00392
O9 -0.00001 -0.00237 0.00186
O10 -0.00011 -0.00194 -0.00246
O11 0.00022 -0.00295 -0.00231
O12 -0.00191 0.01380 0.00755
O13 -0.00003 -0.00112 0.00137
O14 0.00045 -0.00249 -0.00029
O15 0.00007 0.00065 0.00175
O16 0.00009 0.00455 0.00489
O17 -0.00007 -0.00332 0.00565
O18 -0.00005 0.00023 -0.00048
O19 -0.00013 -0.00186 0.00097
O20 0.00001 0.00994 0.00758
O21 -0.00001 0.00056 0.00059
O22 0.00014 -0.00060 0.00174
O23 0.00001 -0.00023 0.00387
O24 -0.00010 -0.00008 0.00143
Na1 -0.00005 0.00273 0.00046
Na2 -0.00016 -0.00673 -0.00402
Na3 -0.00016 -0.00132 0.00104
Na4 0.00002 0.00137 0.00216
Na5 -0.00004 -0.00210 0.00103
Na6 -0.00003 0.00047 0.00111
Na7 0.00011 -0.00200 0.00045
Na8 -0.00005 0.00080 0.00083
Na9 -0.00011 0.00025 -0.00183
Na10 0.00008 0.00090 -0.00045
Na11 -0.00002 0.00204 -0.00015
Na12 0.00207 -0.04366 -0.00186
Fe1 0.00001 0.00695 0.01250
Fe2 0.00010 0.00347 0.00321
Fe3 -0.00009 -0.00105 0.00429
Fe4 -0.00022 0.00300 -0.00021
Fe5 0.00008 -0.00222 0.00370
Fe6 -0.00008 0.00326 0.00208
Fe7 0.00001 -0.00182 -0.00321
Fe8 -0.00035 0.00021 -0.00174
Fe9 0.00003 0.00134 -0.00910
Fe10 -0.00002 0.00171 0.00008
Fe11 -0.00042 0.02308 -0.00727
Fe12 0.00020 -0.00018 -0.00224
Cu1 0.00015 -0.00158 0.00144
Cu2 -0.00001 0.00051 -0.00011
Cu3 -0.00032 0.00086 -0.00022
Cu4 -0.00016 -0.00027 -0.00090
Cu5 -0.00017 0.00024 0.00042
Cu6 0.00003 0.00132 -0.00249
Cu7 0.00024 0.00062 0.00082
Cu8 0.00044 -0.00466 -0.01434
Cu9 0.00005 -0.00044 -0.00082
Cu10 -0.00004 0.00219 -0.00080
Cu11 -0.00013 0.00038 0.00230
Cu12 -0.00014 0.00033 -0.00234

Na12 moved by 0.00146 -0.01493 0.00001; energy -164871.574840
O1 0.00004 0.00138 0.00532
O2 0.00005 0.00184 -0.00023
O3 -0.00015 -0.00033 0.00036
O4 0.00007 -0.00198 0.00505
O5 0.00004 0.00082 0.00064
O6 0.00004 0.00107 0.00193
O7 0.00056 0.00112 0.00202
O8 -0.00004 -0.00224 -0.00111
O9 0.00002 0.00526 0.00249
O10 -0.00011 0.00074 -0.00019
O11 0.00021 -0.00073 -0.00055
O12 0.00204 -0.01080 -0.00423
O13 -0.00002 0.00013 -0.00193
O14 0.00044 0.00082 0.00088
O15 0.00006 0.00026 0.00221
O16 0.00008 -0.00094 -0.00191
O17 -0.00006 0.00226 -0.00130
O18 -0.00005 0.00248 -0.00148
O19 -0.00014 0.00246 0.00085
O20 0.00023 -0.00723 -0.00117
O21 -0.00001 0.00094 0.00152
O22 0.00013 0.00217 0.00029
O23 0.00002 0.00102 0.00164
O24 -0.00010 -0.00222 0.00148
Na1 -0.00004 -0.00143 -0.00126
Na2 0.00021 0.00116 0.00252
Na3 -0.00016 -0.00062 -0.00126
Na4 0.00002 -0.00149 -0.00010
Na5 -0.00004 0.00128 0.00082
Na6 -0.00003 -0.00121 -0.00010
Na7 0.00011 0.00036 0.00043
Na8 -0.00005 -0.00066 0.00072
Na9 -0.00011 -0.00165 -0.00010
Na10 0.00008 -0.00119 0.00025
Na11 -0.00001 -0.00148 0.00020
Na12 -0.00213 0.04267 0.00013
Fe1 -0.00027 -0.00794 -0.01746
Fe2 0.00010 0.00099 0.00068
Fe3 -0.00009 0.00163 -0.00504
Fe4 -0.00023 0.00049 -0.00281
Fe5 0.00008 -0.00084 0.00045
Fe6 -0.00008 -0.00002 -0.00105
Fe7 0.00001 -0.00060 -0.00184
Fe8 -0.00033 -0.00071 -0.00060
Fe9 0.00004 -0.00344 0.00596
Fe10 -0.00001 -0.00128 -0.00058
Fe11 0.00031 -0.02525 0.00093
Fe12 0.00022 -0.00333 0.00053
Cu1 0.00015 -0.00280 0.00111
Cu2 -0.00001 -0.00099 0.00130
Cu3 -0.00033 -0.00033 -0.00109
Cu4 -0.00016 -0.00007 -0.00147
Cu5 -0.00016 -0.00088 -0.00044
Cu6 0.00000 0.00482 -0.00113
Cu7 0.00024 0.00074 0.00079
Cu8 -0.00053 0.00697 0.01041
Cu9 0.00006 0.00010 -0.00216
Cu10 -0.00005 0.00033 -0.00121
Cu11 0.00000 -0.00221 -0.00034
Cu12 -0.00013 0.00057 0.00043

Na12 moved by -0.00005 -0.00381 0.01451; energy -164871.574649
O1 0.00004 -0.00099 -0.00088
O2 0.00005 0.00059 -0.00092
O3 -0.00015 -0.00187 -0.00054
O4 0.00007 0.00127 -0.00181
O5 0.00004 0.00061 -0.00293
O6 0.00004 -0.00146 0.00082
O7 0.00056 -0.00034 0.00100
O8 -0.00004 0.00003 -0.00368
O9 0.00000 -0.00063 0.00546
O10 -0.00011 -0.00117 -0.00152
O11 0.00021 -0.00230 -0.00147
O12 -0.00019 0.00347 0.01694
O13 -0.00002 0.00001 -0.00095
O14 0.00044 -0.00128 0.00044
O15 0.00006 -0.00045 0.00218
O16 0.00009 0.00246 0.00040
O17 -0.00007 0.00022 0.00314
O18 -0.00005 0.00149 -0.00127
O19 -0.00014 0.00073 0.00083
O20 0.00008 -0.00500 0.00896
O21 -0.00001 0.00091 0.00020
O22 0.00013 0.00085 0.00081
O23 0.00001 0.00048 0.00228
O24 -0.00010 -0.00084 0.00061
Na1 -0.00005 0.00133 -0.00057
Na2 0.00004 -0.00746 0.01117
Na3 -0.00016 0.00021 -0.00082
Na4 0.00002 0.00061 0.00136
Na5 -0.00004 -0.00098 0.00105
Na6 -0.00003 -0.00013 0.00080
Na7 0.00011 -0.00094 0.00062
Na8 -0.00005 0.00004 0.00097
Na9 -0.00011 0.00003 0.00007
Na10 0.00008 -0.00027 -0.00004
Na11 -0.00001 0.00042 -0.00027
Na12 0.00051 0.00935 -0.06715
Fe1 -0.00012 0.00937 0.00496
Fe2 0.00010 0.00263 0.00206
Fe3 -0.00009 0.00035 0.00231
Fe4 -0.00024 0.00243 -0.00208
Fe5 0.00008 -0.00195 0.00367
Fe6 -0.00008 0.00211 0.00050
Fe7 0.00001 -0.00173 -0.00121
Fe8 -0.00031 0.00000 -0.00094
Fe9 0.00003 -0.00350 -0.00004
Fe10 -0.00001 0.00021 -0.00018
Fe11 -0.00005 -0.00574 -0.01484
Fe12 0.00021 -0.00187 -0.00033
Cu1 0.00015 -0.00230 0.00146
Cu2 -0.00001 -0.00047 0.00139
Cu3 -0.00033 -0.00004 -0.00052
Cu4 -0.00016 0.00007 -0.00178
Cu5 -0.00016 -0.00004 -0.00021
Cu6 0.00001 0.00308 -0.00099
Cu7 0.00024 0.00091 0.00074
Cu8 -0.00040 -0.00376 0.03023
Cu9 0.00005 0.00007 -0.00114
Cu10 -0.00005 0.00128 -0.00089
Cu11 0.00002 -0.00040 0.00372
Cu12 -0.00013 0.00030 -0.00098

Na12 moved by 0.00005 0.00381 -0.01451; energy -164871.574725
O1 0.00004 0.00135 0.00223
O2 0.00005 0.00094 -0.00073
O3 -0.00015 -0.00126 0.00011
O4 0.00006 0.00054 0.00394
O5 0.00004 0.00085 -0.00015
O6 0.00004 -0.00013 0.00066
O7 0.00055 0.00016 0.00082
O8 -0.00004 -0.00134 -0.00134
O9 0.00000 0.00348 -0.00114
O10 -0.00011 -0.00003 -0.00112
O11 0.00022 -0.00139 -0.00138
O12 0.00013 -0.00038 -0.01332
O13 -0.00003 -0.00100 0.00040
O14 0.00045 -0.00041 0.00014
O15 0.00007 0.00133 0.00177
O16 0.00008 0.00114 0.00259
O17 -0.00006 -0.00129 0.00124
O18 -0.00005 0.00123 -0.00069
O19 -0.00013 -0.00011 0.00098
O20 0.00017 0.00791 -0.00276
O21 -0.00001 0.00059 0.00192
O22 0.00014 0.00072 0.00121
O23 0.00002 0.00030 0.00321
O24 -0.00010 -0.00146 0.00231
Na1 -0.00005 -0.00002 -0.00021
Na2 0.00001 0.00199 -0.01298
Na3 -0.00016 -0.00214 0.00058
Na4 0.00002 -0.00073 0.00070
Na5 -0.00004 0.00018 0.00079
Na6 -0.00003 -0.00061 0.00020
Na7 0.00011 -0.00070 0.00026
Na8 -0.00005 0.00011 0.00058
Na9 -0.00010 -0.00148 -0.00198
Na10 0.00008 -0.00001 -0.00015
Na11 -0.00001 0.00015 0.00032
Na12 -0.00038 -0.01074 0.06405
Fe1 -0.00013 -0.01050 -0.00974
Fe2 0.00010 0.00184 0.00182
Fe3 -0.00009 0.00020 -0.00308
Fe4 -0.00021 0.00108 -0.00095
Fe5 0.00008 -0.00111 0.00047
Fe6 -0.00008 0.00113 0.00053
Fe7 0.00001 -0.00068 -0.00386
Fe8 -0.00036 -0.00049 -0.00138
Fe9 0.00004 0.00140 -0.00314
Fe10 -0.00001 0.00021 -0.00033
Fe11 -0.00008 0.00410 0.00842
Fe12 0.00021 -0.00164 -0.00137
Cu1 0.00015 -0.00209 0.00107
Cu2 -0.00001 -0.00002 -0.00020
Cu3 -0.00032 0.00057 -0.00079
Cu4 -0.00015 -0.00041 -0.00061
Cu5 -0.00017 -0.00058 0.00018
Cu6 0.00001 0.00307 -0.00262
Cu7 0.00024 0.00047 0.00086
Cu8 0.00030 0.00567 -0.03271
Cu9 0.00006 -0.00040 -0.00183
Cu10 -0.00004 0.00123 -0.00111
Cu11 -0.00014 -0.00136 -0.00165
Cu12 -0.00014 0.00061 -0.00090

Fe1 moved by 0.01500 0.00000 0.00000; energy -164871.574312
O1 0.04659 -0.00084 -0.00061
O2 0.00005 0.00076 -0.00083
O3 -0.00015 -0.00157 -0.00022
O4 0.01244 0.00079 0.00110
O5 -0.00038 0.00071 -0.00155
O6 0.00006 -0.00080 0.00072
O7 0.00055 -0.00010 0.00090
O8 0.00010 -0.00068 -0.00250
O9 0.01251 0.00178 0.00204
O10 -0.00010 -0.00059 -0.00133
O11 0.00022 -0.00184 -0.00143
O12 0.02913 0.00365 0.00436
O13 -0.00003 -0.00049 -0.00028
O14 0.00048 -0.00086 0.00029
O15 0.00006 0.00045 0.00198
O16 0.00010 0.00182 0.00150
O17 0.00014 -0.00051 0.00223
O18 -0.00005 0.00136 -0.00098
O19 -0.00013 0.00029 0.00091
O20 -0.00022 0.00189 0.00291
O21 -0.00001 0.00075 0.00105
O22 0.00014 0.00078 0.00103
O23 0.00002 0.00038 0.00276
O24 -0.00011 -0.00115 0.00146
Na1 0.00239 0.00068 -0.00037
Na2 0.00341 -0.00272 -0.00078
Na3 -0.00016 -0.00097 -0.00011
Na4 -0.00122 -0.00005 0.00105
Na5 0.00006 -0.00041 0.00093
Na6 -0.00003 -0.00037 0.00050
Na7 0.00011 -0.00082 0.00044
Na8 -0.00005 0.00007 0.00077
Na9 -0.00011 -0.00074 -0.00098
Na10 0.00008 -0.00015 -0.00010
Na11 0.00010 0.00031 0.00000
Na12 -0.00139 -0.00135 -0.00095
Fe1 -0.11558 -0.00144 -0.00388
Fe2 0.00010 0.00223 0.00195
Fe3 0.00586 0.00039 -0.00043
Fe4 -0.00023 0.00176 -0.00150
Fe5 -0.00004 -0.00153 0.00207
Fe6 -0.00009 0.00162 0.00053
Fe7 0.00001 -0.00121 -0.00253
Fe8 -0.00034 -0.00024 -0.00118
Fe9 -0.00011 -0.00107 -0.00160
Fe10 -0.00001 0.00022 -0.00025
Fe11 0.00616 -0.00130 -0.00273
Fe12 0.00021 -0.00175 -0.00087
Cu1 0.00015 -0.00219 0.00128
Cu2 -0.00001 -0.00023 0.00059
Cu3 -0.00032 0.00027 -0.00066
Cu4 -0.00016 -0.00017 -0.00118
Cu5 -0.00017 -0.00032 -0.00001
Cu6 0.00002 0.00307 -0.00181
Cu7 0.00024 0.00067 0.00080
Cu8 -0.00005 0.00110 -0.00192
Cu9 0.00006 -0.00017 -0.00149
Cu10 -0.00004 0.00126 -0.00101
Cu11 -0.00006 -0.00091 0.00095
Cu12 -0.00014 0.00046 -0.00095

Fe1 moved by -0.01500 0.00000 0.00000; energy -164871.574316
O1 -0.04654 -0.00208 -0.00225
O2 0.00005 0.00077 -0.00082
O3 -0.00014 -0.00156 -0.00021
O4 -0.01230 0.00068 0.00105
O5 0.00047 0.00068 -0.00152
O6 0.00002 -0.00076 0.00073
O7 0.00056 -0.00008 0.00091
O8 -0.00018 -0.00070 -0.00251
O9 -0.01251 0.00146 0.00213
O10 -0.00011 -0.00058 -0.00131
O11 0.00021 -0.00183 -0.00142
O12 -0.02917 0.00244 0.00277
O13 -0.00002 -0.00049 -0.00028
O14 0.00042 -0.00084 0.00029
O15 0.00006 0.00046 0.00198
O16 0.00007 0.00180 0.00149
O17 -0.00027 -0.00052 0.00219
O18 -0.00005 0.00136 -0.00098
O19 -0.00014 0.00030 0.00091
O20 0.00047 0.00183 0.00294
O21 -0.00001 0.00075 0.00106
O22 0.00014 0.00079 0.00102
O23 0.00002 0.00039 0.00276
O24 -0.00009 -0.00116 0.00146
Na1 -0.00248 0.00055 -0.00036
Na2 -0.00335 -0.00267 -0.00078
Na3 -0.00016 -0.00098 -0.00011
Na4 0.00127 -0.00002 0.00108
Na5 -0.00014 -0.00041 0.00094
Na6 -0.00003 -0.00037 0.00049
Na7 0.00011 -0.00082 0.00044
Na8 -0.00005 0.00007 0.00077
Na9 -0.00011 -0.00074 -0.00098
Na10 0.00008 -0.00015 -0.00010
Na11 -0.00012 0.00029 0.00002
Na12 0.00151 -0.00136 -0.00096
Fe1 0.11532 0.00093 0.00016
Fe2 0.00010 0.00222 0.00194
Fe3 -0.00603 0.00065 -0.00081
Fe4 -0.00023 0.00174 -0.00150
Fe5 0.00021 -0.00152 0.00207
Fe6 -0.00008 0.00160 0.00051
Fe7 0.00000 -0.00121 -0.00253
Fe8 -0.00034 -0.00025 -0.00117
Fe9 0.00018 -0.00105 -0.00158
Fe10 -0.00001 0.00021 -0.00026
Fe11 -0.00630 -0.00092 -0.00328
Fe12 0.00021 -0.00176 -0.00086
Cu1 0.00015 -0.00219 0.00128
Cu2 -0.00001 -0.00023 0.00059
Cu3 -0.00032 0.00026 -0.00066
Cu4 -0.00016 -0.00017 -0.00118
Cu5 -0.00016 -0.00032 -0.00001
Cu6 0.00001 0.00307 -0.00181
Cu7 0.00024 0.00067 0.00080
Cu8 -0.00004 0.00111 -0.00191
Cu9 0.00005 -0.00017 -0.00150
Cu10 -0.00005 0.00126 -0.00101
Cu11 -0.00006 -0.00091 0.00095
Cu12 -0.00013 0.00045 -0.00095

Fe1 moved by -0.00146 0.01493 -0.00001; energy -164871.573543
O1 -0.00354 0.07385 0.01241
O2 0.00005 0.00106 -0.00194
O3 -0.00014 -0.00308 -0.00187
O4 -0.00112 0.03927 0.01036
O5 0.00009 0.01047 -0.00204
O6 0.00006 -0.01024 -0.00360
O7 0.00054 -0.00437 -0.00099
O8 -0.00005 0.00146 0.00384
O9 -0.00109 0.05605 0.00239
O10 -0.00011 -0.00235 -0.00568
O11 0.00022 -0.00475 -0.00452
O12 -0.00243 0.06952 0.01030
O13 -0.00002 -0.00051 0.00255
O14 0.00047 -0.00705 0.00059
O15 0.00012 -0.00245 0.00278
O16 0.00009 0.00412 0.00473
O17 -0.00005 0.00068 0.01157
O18 -0.00005 0.00075 -0.00029
O19 -0.00014 -0.00145 0.00084
O20 0.00015 0.01387 0.00765
O21 -0.00001 0.00142 0.00307
O22 0.00018 -0.00128 0.00308
O23 0.00002 -0.00151 0.00352
O24 -0.00010 -0.00108 0.00360
Na1 -0.00023 0.02311 -0.00053
Na2 -0.00036 0.02394 -0.00203
Na3 -0.00016 -0.00040 0.00043
Na4 0.00011 0.00716 0.01532
Na5 -0.00005 0.00377 -0.00194
Na6 -0.00003 -0.00153 0.00147
Na7 0.00011 -0.00048 -0.00009
Na8 -0.00005 -0.00011 0.00027
Na9 -0.00011 -0.00030 -0.00161
Na10 0.00008 0.00062 -0.00132
Na11 -0.00002 0.00489 -0.00349
Na12 0.00021 0.00611 0.01133
Fe1 0.00991 -0.22033 -0.02265
Fe2 0.00010 0.00347 0.00591
Fe3 -0.00078 -0.04842 -0.01237
Fe4 -0.00025 0.00820 -0.00123
Fe5 0.00009 -0.00367 -0.00180
Fe6 -0.00009 0.00706 0.00652
Fe7 0.00001 -0.00130 -0.00587
Fe8 -0.00040 0.00151 -0.00305
Fe9 0.00003 -0.00376 -0.00908
Fe10 -0.00001 0.00104 0.00044
Fe11 -0.00092 -0.04754 -0.02923
Fe12 0.00019 0.00036 -0.00261
Cu1 0.00015 -0.00124 0.00147
Cu2 -0.00001 -0.00130 0.00059
Cu3 -0.00032 0.00234 0.00018
Cu4 -0.00016 -0.00033 -0.00094
Cu5 -0.00016 0.00063 0.00083
Cu6 0.00001 0.00190 -0.00201
Cu7 0.00024 0.00050 0.00069
Cu8 -0.00003 -0.00050 -0.00316
Cu9 0.00005 -0.00020 -0.00137
Cu10 -0.00004 0.00199 -0.00091
Cu11 -0.00006 -0.00092 0.00070
Cu12 -0.00014 0.00134 -0.00112

Fe1 moved by 0.00146 -0.01493 0.00001; energy -164871.573518
O1 0.00429 -0.07363 -0.01215
O2 0.00005 0.00044 0.00028
O3 -0.00015 -0.00006 0.00144
O4 0.00125 -0.03544 -0.01008
O5 0.00000 -0.00904 -0.00112
O6 0.00003 0.00878 0.00513
O7 0.00057 0.00422 0.00282
O8 -0.00004 -0.00269 -0.00897
O9 0.00106 -0.05612 0.00467
O10 -0.00011 0.00112 0.00305
O11 0.00021 0.00108 0.00169
O12 0.00183 -0.06587 -0.00525
O13 -0.00002 -0.00048 -0.00312
O14 0.00042 0.00540 -0.00003
O15 0.00001 0.00337 0.00116
O16 0.00008 -0.00047 -0.00173
O17 -0.00007 -0.00181 -0.00712
O18 -0.00004 0.00195 -0.00168
O19 -0.00013 0.00204 0.00098
O20 0.00010 -0.01020 -0.00175
O21 -0.00001 0.00007 -0.00101
O22 0.00009 0.00284 -0.00106
O23 0.00002 0.00229 0.00199
O24 -0.00011 -0.00120 -0.00072
Na1 0.00016 -0.02221 -0.00020
Na2 0.00038 -0.02897 0.00039
Na3 -0.00016 -0.00155 -0.00066
Na4 -0.00007 -0.00727 -0.01348
Na5 -0.00003 -0.00460 0.00376
Na6 -0.00003 0.00083 -0.00045
Na7 0.00011 -0.00119 0.00097
Na8 -0.00005 0.00028 0.00130
Na9 -0.00010 -0.00117 -0.00033
Na10 0.00008 -0.00090 0.00113
Na11 0.00000 -0.00432 0.00358
Na12 -0.00008 -0.00877 -0.01301
Fe1 -0.01024 0.21989 0.01679
Fe2 0.00010 0.00102 -0.00204
Fe3 0.00059 0.04865 0.01188
Fe4 -0.00020 -0.00476 -0.00177
Fe5 0.00007 0.00060 0.00605
Fe6 -0.00007 -0.00386 -0.00556
Fe7 0.00001 -0.00114 0.00086
Fe8 -0.00027 -0.00200 0.00073
Fe9 0.00004 0.00163 0.00587
Fe10 -0.00001 -0.00059 -0.00094
Fe11 0.00080 0.04624 0.02269
Fe12 0.00022 -0.00386 0.00091
Cu1 0.00015 -0.00314 0.00108
Cu2 0.00000 0.00083 0.00058
Cu3 -0.00033 -0.00182 -0.00150
Cu4 -0.00016 0.00000 -0.00143
Cu5 -0.00017 -0.00127 -0.00086
Cu6 0.00001 0.00422 -0.00161
Cu7 0.00024 0.00086 0.00092
Cu8 -0.00005 0.00268 -0.00069
Cu9 0.00005 -0.00014 -0.00161
Cu10 -0.00004 0.00054 -0.00111
Cu11 -0.00006 -0.00091 0.00122
Cu12 -0.00013 -0.00044 -0.00078

Fe1 moved by -0.00005 -0.00381 0.01451; energy -164871.572905
O1 0.00055 0.00750 0.07441
O2 0.00006 -0.00286 -0.00370
O3 -0.00014 -0.00435 -0.00180
O4 0.00001 -0.00159 0.02297
O5 0.00006 -0.00154 -0.02107
O6 0.00005 -0.00503 0.00606
O7 0.00057 -0.00059 0.00332
O8 -0.00004 0.00853 -0.01897
O9 -0.00022 -0.03179 0.04096
O10 -0.00010 -0.00899 -0.00330
O11 0.00022 -0.00532 -0.00053
O12 0.00046 0.00180 0.06878
O13 -0.00002 0.00181 -0.01046
O14 0.00045 0.00556 0.00336
O15 0.00010 0.00169 0.00221
O16 0.00008 0.00131 -0.00857
O17 -0.00006 0.00449 -0.01439
O18 -0.00005 0.00122 -0.00361
O19 -0.00013 0.00004 -0.00054
O20 0.00016 -0.00569 -0.01868
O21 0.00000 0.00155 -0.01063
O22 0.00012 0.00371 -0.00090
O23 0.00004 0.00099 0.00162
O24 -0.00010 0.00291 -0.00916
Na1 -0.00004 -0.00485 -0.01569
Na2 0.00003 -0.01362 -0.01509
Na3 -0.00016 -0.00083 -0.00011
Na4 0.00000 0.01535 0.00692
Na5 -0.00004 -0.01040 0.00362
Na6 -0.00003 0.00440 0.00500
Na7 0.00011 -0.00477 0.00225
Na8 -0.00005 0.00104 0.00376
Na9 -0.00010 -0.00136 -0.00093
Na10 0.00008 -0.00220 0.00233
Na11 -0.00001 -0.00715 0.00251
Na12 0.00007 0.01137 0.00712
Fe1 -0.00135 0.03690 -0.29936
Fe2 0.00009 0.00758 0.00421
Fe3 0.00007 -0.00438 0.07235
Fe4 -0.00025 0.00008 -0.00700
Fe5 0.00007 -0.00688 0.02397
Fe6 -0.00009 0.00707 -0.00257
Fe7 -0.00001 -0.00475 0.01322
Fe8 -0.00041 -0.00196 -0.00035
Fe9 0.00004 -0.00332 0.01819
Fe10 -0.00002 0.00198 0.00298
Fe11 0.00030 -0.00611 0.07412
Fe12 0.00023 -0.00303 0.00231
Cu1 0.00015 -0.00109 0.00173
Cu2 0.00000 0.00286 -0.00011
Cu3 -0.00034 -0.00047 -0.00046
Cu4 -0.00016 0.00019 -0.00157
Cu5 -0.00016 0.00122 -0.00014
Cu6 0.00002 0.00421 -0.00135
Cu7 0.00024 0.00044 0.00150
Cu8 -0.00008 0.00627 0.00262
Cu9 0.00005 -0.00018 -0.00186
Cu10 -0.00004 0.00136 -0.00136
Cu11 -0.00006 -0.00137 -0.00001
Cu12 -0.00013 0.00104 -0.00003

Fe1 moved by 0.00005 0.00381 -0.01451; energy -164871.573013
O1 -0.00046 -0.00838 -0.07382
O2 0.00005 0.00440 0.00204
O3 -0.00015 0.00122 0.00135
O4 0.00013 0.00647 -0.02383
O5 0.00003 0.00300 0.01804
O6 0.00003 0.00337 -0.00461
O7 0.00054 0.00038 -0.00151
O8 -0.00005 -0.00985 0.01392
O9 0.00021 0.03024 -0.03291
O10 -0.00012 0.00779 0.00061
O11 0.00021 0.00161 -0.00235
O12 -0.00053 0.00275 -0.06416
O13 -0.00003 -0.00280 0.00990
O14 0.00044 -0.00726 -0.00276
O15 0.00003 -0.00081 0.00175
O16 0.00009 0.00231 0.01157
O17 -0.00007 -0.00556 0.01882
O18 -0.00004 0.00149 0.00165
O19 -0.00014 0.00056 0.00237
O20 0.00010 0.00942 0.02449
O21 -0.00001 -0.00006 0.01275
O22 0.00016 -0.00215 0.00295
O23 -0.00001 -0.00021 0.00390
O24 -0.00010 -0.00520 0.01208
Na1 -0.00005 0.00630 0.01482
Na2 0.00003 0.00798 0.01367
Na3 -0.00016 -0.00111 -0.00012
Na4 0.00004 -0.01554 -0.00478
Na5 -0.00004 0.00961 -0.00178
Na6 -0.00003 -0.00516 -0.00400
Na7 0.00011 0.00314 -0.00137
Na8 -0.00005 -0.00090 -0.00222
Na9 -0.00011 -0.00009 -0.00101
Na10 0.00008 0.00191 -0.00253
Na11 -0.00002 0.00772 -0.00247
Na12 0.00006 -0.01396 -0.00901
Fe1 0.00109 -0.03632 0.29373
Fe2 0.00011 -0.00311 -0.00029
Fe3 -0.00024 0.00509 -0.07412
Fe4 -0.00020 0.00345 0.00396
Fe5 0.00010 0.00385 -0.01985
Fe6 -0.00007 -0.00378 0.00365
Fe7 0.00002 0.00233 -0.01829
Fe8 -0.00027 0.00147 -0.00200
Fe9 0.00003 0.00117 -0.02135
Fe10 -0.00001 -0.00156 -0.00349
Fe11 -0.00042 0.00408 -0.07950
Fe12 0.00018 -0.00048 -0.00403
Cu1 0.00015 -0.00329 0.00083
Cu2 -0.00001 -0.00333 0.00129
Cu3 -0.00031 0.00100 -0.00084
Cu4 -0.00016 -0.00053 -0.00080
Cu5 -0.00017 -0.00185 0.00013
Cu6 0.00001 0.00193 -0.00227
Cu7 0.00024 0.00091 0.00011
Cu8 -0.00001 -0.00408 -0.00647
Cu9 0.00005 -0.00015 -0.00112
Cu10 -0.00004 0.00115 -0.00066
Cu11 -0.00007 -0.00046 0.00193
Cu12 -0.00014 -0.00012 -0.00187

Fe2 moved by 0.01500 0.00000 0.00000; energy -164871.574173
O1 0.00005 0.00017 0.00070
O2 0.01124 0.00045 -0.00067
O3 0.06468 -0.00389 -0.00300
O4 0.00007 0.00087 0.00105
O5 0.00004 0.00073 -0.00153
O6 -0.00048 -0.00078 0.00074
O7 0.00077 -0.00007 0.00090
O8 -0.00004 -0.00065 -0.00251
O9 0.00000 0.00143 0.00216
O10 0.03554 0.00048 0.00004
O11 0.00807 -0.00176 -0.00150
O12 -0.00003 0.00170 0.00193
O13 -0.00003 -0.00048 -0.00030
O14 0.00042 -0.00083 0.00029
O15 0.00006 0.00046 0.00197
O16 0.00006 0.00182 0.00148
O17 -0.00006 -0.00052 0.00218
O18 0.00004 0.00133 -0.00100
O19 -0.00041 0.00024 0.00090
O20 0.00013 0.00183 0.00292
O21 0.00004 0.00078 0.00105
O22 0.00013 0.00079 0.00102
O23 0.00001 0.00038 0.00275
O24 -0.00009 -0.00114 0.00145
Na1 -0.00005 0.00065 -0.00039
Na2 0.00003 -0.00275 -0.00077
Na3 -0.00016 -0.00098 -0.00011
Na4 -0.00145 -0.00009 0.00098
Na5 -0.00004 -0.00041 0.00093
Na6 0.00450 -0.00028 0.00048
Na7 0.00011 -0.00083 0.00044
Na8 0.00004 0.00005 0.00079
Na9 -0.00011 -0.00074 -0.00098
Na10 0.00008 -0.00015 -0.00009
Na11 -0.00001 0.00028 0.00002
Na12 0.00006 -0.00133 -0.00093
Fe1 -0.00013 -0.00049 -0.00242
Fe2 -0.13431 0.00342 0.00376
Fe3 -0.00009 0.00029 -0.00039
Fe4 -0.00025 0.00174 -0.00150
Fe5 0.00007 -0.00155 0.00207
Fe6 0.00660 0.00153 0.00054
Fe7 0.00001 -0.00122 -0.00250
Fe8 -0.00034 -0.00025 -0.00117
Fe9 0.00003 -0.00106 -0.00157
Fe10 0.00687 0.00055 -0.00062
Fe11 -0.00007 -0.00087 -0.00319
Fe12 0.00011 -0.00175 -0.00084
Cu1 0.00032 -0.00226 0.00123
Cu2 -0.00003 -0.00023 0.00059
Cu3 -0.00055 0.00028 -0.00067
Cu4 -0.00013 -0.00017 -0.00118
Cu5 -0.00133 -0.00025 -0.00001
Cu6 0.00006 0.00307 -0.00180
Cu7 0.00010 0.00068 0.00081
Cu8 -0.00006 0.00111 -0.00191
Cu9 0.00004 -0.00017 -0.00150
Cu10 0.00011 0.00127 -0.00101
Cu11 -0.00007 -0.00091 0.00095
Cu12 -0.00014 0.00046 -0.00095

Fe2 moved by -0.01500 0.00000 0.00000; energy -164871.574170
O1 0.00003 0.00016 0.00068
O2 -0.01113 0.00061 -0.00071
O3 -0.06495 -0.00313 -0.00211
O4 0.00006 0.00086 0.00104
O5 0.00004 0.00070 -0.00154
O6 0.00057 -0.00073 0.00072
O7 0.00034 -0.00006 0.00092
O8 -0.00005 -0.00066 -0.00251
O9 0.00000 0.00144 0.00216
O10 -0.03578 0.00121 0.00097
O11 -0.00764 -0.00137 -0.00179
O12 -0.00003 0.00170 0.00192
O13 -0.00002 -0.00049 -0.00029
O14 0.00048 -0.00083 0.00029
O15 0.00006 0.00046 0.00198
O16 0.00011 0.00180 0.00149
O17 -0.00007 -0.00053 0.00218
O18 -0.00013 0.00134 -0.00096
O19 0.00014 0.00029 0.00091
O20 0.00012 0.00182 0.00291
O21 -0.00005 0.00076 0.00106
O22 0.00015 0.00079 0.00102
O23 0.00002 0.00039 0.00276
O24 -0.00011 -0.00115 0.00145
Na1 -0.00005 0.00065 -0.00039
Na2 0.00003 -0.00274 -0.00076
Na3 -0.00016 -0.00098 -0.00011
Na4 0.00149 -0.00008 0.00101
Na5 -0.00004 -0.00040 0.00093
Na6 -0.00455 -0.00033 0.00048
Na7 0.00012 -0.00082 0.00044
Na8 -0.00014 0.00007 0.00078
Na9 -0.00011 -0.00074 -0.00098
Na10 0.00008 -0.00015 -0.00010
Na11 -0.00001 0.00028 0.00002
Na12 0.00006 -0.00132 -0.00092
Fe1 -0.00012 -0.00048 -0.00240
Fe2 0.13450 0.00182 0.00137
Fe3 -0.00008 0.00031 -0.00037
Fe4 -0.00020 0.00173 -0.00152
Fe5 0.00009 -0.00153 0.00206
Fe6 -0.00675 0.00126 0.00100
Fe7 0.00001 -0.00121 -0.00252
Fe8 -0.00034 -0.00025 -0.00117
Fe9 0.00004 -0.00105 -0.00157
Fe10 -0.00690 0.00033 -0.00032
Fe11 -0.00007 -0.00086 -0.00318
Fe12 0.00031 -0.00176 -0.00086
Cu1 -0.00001 -0.00219 0.00128
Cu2 0.00001 -0.00023 0.00059
Cu3 -0.00010 0.00027 -0.00067
Cu4 -0.00018 -0.00018 -0.00119
Cu5 0.00100 -0.00027 0.00004
Cu6 -0.00004 0.00307 -0.00180
Cu7 0.00038 0.00068 0.00081
Cu8 -0.00003 0.00111 -0.00191
Cu9 0.00007 -0.00017 -0.00150
Cu10 -0.00020 0.00126 -0.00101
Cu11 -0.00005 -0.00091 0.00095
Cu12 -0.00013 0.00045 -0.00095

Fe2 moved by -0.00146 0.01493 -0.00001; energy -164871.573372
O1 0.00004 -0.00217 -0.00469
O2 -0.00110 0.05928 -0.00469
O3 -0.00642 0.05771 0.02341
O4 0.00006 -0.00265 -0.00262
O5 0.00004 -0.01001 -0.00559
O6 0.00007 0.01044 -0.00169
O7 0.00053 0.00361 0.00547
O8 -0.00005 -0.00567 -0.00310
O9 0.00000 0.00160 -0.00037
O10 -0.00433 0.06955 0.00521
O11 -0.00073 0.05269 -0.02930
O12 -0.00003 -0.00006 -0.00104
O13 -0.00003 -0.00334 0.00259
O14 0.00047 0.00037 0.00104
O15 0.00009 0.00155 0.00344
O16 0.00008 -0.00285 0.00262
O17 -0.00007 -0.00154 0.00228
O18 -0.00006 0.00446 0.00914
O19 -0.00011 0.01617 0.00629
O20 0.00013 -0.00033 0.00133
O21 -0.00002 -0.00749 0.00391
O22 0.00022 0.00103 0.00372
O23 0.00001 0.00416 0.00506
O24 -0.00011 -0.00521 0.00385
Na1 -0.00005 -0.00028 0.00151
Na2 0.00003 -0.00073 0.00020
Na3 -0.00016 -0.00147 -0.00086
Na4 0.00016 0.00779 0.01646
Na5 -0.00004 0.00223 0.00154
Na6 -0.00046 0.03043 -0.00143
Na7 0.00011 0.00151 0.00041
Na8 -0.00006 0.00501 -0.00432
Na9 -0.00010 -0.00187 -0.00146
Na10 0.00008 0.00074 -0.00145
Na11 -0.00001 0.00028 -0.00025
Na12 0.00006 -0.00009 -0.00019
Fe1 -0.00012 0.00072 0.00342
Fe2 0.01391 -0.23646 0.01273
Fe3 -0.00008 0.00626 0.00595
Fe4 -0.00018 -0.00182 -0.00345
Fe5 0.00009 0.00649 0.00019
Fe6 -0.00055 -0.04640 -0.01020
Fe7 0.00002 0.00400 -0.00853
Fe8 -0.00054 -0.00114 -0.00306
Fe9 0.00005 0.00189 -0.00286
Fe10 -0.00056 -0.04948 -0.02440
Fe11 -0.00006 -0.00003 -0.00073
Fe12 0.00024 -0.00639 -0.00745
Cu1 0.00013 0.01249 0.00660
Cu2 -0.00001 -0.00055 0.00083
Cu3 -0.00036 0.00373 -0.00322
Cu4 -0.00016 -0.00103 -0.00126
Cu5 0.00000 0.01998 0.00156
Cu6 0.00001 0.00490 -0.00152
Cu7 0.00025 0.00028 0.00128
Cu8 -0.00005 0.00185 -0.00105
Cu9 0.00006 -0.00004 -0.00194
Cu10 -0.00007 -0.00151 0.00110
Cu11 -0.00006 -0.00075 0.00076
Cu12 -0.00013 -0.00182 -0.00107

Fe2 moved by 0.00146 -0.01493 0.00001; energy -164871.573408
O1 0.00004 0.00255 0.00606
O2 0.00123 -0.05513 0.00017
O3 0.00695 -0.06076 -0.02540
O4 0.00007 0.00439 0.00468
O5 0.00004 0.01136 0.00243
O6 0.00000 -0.01203 0.00324
O7 0.00058 -0.00392 -0.00358
O8 -0.00004 0.00433 -0.00193
O9 0.00000 0.00129 0.00470
O10 0.00350 -0.07053 -0.00665
O11 0.00111 -0.05937 0.03011
O12 -0.00003 0.00347 0.00490
O13 -0.00002 0.00238 -0.00314
O14 0.00042 -0.00203 -0.00042
O15 0.00004 -0.00068 0.00053
O16 0.00009 0.00647 0.00037
O17 -0.00006 0.00051 0.00211
O18 -0.00003 -0.00168 -0.01120
O19 -0.00015 -0.01566 -0.00456
O20 0.00012 0.00398 0.00450
O21 0.00001 0.00896 -0.00177
O22 0.00006 0.00056 -0.00169
O23 0.00002 -0.00343 0.00044
O24 -0.00010 0.00290 -0.00093
Na1 -0.00005 0.00155 -0.00232
Na2 0.00003 -0.00477 -0.00174
Na3 -0.00016 -0.00045 0.00064
Na4 -0.00011 -0.00795 -0.01420
Na5 -0.00004 -0.00304 0.00032
Na6 0.00037 -0.03064 0.00235
Na7 0.00011 -0.00315 0.00047
Na8 -0.00004 -0.00487 0.00581
Na9 -0.00011 0.00042 -0.00050
Na10 0.00008 -0.00106 0.00125
Na11 -0.00001 0.00026 0.00028
Na12 0.00006 -0.00257 -0.00166
Fe1 -0.00013 -0.00173 -0.00823
Fe2 -0.01388 0.24054 -0.00948
Fe3 -0.00009 -0.00565 -0.00663
Fe4 -0.00027 0.00535 0.00036
Fe5 0.00008 -0.00950 0.00394
Fe6 0.00041 0.05012 0.01091
Fe7 0.00000 -0.00641 0.00345
Fe8 -0.00014 0.00064 0.00071
Fe9 0.00002 -0.00402 -0.00030
Fe10 0.00052 0.04954 0.02431
Fe11 -0.00007 -0.00171 -0.00565
Fe12 0.00018 0.00292 0.00580
Cu1 0.00019 -0.01678 -0.00405
Cu2 -0.00001 0.00008 0.00035
Cu3 -0.00029 -0.00314 0.00194
Cu4 -0.00015 0.00068 -0.00110
Cu5 -0.00033 -0.02078 -0.00153
Cu6 0.00002 0.00124 -0.00209
Cu7 0.00023 0.00106 0.00032
Cu8 -0.00003 0.00036 -0.00278
Cu9 0.00005 -0.00031 -0.00106
Cu10 -0.00002 0.00412 -0.00309
Cu11 -0.00006 -0.00108 0.00115
Cu12 -0.00014 0.00278 -0.00081

Fe2 moved by -0.00005 -0.00381 0.01451; energy -164871.572782
O1 0.00004 -0.00605 -0.00061
O2 0.00010 -0.03583 0.03772
O3 -0.00070 -0.00471 0.06008
O4 0.00006 -0.00138 0.00226
O5 0.00004 -0.00316 0.00438
O6 0.00006 0.00057 -0.01497
O7 0.00050 0.01151 -0.00911
O8 -0.00005 -0.00126 0.00025
O9 0.00000 -0.00073 -0.00041
O10 -0.00065 0.00767 0.06306
O11 0.00036 -0.02795 0.05929
O12 -0.00003 -0.00013 0.00066
O13 -0.00001 0.00322 -0.00233
O14 0.00030 0.00076 -0.00740
O15 -0.00026 0.00477 -0.00483
O16 0.00009 0.00456 0.00067
O17 -0.00006 0.00015 -0.00003
O18 -0.00007 0.00328 -0.01673
O19 -0.00013 -0.01492 -0.01731
O20 0.00013 0.00150 0.00160
O21 0.00000 0.00911 0.00299
O22 -0.00011 0.00336 -0.00744
O23 -0.00001 -0.00270 -0.00354
O24 -0.00010 0.00104 0.00151
Na1 -0.00005 0.00384 0.00351
Na2 0.00003 -0.00154 -0.00075
Na3 -0.00015 -0.00388 0.00049
Na4 0.00001 0.01386 0.00790
Na5 -0.00004 -0.00024 0.00091
Na6 -0.00004 -0.00966 -0.01610
Na7 0.00011 -0.00126 0.00044
Na8 -0.00005 -0.00746 0.00452
Na9 -0.00010 -0.00107 0.00033
Na10 0.00008 -0.00257 0.00209
Na11 -0.00002 0.00021 0.00292
Na12 0.00006 -0.00042 -0.00066
Fe1 -0.00012 0.00307 -0.00064
Fe2 0.00152 0.07412 -0.32180
Fe3 -0.00008 0.00468 -0.00419
Fe4 -0.00019 -0.00622 0.01277
Fe5 0.00008 -0.00442 -0.00427
Fe6 -0.00032 -0.01504 0.07108
Fe7 0.00000 -0.00550 0.00014
Fe8 0.00040 -0.00091 0.00642
Fe9 0.00003 -0.00289 0.00120
Fe10 -0.00026 0.00865 0.07785
Fe11 -0.00006 -0.00014 0.00005
Fe12 0.00023 -0.00114 0.01463
Cu1 0.00019 0.01416 0.00476
Cu2 0.00000 -0.00081 0.00036
Cu3 -0.00024 -0.00941 -0.00010
Cu4 -0.00015 0.00079 -0.00005
Cu5 -0.00030 -0.01965 -0.01067
Cu6 0.00001 0.00239 -0.00240
Cu7 0.00024 0.00054 -0.00014
Cu8 -0.00004 0.00205 -0.00247
Cu9 0.00005 -0.00078 -0.00067
Cu10 -0.00005 0.01140 0.00118
Cu11 -0.00006 -0.00099 0.00079
Cu12 -0.00014 0.00356 0.00091

Fe2 moved by 0.00005 0.00381 -0.01451; energy -164871.572616
O1 0.00004 0.00638 0.00202
O2 -0.00001 0.04209 -0.04383
O3 0.00045 0.00028 -0.06100
O4 0.00007 0.00314 -0.00016
O5 0.00005 0.00465 -0.00747
O6 0.00002 -0.00218 0.01631
O7 0.00062 -0.01158 0.01098
O8 -0.00004 -0.00005 -0.00528
O9 0.00000 0.00358 0.00471
O10 0.00040 -0.00788 -0.06491
O11 0.00010 0.01878 -0.05752
O12 -0.00003 0.00355 0.00320
O13 -0.00003 -0.00422 0.00175
O14 0.00059 -0.00242 0.00796
O15 0.00039 -0.00383 0.00877
O16 0.00008 -0.00098 0.00230
O17 -0.00007 -0.00122 0.00439
O18 -0.00002 -0.00057 0.01480
O19 -0.00014 0.01559 0.01926
O20 0.00013 0.00212 0.00420
O21 -0.00001 -0.00764 -0.00090
O22 0.00039 -0.00179 0.00947
O23 0.00004 0.00353 0.00906
O24 -0.00010 -0.00335 0.00139
Na1 -0.00004 -0.00250 -0.00428
Na2 0.00003 -0.00396 -0.00080
Na3 -0.00016 0.00192 -0.00072
Na4 0.00003 -0.01386 -0.00588
Na5 -0.00004 -0.00057 0.00094
Na6 -0.00001 0.00877 0.01725
Na7 0.00011 -0.00037 0.00045
Na8 -0.00005 0.00767 -0.00300
Na9 -0.00011 -0.00041 -0.00227
Na10 0.00007 0.00229 -0.00228
Na11 -0.00001 0.00036 -0.00286
Na12 0.00006 -0.00224 -0.00117
Fe1 -0.00013 -0.00404 -0.00420
Fe2 -0.00135 -0.06890 0.32510
Fe3 -0.00009 -0.00411 0.00340
Fe4 -0.00026 0.00964 -0.01574
Fe5 0.00008 0.00137 0.00845
Fe6 0.00014 0.01810 -0.06884
Fe7 0.00002 0.00311 -0.00517
Fe8 -0.00107 0.00040 -0.00875
Fe9 0.00004 0.00080 -0.00433
Fe10 0.00024 -0.00812 -0.07962
Fe11 -0.00007 -0.00158 -0.00639
Fe12 0.00019 -0.00237 -0.01640
Cu1 0.00012 -0.01834 -0.00214
Cu2 -0.00002 0.00035 0.00084
Cu3 -0.00041 0.00998 -0.00128
Cu4 -0.00016 -0.00116 -0.00232
Cu5 -0.00003 0.01910 0.01060
Cu6 0.00001 0.00376 -0.00120
Cu7 0.00024 0.00080 0.00174
Cu8 -0.00004 0.00017 -0.00135
Cu9 0.00006 0.00043 -0.00233
Cu10 -0.00004 -0.00892 -0.00316
Cu11 -0.00006 -0.00084 0.00113
Cu12 -0.00013 -0.00267 -0.00279

Fe3 moved by 0.01500 0.00000 0.00000; energy -164871.574336
O1 0.01188 0.00047 0.00055
O2 0.00006 0.00077 -0.00083
O3 -0.00014 -0.00156 -0.00022
O4 0.02433 0.00260 0.00305
O5 0.04774 -0.00073 -0.00327
O6 0.00006 -0.00081 0.00073
O7 0.00056 -0.00010 0.00091
O8 0.01227 -0.00079 -0.00245
O9 0.00022 0.00145 0.00219
O10 -0.00010 -0.00060 -0.00134
O11 0.00022 -0.00184 -0.00144
O12 -0.00043 0.00176 0.00193
O13 -0.00002 -0.00049 -0.00028
O14 0.00045 -0.00084 0.00030
O15 0.00006 0.00045 0.00198
O16 0.00007 0.00181 0.00150
O17 -0.00007 -0.00053 0.00220
O18 -0.00005 0.00136 -0.00098
O19 -0.00013 0.00030 0.00091
O20 0.00013 0.00183 0.00293
O21 -0.00032 0.00073 0.00105
O22 0.00014 0.00079 0.00103
O23 0.00002 0.00039 0.00276
O24 0.00007 -0.00117 0.00147
Na1 0.00006 0.00068 -0.00041
Na2 -0.00163 -0.00279 -0.00080
Na3 -0.00016 -0.00098 -0.00011
Na4 0.00344 -0.00008 0.00106
Na5 0.00402 -0.00038 0.00091
Na6 -0.00121 -0.00035 0.00053
Na7 0.00024 -0.00083 0.00045
Na8 -0.00005 0.00007 0.00077
Na9 -0.00011 -0.00073 -0.00098
Na10 0.00008 -0.00015 -0.00010
Na11 -0.00001 0.00028 0.00002
Na12 0.00006 -0.00133 -0.00092
Fe1 0.00582 -0.00082 -0.00206
Fe2 0.00009 0.00222 0.00196
Fe3 -0.11243 0.00003 -0.00084
Fe4 -0.00022 0.00175 -0.00152
Fe5 0.00605 -0.00137 0.00196
Fe6 -0.00009 0.00163 0.00053
Fe7 -0.00012 -0.00121 -0.00253
Fe8 -0.00034 -0.00025 -0.00118
Fe9 0.00004 -0.00105 -0.00158
Fe10 -0.00001 0.00021 -0.00025
Fe11 -0.00020 -0.00087 -0.00321
Fe12 0.00021 -0.00175 -0.00086
Cu1 0.00015 -0.00219 0.00128
Cu2 -0.00001 -0.00024 0.00059
Cu3 -0.00032 0.00027 -0.00066
Cu4 -0.00015 -0.00017 -0.00118
Cu5 -0.00017 -0.00032 0.00000
Cu6 0.00001 0.00307 -0.00181
Cu7 0.00024 0.00067 0.00080
Cu8 -0.00004 0.00111 -0.00191
Cu9 0.00005 -0.00018 -0.00150
Cu10 -0.00004 0.00126 -0.00101
Cu11 -0.00006 -0.00091 0.00096
Cu12 -0.00014 0.00046 -0.00095

Fe3 moved by -0.01500 0.00000 0.00000; energy -164871.574339
O1 -0.01180 0.00027 0.00061
O2 0.00005 0.00078 -0.00082
O3 -0.00015 -0.00156 -0.00022
O4 -0.02417 0.00168 0.00193
O5 -0.04766 -0.00132 -0.00398
O6 0.00002 -0.00079 0.00073
O7 0.00055 -0.00009 0.00091
O8 -0.01235 -0.00092 -0.00241
O9 -0.00022 0.00144 0.00216
O10 -0.00011 -0.00058 -0.00134
O11 0.00021 -0.00183 -0.00143
O12 0.00036 0.00172 0.00194
O13 -0.00003 -0.00049 -0.00028
O14 0.00045 -0.00084 0.00029
O15 0.00006 0.00046 0.00198
O16 0.00010 0.00180 0.00149
O17 -0.00006 -0.00053 0.00219
O18 -0.00005 0.00136 -0.00097
O19 -0.00014 0.00030 0.00092
O20 0.00012 0.00182 0.00292
O21 0.00031 0.00071 0.00106
O22 0.00014 0.00079 0.00102
O23 0.00002 0.00039 0.00276
O24 -0.00027 -0.00118 0.00145
Na1 -0.00016 0.00066 -0.00040
Na2 0.00169 -0.00277 -0.00080
Na3 -0.00016 -0.00098 -0.00011
Na4 -0.00339 -0.00014 0.00106
Na5 -0.00410 -0.00031 0.00090
Na6 0.00115 -0.00035 0.00052
Na7 -0.00002 -0.00083 0.00046
Na8 -0.00005 0.00007 0.00077
Na9 -0.00011 -0.00074 -0.00098
Na10 0.00008 -0.00015 -0.00010
Na11 -0.00001 0.00028 0.00002
Na12 0.00006 -0.00133 -0.00092
Fe1 -0.00607 -0.00059 -0.00238
Fe2 0.00010 0.00221 0.00195
Fe3 0.11222 0.00151 0.00148
Fe4 -0.00023 0.00174 -0.00151
Fe5 -0.00588 -0.00122 0.00170
Fe6 -0.00007 0.00161 0.00053
Fe7 0.00014 -0.00120 -0.00252
Fe8 -0.00034 -0.00025 -0.00117
Fe9 0.00003 -0.00105 -0.00158
Fe10 -0.00001 0.00021 -0.00026
Fe11 0.00007 -0.00086 -0.00319
Fe12 0.00021 -0.00176 -0.00086
Cu1 0.00015 -0.00219 0.00128
Cu2 -0.00001 -0.00023 0.00059
Cu3 -0.00033 0.00026 -0.00066
Cu4 -0.00016 -0.00017 -0.00118
Cu5 -0.00016 -0.00032 -0.00001
Cu6 0.00001 0.00307 -0.00180
Cu7 0.00024 0.00067 0.00080
Cu8 -0.00004 0.00111 -0.00191
Cu9 0.00005 -0.00017 -0.00150
Cu10 -0.00004 0.00126 -0.00101
Cu11 -0.00006 -0.00091 0.00096
Cu12 -0.00014 0.00045 -0.00095

Fe3 moved by -0.00146 0.01493 -0.00001; energy -164871.573443
O1 -0.00106 0.05250 -0.00004
O2 0.00005 -0.00132 -0.00521
O3 -0.00014 -0.00523 -0.00310
O4 -0.00203 0.06854 0.00469
O5 -0.00395 0.07668 0.00933
O6 0.00005 -0.00776 0.00158
O7 0.00056 -0.00378 0.00088
O8 -0.00120 0.05016 -0.00492
O9 0.00000 0.00265 0.01145
O10 -0.00009 -0.01132 -0.00561
O11 0.00022 -0.00660 -0.00287
O12 0.00001 0.01327 0.00458
O13 -0.00002 0.00014 0.00205
O14 0.00047 -0.00274 0.00148
O15 0.00012 -0.00130 0.00279
O16 0.00009 0.00212 0.00362
O17 -0.00006 -0.00076 0.00536
O18 -0.00005 0.00156 -0.00172
O19 -0.00013 -0.00168 -0.00057
O20 0.00012 0.00346 0.00683
O21 0.00003 0.01069 0.00063
O22 0.00016 0.00029 0.00184
O23 0.00003 -0.00087 0.00288
O24 -0.00011 0.00123 0.00798
Na1 -0.00006 0.00532 -0.00402
Na2 0.00018 0.00533 0.01266
Na3 -0.00016 -0.00039 -0.00001
Na4 -0.00028 0.02622 -0.00057
Na5 -0.00049 0.02733 -0.00262
Na6 0.00008 0.00702 0.01485
Na7 0.00010 0.00322 -0.00249
Na8 -0.00005 -0.00109 0.00162
Na9 -0.00011 -0.00011 -0.00110
Na10 0.00008 -0.00037 -0.00068
Na11 -0.00001 0.00101 -0.00123
Na12 0.00006 -0.00268 -0.00122
Fe1 -0.00081 -0.04883 -0.02024
Fe2 0.00009 0.00816 0.00800
Fe3 0.01004 -0.23318 -0.01003
Fe4 -0.00025 0.00557 -0.00352
Fe5 -0.00057 -0.05106 -0.00661
Fe6 -0.00010 0.00924 0.00049
Fe7 0.00002 -0.00326 -0.00673
Fe8 -0.00040 0.00046 -0.00219
Fe9 0.00003 -0.00097 -0.00557
Fe10 -0.00002 0.00181 0.00334
Fe11 -0.00007 -0.00288 -0.01095
Fe12 0.00020 -0.00076 -0.00075
Cu1 0.00016 -0.00070 0.00148
Cu2 -0.00002 -0.00293 0.00078
Cu3 -0.00032 0.00244 -0.00023
Cu4 -0.00016 -0.00108 -0.00093
Cu5 -0.00016 0.00098 0.00101
Cu6 0.00001 0.00295 -0.00202
Cu7 0.00024 0.00067 0.00050
Cu8 -0.00003 0.00034 -0.00284
Cu9 0.00005 -0.00027 -0.00132
Cu10 -0.00004 0.00237 -0.00071
Cu11 -0.00006 -0.00084 0.00109
Cu12 -0.00014 0.00102 -0.00099

Fe3 moved by 0.00146 -0.01493 0.00001; energy -164871.573418
O1 0.00111 -0.05449 0.00390
O2 0.00005 0.00282 0.00358
O3 -0.00015 0.00212 0.00269
O4 0.00165 -0.06637 -0.00136
O5 0.00475 -0.07550 -0.01377
O6 0.00004 0.00622 -0.00014
O7 0.00055 0.00362 0.00093
O8 0.00113 -0.04929 -0.00246
O9 0.00000 0.00014 -0.00703
O10 -0.00012 0.01025 0.00301
O11 0.00021 0.00296 0.00001
O12 -0.00007 -0.00985 -0.00066
O13 -0.00002 -0.00112 -0.00266
O14 0.00043 0.00106 -0.00091
O15 0.00001 0.00222 0.00116
O16 0.00008 0.00154 -0.00066
O17 -0.00007 -0.00030 -0.00096
O18 -0.00004 0.00113 -0.00024
O19 -0.00014 0.00226 0.00240
O20 0.00013 0.00022 -0.00095
O21 -0.00004 -0.00921 0.00141
O22 0.00012 0.00127 0.00020
O23 0.00001 0.00164 0.00264
O24 -0.00010 -0.00344 -0.00518
Na1 -0.00004 -0.00400 0.00329
Na2 -0.00012 -0.01081 -0.01399
Na3 -0.00016 -0.00157 -0.00022
Na4 0.00035 -0.02682 0.00274
Na5 0.00038 -0.02764 0.00433
Na6 -0.00014 -0.00776 -0.01406
Na7 0.00013 -0.00488 0.00335
Na8 -0.00005 0.00127 -0.00005
Na9 -0.00010 -0.00136 -0.00085
Na10 0.00008 0.00009 0.00049
Na11 -0.00001 -0.00043 0.00128
Na12 0.00006 0.00000 -0.00065
Fe1 0.00058 0.04825 0.01517
Fe2 0.00011 -0.00374 -0.00418
Fe3 -0.01041 0.23361 0.00917
Fe4 -0.00020 -0.00209 0.00053
Fe5 0.00073 0.04765 0.01107
Fe6 -0.00007 -0.00607 0.00058
Fe7 0.00000 0.00082 0.00179
Fe8 -0.00027 -0.00096 -0.00014
Fe9 0.00004 -0.00116 0.00242
Fe10 -0.00001 -0.00136 -0.00386
Fe11 -0.00007 0.00115 0.00448
Fe12 0.00021 -0.00273 -0.00098
Cu1 0.00015 -0.00369 0.00107
Cu2 0.00000 0.00242 0.00041
Cu3 -0.00033 -0.00191 -0.00108
Cu4 -0.00016 0.00074 -0.00143
Cu5 -0.00017 -0.00164 -0.00103
Cu6 0.00001 0.00317 -0.00159
Cu7 0.00024 0.00069 0.00111
Cu8 -0.00005 0.00185 -0.00100
Cu9 0.00005 -0.00007 -0.00167
Cu10 -0.00004 0.00015 -0.00130
Cu11 -0.00006 -0.00099 0.00082
Cu12 -0.00014 -0.00011 -0.00091

Fe3 moved by -0.00005 -0.00381 0.01451; energy -164871.572844
O1 -0.00010 -0.03216 0.04305
O2 0.00006 -0.00697 -0.00225
O3 -0.00014 -0.00378 0.00048
O4 0.00041 -0.00335 0.06585
O5 0.00015 0.00749 0.07315
O6 0.00003 0.00732 0.00384
O7 0.00056 0.00206 0.00219
O8 -0.00012 -0.01815 0.03191
O9 0.00000 0.00752 -0.01685
O10 -0.00010 -0.00452 0.00501
O11 0.00022 -0.00170 0.00140
O12 -0.00002 -0.00549 -0.01805
O13 -0.00002 0.00158 -0.01312
O14 0.00041 0.00288 -0.00055
O15 0.00001 0.00171 0.00079
O16 0.00009 0.00765 -0.00818
O17 -0.00006 0.00284 -0.00863
O18 -0.00005 -0.00179 -0.00388
O19 -0.00013 -0.00234 -0.00029
O20 0.00013 0.00080 -0.00932
O21 0.00001 -0.00234 -0.01874
O22 0.00005 0.00120 -0.00165
O23 0.00001 -0.00013 0.00134
O24 -0.00010 0.00705 -0.01731
Na1 -0.00004 -0.00811 0.00228
Na2 0.00003 0.01220 0.00550
Na3 -0.00016 -0.00201 -0.00022
Na4 0.00002 -0.00879 -0.01575
Na5 -0.00004 -0.01296 -0.01367
Na6 -0.00003 0.01433 0.00607
Na7 0.00011 -0.01066 0.00421
Na8 -0.00004 0.00448 0.00520
Na9 -0.00011 -0.00124 -0.00090
Na10 0.00009 0.00024 0.00291
Na11 -0.00002 -0.00251 0.00263
Na12 0.00007 0.00355 0.00304
Fe1 0.00006 0.00013 0.07277
Fe2 0.00009 0.00683 -0.00178
Fe3 -0.00062 0.05046 -0.30930
Fe4 -0.00022 -0.00245 -0.00078
Fe5 0.00018 -0.00141 0.07654
Fe6 -0.00008 -0.00119 -0.00641
Fe7 -0.00001 -0.00771 0.02177
Fe8 -0.00018 -0.00089 0.00104
Fe9 0.00002 -0.00583 0.01402
Fe10 -0.00002 0.00492 0.00210
Fe11 -0.00006 -0.00476 0.01967
Fe12 0.00021 -0.00048 0.00221
Cu1 0.00015 -0.00128 0.00175
Cu2 0.00000 0.00069 0.00175
Cu3 -0.00033 -0.00035 -0.00140
Cu4 -0.00016 0.00212 -0.00134
Cu5 -0.00017 -0.00086 -0.00003
Cu6 0.00002 0.00080 -0.00197
Cu7 0.00024 0.00067 0.00120
Cu8 -0.00006 0.00267 -0.00007
Cu9 0.00006 0.00007 -0.00156
Cu10 -0.00004 0.00197 -0.00132
Cu11 -0.00006 -0.00122 0.00040
Cu12 -0.00014 0.00121 -0.00066

Fe3 moved by 0.00005 0.00381 -0.01451; energy -164871.572848
O1 0.00017 0.02810 -0.03738
O2 0.00005 0.00851 0.00056
O3 -0.00015 0.00064 -0.00093
O4 -0.00029 0.00607 -0.06305
O5 -0.00004 -0.00715 -0.07685
O6 0.00005 -0.00891 -0.00235
O7 0.00055 -0.00224 -0.00036
O8 0.00004 0.02100 -0.04105
O9 0.00001 -0.00465 0.02116
O10 -0.00011 0.00324 -0.00767
O11 0.00021 -0.00201 -0.00425
O12 -0.00004 0.00890 0.02184
O13 -0.00003 -0.00258 0.01257
O14 0.00048 -0.00455 0.00115
O15 0.00012 -0.00081 0.00317
O16 0.00008 -0.00406 0.01118
O17 -0.00007 -0.00390 0.01301
O18 -0.00004 0.00453 0.00192
O19 -0.00014 0.00295 0.00211
O20 0.00012 0.00286 0.01515
O21 -0.00002 0.00387 0.02094
O22 0.00023 0.00039 0.00369
O23 0.00002 0.00092 0.00417
O24 -0.00011 -0.00937 0.02024
Na1 -0.00005 0.00940 -0.00306
Na2 0.00003 -0.01763 -0.00710
Na3 -0.00016 0.00007 -0.00001
Na4 0.00003 0.00880 0.01770
Na5 -0.00003 0.01202 0.01567
Na6 -0.00003 -0.01516 -0.00499
Na7 0.00012 0.00905 -0.00334
Na8 -0.00006 -0.00436 -0.00366
Na9 -0.00011 -0.00022 -0.00104
Na10 0.00007 -0.00054 -0.00311
Na11 -0.00001 0.00306 -0.00259
Na12 0.00006 -0.00620 -0.00487
Fe1 -0.00031 -0.00126 -0.07654
Fe2 0.00010 -0.00234 0.00570
Fe3 0.00042 -0.04938 0.30825
Fe4 -0.00023 0.00595 -0.00226
Fe5 -0.00001 -0.00158 -0.07347
Fe6 -0.00009 0.00446 0.00741
Fe7 0.00003 0.00534 -0.02690
Fe8 -0.00049 0.00039 -0.00338
Fe9 0.00005 0.00373 -0.01719
Fe10 0.00000 -0.00450 -0.00258
Fe11 -0.00008 0.00301 -0.02601
Fe12 0.00021 -0.00304 -0.00392
Cu1 0.00015 -0.00310 0.00080
Cu2 -0.00001 -0.00115 -0.00058
Cu3 -0.00032 0.00088 0.00009
Cu4 -0.00016 -0.00247 -0.00104
Cu5 -0.00016 0.00024 0.00001
Cu6 0.00001 0.00535 -0.00163
Cu7 0.00024 0.00068 0.00041
Cu8 -0.00002 -0.00045 -0.00376
Cu9 0.00005 -0.00041 -0.00143
Cu10 -0.00004 0.00055 -0.00069
Cu11 -0.00007 -0.00061 0.00151
Cu12 -0.00014 -0.00030 -0.00123

Fe4 moved by 0.01500 0.00000 0.00000; energy -164871.574219
O1 0.00006 0.00023 0.00072
O2 0.00007 0.00075 -0.00082
O3 -0.00014 -0.00163 -0.00024
O4 0.00007 0.00089 0.00105
O5 0.00004 0.00075 -0.00155
O6 0.00718 -0.00032 0.00004
O7 0.03104 -0.00043 0.00061
O8 -0.00004 -0.00064 -0.00251
O9 0.00000 0.00142 0.00219
O10 0.00033 -0.00063 -0.00142
O11 0.00033 -0.00198 -0.00148
O12 -0.00003 0.00171 0.00195
O13 -0.00002 -0.00043 -0.00027
O14 0.06041 -0.00046 0.00207
O15 0.01120 0.00093 0.00250
O16 0.00008 0.00185 0.00148
O17 -0.00005 -0.00050 0.00216
O18 -0.00005 0.00130 -0.00088
O19 -0.00012 0.00019 0.00095
O20 0.00013 0.00184 0.00292
O21 -0.00001 0.00077 0.00105
O22 -0.00012 0.00129 0.00158
O23 0.00030 0.00000 0.00269
O24 -0.00010 -0.00113 0.00145
Na1 0.00238 0.00078 -0.00048
Na2 0.00003 -0.00274 -0.00076
Na3 0.00382 -0.00029 -0.00025
Na4 0.00010 -0.00011 0.00105
Na5 -0.00003 -0.00042 0.00092
Na6 -0.00002 -0.00039 0.00051
Na7 0.00011 -0.00083 0.00044
Na8 -0.00005 0.00005 0.00075
Na9 -0.00003 -0.00068 -0.00085
Na10 0.00007 -0.00021 -0.00009
Na11 -0.00169 0.00020 -0.00002
Na12 0.00006 -0.00132 -0.00093
Fe1 -0.00012 -0.00051 -0.00246
Fe2 0.00008 0.00228 0.00201
Fe3 -0.00009 0.00026 -0.00038
Fe4 -0.12800 0.00192 -0.00887
Fe5 0.00008 -0.00155 0.00208
Fe6 0.00715 0.00210 0.00036
Fe7 0.00001 -0.00125 -0.00252
Fe8 0.00677 -0.00284 0.00513
Fe9 0.00003 -0.00110 -0.00156
Fe10 -0.00001 0.00028 -0.00030
Fe11 -0.00007 -0.00086 -0.00319
Fe12 0.00024 -0.00147 -0.00126
Cu1 0.00016 -0.00216 0.00128
Cu2 -0.00007 -0.00023 0.00059
Cu3 -0.00113 0.00020 -0.00075
Cu4 -0.00011 -0.00018 -0.00118
Cu5 -0.00020 -0.00028 0.00001
Cu6 0.00001 0.00306 -0.00180
Cu7 0.00025 0.00067 0.00080
Cu8 -0.00004 0.00111 -0.00192
Cu9 0.00006 -0.00018 -0.00149
Cu10 -0.00004 0.00130 -0.00100
Cu11 -0.00006 -0.00091 0.00096
Cu12 -0.00013 0.00051 -0.00097

Fe4 moved by -0.01500 0.00000 0.00000; energy -164871.574223
O1 0.00001 0.00014 0.00069
O2 0.00004 0.00078 -0.00085
O3 -0.00015 -0.00151 -0.00022
O4 0.00006 0.00084 0.00104
O5 0.00004 0.00071 -0.00155
O6 -0.00715 -0.00132 0.00152
O7 -0.02996 -0.00179 -0.00222
O8 -0.00004 -0.00068 -0.00253
O9 0.00000 0.00142 0.00215
O10 -0.00055 -0.00059 -0.00128
O11 0.00010 -0.00174 -0.00140
O12 -0.00003 0.00169 0.00192
O13 -0.00002 -0.00055 -0.00031
O14 -0.05961 0.00308 0.00332
O15 -0.01103 0.00035 0.00152
O16 0.00008 0.00176 0.00148
O17 -0.00008 -0.00058 0.00219
O18 -0.00004 0.00142 -0.00109
O19 -0.00015 0.00040 0.00088
O20 0.00013 0.00179 0.00290
O21 -0.00001 0.00074 0.00104
O22 0.00039 0.00033 0.00035
O23 -0.00027 0.00079 0.00290
O24 -0.00010 -0.00117 0.00144
Na1 -0.00248 0.00062 -0.00036
Na2 0.00003 -0.00276 -0.00078
Na3 -0.00412 -0.00176 0.00007
Na4 -0.00005 -0.00003 0.00102
Na5 -0.00004 -0.00039 0.00093
Na6 -0.00003 -0.00036 0.00050
Na7 0.00012 -0.00081 0.00045
Na8 -0.00005 0.00009 0.00080
Na9 -0.00018 -0.00075 -0.00115
Na10 0.00008 -0.00010 -0.00010
Na11 0.00167 0.00030 0.00003
Na12 0.00006 -0.00134 -0.00091
Fe1 -0.00012 -0.00047 -0.00240
Fe2 0.00012 0.00219 0.00192
Fe3 -0.00009 0.00032 -0.00037
Fe4 0.12771 -0.00057 0.00435
Fe5 0.00008 -0.00151 0.00209
Fe6 -0.00732 0.00131 0.00058
Fe7 0.00001 -0.00117 -0.00251
Fe8 -0.00747 0.00187 -0.00719
Fe9 0.00004 -0.00100 -0.00157
Fe10 -0.00001 0.00015 -0.00020
Fe11 -0.00007 -0.00084 -0.00318
Fe12 0.00017 -0.00207 -0.00045
Cu1 0.00015 -0.00221 0.00127
Cu2 0.00005 -0.00023 0.00059
Cu3 0.00048 0.00032 -0.00061
Cu4 -0.00020 -0.00017 -0.00119
Cu5 -0.00013 -0.00034 -0.00002
Cu6 0.00001 0.00309 -0.00181
Cu7 0.00024 0.00069 0.00081
Cu8 -0.00004 0.00112 -0.00190
Cu9 0.00005 -0.00017 -0.00150
Cu10 -0.00004 0.00122 -0.00101
Cu11 -0.00006 -0.00092 0.00095
Cu12 -0.00015 0.00041 -0.00093

Fe4 moved by -0.00146 0.01493 -0.00001; energy -164871.573487
O1 0.00003 -0.00674 0.00200
O2 0.00005 0.00127 0.00299
O3 -0.00015 0.00149 0.00385
O4 0.00006 -0.00287 0.00187
O5 0.00004 -0.00135 0.00058
O6 -0.00065 0.02774 0.02298
O7 -0.00138 0.05206 0.00358
O8 -0.00005 -0.00265 -0.00123
O9 0.00000 -0.00819 -0.00240
O10 -0.00016 0.00115 0.01005
O11 0.00022 0.01221 0.00503
O12 -0.00004 -0.00231 0.00044
O13 -0.00002 -0.00011 -0.00106
O14 -0.00528 0.08146 0.02473
O15 -0.00080 0.05832 -0.00285
O16 0.00008 -0.00087 -0.00038
O17 -0.00008 -0.00349 -0.00312
O18 -0.00007 0.00237 0.00113
O19 -0.00014 0.00144 0.00343
O20 0.00013 -0.00160 -0.00111
O21 -0.00001 0.00041 0.00219
O22 -0.00004 0.01281 0.00314
O23 0.00027 -0.00067 0.00954
O24 -0.00010 -0.00240 0.00203
Na1 -0.00019 0.02557 -0.00030
Na2 0.00003 -0.00142 -0.00091
Na3 0.00038 0.02611 0.00490
Na4 0.00001 0.00512 -0.00322
Na5 -0.00004 0.00104 0.00100
Na6 -0.00003 0.00018 -0.00113
Na7 0.00011 0.00019 0.00032
Na8 -0.00005 -0.00045 0.00005
Na9 -0.00012 0.00502 -0.00499
Na10 0.00006 -0.00166 0.00167
Na11 0.00009 0.00798 0.01785
Na12 0.00006 -0.00007 0.00010
Fe1 -0.00011 0.00602 -0.00246
Fe2 0.00011 -0.00137 -0.00714
Fe3 -0.00008 0.00413 -0.00371
Fe4 0.01364 -0.22396 -0.02871
Fe5 0.00009 -0.00006 -0.00029
Fe6 -0.00068 -0.04277 -0.03212
Fe7 0.00001 -0.00038 -0.00293
Fe8 -0.00499 -0.03633 -0.02416
Fe9 0.00005 0.00088 0.00328
Fe10 -0.00001 -0.00068 -0.00464
Fe11 -0.00005 0.00435 0.00369
Fe12 0.00022 -0.00481 -0.00511
Cu1 0.00015 -0.00361 0.00106
Cu2 -0.00001 -0.00082 -0.00002
Cu3 -0.00018 0.00679 0.00777
Cu4 -0.00016 0.00005 -0.00136
Cu5 -0.00019 -0.00356 -0.00116
Cu6 0.00001 0.00442 -0.00141
Cu7 0.00024 0.00049 0.00071
Cu8 -0.00005 0.00273 -0.00065
Cu9 0.00006 -0.00008 -0.00160
Cu10 -0.00005 0.00058 -0.00122
Cu11 -0.00006 -0.00119 0.00083
Cu12 -0.00013 0.00211 -0.00128

Fe4 moved by 0.00146 -0.01493 0.00001; energy -164871.573467
O1 0.00005 0.00705 -0.00058
O2 0.00006 0.00026 -0.00466
O3 -0.00014 -0.00463 -0.00432
O4 0.00007 0.00460 0.00023
O5 0.00005 0.00280 -0.00366
O6 0.00071 -0.02729 -0.02286
O7 0.00290 -0.05226 -0.00256
O8 -0.00004 0.00133 -0.00379
O9 0.00000 0.01096 0.00667
O10 -0.00005 -0.00230 -0.01275
O11 0.00021 -0.01588 -0.00794
O12 -0.00003 0.00570 0.00341
O13 -0.00003 -0.00086 0.00048
O14 0.00533 -0.08283 -0.02256
O15 0.00110 -0.06177 0.01013
O16 0.00009 0.00448 0.00335
O17 -0.00005 0.00245 0.00746
O18 -0.00003 0.00036 -0.00310
O19 -0.00013 -0.00085 -0.00161
O20 0.00012 0.00523 0.00691
O21 -0.00001 0.00110 -0.00009
O22 0.00034 -0.01133 -0.00113
O23 -0.00024 0.00145 -0.00401
O24 -0.00010 0.00010 0.00087
Na1 0.00008 -0.02382 -0.00054
Na2 0.00003 -0.00406 -0.00063
Na3 -0.00070 -0.02858 -0.00515
Na4 0.00003 -0.00522 0.00522
Na5 -0.00004 -0.00185 0.00085
Na6 -0.00003 -0.00094 0.00213
Na7 0.00011 -0.00182 0.00057
Na8 -0.00005 0.00059 0.00150
Na9 -0.00010 -0.00654 0.00308
Na10 0.00010 0.00135 -0.00188
Na11 -0.00011 -0.00741 -0.01756
Na12 0.00006 -0.00258 -0.00194
Fe1 -0.00014 -0.00695 -0.00240
Fe2 0.00009 0.00583 0.01110
Fe3 -0.00009 -0.00354 0.00292
Fe4 -0.01381 0.22964 0.02264
Fe5 0.00008 -0.00300 0.00444
Fe6 0.00050 0.04552 0.03334
Fe7 0.00001 -0.00204 -0.00210
Fe8 0.00431 0.03625 0.02179
Fe9 0.00002 -0.00299 -0.00640
Fe10 -0.00002 0.00111 0.00416
Fe11 -0.00009 -0.00605 -0.00999
Fe12 0.00020 0.00131 0.00341
Cu1 0.00016 -0.00075 0.00150
Cu2 -0.00001 0.00035 0.00121
Cu3 -0.00046 -0.00614 -0.00902
Cu4 -0.00016 -0.00040 -0.00101
Cu5 -0.00014 0.00296 0.00115
Cu6 0.00001 0.00173 -0.00220
Cu7 0.00024 0.00085 0.00090
Cu8 -0.00003 -0.00050 -0.00317
Cu9 0.00005 -0.00027 -0.00139
Cu10 -0.00004 0.00195 -0.00079
Cu11 -0.00006 -0.00064 0.00108
Cu12 -0.00014 -0.00119 -0.00061

Fe4 moved by -0.00005 -0.00381 0.01451; energy -164871.573134
O1 0.00005 0.00601 0.00290
O2 0.00006 0.00250 -0.00878
O3 -0.00014 -0.00280 -0.00788
O4 0.00007 0.00232 0.00157
O5 0.00005 0.00353 -0.00296
O6 -0.00020 -0.00658 0.01628
O7 0.00104 -0.00121 0.05652
O8 -0.00004 0.00037 -0.00372
O9 -0.00001 -0.00216 0.00691
O10 -0.00012 0.00274 -0.01500
O11 0.00023 -0.01141 -0.01884
O12 -0.00003 0.00128 0.00416
O13 -0.00003 -0.00317 -0.00308
O14 -0.00107 0.01237 0.07134
O15 0.00289 -0.02816 0.04256
O16 0.00008 -0.00070 -0.00008
O17 -0.00007 -0.00739 0.00008
O18 -0.00002 0.00343 -0.01088
O19 -0.00012 0.00528 -0.00587
O20 0.00013 -0.00013 0.00307
O21 -0.00001 0.00097 -0.00120
O22 -0.00049 0.00391 -0.01948
O23 -0.00008 0.01320 -0.00898
O24 -0.00010 -0.00149 -0.00034
Na1 -0.00005 -0.00427 -0.01456
Na2 0.00003 -0.00231 -0.00031
Na3 -0.00037 -0.00812 -0.01548
Na4 0.00002 -0.00646 0.00326
Na5 -0.00004 -0.00070 0.00093
Na6 -0.00003 -0.00212 0.00261
Na7 0.00011 -0.00082 0.00073
Na8 -0.00005 0.00062 0.00341
Na9 0.00004 -0.01120 0.00380
Na10 0.00014 0.00361 0.00448
Na11 -0.00009 0.01633 0.00838
Na12 0.00006 -0.00039 -0.00141
Fe1 -0.00013 -0.00189 -0.00781
Fe2 0.00010 0.00132 0.01802
Fe3 -0.00009 -0.00265 0.00070
Fe4 -0.00667 0.03486 -0.26878
Fe5 0.00008 -0.00265 0.00505
Fe6 -0.00020 -0.00493 0.06689
Fe7 0.00001 -0.00009 0.00066
Fe8 0.00540 -0.00773 0.05584
Fe9 0.00005 0.00287 0.00122
Fe10 -0.00001 -0.00305 0.01109
Fe11 -0.00006 0.00339 -0.00617
Fe12 0.00022 -0.01256 0.01726
Cu1 0.00015 -0.00024 0.00142
Cu2 -0.00003 0.00047 0.00062
Cu3 -0.00033 0.01267 0.01138
Cu4 -0.00016 -0.00070 -0.00164
Cu5 -0.00015 0.00501 0.00266
Cu6 0.00001 0.00424 -0.00167
Cu7 0.00024 0.00005 0.00131
Cu8 -0.00004 0.00101 -0.00105
Cu9 0.00006 -0.00045 -0.00204
Cu10 -0.00005 -0.00041 -0.00075
Cu11 -0.00006 -0.00035 0.00101
Cu12 -0.00013 -0.00505 0.00074

Fe4 moved by 0.00005 0.00381 -0.01451; energy -164871.573225
O1 0.00003 -0.00567 -0.00153
O2 0.00005 -0.00096 0.00712
O3 -0.00015 -0.00029 0.00746
O4 0.00006 -0.00058 0.00051
O5 0.00004 -0.00209 -0.00014
O6 0.00027 0.00741 -0.01690
O7 0.00005 -0.00043 -0.05611
O8 -0.00004 -0.00169 -0.00132
O9 0.00002 0.00508 -0.00260
O10 -0.00010 -0.00396 0.01235
O11 0.00019 0.00779 0.01608
O12 -0.00003 0.00216 -0.00031
O13 -0.00002 0.00215 0.00250
O14 0.00195 -0.01303 -0.07046
O15 -0.00258 0.02460 -0.03565
O16 0.00009 0.00430 0.00306
O17 -0.00005 0.00631 0.00432
O18 -0.00008 -0.00068 0.00886
O19 -0.00015 -0.00462 0.00767
O20 0.00013 0.00377 0.00276
O21 -0.00001 0.00052 0.00330
O22 0.00080 -0.00229 0.02139
O23 0.00012 -0.01230 0.01439
O24 -0.00010 -0.00082 0.00324
Na1 -0.00004 0.00548 0.01388
Na2 0.00003 -0.00318 -0.00123
Na3 0.00006 0.00630 0.01518
Na4 0.00002 0.00637 -0.00122
Na5 -0.00004 -0.00011 0.00092
Na6 -0.00003 0.00139 -0.00160
Na7 0.00011 -0.00082 0.00016
Na8 -0.00005 -0.00046 -0.00184
Na9 -0.00025 0.00962 -0.00573
Na10 0.00002 -0.00385 -0.00464
Na11 0.00006 -0.01562 -0.00841
Na12 0.00006 -0.00227 -0.00043
Fe1 -0.00012 0.00090 0.00300
Fe2 0.00009 0.00316 -0.01418
Fe3 -0.00008 0.00324 -0.00145
Fe4 0.00585 -0.02919 0.26614
Fe5 0.00009 -0.00040 -0.00088
Fe6 0.00004 0.00839 -0.06659
Fe7 0.00001 -0.00231 -0.00570
Fe8 -0.00591 0.00707 -0.05757
Fe9 0.00002 -0.00495 -0.00437
Fe10 -0.00001 0.00346 -0.01156
Fe11 -0.00008 -0.00514 -0.00022
Fe12 0.00019 0.00892 -0.01882
Cu1 0.00016 -0.00415 0.00113
Cu2 0.00001 -0.00094 0.00057
Cu3 -0.00031 -0.01212 -0.01261
Cu4 -0.00015 0.00035 -0.00075
Cu5 -0.00018 -0.00568 -0.00270
Cu6 0.00001 0.00191 -0.00193
Cu7 0.00024 0.00130 0.00029
Cu8 -0.00004 0.00121 -0.00277
Cu9 0.00005 0.00010 -0.00094
Cu10 -0.00004 0.00291 -0.00126
Cu11 -0.00007 -0.00147 0.00090
Cu12 -0.00014 0.00592 -0.00262

Fe5 moved by 0.01500 0.00000 0.00000; energy -164871.574335
O1 0.00020 0.00019 0.00071
O2 0.00006 0.00076 -0.00084
O3 -0.00014 -0.00157 -0.00023
O4 -0.00036 0.00092 0.00104
O5 0.01124 0.00100 -0.00170
O6 0.00004 -0.00079 0.00074
O7 0.00056 -0.00009 0.00091
O8 0.03106 0.00100 -0.00058
O9 0.00000 0.00143 0.00217
O10 -0.00008 -0.00062 -0.00133
O11 0.00022 -0.00184 -0.00143
O12 -0.00003 0.00170 0.00194
O13 -0.00027 -0.00051 -0.00029
O14 0.00045 -0.00083 0.00030
O15 0.00006 0.00046 0.00198
O16 0.00021 0.00179 0.00150
O17 -0.00005 -0.00053 0.00219
O18 -0.00004 0.00137 -0.00098
O19 -0.00013 0.00030 0.00091
O20 0.00011 0.00182 0.00292
O21 0.04220 -0.00073 -0.00073
O22 0.00014 0.00079 0.00102
O23 0.00002 0.00039 0.00276
O24 0.01185 -0.00133 0.00156
Na1 -0.00005 0.00065 -0.00040
Na2 0.00002 -0.00275 -0.00076
Na3 -0.00016 -0.00098 -0.00011
Na4 0.00012 -0.00004 0.00102
Na5 -0.00197 -0.00045 0.00089
Na6 0.00420 -0.00046 0.00054
Na7 0.00343 -0.00079 0.00043
Na8 -0.00126 0.00011 0.00082
Na9 -0.00011 -0.00074 -0.00098
Na10 0.00008 -0.00015 -0.00010
Na11 -0.00001 0.00028 0.00002
Na12 0.00006 -0.00133 -0.00092
Fe1 -0.00025 -0.00049 -0.00243
Fe2 0.00009 0.00224 0.00196
Fe3 0.00588 0.00001 -0.00005
Fe4 -0.00023 0.00175 -0.00152
Fe5 -0.11269 -0.00165 0.00173
Fe6 -0.00008 0.00163 0.00051
Fe7 0.00654 -0.00105 -0.00263
Fe8 -0.00034 -0.00025 -0.00118
Fe9 -0.00011 -0.00105 -0.00158
Fe10 -0.00002 0.00021 -0.00024
Fe11 -0.00007 -0.00086 -0.00320
Fe12 0.00021 -0.00176 -0.00086
Cu1 0.00015 -0.00219 0.00128
Cu2 -0.00002 -0.00024 0.00059
Cu3 -0.00033 0.00027 -0.00066
Cu4 -0.00016 -0.00017 -0.00118
Cu5 -0.00016 -0.00032 0.00000
Cu6 -0.00001 0.00307 -0.00180
Cu7 0.00024 0.00068 0.00080
Cu8 -0.00004 0.00111 -0.00191
Cu9 0.00005 -0.00017 -0.00150
Cu10 -0.00004 0.00126 -0.00101
Cu11 -0.00006 -0.00091 0.00095
Cu12 -0.00014 0.00046 -0.00095

Fe5 moved by -0.01500 0.00000 0.00000; energy -164871.574333
O1 -0.00013 0.00019 0.00068
O2 0.00005 0.00078 -0.00084
O3 -0.00015 -0.00156 -0.00022
O4 0.00049 0.00088 0.00104
O5 -0.01115 0.00087 -0.00166
O6 0.00004 -0.00079 0.00074
O7 0.00055 -0.00009 0.00091
O8 -0.03114 0.00047 -0.00123
O9 0.00001 0.00144 0.00216
O10 -0.00014 -0.00061 -0.00133
O11 0.00021 -0.00183 -0.00143
O12 -0.00003 0.00170 0.00193
O13 0.00023 -0.00054 -0.00029
O14 0.00045 -0.00083 0.00030
O15 0.00006 0.00046 0.00198
O16 -0.00005 0.00179 0.00148
O17 -0.00008 -0.00053 0.00218
O18 -0.00005 0.00137 -0.00097
O19 -0.00014 0.00031 0.00091
O20 0.00014 0.00182 0.00292
O21 -0.04222 -0.00102 -0.00110
O22 0.00014 0.00079 0.00102
O23 0.00002 0.00039 0.00276
O24 -0.01205 -0.00156 0.00171
Na1 -0.00005 0.00065 -0.00040
Na2 0.00004 -0.00274 -0.00076
Na3 -0.00016 -0.00098 -0.00011
Na4 -0.00007 -0.00005 0.00103
Na5 0.00190 -0.00044 0.00088
Na6 -0.00425 -0.00041 0.00052
Na7 -0.00320 -0.00075 0.00042
Na8 0.00116 0.00008 0.00078
Na9 -0.00011 -0.00074 -0.00098
Na10 0.00008 -0.00015 -0.00010
Na11 -0.00001 0.00028 0.00002
Na12 0.00006 -0.00133 -0.00092
Fe1 0.00000 -0.00049 -0.00241
Fe2 0.00011 0.00223 0.00196
Fe3 -0.00605 0.00017 -0.00027
Fe4 -0.00023 0.00174 -0.00151
Fe5 0.11286 -0.00081 0.00316
Fe6 -0.00008 0.00162 0.00052
Fe7 -0.00652 -0.00088 -0.00293
Fe8 -0.00034 -0.00025 -0.00117
Fe9 0.00018 -0.00105 -0.00156
Fe10 -0.00001 0.00020 -0.00025
Fe11 -0.00007 -0.00087 -0.00318
Fe12 0.00021 -0.00176 -0.00087
Cu1 0.00016 -0.00219 0.00128
Cu2 0.00001 -0.00024 0.00059
Cu3 -0.00032 0.00027 -0.00066
Cu4 -0.00015 -0.00017 -0.00118
Cu5 -0.00017 -0.00032 0.00000
Cu6 0.00003 0.00306 -0.00180
Cu7 0.00024 0.00068 0.00080
Cu8 -0.00004 0.00111 -0.00191
Cu9 0.00005 -0.00017 -0.00150
Cu10 -0.00005 0.00126 -0.00101
Cu11 -0.00006 -0.00091 0.00095
Cu12 -0.00013 0.00045 -0.00095

Fe5 moved by -0.00146 0.01493 -0.00001; energy -164871.573336
O1 0.00003 0.00204 0.00845
O2 0.00006 -0.01049 -0.00466
O3 -0.00014 -0.00678 -0.00118
O4 0.00010 0.01193 0.00250
O5 -0.00103 0.05026 -0.00065
O6 0.00004 -0.00296 0.00196
O7 0.00056 -0.00215 0.00101
O8 -0.00306 0.06874 0.00377
O9 0.00000 0.00111 0.00513
O10 -0.00010 -0.00803 0.00010
O11 0.00022 -0.00604 -0.00098
O12 -0.00003 0.00298 0.00490
O13 0.00001 0.00962 0.00120
O14 0.00044 -0.00126 0.00065
O15 0.00007 -0.00044 0.00194
O16 0.00009 0.00219 0.00681
O17 -0.00007 -0.00018 0.00440
O18 -0.00006 -0.00100 -0.00497
O19 -0.00013 -0.00368 -0.00174
O20 0.00013 0.00205 0.00505
O21 -0.00360 0.07508 0.00898
O22 0.00012 0.00124 0.00021
O23 0.00003 -0.00160 0.00177
O24 -0.00115 0.06638 -0.01756
Na1 -0.00005 0.00140 -0.00153
Na2 0.00003 -0.00424 -0.00057
Na3 -0.00016 -0.00035 0.00007
Na4 0.00001 0.00448 -0.00276
Na5 0.00015 0.00875 0.01592
Na6 -0.00046 0.02837 -0.00193
Na7 -0.00025 0.02380 -0.00419
Na8 0.00008 0.00716 0.01480
Na9 -0.00011 -0.00009 -0.00081
Na10 0.00007 -0.00140 0.00085
Na11 -0.00001 0.00005 -0.00050
Na12 0.00006 -0.00203 -0.00154
Fe1 -0.00012 -0.00263 -0.00857
Fe2 0.00009 0.01019 0.00110
Fe3 -0.00073 -0.04889 -0.01348
Fe4 -0.00024 0.00322 -0.00228
Fe5 0.01061 -0.24569 0.00873
Fe6 -0.00009 0.00600 -0.00164
Fe7 -0.00075 -0.04951 -0.01711
Fe8 -0.00030 0.00009 -0.00093
Fe9 0.00004 -0.00222 -0.00568
Fe10 -0.00002 0.00646 0.00524
Fe11 -0.00007 -0.00051 -0.00699
Fe12 0.00021 0.00001 0.00230
Cu1 0.00016 -0.00047 0.00167
Cu2 -0.00001 -0.00118 0.00001
Cu3 -0.00032 0.00132 -0.00035
Cu4 -0.00016 -0.00228 -0.00144
Cu5 -0.00016 0.00136 0.00044
Cu6 0.00001 0.00522 -0.00220
Cu7 0.00024 0.00005 0.00066
Cu8 -0.00004 0.00125 -0.00256
Cu9 0.00005 -0.00047 -0.00138
Cu10 -0.00005 0.00310 -0.00067
Cu11 -0.00006 -0.00086 0.00104
Cu12 -0.00014 0.00155 -0.00067

Fe5 moved by 0.00146 -0.01493 0.00001; energy -164871.573369
O1 0.00004 -0.00178 -0.00696
O2 0.00005 0.01217 0.00305
O3 -0.00015 0.00369 0.00074
O4 0.00003 -0.01016 -0.00035
O5 0.00109 -0.05080 -0.00024
O6 0.00004 0.00137 -0.00051
O7 0.00055 0.00197 0.00080
O8 0.00239 -0.06966 -0.00757
O9 0.00000 0.00174 -0.00076
O10 -0.00012 0.00686 -0.00281
O11 0.00021 0.00239 -0.00190
O12 -0.00003 0.00045 -0.00099
O13 -0.00006 -0.01060 -0.00181
O14 0.00045 -0.00042 -0.00007
O15 0.00006 0.00135 0.00202
O16 0.00007 0.00153 -0.00392
O17 -0.00006 -0.00088 -0.00003
O18 -0.00004 0.00369 0.00305
O19 -0.00014 0.00429 0.00360
O20 0.00012 0.00162 0.00080
O21 0.00425 -0.07381 -0.00820
O22 0.00016 0.00032 0.00184
O23 0.00001 0.00238 0.00377
O24 0.00100 -0.06587 0.01719
Na1 -0.00005 -0.00006 0.00074
Na2 0.00003 -0.00129 -0.00099
Na3 -0.00016 -0.00161 -0.00029
Na4 0.00003 -0.00458 0.00489
Na5 -0.00022 -0.00952 -0.01381
Na6 0.00044 -0.02964 0.00306
Na7 0.00045 -0.02500 0.00493
Na8 -0.00019 -0.00701 -0.01345
Na9 -0.00011 -0.00138 -0.00114
Na10 0.00009 0.00113 -0.00104
Na11 -0.00002 0.00053 0.00055
Na12 0.00006 -0.00065 -0.00032
Fe1 -0.00013 0.00166 0.00364
Fe2 0.00011 -0.00579 0.00285
Fe3 0.00057 0.04983 0.01244
Fe4 -0.00021 0.00028 -0.00073
Fe5 -0.01056 0.24172 -0.00347
Fe6 -0.00007 -0.00276 0.00271
Fe7 0.00075 0.04665 0.01230
Fe8 -0.00037 -0.00059 -0.00142
Fe9 0.00003 0.00009 0.00258
Fe10 0.00000 -0.00608 -0.00582
Fe11 -0.00007 -0.00122 0.00059
Fe12 0.00021 -0.00350 -0.00405
Cu1 0.00015 -0.00392 0.00088
Cu2 0.00000 0.00071 0.00116
Cu3 -0.00032 -0.00079 -0.00096
Cu4 -0.00015 0.00191 -0.00094
Cu5 -0.00017 -0.00200 -0.00046
Cu6 0.00002 0.00088 -0.00141
Cu7 0.00024 0.00130 0.00095
Cu8 -0.00004 0.00095 -0.00127
Cu9 0.00005 0.00013 -0.00161
Cu10 -0.00004 -0.00059 -0.00134
Cu11 -0.00006 -0.00097 0.00087
Cu12 -0.00014 -0.00064 -0.00123

Fe5 moved by -0.00005 -0.00381 0.01451; energy -164871.572711
O1 0.00004 0.00594 -0.01784
O2 0.00006 -0.00282 0.00563
O3 -0.00015 -0.00163 0.00220
O4 0.00007 -0.00793 -0.01950
O5 -0.00005 -0.02917 0.03837
O6 0.00004 0.00422 -0.00045
O7 0.00056 0.00248 0.00060
O8 0.00009 -0.00326 0.06429
O9 0.00000 0.00523 -0.00892
O10 -0.00012 0.00933 0.00155
O11 0.00021 0.00200 -0.00069
O12 -0.00004 0.00034 -0.00985
O13 0.00000 -0.00072 -0.02128
O14 0.00042 0.00038 -0.00164
O15 0.00001 0.00094 0.00054
O16 0.00011 0.01583 -0.01354
O17 -0.00006 0.00262 -0.00884
O18 -0.00004 -0.00522 -0.00199
O19 -0.00013 -0.00238 0.00228
O20 0.00012 0.00527 -0.00515
O21 -0.00003 0.00615 0.07388
O22 0.00001 -0.00168 -0.00138
O23 -0.00001 -0.00158 0.00223
O24 -0.00025 -0.03902 0.05417
Na1 -0.00005 -0.00283 0.00210
Na2 0.00003 0.00339 0.00330
Na3 -0.00016 -0.00166 -0.00017
Na4 0.00002 -0.00968 0.00402
Na5 -0.00003 0.01633 0.00657
Na6 -0.00003 -0.01108 -0.01719
Na7 0.00012 -0.01191 -0.01130
Na8 -0.00003 0.01386 0.00687
Na9 -0.00011 -0.00077 -0.00092
Na10 0.00011 0.00324 0.00398
Na11 -0.00002 -0.00007 0.00294
Na12 0.00006 0.00042 0.00125
Fe1 -0.00012 -0.00375 0.02007
Fe2 0.00010 -0.00161 -0.00469
Fe3 0.00003 0.00435 0.07622
Fe4 -0.00023 -0.00093 0.00104
Fe5 -0.00008 0.06561 -0.32980
Fe6 -0.00007 -0.00433 0.00141
Fe7 0.00013 -0.00788 0.07860
Fe8 -0.00010 0.00024 0.00108
Fe9 0.00000 -0.01000 0.01759
Fe10 -0.00002 0.00429 -0.00396
Fe11 -0.00007 -0.00532 0.01220
Fe12 0.00018 0.00219 0.00029
Cu1 0.00015 -0.00277 0.00144
Cu2 -0.00001 -0.00287 0.00055
Cu3 -0.00033 0.00027 -0.00102
Cu4 -0.00015 -0.00004 0.00006
Cu5 -0.00017 -0.00204 0.00005
Cu6 0.00003 -0.00443 -0.00268
Cu7 0.00024 0.00230 0.00029
Cu8 -0.00004 0.00014 -0.00151
Cu9 0.00005 0.00047 -0.00091
Cu10 -0.00004 0.00189 -0.00150
Cu11 -0.00006 -0.00120 0.00056
Cu12 -0.00014 0.00089 -0.00134

Fe5 moved by 0.00005 0.00381 -0.01451; energy -164871.572570
O1 0.00004 -0.00560 0.01924
O2 0.00005 0.00427 -0.00729
O3 -0.00014 -0.00151 -0.00263
O4 0.00006 0.00967 0.02154
O5 0.00013 0.02642 -0.03710
O6 0.00005 -0.00579 0.00193
O7 0.00055 -0.00266 0.00122
O8 -0.00019 0.00297 -0.06865
O9 0.00001 -0.00237 0.01323
O10 -0.00010 -0.01053 -0.00418
O11 0.00022 -0.00570 -0.00216
O12 -0.00003 0.00308 0.01371
O13 -0.00005 -0.00026 0.02080
O14 0.00048 -0.00205 0.00223
O15 0.00012 -0.00003 0.00341
O16 0.00006 -0.01222 0.01653
O17 -0.00007 -0.00369 0.01322
O18 -0.00005 0.00794 0.00000
O19 -0.00014 0.00298 -0.00048
O20 0.00013 -0.00163 0.01097
O21 0.00004 -0.00574 -0.07246
O22 0.00026 0.00327 0.00342
O23 0.00004 0.00235 0.00327
O24 0.00006 0.04235 -0.05647
Na1 -0.00005 0.00413 -0.00289
Na2 0.00003 -0.00887 -0.00484
Na3 -0.00016 -0.00029 -0.00006
Na4 0.00002 0.00953 -0.00193
Na5 -0.00005 -0.01708 -0.00478
Na6 -0.00003 0.01050 0.01806
Na7 0.00011 0.01016 0.01231
Na8 -0.00007 -0.01379 -0.00525
Na9 -0.00010 -0.00069 -0.00102
Na10 0.00005 -0.00355 -0.00418
Na11 -0.00001 0.00062 -0.00289
Na12 0.00006 -0.00309 -0.00309
Fe1 -0.00013 0.00275 -0.02487
Fe2 0.00009 0.00611 0.00854
Fe3 -0.00020 -0.00384 -0.07590
Fe4 -0.00022 0.00442 -0.00407
Fe5 0.00024 -0.07004 0.33489
Fe6 -0.00010 0.00758 -0.00039
Fe7 -0.00012 0.00565 -0.08486
Fe8 -0.00057 -0.00074 -0.00342
Fe9 0.00007 0.00792 -0.02077
Fe10 -0.00001 -0.00382 0.00350
Fe11 -0.00007 0.00359 -0.01857
Fe12 0.00023 -0.00570 -0.00198
Cu1 0.00015 -0.00160 0.00110
Cu2 0.00000 0.00240 0.00064
Cu3 -0.00032 0.00025 -0.00029
Cu4 -0.00016 -0.00028 -0.00244
Cu5 -0.00016 0.00140 -0.00007
Cu6 0.00000 0.01053 -0.00090
Cu7 0.00024 -0.00094 0.00132
Cu8 -0.00004 0.00207 -0.00230
Cu9 0.00005 -0.00080 -0.00208
Cu10 -0.00005 0.00063 -0.00051
Cu11 -0.00006 -0.00063 0.00136
Cu12 -0.00013 0.00002 -0.00054

Fe6 moved by 0.01500 0.00000 0.00000; energy -164871.574146
O1 0.00004 0.00017 0.00072
O2 0.00017 0.00074 -0.00087
O3 -0.00048 -0.00163 -0.00024
O4 0.00007 0.00087 0.00105
O5 0.00009 0.00076 -0.00154
O6 0.05322 0.00072 0.00283
O7 0.00492 -0.00009 0.00097
O8 -0.00004 -0.00065 -0.00252
O9 0.00001 0.00142 0.00216
O10 0.01080 -0.00087 -0.00124
O11 0.05521 -0.00392 -0.00427
O12 -0.00003 0.00170 0.00194
O13 -0.00002 -0.00049 -0.00029
O14 0.00115 -0.00083 0.00032
O15 0.00056 0.00049 0.00195
O16 0.00008 0.00181 0.00149
O17 -0.00006 -0.00053 0.00219
O18 -0.00006 0.00136 -0.00099
O19 -0.00013 0.00029 0.00089
O20 0.00013 0.00182 0.00292
O21 -0.00001 0.00076 0.00104
O22 0.00014 0.00078 0.00101
O23 0.00002 0.00040 0.00276
O24 -0.00010 -0.00114 0.00144
Na1 -0.00167 0.00059 -0.00047
Na2 0.00003 -0.00275 -0.00077
Na3 -0.00007 -0.00099 -0.00011
Na4 0.00386 0.00008 0.00099
Na5 -0.00004 -0.00041 0.00093
Na6 0.00006 -0.00040 0.00052
Na7 0.00012 -0.00082 0.00044
Na8 -0.00005 0.00007 0.00078
Na9 -0.00011 -0.00074 -0.00098
Na10 0.00008 -0.00015 -0.00009
Na11 -0.00001 0.00028 0.00003
Na12 0.00006 -0.00132 -0.00093
Fe1 -0.00013 -0.00048 -0.00243
Fe2 0.00677 0.00262 0.00158
Fe3 -0.00010 0.00028 -0.00040
Fe4 0.00701 0.00168 -0.00149
Fe5 0.00008 -0.00154 0.00210
Fe6 -0.13782 0.00199 0.00168
Fe7 0.00001 -0.00122 -0.00250
Fe8 -0.00031 -0.00023 -0.00121
Fe9 0.00003 -0.00106 -0.00157
Fe10 -0.00014 0.00023 -0.00022
Fe11 -0.00007 -0.00086 -0.00319
Fe12 0.00021 -0.00176 -0.00084
Cu1 0.00012 -0.00217 0.00128
Cu2 -0.00006 -0.00023 0.00059
Cu3 -0.00269 0.00044 -0.00065
Cu4 -0.00024 -0.00016 -0.00117
Cu5 -0.00064 -0.00038 -0.00006
Cu6 -0.00001 0.00307 -0.00181
Cu7 0.00027 0.00067 0.00080
Cu8 -0.00004 0.00111 -0.00191
Cu9 0.00006 -0.00018 -0.00149
Cu10 -0.00004 0.00127 -0.00101
Cu11 -0.00006 -0.00091 0.00095
Cu12 -0.00013 0.00046 -0.00095

Fe6 moved by -0.01500 0.00000 0.00000; energy -164871.574148
O1 0.00003 0.00013 0.00070
O2 -0.00006 0.00075 -0.00079
O3 0.00019 -0.00156 -0.00021
O4 0.00006 0.00085 0.00105
O5 0.00000 0.00072 -0.00154
O6 -0.05314 0.00111 0.00350
O7 -0.00380 0.00029 0.00063
O8 -0.00005 -0.00067 -0.00251
O9 -0.00001 0.00141 0.00213
O10 -0.01102 -0.00069 -0.00121
O11 -0.05475 -0.00298 -0.00302
O12 -0.00003 0.00169 0.00192
O13 -0.00002 -0.00049 -0.00029
O14 -0.00026 -0.00077 0.00026
O15 -0.00044 0.00047 0.00205
O16 0.00008 0.00180 0.00149
O17 -0.00006 -0.00052 0.00218
O18 -0.00004 0.00136 -0.00097
O19 -0.00014 0.00031 0.00092
O20 0.00012 0.00182 0.00290
O21 0.00000 0.00075 0.00105
O22 0.00014 0.00081 0.00104
O23 0.00002 0.00038 0.00277
O24 -0.00010 -0.00116 0.00146
Na1 0.00158 0.00066 -0.00037
Na2 0.00003 -0.00274 -0.00077
Na3 -0.00025 -0.00094 -0.00012
Na4 -0.00382 -0.00007 0.00101
Na5 -0.00004 -0.00040 0.00093
Na6 -0.00011 -0.00037 0.00050
Na7 0.00011 -0.00082 0.00044
Na8 -0.00005 0.00007 0.00077
Na9 -0.00011 -0.00073 -0.00098
Na10 0.00008 -0.00015 -0.00010
Na11 -0.00002 0.00027 0.00003
Na12 0.00006 -0.00132 -0.00092
Fe1 -0.00012 -0.00046 -0.00240
Fe2 -0.00658 0.00229 0.00191
Fe3 -0.00008 0.00031 -0.00039
Fe4 -0.00746 0.00147 -0.00137
Fe5 0.00008 -0.00152 0.00207
Fe6 0.13761 0.00076 -0.00079
Fe7 0.00001 -0.00121 -0.00252
Fe8 -0.00036 -0.00029 -0.00114
Fe9 0.00004 -0.00105 -0.00156
Fe10 0.00012 0.00020 -0.00028
Fe11 -0.00007 -0.00086 -0.00316
Fe12 0.00020 -0.00175 -0.00088
Cu1 0.00019 -0.00220 0.00127
Cu2 0.00004 -0.00024 0.00059
Cu3 0.00205 0.00028 -0.00058
Cu4 -0.00008 -0.00016 -0.00118
Cu5 0.00031 -0.00032 0.00001
Cu6 0.00003 0.00307 -0.00181
Cu7 0.00021 0.00067 0.00080
Cu8 -0.00004 0.00111 -0.00191
Cu9 0.00005 -0.00018 -0.00150
Cu10 -0.00005 0.00126 -0.00101
Cu11 -0.00006 -0.00091 0.00095
Cu12 -0.00014 0.00046 -0.00095

Fe6 moved by -0.00146 0.01493 -0.00001; energy -164871.573425
O1 0.00004 -0.01033 -0.00369
O2 0.00003 0.00344 0.01081
O3 -0.00011 0.01288 0.00694
O4 0.00006 -0.00408 -0.00024
O5 0.00003 -0.00716 0.00059
O6 -0.00576 0.07017 0.01747
O7 -0.00008 0.04971 -0.01664
O8 -0.00005 -0.00462 -0.00078
O9 0.00000 -0.00104 -0.00391
O10 -0.00124 0.05155 0.00322
O11 -0.00523 0.05224 0.01988
O12 -0.00003 -0.00160 -0.00202
O13 -0.00003 -0.00139 0.00082
O14 0.00027 0.01177 -0.00257
O15 -0.00018 0.00267 0.00773
O16 0.00008 -0.00145 0.00128
O17 -0.00007 -0.00049 0.00029
O18 -0.00004 0.00209 0.00221
O19 -0.00014 0.00473 0.00474
O20 0.00013 -0.00019 -0.00049
O21 -0.00001 -0.00166 0.00401
O22 0.00018 0.00203 0.00221
O23 0.00002 0.00209 0.00402
O24 -0.00011 -0.00380 0.00359
Na1 0.00008 0.00905 0.01719
Na2 0.00003 -0.00041 0.00010
Na3 -0.00017 0.00252 -0.00204
Na4 -0.00028 0.02952 0.00015
Na5 -0.00004 0.00197 0.00107
Na6 -0.00003 0.00474 -0.00452
Na7 0.00011 0.00086 0.00018
Na8 -0.00005 0.00066 -0.00090
Na9 -0.00011 -0.00084 -0.00151
Na10 0.00007 -0.00036 -0.00045
Na11 -0.00001 -0.00086 0.00177
Na12 0.00006 0.00031 0.00001
Fe1 -0.00011 0.00498 0.00463
Fe2 -0.00041 -0.04624 -0.02763
Fe3 -0.00008 0.00797 -0.00128
Fe4 -0.00052 -0.04211 -0.02013
Fe5 0.00009 0.00285 -0.00291
Fe6 0.01398 -0.23003 -0.01208
Fe7 0.00001 0.00123 -0.00591
Fe8 -0.00047 -0.00300 -0.00311
Fe9 0.00004 0.00040 -0.00013
Fe10 0.00001 -0.00400 -0.00930
Fe11 -0.00006 0.00042 0.00306
Fe12 0.00021 -0.00341 -0.00374
Cu1 0.00014 -0.00527 0.00126
Cu2 -0.00002 0.00038 0.00067
Cu3 0.00008 0.03007 0.00682
Cu4 -0.00015 -0.00030 -0.00128
Cu5 -0.00014 0.00720 0.00516
Cu6 0.00001 0.00456 -0.00132
Cu7 0.00024 0.00015 0.00083
Cu8 -0.00005 0.00199 -0.00055
Cu9 0.00006 -0.00005 -0.00193
Cu10 -0.00005 -0.00133 -0.00143
Cu11 -0.00006 -0.00090 0.00086
Cu12 -0.00013 -0.00028 -0.00099

Fe6 moved by 0.00146 -0.01493 0.00001; energy -164871.573453
O1 0.00004 0.01060 0.00504
O2 0.00008 -0.00185 -0.01260
O3 -0.00018 -0.01610 -0.00749
O4 0.00007 0.00581 0.00233
O5 0.00005 0.00859 -0.00366
O6 0.00515 -0.07188 -0.01485
O7 0.00117 -0.05337 0.02170
O8 -0.00004 0.00329 -0.00424
O9 0.00000 0.00395 0.00822
O10 0.00102 -0.05001 -0.00849
O11 0.00635 -0.05571 -0.02397
O12 -0.00003 0.00501 0.00585
O13 -0.00002 0.00043 -0.00138
O14 0.00063 -0.01347 0.00325
O15 0.00031 -0.00187 -0.00371
O16 0.00009 0.00509 0.00171
O17 -0.00006 -0.00053 0.00410
O18 -0.00005 0.00063 -0.00419
O19 -0.00013 -0.00419 -0.00296
O20 0.00013 0.00384 0.00632
O21 0.00000 0.00319 -0.00190
O22 0.00010 -0.00046 -0.00012
O23 0.00002 -0.00136 0.00151
O24 -0.00010 0.00151 -0.00068
Na1 -0.00017 -0.00780 -0.01779
Na2 0.00003 -0.00509 -0.00164
Na3 -0.00015 -0.00447 0.00187
Na4 0.00029 -0.02915 0.00185
Na5 -0.00004 -0.00278 0.00078
Na6 -0.00002 -0.00549 0.00547
Na7 0.00011 -0.00250 0.00071
Na8 -0.00005 -0.00054 0.00246
Na9 -0.00011 -0.00060 -0.00045
Na10 0.00008 0.00005 0.00025
Na11 -0.00002 0.00138 -0.00175
Na12 0.00006 -0.00297 -0.00186
Fe1 -0.00013 -0.00595 -0.00941
Fe2 0.00059 0.05032 0.03192
Fe3 -0.00010 -0.00735 0.00050
Fe4 0.00008 0.04610 0.01684
Fe5 0.00008 -0.00591 0.00705
Fe6 -0.01408 0.23386 0.01239
Fe7 0.00000 -0.00367 0.00087
Fe8 -0.00021 0.00252 0.00071
Fe9 0.00003 -0.00253 -0.00303
Fe10 -0.00003 0.00447 0.00889
Fe11 -0.00008 -0.00218 -0.00943
Fe12 0.00021 -0.00006 0.00202
Cu1 0.00016 0.00096 0.00130
Cu2 0.00000 -0.00089 0.00051
Cu3 -0.00075 -0.02999 -0.00819
Cu4 -0.00016 -0.00006 -0.00110
Cu5 -0.00019 -0.00768 -0.00514
Cu6 0.00001 0.00158 -0.00229
Cu7 0.00024 0.00120 0.00078
Cu8 -0.00003 0.00022 -0.00329
Cu9 0.00005 -0.00029 -0.00105
Cu10 -0.00004 0.00389 -0.00058
Cu11 -0.00006 -0.00093 0.00105
Cu12 -0.00014 0.00122 -0.00090

Fe6 moved by -0.00005 -0.00381 0.01451; energy -164871.572923
O1 0.00003 -0.00384 0.00633
O2 0.00006 0.00322 -0.01597
O3 -0.00015 -0.01304 -0.01783
O4 0.00006 0.00061 0.00386
O5 0.00005 0.00762 0.00092
O6 -0.00036 0.01693 0.07560
O7 0.00097 -0.01813 0.05099
O8 -0.00004 0.00055 -0.00190
O9 0.00000 -0.00574 -0.00011
O10 -0.00008 -0.02998 0.03224
O11 -0.00049 -0.00585 0.06005
O12 -0.00003 -0.00048 0.00265
O13 -0.00002 -0.00019 -0.00282
O14 0.00023 -0.00108 -0.01492
O15 -0.00047 0.01143 -0.01010
O16 0.00009 0.00167 -0.00032
O17 -0.00006 -0.00322 -0.00102
O18 -0.00005 0.00290 -0.00906
O19 -0.00013 -0.00130 -0.00688
O20 0.00013 -0.00046 0.00086
O21 0.00000 0.00378 -0.00074
O22 -0.00019 0.00338 -0.00928
O23 -0.00008 0.00374 -0.00267
O24 -0.00010 0.00011 -0.00012
Na1 -0.00009 0.01682 0.00774
Na2 0.00003 -0.00213 -0.00057
Na3 -0.00019 -0.00942 -0.00079
Na4 0.00000 -0.00687 -0.01498
Na5 -0.00004 -0.00080 0.00043
Na6 -0.00003 -0.00713 0.00356
Na7 0.00011 -0.00107 0.00080
Na8 -0.00005 -0.00164 0.00309
Na9 -0.00010 -0.00435 0.00070
Na10 0.00010 0.00017 0.00254
Na11 -0.00003 0.00369 0.00526
Na12 0.00006 -0.00023 -0.00078
Fe1 -0.00012 0.00398 -0.00579
Fe2 -0.00018 0.00445 0.07620
Fe3 -0.00009 -0.00171 -0.00706
Fe4 -0.00047 -0.01888 0.06192
Fe5 0.00008 -0.00476 0.00370
Fe6 0.00143 0.04867 -0.30065
Fe7 0.00000 -0.00254 0.00089
Fe8 0.00077 -0.00266 0.01049
Fe9 0.00004 0.00001 0.00202
Fe10 -0.00001 0.00013 0.01590
Fe11 -0.00006 0.00306 -0.00008
Fe12 0.00023 -0.00564 0.01028
Cu1 0.00017 0.00450 0.00289
Cu2 0.00002 0.00055 0.00152
Cu3 -0.00061 -0.01120 -0.02259
Cu4 -0.00016 -0.00167 -0.00117
Cu5 -0.00012 0.01609 0.00805
Cu6 0.00001 0.00326 -0.00204
Cu7 0.00023 0.00100 0.00135
Cu8 -0.00005 0.00199 -0.00175
Cu9 0.00005 -0.00054 -0.00159
Cu10 -0.00005 0.00353 -0.00020
Cu11 -0.00006 -0.00082 0.00066
Cu12 -0.00014 -0.00049 0.00040

Fe6 moved by 0.00005 0.00381 -0.01451; energy -164871.572879
O1 0.00005 0.00424 -0.00493
O2 0.00005 -0.00170 0.01433
O3 -0.00014 0.00994 0.01752
O4 0.00007 0.00114 -0.00177
O5 0.00004 -0.00618 -0.00404
O6 0.00040 -0.01713 -0.07334
O7 0.00017 0.01367 -0.04619
O8 -0.00004 -0.00187 -0.00314
O9 0.00001 0.00858 0.00445
O10 -0.00015 0.03288 -0.03857
O11 0.00096 0.00073 -0.06374
O12 -0.00003 0.00389 0.00122
O13 -0.00002 -0.00080 0.00224
O14 0.00066 -0.00063 0.01543
O15 0.00059 -0.01042 0.01405
O16 0.00008 0.00193 0.00329
O17 -0.00006 0.00213 0.00539
O18 -0.00005 -0.00017 0.00709
O19 -0.00014 0.00194 0.00871
O20 0.00012 0.00410 0.00497
O21 -0.00001 -0.00229 0.00283
O22 0.00046 -0.00179 0.01126
O23 0.00011 -0.00292 0.00816
O24 -0.00010 -0.00242 0.00302
Na1 0.00000 -0.01536 -0.00858
Na2 0.00003 -0.00338 -0.00096
Na3 -0.00013 0.00739 0.00058
Na4 0.00005 0.00659 0.01717
Na5 -0.00004 -0.00001 0.00142
Na6 -0.00003 0.00644 -0.00258
Na7 0.00011 -0.00057 0.00009
Na8 -0.00005 0.00180 -0.00154
Na9 -0.00012 0.00284 -0.00264
Na10 0.00006 -0.00045 -0.00272
Na11 0.00000 -0.00309 -0.00519
Na12 0.00006 -0.00243 -0.00107
Fe1 -0.00013 -0.00497 0.00093
Fe2 0.00039 0.00025 -0.07352
Fe3 -0.00009 0.00229 0.00633
Fe4 0.00001 0.02213 -0.06429
Fe5 0.00009 0.00171 0.00047
Fe6 -0.00163 -0.04560 0.30285
Fe7 0.00001 0.00013 -0.00593
Fe8 -0.00143 0.00213 -0.01278
Fe9 0.00003 -0.00209 -0.00516
Fe10 -0.00001 0.00031 -0.01646
Fe11 -0.00008 -0.00477 -0.00630
Fe12 0.00019 0.00209 -0.01196
Cu1 0.00014 -0.00891 -0.00034
Cu2 -0.00003 -0.00099 -0.00030
Cu3 -0.00004 0.01201 0.02120
Cu4 -0.00015 0.00130 -0.00123
Cu5 -0.00021 -0.01662 -0.00797
Cu6 0.00001 0.00289 -0.00156
Cu7 0.00025 0.00036 0.00025
Cu8 -0.00003 0.00023 -0.00208
Cu9 0.00006 0.00019 -0.00140
Cu10 -0.00004 -0.00103 -0.00181
Cu11 -0.00006 -0.00101 0.00125
Cu12 -0.00013 0.00138 -0.00228

Fe7 moved by 0.01500 0.00000 0.00000; energy -164871.574287
O1 0.00003 0.00017 0.00070
O2 0.00010 0.00074 -0.00083
O3 -0.00014 -0.00157 -0.00022
O4 0.00007 0.00087 0.00105
O5 0.00016 0.00076 -0.00154
O6 0.00004 -0.00078 0.00074
O7 0.00055 -0.00009 0.00091
O8 -0.00050 -0.00061 -0.00252
O9 0.00001 0.00143 0.00217
O10 -0.00011 -0.00061 -0.00132
O11 0.00021 -0.00184 -0.00143
O12 -0.00004 0.00170 0.00194
O13 0.03412 -0.00171 -0.00185
O14 0.00045 -0.00083 0.00030
O15 0.00006 0.00046 0.00198
O16 0.00943 0.00180 0.00147
O17 -0.00037 -0.00053 0.00219
O18 -0.00003 0.00135 -0.00099
O19 -0.00015 0.00029 0.00091
O20 0.00028 0.00179 0.00294
O21 0.01225 0.00103 0.00098
O22 0.00015 0.00080 0.00102
O23 0.00002 0.00039 0.00276
O24 0.05106 0.00092 0.00421
Na1 -0.00005 0.00065 -0.00040
Na2 0.00003 -0.00274 -0.00077
Na3 -0.00016 -0.00098 -0.00011
Na4 0.00002 -0.00006 0.00103
Na5 -0.00004 -0.00040 0.00093
Na6 0.00006 -0.00035 0.00049
Na7 -0.00236 -0.00088 0.00038
Na8 0.00367 -0.00008 0.00081
Na9 -0.00011 -0.00074 -0.00098
Na10 -0.00107 -0.00007 0.00000
Na11 -0.00002 0.00027 0.00001
Na12 0.00007 -0.00132 -0.00092
Fe1 -0.00012 -0.00049 -0.00243
Fe2 0.00010 0.00224 0.00194
Fe3 -0.00022 0.00029 -0.00039
Fe4 -0.00023 0.00174 -0.00152
Fe5 0.00661 -0.00190 0.00249
Fe6 -0.00008 0.00162 0.00051
Fe7 -0.11914 -0.00193 -0.00414
Fe8 -0.00034 -0.00026 -0.00117
Fe9 0.00684 -0.00099 -0.00150
Fe10 -0.00002 0.00023 -0.00024
Fe11 -0.00022 -0.00086 -0.00321
Fe12 0.00021 -0.00176 -0.00085
Cu1 0.00015 -0.00219 0.00128
Cu2 -0.00001 -0.00023 0.00059
Cu3 -0.00032 0.00027 -0.00066
Cu4 -0.00017 -0.00018 -0.00119
Cu5 -0.00016 -0.00032 -0.00001
Cu6 -0.00037 0.00308 -0.00181
Cu7 0.00022 0.00067 0.00080
Cu8 -0.00017 0.00112 -0.00191
Cu9 0.00008 -0.00017 -0.00149
Cu10 -0.00002 0.00127 -0.00101
Cu11 -0.00007 -0.00091 0.00095
Cu12 -0.00014 0.00046 -0.00095

Fe7 moved by -0.01500 0.00000 0.00000; energy -164871.574286
O1 0.00005 0.00018 0.00068
O2 0.00001 0.00077 -0.00083
O3 -0.00015 -0.00156 -0.00022
O4 0.00006 0.00086 0.00103
O5 -0.00007 0.00075 -0.00159
O6 0.00004 -0.00078 0.00074
O7 0.00056 -0.00008 0.00091
O8 0.00041 -0.00066 -0.00254
O9 0.00000 0.00144 0.00215
O10 -0.00011 -0.00059 -0.00133
O11 0.00021 -0.00183 -0.00143
O12 -0.00002 0.00170 0.00192
O13 -0.03417 -0.00201 -0.00235
O14 0.00045 -0.00083 0.00030
O15 0.00006 0.00046 0.00198
O16 -0.00926 0.00135 0.00183
O17 0.00025 -0.00059 0.00220
O18 -0.00006 0.00138 -0.00098
O19 -0.00012 0.00031 0.00091
O20 -0.00003 0.00180 0.00290
O21 -0.01226 0.00090 0.00095
O22 0.00013 0.00081 0.00104
O23 0.00001 0.00040 0.00276
O24 -0.05125 0.00009 0.00310
Na1 -0.00005 0.00065 -0.00039
Na2 0.00003 -0.00274 -0.00076
Na3 -0.00016 -0.00098 -0.00011
Na4 0.00002 -0.00007 0.00103
Na5 -0.00003 -0.00039 0.00094
Na6 -0.00011 -0.00038 0.00050
Na7 0.00259 -0.00085 0.00040
Na8 -0.00377 0.00010 0.00078
Na9 -0.00011 -0.00074 -0.00098
Na10 0.00123 -0.00018 -0.00014
Na11 -0.00001 0.00028 0.00001
Na12 0.00006 -0.00132 -0.00092
Fe1 -0.00013 -0.00049 -0.00240
Fe2 0.00009 0.00222 0.00195
Fe3 0.00005 0.00030 -0.00034
Fe4 -0.00023 0.00174 -0.00152
Fe5 -0.00645 -0.00165 0.00223
Fe6 -0.00008 0.00161 0.00052
Fe7 0.11916 -0.00077 -0.00175
Fe8 -0.00034 -0.00026 -0.00118
Fe9 -0.00676 -0.00064 -0.00218
Fe10 -0.00001 0.00020 -0.00024
Fe11 0.00009 -0.00085 -0.00317
Fe12 0.00021 -0.00178 -0.00086
Cu1 0.00016 -0.00219 0.00128
Cu2 -0.00001 -0.00024 0.00059
Cu3 -0.00033 0.00026 -0.00066
Cu4 -0.00014 -0.00018 -0.00118
Cu5 -0.00017 -0.00032 -0.00001
Cu6 0.00040 0.00299 -0.00183
Cu7 0.00026 0.00067 0.00080
Cu8 0.00009 0.00109 -0.00190
Cu9 0.00003 -0.00017 -0.00149
Cu10 -0.00006 0.00126 -0.00101
Cu11 -0.00005 -0.00091 0.00095
Cu12 -0.00013 0.00045 -0.00095

Fe7 moved by -0.00146 0.01493 -0.00001; energy -164871.573491
O1 0.00004 -0.00023 0.00370
O2 0.00006 -0.00780 0.00078
O3 -0.00014 -0.00596 0.00048
O4 0.00007 0.00289 0.00461
O5 0.00004 0.00242 0.00702
O6 0.00004 -0.00179 0.00083
O7 0.00055 -0.00176 -0.00003
O8 0.00000 0.01051 0.00099
O9 0.00000 0.00183 0.00379
O10 -0.00010 -0.00355 0.00021
O11 0.00022 -0.00487 -0.00086
O12 -0.00003 0.00281 0.00388
O13 -0.00278 0.06825 0.00454
O14 0.00041 -0.00100 -0.00094
O15 0.00002 -0.00087 0.00039
O16 -0.00061 0.05311 -0.01907
O17 -0.00004 0.00921 0.00127
O18 -0.00005 -0.00964 -0.00442
O19 -0.00013 -0.00550 -0.00006
O20 0.00015 0.00413 0.00676
O21 -0.00119 0.04897 0.00550
O22 -0.00004 -0.00240 -0.00286
O23 0.00000 -0.00438 0.00092
O24 -0.00500 0.06804 0.01942
Na1 -0.00005 0.00084 -0.00069
Na2 0.00003 -0.00422 -0.00159
Na3 -0.00016 -0.00006 0.00039
Na4 0.00002 0.00116 -0.00011
Na5 -0.00004 -0.00267 0.00092
Na6 -0.00004 0.00496 -0.00364
Na7 0.00035 0.01017 0.01729
Na8 -0.00051 0.02804 0.00009
Na9 -0.00012 0.00063 -0.00049
Na10 0.00026 0.00753 0.01330
Na11 -0.00001 -0.00046 0.00176
Na12 0.00006 -0.00195 -0.00163
Fe1 -0.00013 -0.00057 -0.00611
Fe2 0.00009 0.00744 -0.00110
Fe3 -0.00008 -0.00175 -0.00770
Fe4 -0.00026 0.00258 -0.00015
Fe5 -0.00061 -0.04941 -0.01774
Fe6 -0.00009 0.00409 -0.00021
Fe7 0.01107 -0.22189 -0.00790
Fe8 -0.00002 0.00113 0.00163
Fe9 -0.00087 -0.04738 -0.01514
Fe10 -0.00002 0.00879 -0.00106
Fe11 -0.00006 -0.00326 -0.00576
Fe12 0.00018 0.00529 0.00351
Cu1 0.00016 -0.00054 0.00158
Cu2 -0.00001 0.00033 0.00045
Cu3 -0.00032 0.00108 -0.00024
Cu4 -0.00016 -0.00055 -0.00167
Cu5 -0.00016 0.00100 0.00009
Cu6 0.00005 0.01963 -0.00039
Cu7 0.00024 -0.00048 0.00083
Cu8 -0.00002 0.00328 -0.00370
Cu9 0.00005 -0.00097 -0.00177
Cu10 -0.00005 0.00366 -0.00046
Cu11 -0.00006 -0.00068 0.00130
Cu12 -0.00014 0.00279 -0.00064

Fe7 moved by 0.00146 -0.01493 0.00001; energy -164871.573558
O1 0.00004 0.00056 -0.00228
O2 0.00005 0.00935 -0.00249
O3 -0.00015 0.00284 -0.00094
O4 0.00006 -0.00111 -0.00248
O5 0.00005 -0.00105 -0.01001
O6 0.00004 0.00019 0.00064
O7 0.00056 0.00157 0.00184
O8 -0.00009 -0.01179 -0.00595
O9 0.00000 0.00104 0.00052
O10 -0.00011 0.00232 -0.00288
O11 0.00021 0.00118 -0.00201
O12 -0.00004 0.00063 -0.00002
O13 0.00329 -0.06936 -0.00622
O14 0.00048 -0.00069 0.00152
O15 0.00011 0.00178 0.00357
O16 0.00084 -0.04653 0.01884
O17 -0.00009 -0.01025 0.00306
O18 -0.00004 0.01247 0.00250
O19 -0.00014 0.00612 0.00187
O20 0.00011 -0.00038 -0.00099
O21 0.00116 -0.04986 -0.00108
O22 0.00032 0.00395 0.00494
O23 0.00004 0.00517 0.00462
O24 0.00411 -0.07043 -0.01539
Na1 -0.00005 0.00049 -0.00010
Na2 0.00003 -0.00130 0.00005
Na3 -0.00016 -0.00189 -0.00061
Na4 0.00002 -0.00124 0.00218
Na5 -0.00004 0.00181 0.00091
Na6 -0.00002 -0.00568 0.00471
Na7 -0.00011 -0.01174 -0.01609
Na8 0.00044 -0.02839 0.00155
Na9 -0.00010 -0.00210 -0.00146
Na10 -0.00011 -0.00782 -0.01368
Na11 -0.00002 0.00105 -0.00170
Na12 0.00006 -0.00074 -0.00023
Fe1 -0.00012 -0.00041 0.00125
Fe2 0.00011 -0.00297 0.00503
Fe3 -0.00010 0.00233 0.00684
Fe4 -0.00019 0.00093 -0.00287
Fe5 0.00080 0.04675 0.02162
Fe6 -0.00008 -0.00082 0.00125
Fe7 -0.01101 0.21941 0.00350
Fe8 -0.00065 -0.00162 -0.00399
Fe9 0.00092 0.04480 0.01223
Fe10 0.00000 -0.00840 0.00061
Fe11 -0.00007 0.00151 -0.00056
Fe12 0.00024 -0.00882 -0.00529
Cu1 0.00015 -0.00384 0.00097
Cu2 -0.00001 -0.00079 0.00073
Cu3 -0.00033 -0.00055 -0.00107
Cu4 -0.00016 0.00021 -0.00071
Cu5 -0.00017 -0.00163 -0.00010
Cu6 -0.00002 -0.01339 -0.00323
Cu7 0.00024 0.00181 0.00078
Cu8 -0.00006 -0.00111 -0.00015
Cu9 0.00006 0.00062 -0.00122
Cu10 -0.00004 -0.00114 -0.00154
Cu11 -0.00006 -0.00115 0.00061
Cu12 -0.00013 -0.00189 -0.00126

Fe7 moved by -0.00005 -0.00381 0.01451; energy -164871.572732
O1 0.00004 0.00379 -0.01097
O2 0.00004 0.01241 0.00155
O3 -0.00015 0.00265 0.00018
O4 0.00006 -0.00146 -0.01228
O5 0.00005 0.00721 -0.02121
O6 0.00004 0.00138 -0.00129
O7 0.00055 0.00100 -0.00050
O8 -0.00003 -0.00856 -0.02620
O9 0.00000 0.00427 -0.00757
O10 -0.00012 0.00560 -0.00300
O11 0.00021 0.00172 -0.00242
O12 -0.00003 0.00286 -0.00681
O13 -0.00001 0.00668 0.06977
O14 0.00044 -0.00197 -0.00196
O15 0.00006 0.00042 0.00127
O16 -0.00010 -0.01736 0.05070
O17 -0.00002 0.00103 -0.01335
O18 -0.00002 0.00027 0.00584
O19 -0.00014 0.00047 0.00408
O20 0.00012 0.00965 -0.00665
O21 -0.00008 -0.02382 0.03583
O22 0.00007 -0.00485 0.00103
O23 -0.00003 -0.00009 0.00461
O24 0.00016 0.00512 0.07357
Na1 -0.00005 -0.00027 0.00217
Na2 0.00003 -0.00002 0.00202
Na3 -0.00016 -0.00145 -0.00008
Na4 0.00002 -0.00415 0.00362
Na5 -0.00003 0.00675 0.00594
Na6 -0.00003 -0.01091 0.00390
Na7 0.00012 0.02026 0.00640
Na8 -0.00005 -0.01035 -0.01704
Na9 -0.00011 -0.00088 -0.00131
Na10 0.00016 0.01153 0.00476
Na11 -0.00003 0.00262 0.00349
Na12 0.00006 -0.00185 0.00041
Fe1 -0.00012 -0.00372 0.01343
Fe2 0.00011 -0.00492 0.00385
Fe3 -0.00009 -0.00332 0.02476
Fe4 -0.00022 0.00113 0.00121
Fe5 0.00022 -0.00355 0.08567
Fe6 -0.00007 -0.00230 0.00324
Fe7 -0.00056 0.04862 -0.33203
Fe8 -0.00019 0.00104 -0.00028
Fe9 0.00036 -0.01519 0.06675
Fe10 -0.00001 -0.00505 -0.00671
Fe11 -0.00008 -0.00690 0.01249
Fe12 0.00016 0.00095 -0.00607
Cu1 0.00015 -0.00385 0.00156
Cu2 -0.00001 -0.00213 0.00036
Cu3 -0.00031 -0.00017 -0.00085
Cu4 -0.00016 -0.00186 -0.00141
Cu5 -0.00016 -0.00139 -0.00023
Cu6 0.00001 -0.01327 -0.00864
Cu7 0.00024 0.00011 0.00027
Cu8 -0.00003 -0.00399 -0.00279
Cu9 0.00005 0.00092 -0.00025
Cu10 -0.00004 0.00049 -0.00150
Cu11 -0.00007 -0.00113 0.00081
Cu12 -0.00014 -0.00022 -0.00206

Fe7 moved by 0.00005 0.00381 -0.01451; energy -164871.572656
O1 0.00004 -0.00344 0.01234
O2 0.00007 -0.01087 -0.00318
O3 -0.00014 -0.00579 -0.00060
O4 0.00007 0.00321 0.01436
O5 0.00004 -0.00575 0.01809
O6 0.00004 -0.00295 0.00277
O7 0.00056 -0.00117 0.00233
O8 -0.00006 0.00723 0.02107
O9 0.00001 -0.00141 0.01190
O10 -0.00010 -0.00680 0.00035
O11 0.00022 -0.00539 -0.00043
O12 -0.00003 0.00056 0.01066
O13 -0.00003 -0.00878 -0.07125
O14 0.00045 0.00031 0.00255
O15 0.00007 0.00048 0.00268
O16 0.00030 0.02592 -0.05177
O17 -0.00011 -0.00208 0.01781
O18 -0.00007 0.00238 -0.00781
O19 -0.00013 0.00015 -0.00225
O20 0.00014 -0.00602 0.01244
O21 0.00005 0.02131 -0.02991
O22 0.00021 0.00642 0.00098
O23 0.00006 0.00085 0.00088
O24 -0.00038 -0.00611 -0.06989
Na1 -0.00004 0.00157 -0.00297
Na2 0.00003 -0.00548 -0.00357
Na3 -0.00016 -0.00049 -0.00015
Na4 0.00002 0.00402 -0.00156
Na5 -0.00004 -0.00754 -0.00409
Na6 -0.00003 0.01012 -0.00287
Na7 0.00011 -0.02182 -0.00561
Na8 -0.00005 0.01065 0.01847
Na9 -0.00011 -0.00058 -0.00063
Na10 0.00000 -0.01190 -0.00490
Na11 0.00000 -0.00208 -0.00345
Na12 0.00006 -0.00082 -0.00225
Fe1 -0.00012 0.00274 -0.01825
Fe2 0.00009 0.00938 0.00003
Fe3 -0.00008 0.00388 -0.02545
Fe4 -0.00023 0.00236 -0.00424
Fe5 -0.00004 0.00031 -0.08033
Fe6 -0.00009 0.00553 -0.00222
Fe7 0.00058 -0.05221 0.32742
Fe8 -0.00048 -0.00154 -0.00204
Fe9 -0.00030 0.01331 -0.07105
Fe10 -0.00002 0.00549 0.00616
Fe11 -0.00006 0.00521 -0.01887
Fe12 0.00026 -0.00444 0.00439
Cu1 0.00016 -0.00052 0.00098
Cu2 0.00000 0.00164 0.00082
Cu3 -0.00034 0.00071 -0.00047
Cu4 -0.00015 0.00150 -0.00095
Cu5 -0.00017 0.00075 0.00022
Cu6 0.00002 0.01934 0.00502
Cu7 0.00024 0.00125 0.00134
Cu8 -0.00005 0.00615 -0.00098
Cu9 0.00006 -0.00122 -0.00273
Cu10 -0.00005 0.00201 -0.00051
Cu11 -0.00006 -0.00071 0.00109
Cu12 -0.00013 0.00113 0.00019

Fe8 moved by 0.01500 0.00000 0.00000; energy -164871.574309
O1 0.00004 0.00033 0.00070
O2 0.00006 0.00096 -0.00140
O3 -0.00013 -0.00131 -0.00062
O4 0.00007 0.00087 0.00101
O5 0.00004 0.00079 -0.00169
O6 0.00047 0.00000 -0.00036
O7 0.00029 -0.00024 -0.00036
O8 -0.00004 -0.00069 -0.00265
O9 0.00002 0.00147 0.00235
O10 -0.00010 -0.00043 -0.00185
O11 0.00021 -0.00196 -0.00199
O12 -0.00003 0.00167 0.00199
O13 -0.00002 -0.00109 -0.00059
O14 0.00601 -0.00086 0.00008
O15 0.03510 0.00523 0.00926
O16 0.00009 0.00143 0.00144
O17 -0.00002 -0.00111 0.00236
O18 0.00000 0.00172 -0.00245
O19 0.00013 0.00132 0.00024
O20 0.00013 0.00160 0.00294
O21 -0.00001 0.00064 0.00083
O22 0.05244 0.00940 0.01414
O23 0.00390 0.00087 0.00127
O24 -0.00010 -0.00130 0.00130
Na1 0.00001 0.00030 -0.00052
Na2 0.00003 -0.00278 -0.00080
Na3 -0.00132 -0.00075 -0.00025
Na4 0.00002 -0.00024 0.00112
Na5 -0.00004 -0.00037 0.00095
Na6 -0.00003 -0.00041 0.00065
Na7 0.00011 -0.00075 0.00046
Na8 -0.00005 0.00023 0.00114
Na9 0.00405 -0.00112 -0.00151
Na10 -0.00106 0.00000 -0.00036
Na11 0.00248 0.00132 -0.00060
Na12 0.00006 -0.00134 -0.00090
Fe1 -0.00012 -0.00055 -0.00251
Fe2 0.00010 0.00203 0.00266
Fe3 -0.00009 0.00023 -0.00023
Fe4 0.00692 -0.00209 0.00328
Fe5 0.00008 -0.00149 0.00234
Fe6 -0.00006 0.00149 0.00162
Fe7 0.00001 -0.00089 -0.00227
Fe8 -0.11537 -0.00907 -0.02201
Fe9 0.00004 -0.00049 -0.00156
Fe10 -0.00001 -0.00041 0.00079
Fe11 -0.00007 -0.00066 -0.00348
Fe12 0.00593 -0.00410 0.00119
Cu1 0.00015 -0.00224 0.00124
Cu2 -0.00001 -0.00027 0.00056
Cu3 -0.00032 0.00060 -0.00034
Cu4 -0.00016 -0.00018 -0.00122
Cu5 -0.00016 -0.00022 0.00004
Cu6 0.00000 0.00322 -0.00178
Cu7 0.00024 0.00066 0.00083
Cu8 -0.00004 0.00116 -0.00184
Cu9 0.00005 -0.00016 -0.00152
Cu10 -0.00004 0.00091 -0.00100
Cu11 -0.00003 -0.00092 0.00094
Cu12 0.00021 0.00003 -0.00094

Fe8 moved by -0.01500 0.00000 0.00000; energy -164871.574328
O1 0.00004 0.00002 0.00069
O2 0.00005 0.00057 -0.00026
O3 -0.00016 -0.00182 0.00018
O4 0.00006 0.00087 0.00108
O5 0.00004 0.00066 -0.00141
O6 -0.00038 -0.00158 0.00180
O7 0.00082 0.00004 0.00219
O8 -0.00004 -0.00063 -0.00239
O9 -0.00001 0.00140 0.00199
O10 -0.00012 -0.00077 -0.00081
O11 0.00022 -0.00172 -0.00087
O12 -0.00003 0.00172 0.00187
O13 -0.00002 0.00010 0.00000
O14 -0.00509 -0.00113 0.00069
O15 -0.03540 -0.00671 -0.00839
O16 0.00008 0.00218 0.00153
O17 -0.00011 0.00002 0.00202
O18 -0.00009 0.00102 0.00048
O19 -0.00040 -0.00072 0.00161
O20 0.00012 0.00204 0.00289
O21 -0.00001 0.00086 0.00126
O22 -0.05144 -0.00523 -0.00773
O23 -0.00386 -0.00017 0.00427
O24 -0.00010 -0.00101 0.00160
Na1 -0.00011 0.00100 -0.00028
Na2 0.00003 -0.00271 -0.00073
Na3 0.00099 -0.00120 0.00000
Na4 0.00002 0.00012 0.00095
Na5 -0.00004 -0.00044 0.00090
Na6 -0.00003 -0.00034 0.00036
Na7 0.00011 -0.00089 0.00043
Na8 -0.00005 -0.00009 0.00042
Na9 -0.00425 -0.00052 -0.00039
Na10 0.00123 -0.00031 0.00020
Na11 -0.00253 -0.00065 0.00058
Na12 0.00006 -0.00131 -0.00095
Fe1 -0.00012 -0.00042 -0.00233
Fe2 0.00010 0.00243 0.00124
Fe3 -0.00009 0.00036 -0.00052
Fe4 -0.00732 0.00589 -0.00638
Fe5 0.00008 -0.00157 0.00183
Fe6 -0.00011 0.00175 -0.00058
Fe7 0.00001 -0.00152 -0.00274
Fe8 0.11438 0.00864 0.01814
Fe9 0.00003 -0.00160 -0.00158
Fe10 -0.00002 0.00083 -0.00130
Fe11 -0.00007 -0.00105 -0.00291
Fe12 -0.00557 0.00051 -0.00279
Cu1 0.00016 -0.00214 0.00132
Cu2 -0.00001 -0.00020 0.00062
Cu3 -0.00033 -0.00007 -0.00097
Cu4 -0.00016 -0.00017 -0.00115
Cu5 -0.00017 -0.00042 -0.00005
Cu6 0.00002 0.00293 -0.00183
Cu7 0.00024 0.00069 0.00078
Cu8 -0.00004 0.00107 -0.00198
Cu9 0.00006 -0.00019 -0.00147
Cu10 -0.00005 0.00162 -0.00101
Cu11 -0.00009 -0.00091 0.00096
Cu12 -0.00049 0.00091 -0.00095

Fe8 moved by -0.00146 0.01493 -0.00001; energy -164871.574179
O1 0.00004 -0.00071 0.00147
O2 0.00006 0.00169 -0.00083
O3 -0.00015 -0.00034 0.00015
O4 0.00006 -0.00027 0.00132
O5 0.00004 0.00056 -0.00146
O6 0.00010 0.00068 0.00608
O7 0.00112 0.00719 0.00106
O8 -0.00004 -0.00137 -0.00273
O9 -0.00002 -0.00197 0.00265
O10 -0.00011 -0.00021 -0.00015
O11 0.00022 -0.00029 -0.00025
O12 -0.00004 0.00005 0.00215
O13 -0.00002 -0.00256 -0.00250
O14 -0.00107 0.03405 -0.00184
O15 0.00185 0.04825 0.00735
O16 0.00008 -0.00088 -0.00004
O17 -0.00009 -0.00667 0.00002
O18 0.00001 0.00705 -0.00501
O19 -0.00019 0.00350 0.00286
O20 0.00012 -0.00087 0.00192
O21 -0.00001 0.00066 0.00038
O22 0.00185 0.04649 0.01575
O23 -0.00051 0.00508 0.01732
O24 -0.00010 -0.00199 0.00063
Na1 -0.00004 0.00308 -0.00249
Na2 0.00003 -0.00235 -0.00098
Na3 -0.00027 0.00381 0.00803
Na4 0.00002 0.00015 0.00044
Na5 -0.00004 0.00017 0.00106
Na6 -0.00003 -0.00055 0.00047
Na7 0.00011 -0.00016 0.00056
Na8 -0.00005 -0.00011 0.00199
Na9 -0.00052 0.02100 -0.00337
Na10 -0.00005 0.00629 0.01014
Na11 0.00055 0.01862 -0.00073
Na12 0.00006 -0.00087 -0.00055
Fe1 -0.00012 0.00127 -0.00372
Fe2 0.00010 0.00136 0.00097
Fe3 -0.00009 0.00101 -0.00087
Fe4 -0.00326 -0.03456 -0.01930
Fe5 0.00008 -0.00119 0.00265
Fe6 -0.00005 -0.00113 -0.00277
Fe7 0.00001 0.00013 -0.00085
Fe8 0.00204 -0.13205 -0.02312
Fe9 0.00005 0.00266 0.00150
Fe10 0.00000 -0.00272 0.00006
Fe11 -0.00005 0.00288 -0.00324
Fe12 -0.00098 -0.03167 -0.00525
Cu1 0.00016 -0.00266 0.00114
Cu2 -0.00001 -0.00053 0.00049
Cu3 -0.00030 -0.00010 -0.00086
Cu4 -0.00016 -0.00018 -0.00116
Cu5 -0.00017 -0.00096 -0.00029
Cu6 0.00002 0.00413 -0.00137
Cu7 0.00024 0.00059 0.00067
Cu8 -0.00004 0.00230 -0.00132
Cu9 0.00006 -0.00011 -0.00156
Cu10 -0.00006 0.00084 -0.00112
Cu11 -0.00006 -0.00126 0.00101
Cu12 -0.00033 0.00576 -0.00245

Fe8 moved by 0.00146 -0.01493 0.00001; energy -164871.574213
O1 0.00004 0.00106 -0.00008
O2 0.00005 -0.00016 -0.00083
O3 -0.00014 -0.00280 -0.00060
O4 0.00007 0.00201 0.00077
O5 0.00004 0.00089 -0.00163
O6 -0.00002 -0.00220 -0.00462
O7 0.00001 -0.00737 0.00070
O8 -0.00004 0.00006 -0.00230
O9 0.00002 0.00483 0.00168
O10 -0.00011 -0.00098 -0.00251
O11 0.00021 -0.00340 -0.00263
O12 -0.00003 0.00335 0.00172
O13 -0.00002 0.00159 0.00192
O14 0.00208 -0.03419 0.00072
O15 -0.00164 -0.04710 -0.00419
O16 0.00009 0.00449 0.00301
O17 -0.00003 0.00558 0.00433
O18 -0.00010 -0.00435 0.00309
O19 -0.00008 -0.00294 -0.00103
O20 0.00013 0.00451 0.00391
O21 -0.00001 0.00084 0.00172
O22 -0.00175 -0.04546 -0.01310
O23 0.00055 -0.00481 -0.01142
O24 -0.00010 -0.00031 0.00227
Na1 -0.00005 -0.00177 0.00167
Na2 0.00003 -0.00314 -0.00055
Na3 -0.00005 -0.00576 -0.00833
Na4 0.00002 -0.00028 0.00162
Na5 -0.00004 -0.00098 0.00079
Na6 -0.00003 -0.00020 0.00053
Na7 0.00011 -0.00148 0.00032
Na8 -0.00005 0.00024 -0.00045
Na9 0.00036 -0.02296 0.00144
Na10 0.00020 -0.00658 -0.01023
Na11 -0.00057 -0.01774 0.00077
Na12 0.00006 -0.00178 -0.00129
Fe1 -0.00013 -0.00225 -0.00112
Fe2 0.00010 0.00310 0.00293
Fe3 -0.00009 -0.00042 0.00011
Fe4 0.00281 0.03770 0.01617
Fe5 0.00008 -0.00187 0.00151
Fe6 -0.00011 0.00435 0.00384
Fe7 0.00001 -0.00256 -0.00418
Fe8 -0.00278 0.13110 0.02248
Fe9 0.00002 -0.00476 -0.00461
Fe10 -0.00002 0.00318 -0.00058
Fe11 -0.00009 -0.00459 -0.00314
Fe12 0.00137 0.02844 0.00345
Cu1 0.00015 -0.00171 0.00141
Cu2 -0.00001 0.00006 0.00069
Cu3 -0.00035 0.00065 -0.00044
Cu4 -0.00016 -0.00016 -0.00121
Cu5 -0.00016 0.00033 0.00028
Cu6 0.00001 0.00202 -0.00224
Cu7 0.00024 0.00076 0.00094
Cu8 -0.00004 -0.00008 -0.00251
Cu9 0.00005 -0.00024 -0.00143
Cu10 -0.00003 0.00169 -0.00090
Cu11 -0.00007 -0.00056 0.00089
Cu12 0.00006 -0.00488 0.00057

Fe8 moved by -0.00005 -0.00381 0.01451; energy -164871.573684
O1 0.00004 0.00232 -0.00022
O2 0.00005 0.00214 -0.00648
O3 -0.00015 0.00034 -0.00419
O4 0.00007 0.00177 0.00029
O5 0.00004 0.00136 -0.00307
O6 -0.00045 0.00261 -0.00897
O7 -0.00021 -0.00467 -0.01442
O8 -0.00004 -0.00035 -0.00376
O9 0.00003 0.00564 0.00367
O10 -0.00012 0.00088 -0.00672
O11 0.00022 -0.00362 -0.00768
O12 -0.00003 0.00298 0.00235
O13 -0.00003 -0.00519 -0.00149
O14 -0.00055 -0.01822 0.02338
O15 0.00441 0.00596 0.04763
O16 0.00008 -0.00012 0.00231
O17 -0.00008 -0.00247 0.00605
O18 -0.00018 0.00310 -0.01257
O19 -0.00018 0.00804 -0.00566
O20 0.00013 0.00179 0.00414
O21 -0.00001 -0.00037 -0.00060
O22 0.00946 0.01705 0.05765
O23 -0.00194 0.01526 0.00477
O24 -0.00010 -0.00198 0.00058
Na1 -0.00008 -0.00402 0.00090
Na2 0.00003 -0.00364 -0.00108
Na3 -0.00018 0.00882 0.00800
Na4 0.00002 -0.00165 0.00236
Na5 -0.00004 -0.00047 0.00112
Na6 -0.00003 -0.00049 0.00197
Na7 0.00011 -0.00063 0.00050
Na8 -0.00005 0.00186 0.00354
Na9 -0.00054 -0.00646 -0.01071
Na10 0.00007 0.00997 0.00436
Na11 -0.00031 -0.00439 -0.01085
Na12 0.00006 -0.00200 -0.00094
Fe1 -0.00013 -0.00278 -0.00174
Fe2 0.00010 0.00063 0.00930
Fe3 -0.00009 -0.00088 0.00170
Fe4 0.00611 -0.01047 0.05361
Fe5 0.00008 -0.00137 0.00424
Fe6 -0.00013 0.00048 0.01250
Fe7 0.00001 0.00118 -0.00135
Fe8 -0.01701 0.00824 -0.19883
Fe9 0.00005 0.00184 -0.00394
Fe10 0.00001 -0.00492 0.00996
Fe11 -0.00007 -0.00214 -0.00693
Fe12 0.00198 -0.01662 0.04455
Cu1 0.00015 -0.00239 0.00089
Cu2 -0.00001 -0.00038 0.00033
Cu3 -0.00030 0.00414 0.00294
Cu4 -0.00016 -0.00022 -0.00171
Cu5 -0.00016 0.00107 0.00058
Cu6 0.00001 0.00387 -0.00208
Cu7 0.00024 0.00072 0.00126
Cu8 -0.00004 0.00039 -0.00149
Cu9 0.00005 -0.00020 -0.00167
Cu10 -0.00003 -0.00188 -0.00098
Cu11 -0.00008 -0.00043 0.00081
Cu12 -0.00004 -0.00901 0.00202

Fe8 moved by 0.00005 0.00381 -0.01451; energy -164871.573763
O1 0.00004 -0.00196 0.00161
O2 0.00005 -0.00060 0.00480
O3 -0.00014 -0.00346 0.00373
O4 0.00006 -0.00003 0.00180
O5 0.00004 0.00010 -0.00003
O6 0.00056 -0.00418 0.01038
O7 0.00135 0.00447 0.01621
O8 -0.00004 -0.00097 -0.00128
O9 -0.00002 -0.00276 0.00065
O10 -0.00010 -0.00207 0.00404
O11 0.00020 -0.00007 0.00480
O12 -0.00004 0.00044 0.00151
O13 -0.00001 0.00419 0.00092
O14 0.00141 0.01923 -0.02476
O15 -0.00464 -0.00624 -0.04438
O16 0.00009 0.00373 0.00067
O17 -0.00005 0.00143 -0.00167
O18 0.00008 -0.00040 0.01054
O19 -0.00009 -0.00739 0.00746
O20 0.00013 0.00185 0.00169
O21 -0.00001 0.00186 0.00270
O22 -0.00865 -0.01423 -0.05476
O23 0.00193 -0.01522 0.00151
O24 -0.00010 -0.00033 0.00233
Na1 -0.00002 0.00531 -0.00170
Na2 0.00003 -0.00187 -0.00046
Na3 -0.00014 -0.01084 -0.00827
Na4 0.00002 0.00153 -0.00029
Na5 -0.00004 -0.00034 0.00074
Na6 -0.00003 -0.00025 -0.00096
Na7 0.00011 -0.00101 0.00039
Na8 -0.00005 -0.00170 -0.00198
Na9 0.00034 0.00501 0.00867
Na10 0.00009 -0.01018 -0.00456
Na11 0.00027 0.00492 0.01091
Na12 0.00006 -0.00067 -0.00090
Fe1 -0.00012 0.00179 -0.00309
Fe2 0.00010 0.00382 -0.00537
Fe3 -0.00008 0.00147 -0.00245
Fe4 -0.00695 0.01425 -0.05721
Fe5 0.00008 -0.00168 -0.00008
Fe6 -0.00003 0.00278 -0.01142
Fe7 0.00000 -0.00359 -0.00369
Fe8 0.01652 -0.01095 0.19779
Fe9 0.00002 -0.00395 0.00078
Fe10 -0.00003 0.00532 -0.01040
Fe11 -0.00006 0.00040 0.00055
Fe12 -0.00149 0.01308 -0.04571
Cu1 0.00016 -0.00199 0.00166
Cu2 0.00000 -0.00009 0.00085
Cu3 -0.00035 -0.00359 -0.00423
Cu4 -0.00016 -0.00012 -0.00066
Cu5 -0.00017 -0.00170 -0.00060
Cu6 0.00002 0.00228 -0.00153
Cu7 0.00024 0.00064 0.00034
Cu8 -0.00004 0.00183 -0.00233
Cu9 0.00006 -0.00015 -0.00131
Cu10 -0.00006 0.00439 -0.00103
Cu11 -0.00005 -0.00139 0.00110
Cu12 -0.00023 0.00986 -0.00389

Fe9 moved by 0.01500 0.00000 0.00000; energy -164871.574191
O1 0.00004 0.00017 0.00070
O2 0.00004 0.00075 -0.00082
O3 -0.00016 -0.00158 -0.00021
O4 0.00006 0.00087 0.00105
O5 0.00004 0.00072 -0.00154
O6 0.00004 -0.00079 0.00073
O7 0.00055 -0.00010 0.00090
O8 -0.00004 -0.00065 -0.00250
O9 -0.00030 0.00145 0.00214
O10 -0.00011 -0.00061 -0.00133
O11 0.00021 -0.00185 -0.00143
O12 0.00015 0.00170 0.00195
O13 0.01282 -0.00005 -0.00046
O14 0.00046 -0.00084 0.00028
O15 0.00006 0.00045 0.00197
O16 0.05674 0.00418 0.00474
O17 0.03947 -0.00061 0.00215
O18 -0.00001 0.00131 -0.00098
O19 -0.00010 0.00028 0.00091
O20 0.01047 0.00186 0.00297
O21 0.00013 0.00078 0.00109
O22 0.00016 0.00075 0.00100
O23 0.00003 0.00037 0.00275
O24 -0.00031 -0.00108 0.00148
Na1 -0.00005 0.00065 -0.00039
Na2 0.00003 -0.00275 -0.00077
Na3 -0.00016 -0.00097 -0.00011
Na4 0.00002 -0.00006 0.00103
Na5 -0.00004 -0.00041 0.00092
Na6 -0.00003 -0.00036 0.00050
Na7 0.00009 -0.00084 0.00045
Na8 0.00005 0.00011 0.00075
Na9 -0.00011 -0.00073 -0.00097
Na10 0.00261 -0.00040 -0.00006
Na11 -0.00117 0.00024 0.00000
Na12 0.00016 -0.00133 -0.00092
Fe1 -0.00027 -0.00050 -0.00243
Fe2 0.00010 0.00225 0.00194
Fe3 -0.00008 0.00029 -0.00040
Fe4 -0.00023 0.00175 -0.00150
Fe5 -0.00006 -0.00154 0.00204
Fe6 -0.00008 0.00163 0.00052
Fe7 0.00680 -0.00171 -0.00199
Fe8 -0.00034 -0.00024 -0.00115
Fe9 -0.13188 -0.00299 -0.00546
Fe10 0.00001 0.00024 -0.00027
Fe11 0.00619 -0.00100 -0.00296
Fe12 0.00020 -0.00172 -0.00085
Cu1 0.00016 -0.00218 0.00127
Cu2 0.00000 -0.00023 0.00059
Cu3 -0.00032 0.00027 -0.00066
Cu4 -0.00015 -0.00017 -0.00118
Cu5 -0.00017 -0.00032 0.00000
Cu6 -0.00003 0.00312 -0.00176
Cu7 0.00023 0.00068 0.00081
Cu8 -0.00145 0.00106 -0.00191
Cu9 -0.00006 -0.00019 -0.00150
Cu10 -0.00003 0.00127 -0.00100
Cu11 -0.00013 -0.00092 0.00095
Cu12 -0.00020 0.00047 -0.00095

Fe9 moved by -0.01500 0.00000 0.00000; energy -164871.574190
O1 0.00003 0.00017 0.00070
O2 0.00007 0.00077 -0.00083
O3 -0.00013 -0.00156 -0.00022
O4 0.00007 0.00086 0.00104
O5 0.00005 0.00073 -0.00156
O6 0.00004 -0.00078 0.00075
O7 0.00056 -0.00008 0.00093
O8 -0.00005 -0.00067 -0.00253
O9 0.00030 0.00137 0.00220
O10 -0.00011 -0.00059 -0.00133
O11 0.00022 -0.00182 -0.00142
O12 -0.00021 0.00165 0.00192
O13 -0.01287 -0.00054 -0.00026
O14 0.00043 -0.00080 0.00032
O15 0.00006 0.00047 0.00198
O16 -0.05656 0.00276 0.00279
O17 -0.03968 -0.00322 -0.00183
O18 -0.00008 0.00137 -0.00098
O19 -0.00017 0.00030 0.00091
O20 -0.01021 0.00154 0.00300
O21 -0.00014 0.00077 0.00101
O22 0.00011 0.00083 0.00102
O23 0.00000 0.00041 0.00276
O24 0.00010 -0.00116 0.00144
Na1 -0.00004 0.00065 -0.00041
Na2 0.00003 -0.00274 -0.00076
Na3 -0.00016 -0.00098 -0.00011
Na4 0.00002 -0.00006 0.00103
Na5 -0.00004 -0.00040 0.00093
Na6 -0.00003 -0.00038 0.00050
Na7 0.00014 -0.00081 0.00045
Na8 -0.00015 0.00007 0.00077
Na9 -0.00011 -0.00074 -0.00098
Na10 -0.00246 0.00003 -0.00008
Na11 0.00114 0.00036 0.00012
Na12 -0.00003 -0.00133 -0.00091
Fe1 0.00002 -0.00047 -0.00243
Fe2 0.00010 0.00222 0.00195
Fe3 -0.00009 0.00030 -0.00037
Fe4 -0.00022 0.00172 -0.00153
Fe5 0.00022 -0.00152 0.00211
Fe6 -0.00008 0.00161 0.00050
Fe7 -0.00679 -0.00122 -0.00262
Fe8 -0.00034 -0.00027 -0.00118
Fe9 0.13205 0.00031 0.00176
Fe10 -0.00003 0.00021 -0.00024
Fe11 -0.00631 -0.00029 -0.00389
Fe12 0.00021 -0.00178 -0.00085
Cu1 0.00014 -0.00219 0.00128
Cu2 -0.00001 -0.00024 0.00059
Cu3 -0.00033 0.00026 -0.00066
Cu4 -0.00016 -0.00017 -0.00118
Cu5 -0.00016 -0.00033 -0.00001
Cu6 0.00005 0.00310 -0.00180
Cu7 0.00025 0.00067 0.00080
Cu8 0.00137 0.00102 -0.00197
Cu9 0.00017 -0.00018 -0.00149
Cu10 -0.00006 0.00126 -0.00101
Cu11 0.00001 -0.00091 0.00096
Cu12 -0.00007 0.00044 -0.00095

Fe9 moved by -0.00146 0.01493 -0.00001; energy -164871.573654
O1 0.00004 0.00050 0.00271
O2 0.00006 -0.00289 0.00092
O3 -0.00014 -0.00504 0.00006
O4 0.00007 0.00223 0.00365
O5 0.00004 -0.00004 0.00227
O6 0.00004 -0.00113 -0.00082
O7 0.00054 -0.00205 -0.00183
O8 -0.00004 0.00140 0.00238
O9 0.00003 0.01079 0.00104
O10 -0.00011 -0.00208 -0.00122
O11 0.00022 -0.00413 -0.00197
O12 -0.00002 0.00477 0.00697
O13 -0.00122 0.05256 -0.00019
O14 0.00040 -0.00373 -0.00433
O15 0.00002 -0.00229 -0.00037
O16 -0.00505 0.05712 0.02171
O17 -0.00212 0.06791 0.00851
O18 -0.00004 -0.00724 0.00077
O19 -0.00014 -0.00515 0.00186
O20 -0.00071 0.03683 -0.00251
O21 -0.00001 0.00124 0.01105
O22 -0.00017 -0.01052 -0.00149
O23 -0.00006 -0.00573 0.00227
O24 -0.00009 0.00969 0.00817
Na1 -0.00005 0.00008 0.00132
Na2 0.00003 -0.00368 -0.00169
Na3 -0.00015 0.00044 0.00059
Na4 0.00002 0.00040 0.00069
Na5 -0.00004 -0.00211 -0.00022
Na6 -0.00003 0.00138 -0.00082
Na7 0.00012 -0.00397 0.00055
Na8 -0.00006 0.00645 -0.00344
Na9 -0.00012 0.00121 -0.00046
Na10 -0.00037 0.02418 0.00085
Na11 0.00001 0.00833 0.01407
Na12 0.00005 0.00104 -0.00284
Fe1 -0.00012 -0.00320 -0.00540
Fe2 0.00009 0.00520 0.00083
Fe3 -0.00009 0.00038 -0.00529
Fe4 -0.00027 0.00370 0.00301
Fe5 0.00010 -0.00269 -0.00752
Fe6 -0.00008 0.00310 0.00198
Fe7 -0.00081 -0.04708 -0.02954
Fe8 0.00021 0.00351 0.00278
Fe9 0.01132 -0.20113 -0.00963
Fe10 -0.00002 0.00610 -0.00350
Fe11 -0.00098 -0.04664 -0.01888
Fe12 0.00012 0.00791 -0.00258
Cu1 0.00016 -0.00099 0.00194
Cu2 -0.00001 0.00025 0.00061
Cu3 -0.00032 0.00127 0.00018
Cu4 -0.00016 0.00026 -0.00157
Cu5 -0.00016 0.00074 0.00010
Cu6 0.00003 0.01250 0.00333
Cu7 0.00024 0.00062 0.00091
Cu8 0.00003 0.02336 0.00292
Cu9 0.00007 -0.00019 -0.00178
Cu10 -0.00005 0.00335 -0.00102
Cu11 -0.00005 -0.00038 0.00094
Cu12 -0.00013 0.00327 -0.00094

Fe9 moved by 0.00146 -0.01493 0.00001; energy -164871.573695
O1 0.00004 -0.00016 -0.00136
O2 0.00005 0.00437 -0.00259
O3 -0.00015 0.00188 -0.00050
O4 0.00006 -0.00042 -0.00158
O5 0.00004 0.00146 -0.00533
O6 0.00004 -0.00049 0.00228
O7 0.00057 0.00184 0.00364
O8 -0.00004 -0.00267 -0.00736
O9 -0.00002 -0.00790 0.00319
O10 -0.00011 0.00084 -0.00145
O11 0.00021 0.00042 -0.00090
O12 -0.00004 -0.00122 -0.00320
O13 0.00113 -0.05670 0.00249
O14 0.00049 0.00200 0.00492
O15 0.00011 0.00318 0.00434
O16 0.00455 -0.05370 -0.01752
O17 0.00254 -0.06898 -0.00510
O18 -0.00006 0.00995 -0.00278
O19 -0.00013 0.00576 -0.00006
O20 0.00099 -0.03071 0.00608
O21 -0.00001 0.00016 -0.00883
O22 0.00045 0.01217 0.00355
O23 0.00009 0.00652 0.00323
O24 -0.00011 -0.01196 -0.00517
Na1 -0.00005 0.00128 -0.00208
Na2 0.00003 -0.00187 0.00014
Na3 -0.00017 -0.00238 -0.00081
Na4 0.00002 -0.00048 0.00138
Na5 -0.00004 0.00125 0.00205
Na6 -0.00003 -0.00208 0.00182
Na7 0.00011 0.00226 0.00031
Na8 -0.00004 -0.00627 0.00506
Na9 -0.00009 -0.00268 -0.00149
Na10 0.00055 -0.02484 -0.00098
Na11 -0.00004 -0.00773 -0.01420
Na12 0.00007 -0.00375 0.00095
Fe1 -0.00013 0.00218 0.00067
Fe2 0.00010 -0.00070 0.00308
Fe3 -0.00009 0.00019 0.00452
Fe4 -0.00018 -0.00016 -0.00604
Fe5 0.00007 -0.00037 0.01156
Fe6 -0.00008 0.00018 -0.00094
Fe7 0.00084 0.04510 0.02420
Fe8 -0.00089 -0.00401 -0.00516
Fe9 -0.01112 0.20013 0.00578
Fe10 0.00000 -0.00564 0.00303
Fe11 0.00082 0.04444 0.01278
Fe12 0.00030 -0.01145 0.00092
Cu1 0.00015 -0.00338 0.00060
Cu2 -0.00001 -0.00071 0.00056
Cu3 -0.00033 -0.00072 -0.00149
Cu4 -0.00016 -0.00060 -0.00079
Cu5 -0.00017 -0.00137 -0.00011
Cu6 -0.00001 -0.00652 -0.00697
Cu7 0.00024 0.00073 0.00070
Cu8 -0.00010 -0.02094 -0.00675
Cu9 0.00004 -0.00014 -0.00120
Cu10 -0.00004 -0.00082 -0.00099
Cu11 -0.00008 -0.00142 0.00097
Cu12 -0.00014 -0.00235 -0.00095

Fe9 moved by -0.00005 -0.00381 0.01451; energy -164871.572878
O1 0.00004 0.00234 -0.01056
O2 0.00005 0.00525 -0.00242
O3 -0.00015 0.00073 -0.00030
O4 0.00006 0.00439 -0.00830
O5 0.00005 0.00368 -0.01197
O6 0.00004 -0.00314 -0.00234
O7 0.00053 -0.00223 -0.00133
O8 -0.00004 -0.00090 -0.01418
O9 0.00002 0.00368 -0.01496
O10 -0.00011 0.00038 -0.00360
O11 0.00022 -0.00202 -0.00314
O12 -0.00003 0.01074 -0.01077
O13 -0.00018 -0.03529 0.04161
O14 0.00047 -0.00757 -0.00270
O15 0.00009 -0.00141 0.00294
O16 0.00060 -0.00376 0.06931
O17 0.00149 0.00629 0.07051
O18 -0.00006 0.00950 0.00135
O19 -0.00014 0.00352 0.00073
O20 -0.00004 0.00409 0.03202
O21 -0.00001 0.00576 -0.01387
O22 0.00030 -0.00154 0.00715
O23 0.00001 0.00102 0.00453
O24 -0.00008 -0.00620 -0.01720
Na1 -0.00006 0.00393 0.00412
Na2 0.00003 -0.00551 0.00057
Na3 -0.00016 -0.00019 0.00028
Na4 0.00002 -0.00005 0.00390
Na5 -0.00004 0.00042 0.00312
Na6 -0.00003 -0.00333 0.00290
Na7 0.00011 0.00434 0.00330
Na8 -0.00005 -0.00843 0.00344
Na9 -0.00011 -0.00021 -0.00125
Na10 0.00008 -0.00590 -0.01577
Na11 -0.00012 0.01422 0.00565
Na12 0.00007 -0.00924 -0.00082
Fe1 -0.00013 -0.00703 0.01622
Fe2 0.00010 0.00023 0.00467
Fe3 -0.00009 -0.00360 0.01547
Fe4 -0.00021 0.00596 0.00137
Fe5 0.00007 -0.00525 0.02267
Fe6 -0.00008 0.00266 0.00411
Fe7 0.00036 -0.00279 0.07033
Fe8 -0.00047 0.00177 -0.00376
Fe9 -0.00252 0.04275 -0.30038
Fe10 0.00000 -0.00443 0.00096
Fe11 0.00036 -0.01741 0.06697
Fe12 0.00020 -0.00453 -0.00603
Cu1 0.00015 -0.00262 -0.00007
Cu2 -0.00001 -0.00058 0.00011
Cu3 -0.00031 0.00143 -0.00025
Cu4 -0.00016 -0.00124 -0.00104
Cu5 -0.00017 -0.00017 0.00024
Cu6 0.00000 0.02167 0.00398
Cu7 0.00024 0.00004 0.00039
Cu8 0.00007 -0.01306 -0.01749
Cu9 0.00005 -0.00178 -0.00184
Cu10 -0.00005 0.00081 0.00028
Cu11 -0.00007 0.00039 0.00262
Cu12 -0.00014 -0.00056 -0.00135

Fe9 moved by 0.00005 0.00381 -0.01451; energy -164871.572991
O1 0.00004 -0.00201 0.01195
O2 0.00006 -0.00371 0.00077
O3 -0.00015 -0.00385 -0.00013
O4 0.00007 -0.00265 0.01037
O5 0.00004 -0.00223 0.00886
O6 0.00004 0.00158 0.00381
O7 0.00058 0.00205 0.00314
O8 -0.00004 -0.00041 0.00912
O9 -0.00002 -0.00082 0.01934
O10 -0.00011 -0.00158 0.00095
O11 0.00021 -0.00166 0.00028
O12 -0.00003 -0.00733 0.01462
O13 0.00010 0.02990 -0.03846
O14 0.00042 0.00590 0.00326
O15 0.00003 0.00231 0.00101
O16 -0.00044 0.00893 -0.06540
O17 -0.00164 -0.00857 -0.06718
O18 -0.00003 -0.00678 -0.00329
O19 -0.00013 -0.00293 0.00111
O20 0.00031 0.00280 -0.02872
O21 -0.00001 -0.00425 0.01596
O22 -0.00002 0.00306 -0.00511
O23 0.00002 -0.00026 0.00098
O24 -0.00012 0.00390 0.02000
Na1 -0.00004 -0.00265 -0.00491
Na2 0.00003 0.00002 -0.00211
Na3 -0.00016 -0.00176 -0.00050
Na4 0.00002 -0.00008 -0.00184
Na5 -0.00004 -0.00123 -0.00126
Na6 -0.00003 0.00257 -0.00189
Na7 0.00011 -0.00596 -0.00241
Na8 -0.00005 0.00854 -0.00188
Na9 -0.00011 -0.00125 -0.00070
Na10 0.00008 0.00574 0.01548
Na11 0.00009 -0.01373 -0.00555
Na12 0.00006 0.00661 -0.00105
Fe1 -0.00012 0.00608 -0.02106
Fe2 0.00010 0.00423 -0.00078
Fe3 -0.00008 0.00418 -0.01620
Fe4 -0.00024 -0.00247 -0.00438
Fe5 0.00009 0.00215 -0.01846
Fe6 -0.00008 0.00058 -0.00307
Fe7 -0.00033 0.00008 -0.07421
Fe8 -0.00021 -0.00225 0.00143
Fe9 0.00266 -0.04357 0.29627
Fe10 -0.00002 0.00486 -0.00148
Fe11 -0.00051 0.01593 -0.07442
Fe12 0.00022 0.00105 0.00429
Cu1 0.00015 -0.00175 0.00261
Cu2 -0.00001 0.00010 0.00107
Cu3 -0.00033 -0.00089 -0.00106
Cu4 -0.00016 0.00089 -0.00133
Cu5 -0.00016 -0.00046 -0.00025
Cu6 0.00002 -0.01571 -0.00770
Cu7 0.00024 0.00131 0.00123
Cu8 -0.00015 0.01503 0.01368
Cu9 0.00006 0.00149 -0.00110
Cu10 -0.00004 0.00169 -0.00231
Cu11 -0.00006 -0.00225 -0.00074
Cu12 -0.00013 0.00148 -0.00053

Fe10 moved by 0.01500 0.00000 0.00000; energy -164871.574175
O1 0.00004 0.00017 0.00069
O2 0.03123 0.00172 0.00033
O3 0.00751 -0.00143 -0.00037
O4 0.00007 0.00087 0.00104
O5 0.00005 0.00072 -0.00155
O6 0.00004 -0.00079 0.00073
O7 0.00054 -0.00009 0.00090
O8 -0.00004 -0.00066 -0.00251
O9 0.00000 0.00144 0.00216
O10 -0.00049 -0.00059 -0.00133
O11 0.00036 -0.00182 -0.00145
O12 -0.00003 0.00170 0.00193
O13 0.00000 -0.00046 -0.00029
O14 0.00045 -0.00083 0.00028
O15 0.00007 0.00046 0.00197
O16 0.00013 0.00181 0.00148
O17 -0.00008 -0.00052 0.00218
O18 0.01102 0.00103 -0.00069
O19 0.06749 -0.00218 -0.00184
O20 0.00013 0.00183 0.00291
O21 -0.00001 0.00076 0.00107
O22 0.00032 0.00076 0.00095
O23 -0.00051 0.00033 0.00276
O24 -0.00009 -0.00114 0.00146
Na1 -0.00005 0.00065 -0.00039
Na2 0.00003 -0.00275 -0.00077
Na3 -0.00016 -0.00097 -0.00011
Na4 0.00002 -0.00006 0.00104
Na5 -0.00004 -0.00041 0.00093
Na6 -0.00147 -0.00039 0.00047
Na7 0.00012 -0.00082 0.00044
Na8 0.00428 0.00011 0.00075
Na9 -0.00010 -0.00073 -0.00098
Na10 0.00020 -0.00018 -0.00008
Na11 -0.00002 0.00027 0.00003
Na12 0.00006 -0.00133 -0.00092
Fe1 -0.00012 -0.00049 -0.00242
Fe2 0.00699 0.00216 0.00202
Fe3 -0.00009 0.00030 -0.00038
Fe4 -0.00023 0.00174 -0.00150
Fe5 0.00008 -0.00153 0.00207
Fe6 -0.00021 0.00162 0.00053
Fe7 0.00000 -0.00123 -0.00253
Fe8 -0.00033 -0.00024 -0.00114
Fe9 0.00006 -0.00107 -0.00156
Fe10 -0.13399 0.00179 0.00143
Fe11 -0.00007 -0.00087 -0.00318
Fe12 0.00612 -0.00147 -0.00106
Cu1 -0.00003 -0.00216 0.00128
Cu2 0.00000 -0.00023 0.00059
Cu3 -0.00032 0.00027 -0.00066
Cu4 -0.00015 -0.00017 -0.00118
Cu5 -0.00019 -0.00032 -0.00001
Cu6 0.00002 0.00307 -0.00180
Cu7 0.00030 0.00067 0.00080
Cu8 -0.00008 0.00110 -0.00191
Cu9 -0.00008 -0.00017 -0.00150
Cu10 0.00120 0.00118 -0.00102
Cu11 -0.00009 -0.00091 0.00096
Cu12 0.00022 0.00047 -0.00095

Fe10 moved by -0.01500 0.00000 0.00000; energy -164871.574175
O1 0.00004 0.00017 0.00069
O2 -0.03115 0.00260 0.00138
O3 -0.00780 -0.00125 -0.00051
O4 0.00006 0.00086 0.00104
O5 0.00003 0.00071 -0.00156
O6 0.00004 -0.00078 0.00073
O7 0.00058 -0.00008 0.00091
O8 -0.00005 -0.00067 -0.00252
O9 0.00000 0.00144 0.00216
O10 0.00027 -0.00056 -0.00135
O11 0.00007 -0.00181 -0.00143
O12 -0.00003 0.00170 0.00193
O13 -0.00005 -0.00048 -0.00028
O14 0.00044 -0.00083 0.00029
O15 0.00006 0.00046 0.00197
O16 0.00004 0.00181 0.00149
O17 -0.00005 -0.00052 0.00219
O18 -0.01112 0.00118 -0.00094
O19 -0.06775 -0.00143 -0.00108
O20 0.00012 0.00182 0.00292
O21 0.00000 0.00073 0.00106
O22 -0.00004 0.00078 0.00106
O23 0.00054 0.00037 0.00276
O24 -0.00011 -0.00116 0.00145
Na1 -0.00005 0.00065 -0.00039
Na2 0.00003 -0.00274 -0.00076
Na3 -0.00016 -0.00098 -0.00011
Na4 0.00003 -0.00006 0.00104
Na5 -0.00004 -0.00040 0.00093
Na6 0.00141 -0.00041 0.00047
Na7 0.00011 -0.00082 0.00044
Na8 -0.00438 0.00016 0.00075
Na9 -0.00012 -0.00074 -0.00098
Na10 -0.00004 -0.00015 -0.00010
Na11 -0.00001 0.00028 0.00002
Na12 0.00006 -0.00132 -0.00093
Fe1 -0.00012 -0.00049 -0.00241
Fe2 -0.00679 0.00192 0.00241
Fe3 -0.00009 0.00030 -0.00037
Fe4 -0.00022 0.00174 -0.00151
Fe5 0.00009 -0.00151 0.00209
Fe6 0.00005 0.00161 0.00052
Fe7 0.00001 -0.00121 -0.00253
Fe8 -0.00034 -0.00026 -0.00118
Fe9 0.00001 -0.00106 -0.00157
Fe10 0.13400 -0.00001 -0.00046
Fe11 -0.00007 -0.00086 -0.00319
Fe12 -0.00571 -0.00159 -0.00106
Cu1 0.00033 -0.00214 0.00130
Cu2 -0.00002 -0.00023 0.00059
Cu3 -0.00033 0.00027 -0.00066
Cu4 -0.00016 -0.00018 -0.00118
Cu5 -0.00014 -0.00031 -0.00001
Cu6 0.00001 0.00308 -0.00181
Cu7 0.00018 0.00067 0.00081
Cu8 -0.00001 0.00111 -0.00191
Cu9 0.00019 -0.00017 -0.00149
Cu10 -0.00129 0.00124 -0.00100
Cu11 -0.00003 -0.00091 0.00096
Cu12 -0.00049 0.00046 -0.00095

Fe10 moved by -0.00146 0.01493 -0.00001; energy -164871.573434
O1 0.00004 0.00027 -0.00134
O2 -0.00376 0.07059 0.00369
O3 -0.00100 0.04445 -0.02181
O4 0.00006 -0.00133 -0.00162
O5 0.00005 -0.00168 -0.00656
O6 0.00003 0.00049 0.00166
O7 0.00056 0.00189 0.00302
O8 -0.00004 -0.00418 -0.00600
O9 0.00000 0.00066 0.00180
O10 -0.00008 0.00954 -0.00499
O11 0.00017 0.00269 0.00165
O12 -0.00003 -0.00008 0.00098
O13 -0.00005 -0.00876 0.00242
O14 0.00052 -0.00070 0.00331
O15 0.00016 0.00282 0.00526
O16 0.00007 -0.00407 0.00287
O17 -0.00007 -0.00348 0.00385
O18 -0.00113 0.06334 -0.01142
O19 -0.00661 0.06164 0.02427
O20 0.00013 -0.00139 0.00273
O21 -0.00002 -0.01063 -0.00252
O22 0.00035 0.00222 0.01187
O23 0.00008 0.01630 0.00433
O24 -0.00011 -0.00590 0.00159
Na1 -0.00005 0.00057 -0.00056
Na2 0.00003 -0.00098 0.00000
Na3 -0.00017 -0.00246 -0.00100
Na4 0.00002 -0.00087 0.00276
Na5 -0.00004 0.00175 0.00190
Na6 0.00012 0.00785 0.01552
Na7 0.00011 0.00177 0.00080
Na8 -0.00050 0.03021 -0.00205
Na9 -0.00009 -0.00335 -0.00160
Na10 0.00006 0.00546 -0.00449
Na11 -0.00001 0.00157 -0.00152
Na12 0.00006 0.00016 -0.00053
Fe1 -0.00012 0.00032 -0.00038
Fe2 -0.00045 -0.04704 -0.00270
Fe3 -0.00009 0.00186 0.00489
Fe4 -0.00016 0.00087 -0.00510
Fe5 0.00009 0.00475 0.00794
Fe6 -0.00006 -0.00258 -0.00074
Fe7 0.00002 0.00741 -0.00570
Fe8 -0.00095 -0.00326 -0.00722
Fe9 0.00005 0.00482 -0.00483
Fe10 0.01382 -0.23349 0.00351
Fe11 -0.00006 0.00137 -0.00355
Fe12 -0.00028 -0.05130 -0.01980
Cu1 0.00019 0.01108 0.00122
Cu2 -0.00001 -0.00067 0.00077
Cu3 -0.00033 -0.00074 -0.00167
Cu4 -0.00016 -0.00054 -0.00115
Cu5 -0.00018 0.00038 -0.00116
Cu6 0.00001 0.00570 -0.00143
Cu7 0.00023 0.00031 0.00082
Cu8 -0.00005 0.00247 -0.00150
Cu9 0.00007 -0.00036 -0.00140
Cu10 -0.00018 0.02165 0.00471
Cu11 -0.00006 -0.00027 0.00056
Cu12 -0.00017 0.00089 0.00575

Fe10 moved by 0.00146 -0.01493 0.00001; energy -164871.573424
O1 0.00004 0.00010 0.00273
O2 0.00327 -0.06869 -0.00404
O3 0.00067 -0.04982 0.02443
O4 0.00007 0.00309 0.00371
O5 0.00004 0.00317 0.00344
O6 0.00005 -0.00207 -0.00015
O7 0.00055 -0.00211 -0.00120
O8 -0.00004 0.00286 0.00093
O9 0.00000 0.00223 0.00253
O10 -0.00014 -0.01075 0.00243
O11 0.00026 -0.00651 -0.00440
O12 -0.00003 0.00350 0.00288
O13 0.00000 0.00775 -0.00295
O14 0.00037 -0.00096 -0.00273
O15 -0.00004 -0.00194 -0.00133
O16 0.00010 0.00767 0.00013
O17 -0.00006 0.00245 0.00054
O18 0.00106 -0.05818 0.00655
O19 0.00723 -0.06110 -0.02416
O20 0.00013 0.00504 0.00310
O21 0.00000 0.01203 0.00456
O22 -0.00007 -0.00055 -0.00993
O23 -0.00004 -0.01560 0.00111
O24 -0.00010 0.00358 0.00132
Na1 -0.00005 0.00071 -0.00024
Na2 0.00003 -0.00453 -0.00154
Na3 -0.00015 0.00053 0.00078
Na4 0.00002 0.00072 -0.00072
Na5 -0.00004 -0.00256 -0.00005
Na6 -0.00017 -0.00862 -0.01432
Na7 0.00011 -0.00341 0.00008
Na8 0.00036 -0.02955 0.00350
Na9 -0.00012 0.00191 -0.00033
Na10 0.00010 -0.00577 0.00423
Na11 -0.00002 -0.00104 0.00156
Na12 0.00006 -0.00283 -0.00131
Fe1 -0.00013 -0.00132 -0.00445
Fe2 0.00066 0.05195 0.00614
Fe3 -0.00009 -0.00130 -0.00563
Fe4 -0.00029 0.00264 0.00208
Fe5 0.00008 -0.00779 -0.00371
Fe6 -0.00011 0.00588 0.00169
Fe7 -0.00001 -0.00978 0.00062
Fe8 0.00029 0.00277 0.00493
Fe9 0.00002 -0.00693 0.00165
Fe10 -0.01410 0.23290 -0.00366
Fe11 -0.00008 -0.00311 -0.00282
Fe12 0.00068 0.04744 0.01844
Cu1 0.00012 -0.01549 0.00136
Cu2 -0.00001 0.00020 0.00040
Cu3 -0.00032 0.00131 0.00036
Cu4 -0.00016 0.00019 -0.00122
Cu5 -0.00015 -0.00096 0.00116
Cu6 0.00002 0.00044 -0.00219
Cu7 0.00025 0.00104 0.00079
Cu8 -0.00004 -0.00025 -0.00231
Cu9 0.00004 0.00001 -0.00160
Cu10 0.00011 -0.01914 -0.00678
Cu11 -0.00007 -0.00157 0.00135
Cu12 -0.00011 0.00013 -0.00761

Fe10 moved by -0.00005 -0.00381 0.01451; energy -164871.572805
O1 0.00004 -0.00149 -0.00168
O2 -0.00053 0.00785 0.05976
O3 -0.00006 -0.02008 0.05244
O4 0.00006 -0.00067 -0.00036
O5 0.00004 -0.00486 -0.00287
O6 0.00006 0.00169 -0.00716
O7 0.00052 0.00331 -0.00563
O8 -0.00004 -0.00210 -0.00117
O9 0.00000 0.00230 0.00026
O10 -0.00011 0.00057 -0.01761
O11 0.00020 0.00984 -0.01354
O12 -0.00003 0.00149 0.00053
O13 -0.00001 0.00814 0.00186
O14 0.00023 0.00119 -0.00687
O15 -0.00032 0.00014 -0.00636
O16 0.00009 0.00526 0.00192
O17 -0.00005 0.00353 0.00072
O18 0.00007 -0.03990 0.04572
O19 -0.00064 -0.00544 0.06334
O20 0.00012 0.00365 0.00280
O21 -0.00001 -0.00250 0.00713
O22 -0.00036 0.00563 -0.01567
O23 0.00003 -0.01629 -0.01008
O24 -0.00010 -0.00164 0.00419
Na1 -0.00005 0.00047 0.00184
Na2 0.00003 -0.00229 -0.00060
Na3 -0.00015 -0.00052 0.00135
Na4 0.00002 0.00249 0.00455
Na5 -0.00004 0.00025 0.00100
Na6 -0.00002 0.01272 0.00669
Na7 0.00011 -0.00060 0.00001
Na8 -0.00007 -0.01060 -0.01552
Na9 -0.00012 0.00283 0.00168
Na10 0.00007 -0.00896 0.00281
Na11 -0.00002 -0.00289 0.00273
Na12 0.00006 -0.00138 -0.00086
Fe1 -0.00012 -0.00001 0.00048
Fe2 -0.00011 -0.00877 0.07624
Fe3 -0.00008 0.00340 0.00153
Fe4 -0.00029 -0.00230 0.00960
Fe5 0.00009 0.00224 -0.00173
Fe6 -0.00005 -0.00616 0.01472
Fe7 0.00001 -0.00422 -0.00834
Fe8 0.00083 0.00094 0.01064
Fe9 0.00002 -0.00572 -0.00035
Fe10 0.00117 0.06287 -0.31788
Fe11 -0.00007 -0.00275 -0.00060
Fe12 0.00017 0.01115 0.06952
Cu1 0.00009 -0.02429 -0.00219
Cu2 -0.00001 -0.00057 0.00059
Cu3 -0.00029 -0.00168 0.00007
Cu4 -0.00015 0.00086 -0.00105
Cu5 -0.00015 -0.00697 -0.00074
Cu6 0.00001 0.00190 -0.00109
Cu7 0.00024 0.00161 0.00004
Cu8 -0.00004 0.00158 -0.00273
Cu9 0.00006 -0.00057 -0.00089
Cu10 -0.00003 0.01473 -0.00580
Cu11 -0.00006 -0.00128 0.00049
Cu12 -0.00015 0.01285 0.00227

Fe10 moved by 0.00005 0.00381 -0.01451; energy -164871.572711
O1 0.00004 0.00181 0.00306
O2 0.00061 -0.00545 -0.06073
O3 -0.00021 0.01211 -0.04829
O4 0.00006 0.00240 0.00246
O5 0.00005 0.00628 -0.00021
O6 0.00002 -0.00325 0.00861
O7 0.00059 -0.00346 0.00747
O8 -0.00004 0.00078 -0.00386
O9 0.00000 0.00055 0.00405
O10 -0.00010 -0.00181 0.01482
O11 0.00023 -0.01340 0.01067
O12 -0.00003 0.00191 0.00332
O13 -0.00004 -0.00915 -0.00245
O14 0.00066 -0.00286 0.00748
O15 0.00045 0.00080 0.01036
O16 0.00008 -0.00167 0.00105
O17 -0.00007 -0.00460 0.00364
O18 -0.00019 0.04776 -0.05278
O19 0.00040 0.00484 -0.06181
O20 0.00013 -0.00003 0.00302
O21 0.00000 0.00404 -0.00503
O22 0.00064 -0.00409 0.01773
O23 0.00001 0.01720 0.01567
O24 -0.00010 -0.00067 -0.00130
Na1 -0.00005 0.00085 -0.00262
Na2 0.00003 -0.00320 -0.00093
Na3 -0.00017 -0.00145 -0.00158
Na4 0.00003 -0.00258 -0.00247
Na5 -0.00004 -0.00106 0.00085
Na6 -0.00003 -0.01336 -0.00573
Na7 0.00011 -0.00104 0.00087
Na8 -0.00003 0.01062 0.01723
Na9 -0.00009 -0.00434 -0.00365
Na10 0.00008 0.00873 -0.00303
Na11 -0.00001 0.00347 -0.00269
Na12 0.00006 -0.00127 -0.00098
Fe1 -0.00013 -0.00095 -0.00531
Fe2 0.00030 0.01320 -0.07106
Fe3 -0.00009 -0.00279 -0.00230
Fe4 -0.00016 0.00578 -0.01264
Fe5 0.00008 -0.00530 0.00588
Fe6 -0.00011 0.00932 -0.01363
Fe7 0.00001 0.00180 0.00334
Fe8 -0.00150 -0.00143 -0.01304
Fe9 0.00005 0.00363 -0.00278
Fe10 -0.00117 -0.06279 0.31720
Fe11 -0.00006 0.00103 -0.00577
Fe12 0.00026 -0.01463 -0.07237
Cu1 0.00021 0.01988 0.00477
Cu2 -0.00001 0.00010 0.00060
Cu3 -0.00036 0.00221 -0.00140
Cu4 -0.00016 -0.00122 -0.00131
Cu5 -0.00018 0.00633 0.00068
Cu6 0.00001 0.00426 -0.00252
Cu7 0.00024 -0.00028 0.00158
Cu8 -0.00005 0.00064 -0.00109
Cu9 0.00005 0.00021 -0.00209
Cu10 -0.00006 -0.01192 0.00384
Cu11 -0.00006 -0.00054 0.00139
Cu12 -0.00013 -0.01196 -0.00407

Fe11 moved by 0.01500 0.00000 0.00000; energy -164871.574135
O1 -0.00041 0.00018 0.00067
O2 0.00005 0.00076 -0.00083
O3 -0.00014 -0.00158 -0.00023
O4 0.00022 0.00087 0.00105
O5 0.00004 0.00072 -0.00155
O6 0.00005 -0.00079 0.00073
O7 0.00056 -0.00010 0.00089
O8 -0.00005 -0.00065 -0.00251
O9 0.04969 0.00099 0.00152
O10 -0.00011 -0.00061 -0.00133
O11 0.00022 -0.00185 -0.00144
O12 0.01224 0.00169 0.00198
O13 0.00016 -0.00046 -0.00024
O14 0.00048 -0.00086 0.00027
O15 0.00006 0.00044 0.00197
O16 0.00000 0.00191 0.00150
O17 0.01293 -0.00012 0.00210
O18 -0.00005 0.00134 -0.00097
O19 -0.00014 0.00028 0.00092
O20 0.04944 0.00451 0.00653
O21 -0.00001 0.00075 0.00106
O22 0.00016 0.00074 0.00103
O23 0.00002 0.00037 0.00276
O24 -0.00008 -0.00114 0.00147
Na1 -0.00135 0.00064 -0.00039
Na2 0.00012 -0.00276 -0.00076
Na3 -0.00016 -0.00097 -0.00011
Na4 0.00002 -0.00006 0.00103
Na5 -0.00004 -0.00041 0.00093
Na6 -0.00003 -0.00037 0.00050
Na7 0.00011 -0.00083 0.00044
Na8 -0.00005 0.00008 0.00077
Na9 -0.00011 -0.00073 -0.00098
Na10 0.00020 -0.00011 -0.00013
Na11 0.00189 0.00035 0.00005
Na12 0.00301 -0.00136 -0.00093
Fe1 0.00611 -0.00052 -0.00230
Fe2 0.00010 0.00224 0.00195
Fe3 -0.00022 0.00028 -0.00037
Fe4 -0.00022 0.00176 -0.00149
Fe5 0.00009 -0.00153 0.00207
Fe6 -0.00008 0.00163 0.00053
Fe7 -0.00014 -0.00122 -0.00254
Fe8 -0.00033 -0.00023 -0.00117
Fe9 0.00628 -0.00161 -0.00100
Fe10 -0.00001 0.00023 -0.00026
Fe11 -0.13934 -0.00303 -0.00687
Fe12 0.00021 -0.00172 -0.00088
Cu1 0.00012 -0.00219 0.00129
Cu2 -0.00001 -0.00023 0.00059
Cu3 -0.00032 0.00027 -0.00065
Cu4 -0.00015 -0.00017 -0.00119
Cu5 -0.00017 -0.00031 -0.00001
Cu6 -0.00011 0.00305 -0.00180
Cu7 0.00025 0.00067 0.00081
Cu8 -0.00076 0.00113 -0.00187
Cu9 0.00012 -0.00017 -0.00150
Cu10 0.00001 0.00127 -0.00101
Cu11 -0.00013 -0.00092 0.00095
Cu12 -0.00016 0.00047 -0.00095

Fe11 moved by -0.01500 0.00000 0.00000; energy -164871.574137
O1 0.00049 0.00012 0.00073
O2 0.00006 0.00077 -0.00083
O3 -0.00015 -0.00156 -0.00022
O4 -0.00009 0.00082 0.00105
O5 0.00004 0.00072 -0.00154
O6 0.00003 -0.00076 0.00076
O7 0.00056 -0.00007 0.00092
O8 -0.00004 -0.00067 -0.00251
O9 -0.04974 -0.00126 -0.00183
O10 -0.00011 -0.00060 -0.00132
O11 0.00021 -0.00183 -0.00142
O12 -0.01230 0.00153 0.00187
O13 -0.00021 -0.00048 -0.00030
O14 0.00042 -0.00081 0.00029
O15 0.00006 0.00047 0.00197
O16 0.00016 0.00181 0.00151
O17 -0.01305 -0.00061 0.00218
O18 -0.00005 0.00136 -0.00098
O19 -0.00013 0.00029 0.00091
O20 -0.04914 0.00233 0.00351
O21 0.00000 0.00075 0.00105
O22 0.00011 0.00080 0.00101
O23 0.00001 0.00040 0.00276
O24 -0.00012 -0.00116 0.00146
Na1 0.00126 0.00072 -0.00032
Na2 -0.00007 -0.00275 -0.00075
Na3 -0.00016 -0.00098 -0.00011
Na4 0.00003 -0.00006 0.00102
Na5 -0.00004 -0.00040 0.00093
Na6 -0.00003 -0.00037 0.00050
Na7 0.00012 -0.00082 0.00044
Na8 -0.00005 0.00007 0.00077
Na9 -0.00011 -0.00074 -0.00098
Na10 -0.00004 -0.00014 -0.00010
Na11 -0.00192 0.00016 0.00006
Na12 -0.00289 -0.00121 -0.00094
Fe1 -0.00635 0.00001 -0.00298
Fe2 0.00010 0.00222 0.00194
Fe3 0.00005 0.00031 -0.00040
Fe4 -0.00023 0.00172 -0.00152
Fe5 0.00008 -0.00152 0.00207
Fe6 -0.00008 0.00160 0.00050
Fe7 0.00016 -0.00120 -0.00252
Fe8 -0.00034 -0.00026 -0.00116
Fe9 -0.00622 -0.00101 -0.00181
Fe10 -0.00001 0.00021 -0.00025
Fe11 0.13919 0.00104 0.00094
Fe12 0.00021 -0.00176 -0.00086
Cu1 0.00019 -0.00219 0.00128
Cu2 -0.00001 -0.00023 0.00059
Cu3 -0.00033 0.00026 -0.00066
Cu4 -0.00016 -0.00017 -0.00119
Cu5 -0.00016 -0.00032 -0.00001
Cu6 0.00013 0.00308 -0.00180
Cu7 0.00023 0.00067 0.00081
Cu8 0.00068 0.00111 -0.00193
Cu9 -0.00001 -0.00017 -0.00149
Cu10 -0.00009 0.00126 -0.00101
Cu11 0.00001 -0.00092 0.00095
Cu12 -0.00011 0.00045 -0.00095

Fe11 moved by -0.00146 0.01493 -0.00001; energy -164871.573679
O1 0.00008 0.01002 0.00117
O2 0.00005 -0.00011 -0.00038
O3 -0.00015 -0.00325 -0.00073
O4 0.00007 0.00259 0.00767
O5 0.00004 0.00116 0.00096
O6 0.00003 -0.00255 -0.00364
O7 0.00053 -0.00291 -0.00289
O8 -0.00004 -0.00040 0.00019
O9 -0.00337 0.07235 0.01347
O10 -0.00011 -0.00033 -0.00260
O11 0.00022 -0.00351 -0.00341
O12 -0.00125 0.03227 0.01774
O13 -0.00001 0.00073 0.00915
O14 0.00045 -0.00998 -0.00471
O15 0.00005 -0.00319 0.00145
O16 0.00010 0.01495 0.00748
O17 -0.00114 0.05245 0.00442
O18 -0.00005 -0.00118 0.00091
O19 -0.00014 -0.00272 0.00194
O20 -0.00375 0.06202 0.01443
O21 0.00000 0.00039 0.00415
O22 0.00010 -0.00628 0.00335
O23 -0.00002 -0.00342 0.00351
O24 -0.00010 0.00004 0.00508
Na1 0.00002 0.00773 0.01431
Na2 0.00002 0.00155 -0.00329
Na3 -0.00015 0.00020 0.00064
Na4 0.00002 -0.00126 0.00214
Na5 -0.00004 -0.00019 0.00020
Na6 -0.00003 -0.00037 -0.00003
Na7 0.00011 -0.00181 -0.00009
Na8 -0.00005 0.00119 -0.00050
Na9 -0.00012 0.00033 -0.00124
Na10 0.00008 0.00514 -0.00380
Na11 -0.00015 0.02095 0.00078
Na12 -0.00033 0.02307 0.00034
Fe1 -0.00092 -0.04758 -0.01999
Fe2 0.00010 0.00308 0.00291
Fe3 -0.00008 -0.00173 -0.00488
Fe4 -0.00024 0.00693 0.00420
Fe5 0.00009 -0.00118 -0.00242
Fe6 -0.00008 0.00293 0.00487
Fe7 0.00002 -0.00361 -0.00941
Fe8 -0.00014 0.00349 -0.00148
Fe9 -0.00090 -0.04641 -0.03089
Fe10 -0.00002 0.00246 -0.00160
Fe11 0.01152 -0.20130 -0.02785
Fe12 0.00015 0.00337 -0.00433
Cu1 0.00016 -0.00146 0.00185
Cu2 -0.00001 -0.00019 0.00047
Cu3 -0.00031 0.00156 0.00039
Cu4 -0.00016 -0.00007 -0.00139
Cu5 -0.00016 0.00053 0.00033
Cu6 0.00003 -0.00031 -0.00221
Cu7 0.00024 0.00068 0.00102
Cu8 0.00001 0.01007 0.00646
Cu9 0.00004 0.00000 -0.00152
Cu10 -0.00005 0.00211 -0.00143
Cu11 -0.00005 -0.00141 -0.00019
Cu12 -0.00014 0.00236 -0.00096

Fe11 moved by 0.00146 -0.01493 0.00001; energy -164871.573665
O1 0.00000 -0.00967 0.00016
O2 0.00005 0.00161 -0.00129
O3 -0.00015 0.00011 0.00028
O4 0.00006 -0.00075 -0.00567
O5 0.00004 0.00028 -0.00409
O6 0.00005 0.00095 0.00514
O7 0.00058 0.00274 0.00474
O8 -0.00005 -0.00089 -0.00525
O9 0.00400 -0.06939 -0.01001
O10 -0.00011 -0.00090 -0.00006
O11 0.00021 -0.00017 0.00056
O12 0.00117 -0.02675 -0.01536
O13 -0.00003 -0.00178 -0.00965
O14 0.00045 0.00841 0.00537
O15 0.00008 0.00412 0.00251
O16 0.00007 -0.01127 -0.00445
O17 0.00097 -0.05669 0.00273
O18 -0.00005 0.00387 -0.00289
O19 -0.00013 0.00331 -0.00013
O20 0.00340 -0.05836 -0.00746
O21 -0.00001 0.00110 -0.00205
O22 0.00017 0.00788 -0.00134
O23 0.00006 0.00421 0.00200
O24 -0.00010 -0.00232 -0.00216
Na1 -0.00012 -0.00640 -0.01531
Na2 0.00004 -0.00707 0.00172
Na3 -0.00016 -0.00215 -0.00087
Na4 0.00002 0.00118 -0.00006
Na5 -0.00004 -0.00066 0.00165
Na6 -0.00003 -0.00035 0.00104
Na7 0.00011 0.00014 0.00098
Na8 -0.00005 -0.00102 0.00206
Na9 -0.00010 -0.00181 -0.00071
Na10 0.00008 -0.00542 0.00366
Na11 0.00013 -0.02074 -0.00069
Na12 0.00043 -0.02527 -0.00224
Fe1 0.00065 0.04617 0.01534
Fe2 0.00010 0.00141 0.00099
Fe3 -0.00010 0.00229 0.00422
Fe4 -0.00021 -0.00346 -0.00730
Fe5 0.00008 -0.00189 0.00660
Fe6 -0.00008 0.00033 -0.00386
Fe7 0.00000 0.00117 0.00433
Fe8 -0.00053 -0.00401 -0.00085
Fe9 0.00099 0.04471 0.02758
Fe10 -0.00001 -0.00201 0.00112
Fe11 -0.01160 0.20049 0.02013
Fe12 0.00026 -0.00688 0.00265
Cu1 0.00015 -0.00292 0.00070
Cu2 0.00000 -0.00027 0.00071
Cu3 -0.00033 -0.00104 -0.00171
Cu4 -0.00015 -0.00027 -0.00098
Cu5 -0.00017 -0.00117 -0.00034
Cu6 -0.00001 0.00640 -0.00142
Cu7 0.00024 0.00067 0.00059
Cu8 -0.00010 -0.00796 -0.01035
Cu9 0.00006 -0.00033 -0.00146
Cu10 -0.00004 0.00041 -0.00059
Cu11 -0.00008 -0.00043 0.00208
Cu12 -0.00014 -0.00145 -0.00093

Fe11 moved by -0.00005 -0.00381 0.01451; energy -164871.572929
O1 0.00006 0.00000 -0.02033
O2 0.00005 0.00058 -0.00333
O3 -0.00014 -0.00261 -0.00214
O4 0.00006 0.01197 -0.01444
O5 0.00005 0.00209 -0.01368
O6 0.00005 -0.00942 -0.00208
O7 0.00055 -0.00330 0.00073
O8 -0.00004 0.00415 -0.01265
O9 0.00126 0.00980 0.07648
O10 -0.00010 -0.00440 -0.00483
O11 0.00021 -0.00545 -0.00348
O12 -0.00004 0.00985 0.01503
O13 -0.00001 0.00321 -0.01461
O14 0.00049 -0.00523 0.00470
O15 0.00012 -0.00090 0.00408
O16 0.00008 -0.00736 -0.01604
O17 -0.00033 -0.03310 0.04037
O18 -0.00006 0.00417 -0.00286
O19 -0.00013 0.00208 -0.00041
O20 0.00115 0.00375 0.06672
O21 0.00000 0.00276 -0.00825
O22 0.00028 0.00694 0.00230
O23 0.00006 0.00187 0.00256
O24 -0.00010 -0.00033 -0.00850
Na1 -0.00011 0.01692 0.00643
Na2 0.00003 -0.01368 0.00092
Na3 -0.00016 0.00033 -0.00033
Na4 0.00002 0.00474 0.00613
Na5 -0.00004 -0.00433 0.00236
Na6 -0.00003 0.00063 0.00358
Na7 0.00011 -0.00111 0.00213
Na8 -0.00005 -0.00177 0.00315
Na9 -0.00011 0.00010 -0.00063
Na10 0.00005 -0.00691 0.00240
Na11 0.00003 -0.00345 -0.01434
Na12 0.00006 -0.01158 -0.01388
Fe1 0.00015 -0.01352 0.07176
Fe2 0.00009 0.00441 0.00554
Fe3 -0.00010 -0.00666 0.02163
Fe4 -0.00023 0.00709 -0.00420
Fe5 0.00008 -0.00529 0.01764
Fe6 -0.00010 0.00736 0.00411
Fe7 -0.00001 -0.00313 0.01424
Fe8 -0.00066 -0.00127 -0.00485
Fe9 0.00056 -0.00485 0.07307
Fe10 -0.00001 -0.00071 0.00258
Fe11 -0.00283 0.02754 -0.29425
Fe12 0.00026 -0.00515 0.00129
Cu1 0.00015 -0.00169 0.00148
Cu2 -0.00001 0.00074 0.00085
Cu3 -0.00032 0.00086 0.00012
Cu4 -0.00016 -0.00011 -0.00198
Cu5 -0.00016 0.00121 -0.00005
Cu6 0.00002 0.00921 0.00036
Cu7 0.00024 0.00041 0.00113
Cu8 -0.00005 0.01286 0.00853
Cu9 0.00005 -0.00060 -0.00234
Cu10 -0.00005 0.00097 -0.00079
Cu11 -0.00006 -0.00111 0.00129
Cu12 -0.00013 0.00040 -0.00034

Fe11 moved by 0.00005 0.00381 -0.01451; energy -164871.573115
O1 0.00002 0.00034 0.02179
O2 0.00005 0.00095 0.00168
O3 -0.00015 -0.00051 0.00173
O4 0.00007 -0.01022 0.01652
O5 0.00004 -0.00066 0.01060
O6 0.00003 0.00784 0.00353
O7 0.00056 0.00310 0.00107
O8 -0.00005 -0.00546 0.00762
O9 -0.00127 -0.00828 -0.07319
O10 -0.00011 0.00321 0.00218
O11 0.00021 0.00174 0.00062
O12 -0.00001 -0.00393 -0.01335
O13 -0.00003 -0.00421 0.01409
O14 0.00041 0.00348 -0.00414
O15 0.00001 0.00175 -0.00012
O16 0.00008 0.01100 0.01895
O17 0.00017 0.02781 -0.03261
O18 -0.00004 -0.00145 0.00090
O19 -0.00014 -0.00145 0.00222
O20 -0.00088 0.00129 -0.05995
O21 -0.00001 -0.00126 0.01037
O22 0.00000 -0.00539 -0.00026
O23 -0.00003 -0.00111 0.00293
O24 -0.00010 -0.00195 0.01141
Na1 0.00001 -0.01570 -0.00715
Na2 0.00003 0.00817 -0.00249
Na3 -0.00016 -0.00224 0.00008
Na4 0.00003 -0.00487 -0.00407
Na5 -0.00004 0.00353 -0.00052
Na6 -0.00003 -0.00138 -0.00258
Na7 0.00012 -0.00053 -0.00125
Na8 -0.00005 0.00192 -0.00160
Na9 -0.00011 -0.00154 -0.00128
Na10 0.00011 0.00661 -0.00259
Na11 -0.00006 0.00413 0.01432
Na12 0.00007 0.00874 0.01213
Fe1 -0.00041 0.01280 -0.07762
Fe2 0.00010 0.00006 -0.00167
Fe3 -0.00008 0.00727 -0.02243
Fe4 -0.00023 -0.00355 0.00120
Fe5 0.00009 0.00223 -0.01350
Fe6 -0.00007 -0.00411 -0.00307
Fe7 0.00003 0.00067 -0.01930
Fe8 -0.00001 0.00080 0.00252
Fe9 -0.00047 0.00244 -0.07517
Fe10 -0.00002 0.00113 -0.00310
Fe11 0.00269 -0.02723 0.28682
Fe12 0.00016 0.00165 -0.00299
Cu1 0.00015 -0.00269 0.00103
Cu2 -0.00001 -0.00122 0.00033
Cu3 -0.00033 -0.00034 -0.00142
Cu4 -0.00016 -0.00024 -0.00039
Cu5 -0.00017 -0.00183 0.00003
Cu6 0.00001 -0.00307 -0.00398
Cu7 0.00024 0.00096 0.00047
Cu8 -0.00003 -0.01077 -0.01250
Cu9 0.00005 0.00028 -0.00063
Cu10 -0.00004 0.00153 -0.00121
Cu11 -0.00007 -0.00073 0.00063
Cu12 -0.00014 0.00051 -0.00154

Fe12 moved by 0.01500 0.00000 0.00000; energy -164871.574466
O1 0.00004 0.00018 0.00068
O2 -0.00035 0.00075 -0.00085
O3 0.00007 -0.00153 -0.00030
O4 0.00006 0.00088 0.00103
O5 0.00004 0.00072 -0.00155
O6 0.00004 -0.00079 0.00071
O7 0.00056 -0.00011 0.00085
O8 -0.00004 -0.00065 -0.00251
O9 0.00000 0.00148 0.00213
O10 -0.00011 -0.00061 -0.00136
O11 0.00020 -0.00184 -0.00146
O12 -0.00003 0.00173 0.00192
O13 -0.00002 -0.00041 -0.00019
O14 0.00054 -0.00084 0.00033
O15 0.00048 0.00034 0.00192
O16 0.00007 0.00187 0.00152
O17 -0.00005 -0.00037 0.00219
O18 0.03213 0.00317 0.00132
O19 0.00700 0.00055 0.00049
O20 0.00013 0.00188 0.00292
O21 0.00000 0.00073 0.00107
O22 0.00868 -0.00049 0.00242
O23 0.03337 -0.00227 0.00023
O24 -0.00010 -0.00113 0.00149
Na1 -0.00005 0.00065 -0.00037
Na2 0.00003 -0.00276 -0.00077
Na3 -0.00015 -0.00095 -0.00007
Na4 0.00002 -0.00005 0.00104
Na5 -0.00004 -0.00042 0.00093
Na6 -0.00003 -0.00036 0.00051
Na7 0.00011 -0.00084 0.00044
Na8 -0.00139 0.00007 0.00070
Na9 -0.00192 -0.00069 -0.00098
Na10 0.00367 -0.00006 -0.00029
Na11 0.00007 0.00016 0.00014
Na12 0.00006 -0.00134 -0.00093
Fe1 -0.00012 -0.00051 -0.00239
Fe2 0.00000 0.00224 0.00200
Fe3 -0.00009 0.00029 -0.00037
Fe4 -0.00020 0.00176 -0.00144
Fe5 0.00008 -0.00152 0.00206
Fe6 -0.00008 0.00162 0.00056
Fe7 0.00001 -0.00124 -0.00259
Fe8 0.00545 -0.00076 0.00049
Fe9 0.00003 -0.00117 -0.00163
Fe10 0.00590 0.00015 0.00002
Fe11 -0.00007 -0.00094 -0.00315
Fe12 -0.09544 0.00070 -0.00344
Cu1 0.00018 -0.00220 0.00128
Cu2 -0.00001 -0.00023 0.00059
Cu3 -0.00032 0.00028 -0.00065
Cu4 -0.00014 -0.00017 -0.00119
Cu5 -0.00018 -0.00032 0.00000
Cu6 0.00006 0.00305 -0.00182
Cu7 0.00024 0.00068 0.00081
Cu8 -0.00002 0.00108 -0.00192
Cu9 0.00016 -0.00018 -0.00149
Cu10 0.00022 0.00125 -0.00100
Cu11 -0.00005 -0.00090 0.00095
Cu12 0.00133 0.00039 -0.00093

Fe12 moved by -0.01500 0.00000 0.00000; energy -164871.574461
O1 0.00004 0.00018 0.00070
O2 0.00046 0.00081 -0.00085
O3 -0.00036 -0.00156 -0.00019
O4 0.00007 0.00086 0.00104
O5 0.00004 0.00073 -0.00156
O6 0.00004 -0.00077 0.00072
O7 0.00055 -0.00009 0.00090
O8 -0.00004 -0.00067 -0.00253
O9 0.00000 0.00142 0.00218
O10 -0.00011 -0.00059 -0.00133
O11 0.00023 -0.00184 -0.00143
O12 -0.00003 0.00169 0.00194
O13 -0.00002 -0.00055 -0.00033
O14 0.00035 -0.00081 0.00015
O15 -0.00035 0.00051 0.00197
O16 0.00010 0.00177 0.00148
O17 -0.00008 -0.00061 0.00220
O18 -0.03218 0.00229 0.00019
O19 -0.00726 0.00031 0.00103
O20 0.00013 0.00179 0.00292
O21 -0.00002 0.00075 0.00102
O22 -0.00840 0.00157 -0.00003
O23 -0.03327 -0.00019 0.00248
O24 -0.00011 -0.00117 0.00143
Na1 -0.00005 0.00064 -0.00041
Na2 0.00003 -0.00274 -0.00077
Na3 -0.00017 -0.00098 -0.00013
Na4 0.00002 -0.00007 0.00103
Na5 -0.00004 -0.00040 0.00093
Na6 -0.00002 -0.00038 0.00051
Na7 0.00011 -0.00081 0.00045
Na8 0.00129 0.00003 0.00077
Na9 0.00170 -0.00069 -0.00092
Na10 -0.00352 -0.00016 0.00000
Na11 -0.00010 0.00031 -0.00005
Na12 0.00006 -0.00132 -0.00092
Fe1 -0.00012 -0.00048 -0.00243
Fe2 0.00020 0.00221 0.00194
Fe3 -0.00009 0.00029 -0.00037
Fe4 -0.00026 0.00173 -0.00148
Fe5 0.00008 -0.00153 0.00211
Fe6 -0.00009 0.00162 0.00052
Fe7 0.00001 -0.00118 -0.00247
Fe8 -0.00605 0.00048 -0.00282
Fe9 0.00004 -0.00099 -0.00156
Fe10 -0.00593 -0.00002 0.00000
Fe11 -0.00007 -0.00083 -0.00322
Fe12 0.09565 -0.00352 0.00064
Cu1 0.00013 -0.00218 0.00128
Cu2 -0.00001 -0.00024 0.00059
Cu3 -0.00032 0.00027 -0.00066
Cu4 -0.00017 -0.00017 -0.00119
Cu5 -0.00015 -0.00032 -0.00001
Cu6 -0.00003 0.00309 -0.00180
Cu7 0.00024 0.00068 0.00080
Cu8 -0.00006 0.00112 -0.00191
Cu9 -0.00005 -0.00019 -0.00149
Cu10 -0.00030 0.00133 -0.00100
Cu11 -0.00007 -0.00091 0.00096
Cu12 -0.00160 0.00045 -0.00092

Fe12 moved by -0.00146 0.01493 -0.00001; energy -164871.573286
O1 0.00004 -0.00064 0.00078
O2 0.00011 0.01059 -0.00541
O3 -0.00018 0.00366 0.00218
O4 0.00006 -0.00117 0.00028
O5 0.00004 0.00064 -0.00323
O6 0.00000 -0.00081 0.00487
O7 0.00057 0.00335 0.00709
O8 -0.00004 -0.00275 -0.00482
O9 0.00000 -0.00146 0.00329
O10 -0.00011 0.00080 -0.00030
O11 0.00021 0.00116 0.00053
O12 -0.00004 -0.00104 0.00223
O13 -0.00006 -0.01282 -0.00422
O14 0.00043 -0.00134 0.01288
O15 -0.00033 0.01277 0.00908
O16 0.00008 -0.00500 0.00044
O17 -0.00008 -0.00979 0.00336
O18 -0.00305 0.07153 0.00030
O19 -0.00084 0.03179 -0.00379
O20 0.00013 -0.00312 0.00278
O21 -0.00001 -0.00203 -0.00342
O22 -0.00063 0.08023 -0.02974
O23 -0.00339 0.05759 0.01984
O24 -0.00010 -0.00450 -0.00131
Na1 -0.00005 0.00202 -0.00179
Na2 0.00003 -0.00114 -0.00037
Na3 -0.00018 -0.00367 -0.00120
Na4 0.00002 -0.00009 0.00076
Na5 -0.00004 0.00112 0.00156
Na6 -0.00003 -0.00100 0.00220
Na7 0.00011 0.00132 0.00095
Na8 0.00009 0.00874 0.01583
Na9 0.00015 0.00294 0.01209
Na10 -0.00012 0.02944 0.00027
Na11 -0.00003 0.00772 -0.00539
Na12 0.00006 0.00025 -0.00062
Fe1 -0.00012 0.00162 -0.00319
Fe2 0.00012 -0.00239 0.00129
Fe3 -0.00009 0.00127 0.00119
Fe4 0.00007 -0.00130 -0.01339
Fe5 0.00008 0.00022 0.00661
Fe6 -0.00009 -0.00004 -0.00393
Fe7 0.00002 0.00586 0.00216
Fe8 -0.00317 -0.03061 -0.02455
Fe9 0.00006 0.00867 -0.00191
Fe10 -0.00051 -0.04894 -0.00024
Fe11 -0.00005 0.00427 -0.00535
Fe12 0.01157 -0.25235 0.01086
Cu1 0.00014 -0.00291 0.00094
Cu2 0.00000 -0.00057 0.00065
Cu3 -0.00034 -0.00167 -0.00234
Cu4 -0.00016 -0.00038 -0.00087
Cu5 -0.00017 -0.00177 -0.00061
Cu6 0.00000 0.00564 -0.00054
Cu7 0.00024 0.00030 0.00045
Cu8 -0.00005 0.00378 -0.00142
Cu9 0.00004 -0.00034 -0.00155
Cu10 -0.00006 0.00998 -0.00224
Cu11 -0.00006 -0.00043 0.00088
Cu12 -0.00025 0.02681 -0.00076

Fe12 moved by 0.00146 -0.01493 0.00001; energy -164871.573332
O1 0.00004 0.00100 0.00062
O2 0.00000 -0.00906 0.00385
O3 -0.00011 -0.00692 -0.00251
O4 0.00007 0.00292 0.00181
O5 0.00004 0.00083 0.00014
O6 0.00008 -0.00076 -0.00338
O7 0.00054 -0.00355 -0.00527
O8 -0.00004 0.00144 -0.00022
O9 0.00000 0.00433 0.00105
O10 -0.00011 -0.00201 -0.00231
O11 0.00022 -0.00488 -0.00335
O12 -0.00003 0.00445 0.00164
O13 0.00001 0.01173 0.00358
O14 0.00047 -0.00033 -0.01226
O15 0.00045 -0.01180 -0.00513
O16 0.00009 0.00860 0.00254
O17 -0.00005 0.00868 0.00104
O18 0.00238 -0.06831 -0.00103
O19 0.00056 -0.03279 0.00758
O20 0.00013 0.00675 0.00305
O21 -0.00001 0.00357 0.00550
O22 0.00087 -0.07477 0.02724
O23 0.00415 -0.05787 -0.01625
O24 -0.00010 0.00220 0.00418
Na1 -0.00004 -0.00072 0.00098
Na2 0.00003 -0.00436 -0.00117
Na3 -0.00014 0.00173 0.00099
Na4 0.00002 -0.00004 0.00130
Na5 -0.00004 -0.00193 0.00029
Na6 -0.00003 0.00022 -0.00122
Na7 0.00011 -0.00296 -0.00006
Na8 -0.00019 -0.00862 -0.01408
Na9 -0.00037 -0.00440 -0.01420
Na10 0.00025 -0.02925 -0.00051
Na11 0.00000 -0.00713 0.00537
Na12 0.00006 -0.00291 -0.00122
Fe1 -0.00013 -0.00260 -0.00166
Fe2 0.00008 0.00691 0.00249
Fe3 -0.00009 -0.00070 -0.00196
Fe4 -0.00053 0.00478 0.01034
Fe5 0.00008 -0.00330 -0.00243
Fe6 -0.00008 0.00331 0.00493
Fe7 0.00000 -0.00826 -0.00712
Fe8 0.00252 0.02987 0.02234
Fe9 0.00001 -0.01072 -0.00126
Fe10 0.00050 0.04977 -0.00071
Fe11 -0.00008 -0.00599 -0.00104
Fe12 -0.01129 0.24669 -0.00905
Cu1 0.00016 -0.00143 0.00163
Cu2 -0.00001 0.00010 0.00053
Cu3 -0.00031 0.00221 0.00103
Cu4 -0.00015 0.00003 -0.00150
Cu5 -0.00016 0.00115 0.00060
Cu6 0.00002 0.00052 -0.00307
Cu7 0.00024 0.00105 0.00116
Cu8 -0.00003 -0.00156 -0.00240
Cu9 0.00007 -0.00002 -0.00142
Cu10 -0.00003 -0.00742 0.00029
Cu11 -0.00007 -0.00141 0.00103
Cu12 0.00000 -0.02602 -0.00120

Fe12 moved by -0.00005 -0.00381 0.01451; energy -164871.572854
O1 0.00004 0.00124 -0.00142
O2 0.00004 0.00088 -0.01537
O3 -0.00015 0.00761 -0.01040
O4 0.00007 0.00164 -0.00036
O5 0.00004 -0.00055 -0.00350
O6 0.00011 0.00172 -0.00752
O7 0.00053 -0.00175 -0.01019
O8 -0.00004 -0.00126 -0.00327
O9 0.00000 0.00516 0.00062
O10 -0.00011 0.00105 -0.00919
O11 0.00022 -0.00009 -0.00814
O12 -0.00003 0.00387 0.00075
O13 -0.00002 -0.00118 0.00685
O14 0.00035 0.00331 -0.01466
O15 -0.00059 -0.00610 -0.01576
O16 0.00008 0.00180 0.00346
O17 -0.00007 0.00840 0.00386
O18 0.00036 0.00673 0.06182
O19 -0.00025 0.00184 0.03533
O20 0.00012 0.00462 0.00350
O21 -0.00001 -0.00446 0.00056
O22 0.00198 -0.05932 0.07014
O23 -0.00104 -0.00939 0.05670
O24 -0.00010 -0.00195 0.00368
Na1 -0.00004 -0.00196 0.00175
Na2 0.00003 -0.00391 -0.00111
Na3 -0.00013 0.00355 0.00370
Na4 0.00002 -0.00031 0.00311
Na5 -0.00004 -0.00056 0.00090
Na6 -0.00003 0.00199 0.00353
Na7 0.00011 -0.00091 0.00005
Na8 -0.00003 0.01239 0.00500
Na9 -0.00020 0.01543 0.00650
Na10 -0.00012 -0.01040 -0.01677
Na11 0.00002 -0.00943 0.00448
Na12 0.00006 -0.00308 -0.00082
Fe1 -0.00013 -0.00273 0.00050
Fe2 0.00011 -0.00304 0.01595
Fe3 -0.00009 0.00016 0.00230
Fe4 -0.00070 -0.00162 0.01837
Fe5 0.00009 0.00112 0.00286
Fe6 -0.00006 -0.00075 0.01200
Fe7 0.00001 0.00127 -0.00782
Fe8 0.00214 0.00354 0.04857
Fe9 0.00003 -0.00522 -0.00708
Fe10 -0.00006 -0.00570 0.06635
Fe11 -0.00008 -0.00555 -0.00137
Fe12 -0.00187 0.06907 -0.29069
Cu1 0.00015 -0.00570 0.00003
Cu2 -0.00001 -0.00058 0.00021
Cu3 -0.00030 0.00268 0.00196
Cu4 -0.00015 -0.00014 -0.00090
Cu5 -0.00017 -0.00091 0.00019
Cu6 0.00001 0.00199 -0.00120
Cu7 0.00024 0.00004 0.00049
Cu8 -0.00004 0.00025 -0.00220
Cu9 0.00006 0.00140 -0.00206
Cu10 -0.00005 -0.01861 -0.00085
Cu11 -0.00006 -0.00206 0.00187
Cu12 -0.00020 0.00448 -0.01519

Fe12 moved by 0.00005 0.00381 -0.01451; energy -164871.573019
O1 0.00004 -0.00091 0.00281
O2 0.00006 0.00062 0.01357
O3 -0.00014 -0.01063 0.00996
O4 0.00006 0.00010 0.00246
O5 0.00004 0.00198 0.00041
O6 -0.00003 -0.00330 0.00904
O7 0.00058 0.00160 0.01210
O8 -0.00004 -0.00007 -0.00175
O9 0.00000 -0.00231 0.00368
O10 -0.00011 -0.00223 0.00653
O11 0.00021 -0.00354 0.00531
O12 -0.00004 -0.00044 0.00310
O13 -0.00003 0.00022 -0.00744
O14 0.00053 -0.00507 0.01539
O15 0.00072 0.00707 0.01991
O16 0.00009 0.00177 -0.00051
O17 -0.00006 -0.00948 0.00048
O18 -0.00046 -0.00298 -0.06306
O19 -0.00001 -0.00457 -0.02994
O20 0.00013 -0.00100 0.00229
O21 0.00000 0.00594 0.00157
O22 -0.00191 0.06779 -0.07400
O23 0.00111 0.00952 -0.05131
O24 -0.00010 -0.00037 -0.00076
Na1 -0.00006 0.00330 -0.00255
Na2 0.00003 -0.00159 -0.00044
Na3 -0.00019 -0.00554 -0.00397
Na4 0.00002 0.00020 -0.00104
Na5 -0.00004 -0.00024 0.00094
Na6 -0.00003 -0.00271 -0.00251
Na7 0.00011 -0.00073 0.00083
Na8 -0.00007 -0.01215 -0.00349
Na9 -0.00001 -0.01705 -0.00842
Na10 0.00028 0.01002 0.01672
Na11 -0.00005 0.01008 -0.00446
Na12 0.00006 0.00041 -0.00100
Fe1 -0.00012 0.00176 -0.00533
Fe2 0.00009 0.00744 -0.01200
Fe3 -0.00009 0.00044 -0.00308
Fe4 0.00025 0.00516 -0.02157
Fe5 0.00008 -0.00415 0.00128
Fe6 -0.00010 0.00397 -0.01103
Fe7 0.00000 -0.00368 0.00276
Fe8 -0.00282 -0.00393 -0.05145
Fe9 0.00004 0.00313 0.00398
Fe10 0.00003 0.00614 -0.06567
Fe11 -0.00005 0.00384 -0.00496
Fe12 0.00246 -0.07673 0.28994
Cu1 0.00016 0.00130 0.00248
Cu2 0.00000 0.00010 0.00097
Cu3 -0.00035 -0.00217 -0.00329
Cu4 -0.00016 -0.00022 -0.00146
Cu5 -0.00016 0.00026 -0.00022
Cu6 0.00001 0.00417 -0.00238
Cu7 0.00024 0.00129 0.00110
Cu8 -0.00004 0.00199 -0.00162
Cu9 0.00005 -0.00175 -0.00092
Cu10 -0.00003 0.02106 -0.00112
Cu11 -0.00006 0.00024 0.00004
Cu12 -0.00007 -0.00334 0.01322

Cu1 moved by 0.01500 0.00000 0.00000; energy -164871.574488
O1 0.00004 0.00018 0.00070
O2 0.00098 0.00077 -0.00083
O3 0.00498 -0.00160 -0.00022
O4 0.00007 0.00087 0.00104
O5 0.00005 0.00073 -0.00155
O6 0.00010 -0.00079 0.00074
O7 0.00050 -0.00009 0.00091
O8 -0.00005 -0.00065 -0.00252
O9 0.00001 0.00144 0.00216
O10 0.00002 -0.00060 -0.00132
O11 0.00107 -0.00186 -0.00141
O12 -0.00004 0.00170 0.00193
O13 -0.00004 -0.00049 -0.00029
O14 0.00045 -0.00083 0.00030
O15 0.00006 0.00046 0.00198
O16 -0.00030 0.00180 0.00148
O17 -0.00006 -0.00052 0.00219
O18 0.00001 0.00136 -0.00098
O19 0.00089 0.00031 0.00090
O20 0.00042 0.00183 0.00292
O21 0.00000 0.00075 0.00105
O22 0.00013 0.00079 0.00102
O23 -0.00018 0.00038 0.00276
O24 -0.00008 -0.00115 0.00145
Na1 -0.00005 0.00065 -0.00040
Na2 0.00003 -0.00275 -0.00076
Na3 -0.00017 -0.00098 -0.00011
Na4 0.00002 -0.00006 0.00103
Na5 -0.00004 -0.00041 0.00093
Na6 -0.00002 -0.00038 0.00050
Na7 -0.00010 -0.00083 0.00044
Na8 -0.00005 0.00007 0.00078
Na9 -0.00010 -0.00074 -0.00098
Na10 0.00008 -0.00015 -0.00010
Na11 -0.00001 0.00028 0.00002
Na12 0.00006 -0.00132 -0.00093
Fe1 -0.00012 -0.00049 -0.00242
Fe2 0.00026 0.00222 0.00193
Fe3 -0.00009 0.00029 -0.00037
Fe4 -0.00022 0.00174 -0.00151
Fe5 0.00008 -0.00153 0.00208
Fe6 -0.00012 0.00163 0.00051
Fe7 0.00000 -0.00121 -0.00252
Fe8 -0.00034 -0.00025 -0.00117
Fe9 0.00004 -0.00106 -0.00157
Fe10 -0.00019 0.00021 -0.00023
Fe11 -0.00010 -0.00087 -0.00319
Fe12 0.00023 -0.00175 -0.00085
Cu1 -0.09239 -0.00083 0.00124
Cu2 0.00010 -0.00023 0.00060
Cu3 0.00016 0.00026 -0.00064
Cu4 0.00137 -0.00017 -0.00117
Cu5 0.02195 -0.00048 0.00091
Cu6 0.00070 0.00307 -0.00180
Cu7 0.03733 -0.00063 0.00059
Cu8 -0.00097 0.00110 -0.00192
Cu9 0.00175 -0.00016 -0.00151
Cu10 0.02093 0.00144 -0.00169
Cu11 0.00009 -0.00091 0.00094
Cu12 0.00091 0.00046 -0.00095

Cu1 moved by -0.01500 0.00000 0.00000; energy -164871.574482
O1 0.00004 0.00018 0.00070
O2 -0.00087 0.00080 -0.00085
O3 -0.00527 -0.00226 -0.00044
O4 0.00006 0.00087 0.00104
O5 0.00004 0.00074 -0.00155
O6 -0.00002 -0.00080 0.00075
O7 0.00061 -0.00011 0.00089
O8 -0.00004 -0.00064 -0.00251
O9 -0.00001 0.00144 0.00217
O10 -0.00023 -0.00059 -0.00127
O11 -0.00064 -0.00187 -0.00139
O12 -0.00003 0.00170 0.00193
O13 0.00000 -0.00049 -0.00029
O14 0.00044 -0.00084 0.00029
O15 0.00006 0.00046 0.00197
O16 0.00046 0.00180 0.00147
O17 -0.00007 -0.00052 0.00219
O18 -0.00010 0.00136 -0.00101
O19 -0.00116 0.00027 0.00087
O20 -0.00017 0.00183 0.00292
O21 -0.00001 0.00076 0.00105
O22 0.00014 0.00079 0.00101
O23 0.00021 0.00037 0.00275
O24 -0.00013 -0.00115 0.00145
Na1 -0.00005 0.00065 -0.00040
Na2 0.00003 -0.00275 -0.00077
Na3 -0.00015 -0.00098 -0.00011
Na4 0.00002 -0.00006 0.00102
Na5 -0.00004 -0.00041 0.00093
Na6 -0.00003 -0.00039 0.00050
Na7 0.00033 -0.00085 0.00044
Na8 -0.00005 0.00006 0.00078
Na9 -0.00012 -0.00074 -0.00098
Na10 0.00008 -0.00015 -0.00010
Na11 -0.00001 0.00028 0.00002
Na12 0.00007 -0.00133 -0.00093
Fe1 -0.00012 -0.00049 -0.00242
Fe2 -0.00006 0.00224 0.00186
Fe3 -0.00009 0.00028 -0.00038
Fe4 -0.00023 0.00175 -0.00151
Fe5 0.00009 -0.00154 0.00207
Fe6 -0.00005 0.00166 0.00049
Fe7 0.00001 -0.00122 -0.00252
Fe8 -0.00033 -0.00025 -0.00117
Fe9 0.00003 -0.00106 -0.00157
Fe10 0.00017 0.00017 -0.00011
Fe11 -0.00004 -0.00087 -0.00319
Fe12 0.00019 -0.00174 -0.00083
Cu1 0.09270 -0.00041 0.00184
Cu2 -0.00011 -0.00023 0.00063
Cu3 -0.00081 0.00025 -0.00063
Cu4 -0.00169 -0.00019 -0.00115
Cu5 -0.02228 -0.00041 0.00054
Cu6 -0.00067 0.00306 -0.00179
Cu7 -0.03685 -0.00043 0.00061
Cu8 0.00089 0.00110 -0.00192
Cu9 -0.00164 -0.00015 -0.00153
Cu10 -0.02102 0.00147 -0.00174
Cu11 -0.00022 -0.00091 0.00091
Cu12 -0.00119 0.00046 -0.00096

Cu1 moved by -0.00146 0.01493 -0.00001; energy -164871.573513
O1 0.00004 -0.00106 -0.00051
O2 -0.00004 -0.00583 0.00270
O3 -0.00021 0.12022 0.02788
O4 0.00006 -0.00037 0.00023
O5 0.00004 -0.00126 -0.00228
O6 0.00004 -0.00016 -0.00180
O7 0.00055 0.00220 -0.00024
O8 -0.00004 -0.00160 -0.00286
O9 0.00000 0.00075 0.00135
O10 -0.00012 -0.00309 -0.00872
O11 0.00012 0.00527 -0.00634
O12 -0.00003 0.00071 0.00109
O13 -0.00002 -0.00181 0.00027
O14 0.00045 -0.00071 -0.00034
O15 0.00005 0.00191 0.00182
O16 0.00012 0.00009 0.00146
O17 -0.00007 -0.00136 0.00199
O18 -0.00003 0.00012 0.00295
O19 -0.00025 0.00764 0.00715
O20 0.00010 0.00093 0.00234
O21 -0.00001 -0.00137 0.00136
O22 0.00017 0.00062 0.00196
O23 0.00003 0.00236 0.00412
O24 -0.00011 -0.00224 0.00195
Na1 -0.00005 0.00129 0.00039
Na2 0.00003 -0.00186 -0.00045
Na3 -0.00016 -0.00213 -0.00012
Na4 0.00002 0.00143 0.00234
Na5 -0.00004 -0.00008 0.00144
Na6 -0.00003 0.00216 0.00103
Na7 0.00013 0.00010 0.00000
Na8 -0.00005 0.00169 0.00011
Na9 -0.00010 -0.00175 -0.00142
Na10 0.00008 0.00068 -0.00036
Na11 -0.00001 0.00081 0.00023
Na12 0.00006 -0.00072 -0.00087
Fe1 -0.00012 0.00046 -0.00104
Fe2 0.00004 0.01703 0.02261
Fe3 -0.00009 0.00179 0.00094
Fe4 -0.00020 0.00032 0.00012
Fe5 0.00009 0.00019 0.00193
Fe6 -0.00007 -0.00148 0.00660
Fe7 0.00001 0.00044 -0.00380
Fe8 -0.00038 -0.00073 -0.00151
Fe9 0.00004 0.00014 -0.00170
Fe10 0.00000 0.01362 -0.01951
Fe11 -0.00006 -0.00014 -0.00247
Fe12 0.00020 -0.00249 -0.00465
Cu1 0.00865 -0.21411 -0.02708
Cu2 -0.00002 -0.00049 0.00148
Cu3 -0.00037 -0.00119 -0.00164
Cu4 -0.00030 0.00499 -0.00635
Cu5 -0.00230 -0.00612 -0.00893
Cu6 -0.00006 0.00415 -0.00048
Cu7 -0.00321 0.06156 0.01260
Cu8 0.00005 0.00111 -0.00132
Cu9 -0.00012 0.00445 0.00692
Cu10 -0.00211 -0.00548 -0.01207
Cu11 -0.00008 -0.00062 0.00073
Cu12 -0.00024 -0.00099 -0.00111

Cu1 moved by 0.00146 -0.01493 0.00001; energy -164871.573738
O1 0.00004 0.00141 0.00190
O2 0.00015 0.00733 -0.00440
O3 0.00011 -0.11204 -0.02548
O4 0.00007 0.00213 0.00187
O5 0.00004 0.00272 -0.00081
O6 0.00004 -0.00141 0.00329
O7 0.00056 -0.00238 0.00205
O8 -0.00004 0.00027 -0.00217
O9 0.00000 0.00213 0.00297
O10 -0.00009 0.00188 0.00609
O11 0.00031 -0.00896 0.00349
O12 -0.00003 0.00272 0.00277
O13 -0.00002 0.00082 -0.00085
O14 0.00044 -0.00096 0.00094
O15 0.00007 -0.00101 0.00214
O16 0.00005 0.00350 0.00151
O17 -0.00006 0.00030 0.00238
O18 -0.00006 0.00260 -0.00493
O19 -0.00003 -0.00700 -0.00538
O20 0.00015 0.00271 0.00347
O21 0.00000 0.00287 0.00074
O22 0.00011 0.00095 0.00008
O23 0.00001 -0.00160 0.00140
O24 -0.00010 -0.00006 0.00095
Na1 -0.00005 0.00001 -0.00118
Na2 0.00003 -0.00365 -0.00109
Na3 -0.00016 0.00019 -0.00012
Na4 0.00002 -0.00156 -0.00028
Na5 -0.00004 -0.00073 0.00040
Na6 -0.00003 -0.00291 -0.00002
Na7 0.00009 -0.00174 0.00088
Na8 -0.00005 -0.00155 0.00144
Na9 -0.00011 0.00028 -0.00052
Na10 0.00008 -0.00097 0.00017
Na11 -0.00001 -0.00025 -0.00018
Na12 0.00006 -0.00194 -0.00097
Fe1 -0.00013 -0.00145 -0.00380
Fe2 0.00015 -0.01226 -0.01852
Fe3 -0.00009 -0.00120 -0.00172
Fe4 -0.00025 0.00317 -0.00315
Fe5 0.00008 -0.00325 0.00223
Fe6 -0.00010 0.00473 -0.00556
Fe7 0.00001 -0.00285 -0.00124
Fe8 -0.00029 0.00023 -0.00084
Fe9 0.00003 -0.00225 -0.00144
Fe10 -0.00002 -0.01291 0.01895
Fe11 -0.00008 -0.00160 -0.00389
Fe12 0.00022 -0.00101 0.00294
Cu1 -0.00900 0.20139 0.02731
Cu2 0.00000 0.00003 -0.00030
Cu3 -0.00027 0.00170 0.00034
Cu4 -0.00002 -0.00587 0.00447
Cu5 0.00204 0.00573 0.00879
Cu6 0.00008 0.00200 -0.00314
Cu7 0.00417 -0.06325 -0.01173
Cu8 -0.00013 0.00112 -0.00251
Cu9 0.00021 -0.00493 -0.01032
Cu10 0.00196 0.00795 0.01025
Cu11 -0.00005 -0.00120 0.00117
Cu12 -0.00003 0.00189 -0.00078

Cu1 moved by -0.00005 -0.00381 0.01451; energy -164871.574643
O1 0.00004 0.00030 0.00066
O2 0.00005 0.00079 -0.00152
O3 -0.00016 -0.00653 -0.00226
O4 0.00006 0.00093 0.00079
O5 0.00004 0.00085 -0.00173
O6 0.00004 -0.00084 0.00106
O7 0.00057 -0.00006 0.00105
O8 -0.00004 -0.00058 -0.00252
O9 0.00000 0.00131 0.00198
O10 -0.00011 -0.00015 -0.00039
O11 0.00023 0.00021 0.00265
O12 -0.00003 0.00168 0.00180
O13 -0.00002 -0.00036 -0.00034
O14 0.00045 -0.00088 0.00053
O15 0.00008 0.00048 0.00225
O16 0.00009 0.00360 0.00182
O17 -0.00006 -0.00073 0.00267
O18 -0.00005 0.00124 -0.00106
O19 -0.00013 -0.00483 0.00289
O20 0.00014 0.00014 0.00298
O21 -0.00001 0.00088 0.00081
O22 0.00015 0.00058 0.00139
O23 0.00002 0.00022 0.00301
O24 -0.00010 -0.00134 0.00118
Na1 -0.00005 0.00064 -0.00046
Na2 0.00003 -0.00289 -0.00055
Na3 -0.00016 -0.00100 -0.00013
Na4 0.00002 -0.00021 0.00099
Na5 -0.00004 -0.00028 0.00079
Na6 -0.00003 -0.00053 0.00064
Na7 0.00011 -0.00072 0.00041
Na8 -0.00005 0.00005 0.00087
Na9 -0.00011 -0.00081 -0.00102
Na10 0.00008 -0.00013 -0.00017
Na11 -0.00001 0.00033 -0.00010
Na12 0.00006 -0.00133 -0.00070
Fe1 -0.00012 -0.00054 -0.00226
Fe2 0.00008 0.00367 0.00142
Fe3 -0.00009 0.00010 -0.00020
Fe4 -0.00023 0.00190 -0.00183
Fe5 0.00008 -0.00159 0.00238
Fe6 -0.00008 0.00242 0.00057
Fe7 0.00001 -0.00132 -0.00184
Fe8 -0.00036 -0.00026 -0.00150
Fe9 0.00003 -0.00071 -0.00269
Fe10 -0.00002 -0.00324 0.00121
Fe11 -0.00007 -0.00050 -0.00298
Fe12 0.00021 -0.00189 -0.00118
Cu1 0.00023 0.02498 -0.08309
Cu2 -0.00001 -0.00040 0.00041
Cu3 -0.00033 0.00001 0.00127
Cu4 -0.00016 -0.00367 0.00117
Cu5 -0.00007 -0.00845 0.03816
Cu6 0.00001 0.00363 -0.00089
Cu7 0.00014 -0.00284 -0.00578
Cu8 -0.00006 0.00191 -0.00370
Cu9 0.00006 0.00378 0.00374
Cu10 -0.00008 -0.00573 0.03513
Cu11 -0.00006 -0.00080 0.00205
Cu12 -0.00013 -0.00051 0.00025

Cu1 moved by 0.00005 0.00381 -0.01451; energy -164871.574388
O1 0.00004 0.00005 0.00073
O2 0.00006 0.00078 -0.00017
O3 -0.00013 0.00242 0.00178
O4 0.00007 0.00083 0.00130
O5 0.00004 0.00060 -0.00135
O6 0.00004 -0.00075 0.00041
O7 0.00054 -0.00014 0.00076
O8 -0.00004 -0.00074 -0.00251
O9 0.00000 0.00156 0.00233
O10 -0.00011 -0.00105 -0.00221
O11 0.00020 -0.00392 -0.00546
O12 -0.00003 0.00175 0.00205
O13 -0.00002 -0.00063 -0.00023
O14 0.00044 -0.00080 0.00005
O15 0.00005 0.00042 0.00169
O16 0.00008 -0.00006 0.00113
O17 -0.00007 -0.00033 0.00169
O18 -0.00004 0.00147 -0.00092
O19 -0.00014 0.00554 -0.00113
O20 0.00012 0.00350 0.00280
O21 -0.00001 0.00062 0.00130
O22 0.00013 0.00099 0.00063
O23 0.00002 0.00051 0.00247
O24 -0.00010 -0.00096 0.00174
Na1 -0.00005 0.00067 -0.00033
Na2 0.00003 -0.00262 -0.00098
Na3 -0.00016 -0.00095 -0.00008
Na4 0.00002 0.00009 0.00107
Na5 -0.00004 -0.00055 0.00106
Na6 -0.00003 -0.00022 0.00036
Na7 0.00011 -0.00093 0.00045
Na8 -0.00005 0.00009 0.00068
Na9 -0.00011 -0.00065 -0.00093
Na10 0.00008 -0.00016 -0.00002
Na11 -0.00001 0.00023 0.00015
Na12 0.00006 -0.00134 -0.00115
Fe1 -0.00012 -0.00045 -0.00256
Fe2 0.00011 0.00079 0.00230
Fe3 -0.00009 0.00048 -0.00058
Fe4 -0.00022 0.00160 -0.00118
Fe5 0.00008 -0.00147 0.00176
Fe6 -0.00008 0.00087 0.00046
Fe7 0.00001 -0.00108 -0.00323
Fe8 -0.00031 -0.00023 -0.00083
Fe9 0.00004 -0.00140 -0.00042
Fe10 0.00000 0.00368 -0.00161
Fe11 -0.00007 -0.00124 -0.00336
Fe12 0.00021 -0.00160 -0.00049
Cu1 0.00007 -0.02801 0.08575
Cu2 0.00000 -0.00009 0.00078
Cu3 -0.00032 0.00057 -0.00256
Cu4 -0.00015 0.00288 -0.00326
Cu5 -0.00026 0.00735 -0.03593
Cu6 0.00001 0.00252 -0.00267
Cu7 0.00034 0.00452 0.00736
Cu8 -0.00002 0.00026 -0.00010
Cu9 0.00005 -0.00437 -0.00713
Cu10 0.00000 0.00868 -0.03933
Cu11 -0.00006 -0.00105 -0.00015
Cu12 -0.00014 0.00149 -0.00208

Cu2 moved by 0.01500 0.00000 0.00000; energy -164871.574517
O1 0.00004 0.00018 0.00069
O2 0.00007 0.00077 -0.00083
O3 -0.00012 -0.00157 -0.00023
O4 0.00009 0.00088 0.00103
O5 0.00005 0.00073 -0.00155
O6 0.00000 -0.00077 0.00074
O7 0.00139 -0.00007 0.00090
O8 -0.00002 -0.00064 -0.00251
O9 0.00000 0.00144 0.00216
O10 -0.00013 -0.00059 -0.00133
O11 -0.00033 -0.00180 -0.00145
O12 -0.00003 0.00170 0.00193
O13 -0.00002 -0.00049 -0.00028
O14 0.00048 -0.00083 0.00030
O15 0.00007 0.00046 0.00199
O16 0.00010 0.00180 0.00149
O17 -0.00006 -0.00052 0.00219
O18 -0.00004 0.00136 -0.00098
O19 -0.00016 0.00030 0.00091
O20 0.00014 0.00183 0.00292
O21 0.00000 0.00075 0.00106
O22 0.00014 0.00079 0.00103
O23 0.00003 0.00038 0.00276
O24 -0.00010 -0.00115 0.00146
Na1 -0.00005 0.00065 -0.00040
Na2 0.00000 -0.00275 -0.00076
Na3 0.00022 -0.00102 -0.00022
Na4 0.00002 -0.00007 0.00103
Na5 0.00576 -0.00070 0.00090
Na6 -0.00003 -0.00038 0.00050
Na7 0.00011 -0.00082 0.00044
Na8 -0.00005 0.00007 0.00078
Na9 -0.00010 -0.00073 -0.00098
Na10 0.00008 -0.00015 -0.00010
Na11 -0.00001 0.00027 0.00002
Na12 0.00006 -0.00132 -0.00092
Fe1 -0.00013 -0.00049 -0.00241
Fe2 0.00008 0.00223 0.00197
Fe3 -0.00009 0.00028 -0.00037
Fe4 -0.00029 0.00174 -0.00154
Fe5 0.00007 -0.00154 0.00207
Fe6 -0.00013 0.00161 0.00053
Fe7 0.00001 -0.00121 -0.00253
Fe8 -0.00034 -0.00025 -0.00118
Fe9 0.00004 -0.00105 -0.00157
Fe10 0.00000 0.00022 -0.00025
Fe11 -0.00007 -0.00087 -0.00319
Fe12 0.00021 -0.00175 -0.00086
Cu1 0.00026 -0.00218 0.00128
Cu2 -0.08835 -0.00175 0.00123
Cu3 0.04237 0.00185 -0.00019
Cu4 0.03768 0.00004 -0.00212
Cu5 0.00012 -0.00033 0.00000
Cu6 -0.00008 0.00307 -0.00181
Cu7 0.00118 0.00068 0.00079
Cu8 -0.00006 0.00111 -0.00191
Cu9 0.00033 -0.00018 -0.00149
Cu10 -0.00011 0.00126 -0.00101
Cu11 -0.00007 -0.00091 0.00096
Cu12 -0.00017 0.00046 -0.00094

Cu2 moved by -0.01500 0.00000 0.00000; energy -164871.574517
O1 0.00004 0.00017 0.00070
O2 0.00004 0.00076 -0.00083
O3 -0.00017 -0.00156 -0.00022
O4 0.00004 0.00086 0.00104
O5 0.00004 0.00072 -0.00155
O6 0.00008 -0.00079 0.00075
O7 -0.00028 -0.00009 0.00094
O8 -0.00007 -0.00066 -0.00252
O9 0.00000 0.00143 0.00216
O10 -0.00009 -0.00060 -0.00132
O11 0.00076 -0.00183 -0.00139
O12 -0.00003 0.00170 0.00193
O13 -0.00002 -0.00049 -0.00029
O14 0.00041 -0.00084 0.00029
O15 0.00005 0.00046 0.00197
O16 0.00007 0.00181 0.00149
O17 -0.00006 -0.00053 0.00219
O18 -0.00005 0.00136 -0.00098
O19 -0.00012 0.00030 0.00091
O20 0.00011 0.00182 0.00292
O21 -0.00001 0.00075 0.00105
O22 0.00014 0.00079 0.00102
O23 0.00001 0.00039 0.00276
O24 -0.00011 -0.00115 0.00145
Na1 -0.00005 0.00066 -0.00040
Na2 0.00005 -0.00274 -0.00077
Na3 -0.00054 -0.00092 0.00004
Na4 0.00002 -0.00006 0.00103
Na5 -0.00583 -0.00041 0.00093
Na6 -0.00003 -0.00037 0.00050
Na7 0.00011 -0.00083 0.00044
Na8 -0.00005 0.00007 0.00078
Na9 -0.00011 -0.00074 -0.00098
Na10 0.00008 -0.00015 -0.00010
Na11 -0.00001 0.00028 0.00002
Na12 0.00006 -0.00133 -0.00093
Fe1 -0.00012 -0.00048 -0.00242
Fe2 0.00012 0.00223 0.00195
Fe3 -0.00009 0.00030 -0.00038
Fe4 -0.00017 0.00175 -0.00149
Fe5 0.00010 -0.00153 0.00208
Fe6 -0.00003 0.00163 0.00048
Fe7 0.00001 -0.00121 -0.00251
Fe8 -0.00034 -0.00025 -0.00117
Fe9 0.00003 -0.00105 -0.00157
Fe10 -0.00002 0.00021 -0.00025
Fe11 -0.00007 -0.00086 -0.00319
Fe12 0.00021 -0.00176 -0.00085
Cu1 0.00005 -0.00218 0.00128
Cu2 0.08834 -0.00166 0.00165
Cu3 -0.04301 0.00133 -0.00045
Cu4 -0.03799 0.00017 -0.00265
Cu5 -0.00045 -0.00037 -0.00001
Cu6 0.00011 0.00308 -0.00180
Cu7 -0.00070 0.00067 0.00079
Cu8 -0.00002 0.00110 -0.00191
Cu9 -0.00022 -0.00017 -0.00149
Cu10 0.00003 0.00125 -0.00101
Cu11 -0.00006 -0.00091 0.00096
Cu12 -0.00010 0.00046 -0.00094

Cu2 moved by -0.00146 0.01493 -0.00001; energy -164871.574457
O1 0.00004 0.00125 -0.00037
O2 0.00005 0.00130 -0.00041
O3 -0.00015 -0.00095 0.00017
O4 0.00007 0.00439 -0.00071
O5 0.00004 0.00178 -0.00117
O6 0.00005 -0.00025 0.00041
O7 0.00054 0.00420 0.00190
O8 -0.00005 0.00325 0.00001
O9 0.00000 0.00176 0.00113
O10 -0.00011 -0.00005 -0.00124
O11 0.00028 -0.00107 -0.00076
O12 -0.00003 0.00102 0.00055
O13 -0.00002 -0.00060 0.00046
O14 0.00045 -0.00038 0.00029
O15 0.00006 0.00141 0.00192
O16 0.00008 0.00094 0.00170
O17 -0.00006 -0.00052 0.00207
O18 -0.00005 0.00171 -0.00061
O19 -0.00013 0.00049 0.00108
O20 0.00013 0.00132 0.00236
O21 -0.00001 0.00114 0.00259
O22 0.00015 0.00107 0.00123
O23 0.00001 0.00073 0.00301
O24 -0.00010 -0.00196 0.00299
Na1 -0.00005 0.00025 -0.00022
Na2 0.00003 -0.00383 0.00289
Na3 -0.00025 -0.00078 0.00039
Na4 0.00002 -0.00067 0.00105
Na5 -0.00071 0.01868 0.00169
Na6 -0.00003 -0.00100 0.00022
Na7 0.00012 0.00021 -0.00117
Na8 -0.00005 -0.00030 0.00042
Na9 -0.00010 -0.00110 -0.00147
Na10 0.00008 -0.00035 -0.00028
Na11 -0.00001 0.00005 0.00003
Na12 0.00006 -0.00058 -0.00096
Fe1 -0.00012 -0.00155 0.00049
Fe2 0.00010 0.00192 0.00126
Fe3 -0.00009 -0.00238 -0.00013
Fe4 -0.00022 0.00117 -0.00092
Fe5 0.00009 -0.00248 -0.00089
Fe6 -0.00007 0.00228 0.00145
Fe7 0.00001 -0.00065 -0.00431
Fe8 -0.00037 -0.00055 -0.00139
Fe9 0.00004 -0.00057 -0.00179
Fe10 -0.00001 -0.00022 -0.00071
Fe11 -0.00007 -0.00082 -0.00217
Fe12 0.00021 -0.00209 -0.00129
Cu1 0.00015 -0.00244 0.00104
Cu2 0.00884 -0.10320 -0.00189
Cu3 -0.00454 0.06158 0.02173
Cu4 -0.00395 0.00239 -0.01917
Cu5 -0.00018 0.01005 -0.00719
Cu6 0.00002 0.00335 -0.00155
Cu7 0.00015 -0.00017 0.00064
Cu8 -0.00005 0.00141 -0.00168
Cu9 0.00002 -0.00064 -0.00189
Cu10 -0.00003 0.00140 -0.00065
Cu11 -0.00006 -0.00087 0.00107
Cu12 -0.00013 0.00051 -0.00118

Cu2 moved by 0.00146 -0.01493 0.00001; energy -164871.574373
O1 0.00004 -0.00091 0.00175
O2 0.00006 0.00023 -0.00125
O3 -0.00014 -0.00215 -0.00059
O4 0.00006 -0.00268 0.00278
O5 0.00004 -0.00033 -0.00193
O6 0.00003 -0.00135 0.00108
O7 0.00057 -0.00442 -0.00005
O8 -0.00004 -0.00455 -0.00504
O9 0.00000 0.00110 0.00318
O10 -0.00011 -0.00116 -0.00140
O11 0.00015 -0.00251 -0.00207
O12 -0.00003 0.00239 0.00331
O13 -0.00002 -0.00039 -0.00104
O14 0.00044 -0.00130 0.00029
O15 0.00006 -0.00050 0.00201
O16 0.00009 0.00266 0.00128
O17 -0.00006 -0.00054 0.00231
O18 -0.00005 0.00101 -0.00136
O19 -0.00014 0.00012 0.00075
O20 0.00013 0.00231 0.00345
O21 -0.00001 0.00035 -0.00048
O22 0.00013 0.00051 0.00080
O23 0.00002 0.00006 0.00250
O24 -0.00010 -0.00036 -0.00009
Na1 -0.00005 0.00107 -0.00057
Na2 0.00002 -0.00169 -0.00442
Na3 -0.00007 -0.00118 -0.00058
Na4 0.00002 0.00056 0.00101
Na5 0.00069 -0.02021 0.00008
Na6 -0.00003 0.00026 0.00079
Na7 0.00011 -0.00188 0.00201
Na8 -0.00005 0.00045 0.00113
Na9 -0.00011 -0.00037 -0.00047
Na10 0.00008 0.00005 0.00008
Na11 -0.00001 0.00052 0.00002
Na12 0.00006 -0.00208 -0.00089
Fe1 -0.00012 0.00058 -0.00533
Fe2 0.00009 0.00255 0.00262
Fe3 -0.00008 0.00297 -0.00061
Fe4 -0.00023 0.00234 -0.00208
Fe5 0.00008 -0.00058 0.00503
Fe6 -0.00009 0.00100 -0.00047
Fe7 0.00001 -0.00176 -0.00072
Fe8 -0.00030 0.00005 -0.00093
Fe9 0.00003 -0.00153 -0.00135
Fe10 -0.00001 0.00065 0.00020
Fe11 -0.00007 -0.00090 -0.00420
Fe12 0.00021 -0.00142 -0.00042
Cu1 0.00016 -0.00192 0.00149
Cu2 -0.00830 0.09998 0.00264
Cu3 0.00339 -0.05803 -0.02208
Cu4 0.00353 -0.00296 0.01685
Cu5 -0.00013 -0.01004 0.00664
Cu6 0.00000 0.00281 -0.00205
Cu7 0.00033 0.00148 0.00099
Cu8 -0.00004 0.00080 -0.00215
Cu9 0.00009 0.00031 -0.00110
Cu10 -0.00005 0.00109 -0.00137
Cu11 -0.00006 -0.00096 0.00084
Cu12 -0.00014 0.00041 -0.00070

Cu2 moved by -0.00005 -0.00381 0.01451; energy -164871.574652
O1 0.00004 -0.00017 0.00099
O2 0.00005 0.00067 -0.00088
O3 -0.00014 -0.00101 -0.00019
O4 0.00006 -0.00157 0.00145
O5 0.00004 0.00065 -0.00201
O6 0.00004 -0.00073 0.00062
O7 0.00055 0.00173 0.00110
O8 -0.00004 -0.00004 -0.00364
O9 0.00000 0.00144 0.00238
O10 -0.00011 -0.00079 -0.00135
O11 0.00023 -0.00313 -0.00126
O12 -0.00003 0.00272 0.00242
O13 -0.00002 -0.00036 -0.00031
O14 0.00045 -0.00081 0.00036
O15 0.00009 0.00039 0.00289
O16 0.00008 0.00212 0.00170
O17 -0.00006 -0.00052 0.00239
O18 -0.00005 0.00126 -0.00092
O19 -0.00013 0.00011 0.00119
O20 0.00013 0.00128 0.00276
O21 -0.00001 0.00080 0.00078
O22 0.00014 0.00080 0.00121
O23 0.00002 0.00061 0.00266
O24 -0.00010 -0.00093 0.00144
Na1 -0.00005 0.00068 -0.00045
Na2 0.00003 -0.00071 -0.00365
Na3 -0.00033 -0.00123 -0.00048
Na4 0.00002 0.00006 0.00108
Na5 -0.00004 -0.00397 0.00124
Na6 -0.00003 -0.00031 0.00059
Na7 0.00011 -0.00151 0.00009
Na8 -0.00005 0.00007 0.00082
Na9 -0.00012 -0.00007 -0.00044
Na10 0.00008 -0.00018 -0.00014
Na11 -0.00001 0.00025 -0.00004
Na12 0.00006 -0.00221 -0.00030
Fe1 -0.00012 -0.00021 -0.00386
Fe2 0.00010 0.00254 0.00194
Fe3 -0.00009 0.00115 0.00078
Fe4 -0.00022 0.00129 -0.00179
Fe5 0.00008 -0.00185 0.00263
Fe6 -0.00008 0.00153 0.00119
Fe7 0.00001 -0.00148 -0.00233
Fe8 -0.00036 -0.00027 -0.00140
Fe9 0.00004 -0.00115 -0.00199
Fe10 -0.00001 0.00051 -0.00008
Fe11 -0.00007 -0.00099 -0.00322
Fe12 0.00021 -0.00160 -0.00110
Cu1 0.00014 -0.00125 0.00137
Cu2 0.00010 0.02296 -0.05541
Cu3 -0.00040 -0.00197 -0.00495
Cu4 -0.00002 -0.00892 0.05449
Cu5 -0.00017 -0.00984 0.00434
Cu6 0.00001 0.00296 -0.00167
Cu7 0.00025 -0.00103 0.00392
Cu8 -0.00005 0.00109 -0.00272
Cu9 0.00005 0.00090 -0.00165
Cu10 -0.00004 0.00099 -0.00139
Cu11 -0.00006 -0.00107 0.00015
Cu12 -0.00014 0.00033 -0.00124

Cu2 moved by 0.00005 0.00381 -0.01451; energy -164871.574781
O1 0.00004 0.00052 0.00040
O2 0.00005 0.00087 -0.00078
O3 -0.00015 -0.00207 -0.00025
O4 0.00007 0.00330 0.00062
O5 0.00004 0.00081 -0.00109
O6 0.00004 -0.00084 0.00085
O7 0.00056 -0.00195 0.00071
O8 -0.00004 -0.00124 -0.00138
O9 0.00000 0.00143 0.00194
O10 -0.00011 -0.00040 -0.00130
O11 0.00020 -0.00051 -0.00161
O12 -0.00003 0.00069 0.00144
O13 -0.00002 -0.00062 -0.00027
O14 0.00044 -0.00086 0.00023
O15 0.00004 0.00053 0.00107
O16 0.00009 0.00149 0.00128
O17 -0.00006 -0.00053 0.00199
O18 -0.00005 0.00146 -0.00104
O19 -0.00014 0.00051 0.00063
O20 0.00012 0.00235 0.00306
O21 -0.00001 0.00071 0.00132
O22 0.00013 0.00078 0.00084
O23 0.00002 0.00016 0.00285
O24 -0.00010 -0.00139 0.00147
Na1 -0.00005 0.00062 -0.00034
Na2 0.00003 -0.00477 0.00213
Na3 0.00001 -0.00070 0.00035
Na4 0.00002 -0.00018 0.00098
Na5 -0.00004 0.00329 0.00059
Na6 -0.00003 -0.00044 0.00041
Na7 0.00011 -0.00016 0.00074
Na8 -0.00005 0.00007 0.00073
Na9 -0.00010 -0.00140 -0.00153
Na10 0.00008 -0.00012 -0.00006
Na11 -0.00001 0.00030 0.00008
Na12 0.00006 -0.00045 -0.00155
Fe1 -0.00012 -0.00077 -0.00097
Fe2 0.00010 0.00192 0.00195
Fe3 -0.00009 -0.00057 -0.00152
Fe4 -0.00023 0.00219 -0.00123
Fe5 0.00008 -0.00121 0.00151
Fe6 -0.00008 0.00170 -0.00018
Fe7 0.00001 -0.00093 -0.00271
Fe8 -0.00032 -0.00023 -0.00095
Fe9 0.00003 -0.00096 -0.00116
Fe10 -0.00001 -0.00008 -0.00040
Fe11 -0.00007 -0.00074 -0.00316
Fe12 0.00021 -0.00190 -0.00060
Cu1 0.00017 -0.00311 0.00117
Cu2 -0.00011 -0.02436 0.05998
Cu3 -0.00025 0.00204 0.00347
Cu4 -0.00029 0.00925 -0.05981
Cu5 -0.00016 0.00974 -0.00462
Cu6 0.00001 0.00321 -0.00194
Cu7 0.00023 0.00236 -0.00230
Cu8 -0.00004 0.00110 -0.00110
Cu9 0.00005 -0.00123 -0.00133
Cu10 -0.00005 0.00150 -0.00062
Cu11 -0.00006 -0.00076 0.00175
Cu12 -0.00014 0.00061 -0.00062

Cu3 moved by 0.01500 0.00000 0.00000; energy -164871.574650
O1 0.00004 0.00017 0.00070
O2 0.00002 0.00077 -0.00085
O3 -0.00019 -0.00156 -0.00024
O4 0.00005 0.00086 0.00104
O5 0.00004 0.00073 -0.00155
O6 0.00054 -0.00082 0.00079
O7 0.00736 0.00045 0.00174
O8 -0.00003 -0.00065 -0.00252
O9 0.00000 0.00142 0.00216
O10 -0.00046 -0.00058 -0.00131
O11 -0.00063 -0.00168 -0.00150
O12 -0.00003 0.00170 0.00193
O13 -0.00003 -0.00049 -0.00029
O14 0.00051 -0.00089 0.00026
O15 0.00011 0.00046 0.00193
O16 0.00008 0.00180 0.00149
O17 -0.00006 -0.00053 0.00218
O18 -0.00005 0.00136 -0.00099
O19 -0.00015 0.00029 0.00090
O20 0.00013 0.00182 0.00291
O21 -0.00001 0.00075 0.00105
O22 0.00013 0.00079 0.00100
O23 0.00003 0.00042 0.00275
O24 -0.00010 -0.00116 0.00145
Na1 -0.00004 0.00067 -0.00040
Na2 0.00000 -0.00274 -0.00077
Na3 -0.00335 -0.00124 0.00074
Na4 0.00002 -0.00006 0.00102
Na5 0.00026 -0.00041 0.00093
Na6 -0.00003 -0.00038 0.00050
Na7 0.00002 -0.00082 0.00044
Na8 -0.00005 0.00007 0.00078
Na9 -0.00011 -0.00075 -0.00097
Na10 0.00008 -0.00015 -0.00009
Na11 -0.00001 0.00029 0.00003
Na12 0.00006 -0.00132 -0.00093
Fe1 -0.00012 -0.00048 -0.00242
Fe2 -0.00012 0.00219 0.00200
Fe3 -0.00008 0.00029 -0.00038
Fe4 -0.00103 0.00180 -0.00151
Fe5 0.00008 -0.00153 0.00208
Fe6 -0.00245 0.00176 0.00033
Fe7 0.00001 -0.00121 -0.00251
Fe8 -0.00034 -0.00023 -0.00115
Fe9 0.00004 -0.00105 -0.00156
Fe10 -0.00001 0.00021 -0.00023
Fe11 -0.00007 -0.00086 -0.00318
Fe12 0.00021 -0.00177 -0.00084
Cu1 0.00064 -0.00218 0.00127
Cu2 0.04268 -0.00134 0.00034
Cu3 -0.07040 0.00064 -0.00146
Cu4 0.00195 -0.00012 -0.00115
Cu5 0.02467 -0.00019 -0.00043
Cu6 0.00001 0.00308 -0.00180
Cu7 0.00048 0.00065 0.00081
Cu8 -0.00001 0.00111 -0.00191
Cu9 0.00014 -0.00018 -0.00149
Cu10 -0.00008 0.00126 -0.00100
Cu11 -0.00011 -0.00091 0.00096
Cu12 -0.00016 0.00045 -0.00095

Cu3 moved by -0.01500 0.00000 0.00000; energy -164871.574657
O1 0.00004 0.00018 0.00068
O2 0.00009 0.00075 -0.00079
O3 -0.00010 -0.00157 -0.00018
O4 0.00008 0.00088 0.00104
O5 0.00005 0.00072 -0.00155
O6 -0.00046 -0.00072 0.00064
O7 -0.00627 -0.00102 -0.00042
O8 -0.00006 -0.00066 -0.00252
O9 0.00000 0.00145 0.00216
O10 0.00025 -0.00064 -0.00137
O11 0.00106 -0.00206 -0.00129
O12 -0.00003 0.00170 0.00192
O13 -0.00002 -0.00049 -0.00027
O14 0.00038 -0.00075 0.00037
O15 0.00002 0.00044 0.00206
O16 0.00009 0.00180 0.00149
O17 -0.00006 -0.00051 0.00220
O18 -0.00004 0.00135 -0.00096
O19 -0.00012 0.00033 0.00093
O20 0.00012 0.00183 0.00292
O21 -0.00001 0.00075 0.00105
O22 0.00014 0.00078 0.00106
O23 0.00000 0.00034 0.00278
O24 -0.00011 -0.00113 0.00146
Na1 -0.00005 0.00063 -0.00039
Na2 0.00006 -0.00275 -0.00076
Na3 0.00301 -0.00065 -0.00109
Na4 0.00002 -0.00006 0.00105
Na5 -0.00033 -0.00043 0.00092
Na6 -0.00003 -0.00036 0.00050
Na7 0.00021 -0.00083 0.00045
Na8 -0.00005 0.00007 0.00077
Na9 -0.00011 -0.00072 -0.00100
Na10 0.00008 -0.00015 -0.00011
Na11 -0.00001 0.00026 0.00001
Na12 0.00006 -0.00133 -0.00092
Fe1 -0.00012 -0.00050 -0.00240
Fe2 0.00032 0.00231 0.00185
Fe3 -0.00009 0.00029 -0.00037
Fe4 0.00058 0.00166 -0.00153
Fe5 0.00009 -0.00153 0.00209
Fe6 0.00228 0.00137 0.00085
Fe7 0.00001 -0.00121 -0.00254
Fe8 -0.00034 -0.00027 -0.00122
Fe9 0.00003 -0.00106 -0.00159
Fe10 -0.00002 0.00022 -0.00030
Fe11 -0.00007 -0.00088 -0.00319
Fe12 0.00021 -0.00173 -0.00088
Cu1 -0.00033 -0.00217 0.00127
Cu2 -0.04270 -0.00176 0.00010
Cu3 0.06980 0.00278 0.00302
Cu4 -0.00226 -0.00026 -0.00123
Cu5 -0.02500 -0.00019 -0.00121
Cu6 0.00001 0.00307 -0.00182
Cu7 0.00001 0.00071 0.00077
Cu8 -0.00007 0.00110 -0.00191
Cu9 -0.00003 -0.00017 -0.00150
Cu10 -0.00001 0.00123 -0.00102
Cu11 -0.00002 -0.00091 0.00096
Cu12 -0.00011 0.00047 -0.00092

Cu3 moved by -0.00146 0.01493 -0.00001; energy -164871.574125
O1 0.00004 -0.00208 0.00068
O2 0.00006 0.00012 0.00153
O3 -0.00015 0.00080 0.00384
O4 0.00007 -0.00154 0.00109
O5 0.00004 -0.00090 -0.00152
O6 0.00003 -0.00589 0.00025
O7 0.00092 0.04855 0.05491
O8 -0.00005 -0.00229 -0.00315
O9 0.00000 -0.00052 0.00146
O10 -0.00005 -0.00384 0.00229
O11 0.00040 0.00379 0.00535
O12 -0.00003 0.00054 0.00186
O13 -0.00003 -0.00131 -0.00057
O14 0.00041 -0.00333 -0.00463
O15 -0.00009 0.00428 -0.00365
O16 0.00008 0.00005 0.00086
O17 -0.00007 -0.00178 0.00101
O18 -0.00004 0.00166 -0.00137
O19 -0.00013 0.00306 0.00138
O20 0.00012 0.00147 0.00213
O21 -0.00001 -0.00011 0.00094
O22 0.00005 0.00129 -0.00180
O23 -0.00002 0.00244 0.00135
O24 -0.00010 -0.00143 0.00146
Na1 -0.00005 0.00306 0.00037
Na2 0.00003 -0.00163 -0.00111
Na3 -0.00016 -0.00540 -0.00718
Na4 0.00002 0.00203 0.00088
Na5 -0.00006 0.00041 0.00124
Na6 -0.00003 0.00078 0.00012
Na7 0.00012 -0.00044 0.00107
Na8 -0.00005 0.00062 0.00081
Na9 -0.00010 -0.00239 -0.00072
Na10 0.00009 0.00047 0.00056
Na11 -0.00002 0.00168 0.00146
Na12 0.00006 -0.00074 -0.00107
Fe1 -0.00012 0.00158 -0.00262
Fe2 0.00012 0.00570 -0.00713
Fe3 -0.00008 0.00245 -0.00044
Fe4 -0.00021 0.00821 0.01292
Fe5 0.00009 -0.00048 0.00236
Fe6 0.00024 0.03192 -0.00342
Fe7 0.00001 -0.00039 -0.00276
Fe8 0.00000 -0.00059 0.00269
Fe9 0.00004 -0.00006 -0.00012
Fe10 -0.00001 -0.00080 -0.00253
Fe11 -0.00006 0.00042 -0.00223
Fe12 0.00021 -0.00368 0.00111
Cu1 0.00011 -0.00362 0.00061
Cu2 -0.00367 0.05807 0.01377
Cu3 0.00514 -0.13648 -0.06227
Cu4 -0.00035 0.00487 0.00551
Cu5 -0.00271 -0.01172 -0.01309
Cu6 0.00001 0.00422 -0.00197
Cu7 0.00023 0.00051 -0.00076
Cu8 -0.00003 0.00078 -0.00051
Cu9 0.00006 -0.00039 -0.00151
Cu10 -0.00004 -0.00106 -0.00135
Cu11 -0.00005 -0.00071 0.00158
Cu12 -0.00013 -0.00025 0.00016

Cu3 moved by 0.00146 -0.01493 0.00001; energy -164871.574193
O1 0.00004 0.00246 0.00070
O2 0.00005 0.00141 -0.00320
O3 -0.00014 -0.00393 -0.00427
O4 0.00006 0.00331 0.00100
O5 0.00004 0.00237 -0.00158
O6 0.00005 0.00434 0.00119
O7 0.00037 -0.04644 -0.04913
O8 -0.00004 0.00101 -0.00187
O9 0.00000 0.00342 0.00285
O10 -0.00017 0.00264 -0.00499
O11 0.00003 -0.00728 -0.00839
O12 -0.00003 0.00289 0.00199
O13 -0.00002 0.00033 0.00000
O14 0.00048 0.00170 0.00530
O15 0.00022 -0.00343 0.00764
O16 0.00009 0.00356 0.00212
O17 -0.00006 0.00074 0.00337
O18 -0.00005 0.00105 -0.00058
O19 -0.00014 -0.00245 0.00045
O20 0.00013 0.00217 0.00369
O21 -0.00001 0.00161 0.00117
O22 0.00023 0.00028 0.00387
O23 0.00005 -0.00169 0.00418
O24 -0.00010 -0.00087 0.00146
Na1 -0.00004 -0.00179 -0.00117
Na2 0.00002 -0.00387 -0.00043
Na3 -0.00016 0.00359 0.00696
Na4 0.00002 -0.00217 0.00119
Na5 -0.00001 -0.00121 0.00063
Na6 -0.00003 -0.00153 0.00089
Na7 0.00010 -0.00122 -0.00021
Na8 -0.00005 -0.00048 0.00074
Na9 -0.00012 0.00094 -0.00123
Na10 0.00007 -0.00077 -0.00077
Na11 -0.00001 -0.00114 -0.00143
Na12 0.00006 -0.00193 -0.00076
Fe1 -0.00013 -0.00258 -0.00220
Fe2 0.00007 -0.00117 0.01104
Fe3 -0.00009 -0.00189 -0.00031
Fe4 -0.00024 -0.00471 -0.01596
Fe5 0.00008 -0.00259 0.00178
Fe6 -0.00038 -0.02810 0.00461
Fe7 0.00001 -0.00203 -0.00229
Fe8 -0.00067 0.00010 -0.00507
Fe9 0.00003 -0.00205 -0.00303
Fe10 -0.00001 0.00125 0.00202
Fe11 -0.00007 -0.00217 -0.00414
Fe12 0.00020 0.00019 -0.00284
Cu1 0.00019 -0.00073 0.00195
Cu2 0.00415 -0.06153 -0.01352
Cu3 -0.00642 0.13704 0.05829
Cu4 0.00004 -0.00533 -0.00836
Cu5 0.00232 0.01085 0.01313
Cu6 0.00002 0.00195 -0.00163
Cu7 0.00025 0.00082 0.00238
Cu8 -0.00005 0.00141 -0.00330
Cu9 0.00005 0.00006 -0.00146
Cu10 -0.00004 0.00354 -0.00069
Cu11 -0.00007 -0.00112 0.00035
Cu12 -0.00014 0.00120 -0.00202

Cu3 moved by -0.00005 -0.00381 0.01451; energy -164871.574411
O1 0.00004 -0.00019 0.00074
O2 0.00005 0.00145 -0.00129
O3 -0.00014 -0.00129 -0.00137
O4 0.00007 0.00144 0.00112
O5 0.00004 0.00088 -0.00120
O6 0.00003 -0.00486 0.00463
O7 0.00125 0.03007 0.04262
O8 -0.00004 -0.00068 -0.00204
O9 0.00000 0.00057 0.00161
O10 -0.00011 0.00069 0.00069
O11 0.00010 -0.00115 0.00040
O12 -0.00003 0.00135 0.00149
O13 -0.00002 -0.00068 -0.00042
O14 0.00042 -0.00262 -0.00261
O15 -0.00004 0.00264 -0.00151
O16 0.00008 0.00148 0.00127
O17 -0.00006 -0.00123 0.00172
O18 -0.00004 0.00174 -0.00184
O19 -0.00013 0.00100 0.00030
O20 0.00013 0.00091 0.00239
O21 -0.00001 0.00086 0.00118
O22 0.00008 0.00119 -0.00090
O23 -0.00001 0.00150 0.00179
O24 -0.00010 -0.00129 0.00154
Na1 -0.00005 0.00176 -0.00034
Na2 0.00003 -0.00280 -0.00026
Na3 0.00086 -0.01189 0.02451
Na4 0.00002 0.00012 0.00042
Na5 -0.00004 0.00011 0.00053
Na6 -0.00003 -0.00065 0.00039
Na7 0.00011 -0.00033 0.00054
Na8 -0.00005 -0.00005 0.00092
Na9 -0.00010 -0.00168 -0.00042
Na10 0.00008 0.00002 0.00030
Na11 -0.00002 0.00104 0.00079
Na12 0.00006 -0.00106 -0.00063
Fe1 -0.00012 -0.00021 -0.00195
Fe2 0.00010 -0.00113 0.00419
Fe3 -0.00009 0.00014 -0.00100
Fe4 -0.00028 0.00826 0.00890
Fe5 0.00008 -0.00150 0.00171
Fe6 -0.00013 0.00116 -0.01832
Fe7 0.00001 -0.00102 -0.00254
Fe8 -0.00012 -0.00033 0.00136
Fe9 0.00004 -0.00050 -0.00133
Fe10 -0.00001 -0.00050 0.00080
Fe11 -0.00007 -0.00018 -0.00239
Fe12 0.00021 -0.00288 0.00082
Cu1 0.00015 -0.00278 0.00310
Cu2 -0.00009 0.00601 -0.00143
Cu3 -0.00201 -0.02489 -0.11262
Cu4 -0.00019 0.00224 0.00716
Cu5 0.00016 -0.00679 0.04132
Cu6 0.00001 0.00292 -0.00147
Cu7 0.00023 0.00175 0.00249
Cu8 -0.00005 0.00169 -0.00232
Cu9 0.00005 -0.00023 -0.00206
Cu10 -0.00004 0.00174 -0.00080
Cu11 -0.00006 -0.00096 0.00040
Cu12 -0.00014 -0.00038 -0.00098

Cu3 moved by 0.00005 0.00381 -0.01451; energy -164871.574417
O1 0.00004 0.00056 0.00065
O2 0.00006 0.00008 -0.00037
O3 -0.00015 -0.00182 0.00094
O4 0.00007 0.00033 0.00097
O5 0.00004 0.00057 -0.00189
O6 0.00005 0.00333 -0.00319
O7 -0.00009 -0.02797 -0.03934
O8 -0.00004 -0.00064 -0.00299
O9 0.00000 0.00232 0.00271
O10 -0.00010 -0.00189 -0.00337
O11 0.00033 -0.00257 -0.00328
O12 -0.00003 0.00207 0.00237
O13 -0.00002 -0.00030 -0.00015
O14 0.00048 0.00100 0.00327
O15 0.00017 -0.00176 0.00552
O16 0.00008 0.00215 0.00171
O17 -0.00006 0.00019 0.00267
O18 -0.00005 0.00097 -0.00012
O19 -0.00014 -0.00040 0.00153
O20 0.00012 0.00273 0.00343
O21 -0.00001 0.00065 0.00092
O22 0.00019 0.00038 0.00297
O23 0.00004 -0.00075 0.00373
O24 -0.00010 -0.00102 0.00136
Na1 -0.00005 -0.00047 -0.00045
Na2 0.00003 -0.00270 -0.00128
Na3 -0.00112 0.00967 -0.02367
Na4 0.00002 -0.00024 0.00165
Na5 -0.00003 -0.00091 0.00131
Na6 -0.00003 -0.00010 0.00061
Na7 0.00011 -0.00132 0.00034
Na8 -0.00005 0.00019 0.00063
Na9 -0.00011 0.00023 -0.00154
Na10 0.00007 -0.00032 -0.00050
Na11 -0.00001 -0.00050 -0.00076
Na12 0.00006 -0.00160 -0.00121
Fe1 -0.00012 -0.00079 -0.00287
Fe2 0.00010 0.00563 -0.00030
Fe3 -0.00009 0.00043 0.00024
Fe4 -0.00017 -0.00477 -0.01200
Fe5 0.00008 -0.00155 0.00244
Fe6 -0.00004 0.00194 0.01957
Fe7 0.00001 -0.00140 -0.00250
Fe8 -0.00056 -0.00016 -0.00374
Fe9 0.00003 -0.00162 -0.00183
Fe10 -0.00001 0.00094 -0.00131
Fe11 -0.00007 -0.00156 -0.00398
Fe12 0.00020 -0.00060 -0.00256
Cu1 0.00016 -0.00159 -0.00056
Cu2 0.00007 -0.00604 0.00278
Cu3 0.00127 0.02300 0.11145
Cu4 -0.00012 -0.00303 -0.01015
Cu5 -0.00050 0.00666 -0.04377
Cu6 0.00001 0.00324 -0.00214
Cu7 0.00025 -0.00042 -0.00086
Cu8 -0.00003 0.00050 -0.00150
Cu9 0.00006 -0.00009 -0.00092
Cu10 -0.00005 0.00076 -0.00122
Cu11 -0.00006 -0.00088 0.00153
Cu12 -0.00013 0.00132 -0.00089

Cu4 moved by 0.01500 0.00000 0.00000; energy -164871.574333
O1 0.00004 0.00017 0.00069
O2 0.00003 0.00077 -0.00083
O3 -0.00059 -0.00154 -0.00022
O4 0.00005 0.00087 0.00104
O5 0.00005 0.00073 -0.00155
O6 0.00003 -0.00079 0.00074
O7 -0.00001 -0.00006 0.00094
O8 0.00002 -0.00066 -0.00253
O9 0.00000 0.00144 0.00216
O10 -0.00011 -0.00060 -0.00133
O11 0.00200 -0.00183 -0.00144
O12 -0.00003 0.00170 0.00193
O13 -0.00003 -0.00049 -0.00028
O14 0.00044 -0.00083 0.00030
O15 0.00007 0.00046 0.00198
O16 -0.00007 0.00179 0.00149
O17 -0.00007 -0.00053 0.00219
O18 -0.00004 0.00136 -0.00098
O19 -0.00022 0.00031 0.00091
O20 0.00007 0.00183 0.00292
O21 0.00000 0.00075 0.00105
O22 0.00014 0.00079 0.00102
O23 -0.00006 0.00038 0.00276
O24 -0.00010 -0.00113 0.00146
Na1 -0.00005 0.00065 -0.00040
Na2 0.00000 -0.00274 -0.00077
Na3 -0.00008 -0.00098 -0.00011
Na4 0.00002 -0.00006 0.00103
Na5 -0.00020 -0.00040 0.00093
Na6 -0.00003 -0.00037 0.00050
Na7 0.00441 -0.00102 0.00035
Na8 -0.00005 0.00007 0.00078
Na9 -0.00011 -0.00074 -0.00098
Na10 0.00008 -0.00015 -0.00010
Na11 -0.00001 0.00028 0.00002
Na12 0.00005 -0.00132 -0.00093
Fe1 -0.00012 -0.00049 -0.00242
Fe2 0.00012 0.00223 0.00195
Fe3 -0.00009 0.00029 -0.00037
Fe4 -0.00018 0.00175 -0.00151
Fe5 0.00008 -0.00154 0.00209
Fe6 -0.00016 0.00161 0.00050
Fe7 0.00000 -0.00121 -0.00253
Fe8 -0.00034 -0.00025 -0.00117
Fe9 0.00004 -0.00106 -0.00157
Fe10 -0.00001 0.00021 -0.00025
Fe11 -0.00006 -0.00087 -0.00319
Fe12 0.00022 -0.00175 -0.00085
Cu1 0.00168 -0.00217 0.00126
Cu2 0.03783 -0.00059 0.00204
Cu3 0.00178 0.00028 -0.00069
Cu4 -0.11263 -0.00100 -0.00215
Cu5 0.03834 0.00085 0.00031
Cu6 0.00023 0.00307 -0.00180
Cu7 0.02659 0.00079 0.00015
Cu8 -0.00001 0.00110 -0.00191
Cu9 0.00115 -0.00017 -0.00151
Cu10 -0.00021 0.00126 -0.00101
Cu11 0.00023 -0.00091 0.00095
Cu12 -0.00002 0.00046 -0.00094

Cu4 moved by -0.01500 0.00000 0.00000; energy -164871.574338
O1 0.00004 0.00017 0.00069
O2 0.00008 0.00077 -0.00083
O3 0.00030 -0.00155 -0.00020
O4 0.00008 0.00087 0.00104
O5 0.00004 0.00073 -0.00155
O6 0.00005 -0.00078 0.00074
O7 0.00113 -0.00010 0.00089
O8 -0.00011 -0.00065 -0.00252
O9 0.00000 0.00144 0.00216
O10 -0.00011 -0.00060 -0.00133
O11 -0.00157 -0.00180 -0.00141
O12 -0.00003 0.00170 0.00193
O13 -0.00001 -0.00049 -0.00028
O14 0.00046 -0.00083 0.00029
O15 0.00006 0.00046 0.00198
O16 0.00024 0.00180 0.00149
O17 -0.00005 -0.00053 0.00219
O18 -0.00005 0.00136 -0.00098
O19 -0.00005 0.00031 0.00091
O20 0.00019 0.00182 0.00292
O21 -0.00001 0.00075 0.00105
O22 0.00014 0.00079 0.00102
O23 0.00009 0.00039 0.00276
O24 -0.00011 -0.00115 0.00145
Na1 -0.00005 0.00065 -0.00040
Na2 0.00005 -0.00275 -0.00076
Na3 -0.00024 -0.00097 -0.00010
Na4 0.00002 -0.00006 0.00103
Na5 0.00013 -0.00042 0.00093
Na6 -0.00003 -0.00037 0.00050
Na7 -0.00418 -0.00085 0.00043
Na8 -0.00005 0.00007 0.00078
Na9 -0.00010 -0.00074 -0.00098
Na10 0.00008 -0.00015 -0.00010
Na11 -0.00001 0.00028 0.00002
Na12 0.00007 -0.00132 -0.00092
Fe1 -0.00012 -0.00049 -0.00242
Fe2 0.00007 0.00223 0.00194
Fe3 -0.00009 0.00029 -0.00037
Fe4 -0.00027 0.00174 -0.00151
Fe5 0.00009 -0.00153 0.00208
Fe6 0.00000 0.00163 0.00052
Fe7 0.00002 -0.00121 -0.00252
Fe8 -0.00034 -0.00025 -0.00117
Fe9 0.00003 -0.00106 -0.00157
Fe10 -0.00002 0.00021 -0.00025
Fe11 -0.00007 -0.00086 -0.00319
Fe12 0.00019 -0.00175 -0.00085
Cu1 -0.00138 -0.00218 0.00125
Cu2 -0.03784 -0.00046 0.00152
Cu3 -0.00243 0.00026 -0.00064
Cu4 0.11232 -0.00157 -0.00121
Cu5 -0.03867 0.00107 0.00024
Cu6 -0.00020 0.00307 -0.00180
Cu7 -0.02611 0.00090 -0.00032
Cu8 -0.00007 0.00110 -0.00192
Cu9 -0.00104 -0.00017 -0.00153
Cu10 0.00013 0.00126 -0.00100
Cu11 -0.00036 -0.00091 0.00094
Cu12 -0.00025 0.00046 -0.00094

Cu4 moved by -0.00146 0.01493 -0.00001; energy -164871.574384
O1 0.00004 0.00058 0.00024
O2 0.00006 0.00163 -0.00115
O3 -0.00010 0.00055 -0.00180
O4 0.00007 0.00020 0.00017
O5 0.00004 0.00173 -0.00216
O6 0.00004 -0.00052 0.00158
O7 0.00056 -0.00164 0.00142
O8 -0.00005 0.00262 -0.00369
O9 0.00000 0.00155 0.00201
O10 -0.00011 0.00026 -0.00135
O11 0.00007 0.00430 0.00049
O12 -0.00003 0.00184 0.00179
O13 -0.00002 -0.00023 0.00060
O14 0.00045 -0.00078 0.00054
O15 0.00006 0.00017 0.00212
O16 0.00010 0.00155 0.00223
O17 -0.00006 -0.00058 0.00263
O18 -0.00005 0.00174 -0.00113
O19 -0.00013 0.00019 0.00089
O20 0.00013 0.00101 0.00273
O21 -0.00001 0.00157 0.00146
O22 0.00015 0.00099 0.00110
O23 0.00002 0.00071 0.00263
O24 -0.00010 0.00071 0.00345
Na1 -0.00005 0.00040 -0.00050
Na2 0.00003 -0.00220 -0.00117
Na3 -0.00016 -0.00108 -0.00019
Na4 0.00002 -0.00059 0.00100
Na5 -0.00001 0.00052 0.00258
Na6 -0.00003 -0.00106 0.00049
Na7 -0.00036 0.01185 0.00519
Na8 -0.00005 -0.00046 0.00065
Na9 -0.00011 -0.00056 -0.00081
Na10 0.00008 -0.00042 -0.00028
Na11 -0.00001 0.00014 -0.00012
Na12 0.00006 -0.00143 -0.00070
Fe1 -0.00012 -0.00065 -0.00210
Fe2 0.00010 0.00139 0.00273
Fe3 -0.00009 -0.00060 0.00174
Fe4 -0.00023 0.00197 -0.00199
Fe5 0.00008 -0.00362 0.00166
Fe6 -0.00007 0.00151 -0.00105
Fe7 0.00001 -0.00159 -0.00434
Fe8 -0.00034 -0.00026 -0.00123
Fe9 0.00004 -0.00063 -0.00254
Fe10 -0.00001 -0.00015 0.00073
Fe11 -0.00007 -0.00077 -0.00310
Fe12 0.00021 -0.00195 -0.00086
Cu1 0.00001 0.00352 -0.00089
Cu2 -0.00370 0.00257 -0.00821
Cu3 -0.00046 0.00546 0.00353
Cu4 0.01130 -0.10599 -0.00354
Cu5 -0.00435 0.06595 0.01576
Cu6 -0.00001 0.00373 -0.00136
Cu7 -0.00241 0.00284 -0.01159
Cu8 -0.00005 0.00137 -0.00237
Cu9 -0.00005 -0.00032 -0.00209
Cu10 -0.00002 0.00167 -0.00197
Cu11 -0.00009 -0.00108 0.00107
Cu12 -0.00015 0.00036 -0.00079

Cu4 moved by 0.00146 -0.01493 0.00001; energy -164871.574400
O1 0.00004 -0.00024 0.00116
O2 0.00005 -0.00010 -0.00052
O3 -0.00019 -0.00361 0.00137
O4 0.00006 0.00152 0.00194
O5 0.00004 -0.00029 -0.00093
O6 0.00005 -0.00105 -0.00009
O7 0.00055 0.00145 0.00044
O8 -0.00004 -0.00399 -0.00136
O9 0.00000 0.00132 0.00232
O10 -0.00011 -0.00146 -0.00130
O11 0.00035 -0.00785 -0.00327
O12 -0.00003 0.00157 0.00208
O13 -0.00002 -0.00075 -0.00118
O14 0.00045 -0.00089 0.00006
O15 0.00006 0.00074 0.00183
O16 0.00007 0.00203 0.00072
O17 -0.00007 -0.00047 0.00173
O18 -0.00004 0.00097 -0.00085
O19 -0.00014 0.00043 0.00091
O20 0.00012 0.00267 0.00311
O21 -0.00001 -0.00008 0.00063
O22 0.00013 0.00057 0.00094
O23 0.00001 0.00004 0.00289
O24 -0.00010 -0.00302 -0.00056
Na1 -0.00005 0.00091 -0.00029
Na2 0.00003 -0.00330 -0.00037
Na3 -0.00016 -0.00088 -0.00002
Na4 0.00002 0.00048 0.00106
Na5 -0.00007 -0.00148 -0.00065
Na6 -0.00003 0.00032 0.00052
Na7 0.00063 -0.01394 -0.00456
Na8 -0.00005 0.00062 0.00091
Na9 -0.00011 -0.00091 -0.00115
Na10 0.00008 0.00013 0.00009
Na11 -0.00001 0.00042 0.00017
Na12 0.00006 -0.00123 -0.00115
Fe1 -0.00012 -0.00032 -0.00275
Fe2 0.00010 0.00309 0.00117
Fe3 -0.00009 0.00121 -0.00251
Fe4 -0.00022 0.00153 -0.00103
Fe5 0.00008 0.00057 0.00252
Fe6 -0.00009 0.00175 0.00206
Fe7 0.00001 -0.00083 -0.00068
Fe8 -0.00033 -0.00024 -0.00112
Fe9 0.00003 -0.00149 -0.00058
Fe10 -0.00001 0.00058 -0.00122
Fe11 -0.00007 -0.00097 -0.00329
Fe12 0.00021 -0.00154 -0.00084
Cu1 0.00030 -0.00735 0.00300
Cu2 0.00378 -0.00279 0.00922
Cu3 -0.00018 -0.00474 -0.00456
Cu4 -0.01118 0.10228 0.00060
Cu5 0.00352 -0.06361 -0.01496
Cu6 0.00004 0.00240 -0.00221
Cu7 0.00281 -0.00161 0.01327
Cu8 -0.00003 0.00082 -0.00144
Cu9 0.00016 -0.00004 -0.00087
Cu10 -0.00006 0.00084 -0.00004
Cu11 -0.00003 -0.00075 0.00083
Cu12 -0.00013 0.00056 -0.00107

Cu4 moved by -0.00005 -0.00381 0.01451; energy -164871.574309
O1 0.00004 0.00006 0.00094
O2 0.00005 0.00054 -0.00106
O3 -0.00014 -0.00265 0.00046
O4 0.00006 0.00088 0.00136
O5 0.00004 0.00044 -0.00156
O6 0.00004 -0.00064 0.00061
O7 0.00055 0.00074 0.00107
O8 -0.00005 -0.00238 -0.00301
O9 0.00000 0.00151 0.00269
O10 -0.00011 -0.00055 -0.00159
O11 0.00022 -0.00068 -0.00225
O12 -0.00003 0.00125 0.00232
O13 -0.00002 -0.00045 -0.00033
O14 0.00045 -0.00066 0.00060
O15 0.00008 0.00070 0.00225
O16 0.00008 0.00137 0.00101
O17 -0.00006 -0.00034 0.00218
O18 -0.00005 0.00128 -0.00109
O19 -0.00014 0.00093 0.00045
O20 0.00013 0.00294 0.00367
O21 -0.00001 0.00073 0.00052
O22 0.00014 0.00062 0.00126
O23 0.00003 -0.00071 0.00297
O24 -0.00010 -0.00026 0.00096
Na1 -0.00005 0.00057 -0.00048
Na2 0.00003 -0.00292 -0.00039
Na3 -0.00016 -0.00074 0.00049
Na4 0.00002 -0.00003 0.00103
Na5 -0.00004 -0.00142 0.00080
Na6 -0.00003 -0.00024 0.00062
Na7 0.00008 0.00184 0.00187
Na8 -0.00005 0.00015 0.00085
Na9 -0.00010 -0.00083 -0.00160
Na10 0.00008 -0.00014 -0.00009
Na11 -0.00001 0.00020 -0.00009
Na12 0.00006 -0.00102 -0.00149
Fe1 -0.00012 -0.00022 -0.00281
Fe2 0.00010 0.00237 0.00287
Fe3 -0.00009 0.00076 -0.00101
Fe4 -0.00022 0.00152 -0.00189
Fe5 0.00008 -0.00124 0.00338
Fe6 -0.00008 0.00156 0.00093
Fe7 0.00001 -0.00158 -0.00241
Fe8 -0.00037 -0.00023 -0.00168
Fe9 0.00004 -0.00154 -0.00128
Fe10 -0.00001 0.00034 -0.00036
Fe11 -0.00007 -0.00109 -0.00406
Fe12 0.00021 -0.00139 -0.00050
Cu1 0.00014 -0.00857 0.00247
Cu2 0.00013 -0.01869 0.05684
Cu3 -0.00031 0.00591 0.00902
Cu4 -0.00029 0.02418 -0.11039
Cu5 -0.00029 -0.00268 -0.00733
Cu6 0.00001 0.00215 -0.00178
Cu7 0.00039 -0.00395 0.04586
Cu8 -0.00003 0.00086 -0.00192
Cu9 0.00005 -0.00055 0.00065
Cu10 -0.00004 0.00205 0.00021
Cu11 -0.00006 -0.00070 0.00015
Cu12 -0.00014 0.00061 -0.00078

Cu4 moved by 0.00005 0.00381 -0.01451; energy -164871.574382
O1 0.00004 0.00029 0.00044
O2 0.00005 0.00099 -0.00060
O3 -0.00015 -0.00047 -0.00090
O4 0.00007 0.00087 0.00073
O5 0.00004 0.00101 -0.00153
O6 0.00004 -0.00092 0.00086
O7 0.00057 -0.00086 0.00078
O8 -0.00004 0.00107 -0.00203
O9 0.00000 0.00136 0.00163
O10 -0.00011 -0.00064 -0.00108
O11 0.00021 -0.00299 -0.00061
O12 -0.00003 0.00214 0.00153
O13 -0.00002 -0.00053 -0.00023
O14 0.00044 -0.00101 0.00000
O15 0.00005 0.00020 0.00170
O16 0.00008 0.00223 0.00197
O17 -0.00006 -0.00071 0.00219
O18 -0.00005 0.00144 -0.00086
O19 -0.00013 -0.00032 0.00139
O20 0.00013 0.00070 0.00216
O21 -0.00001 0.00078 0.00158
O22 0.00014 0.00095 0.00079
O23 0.00001 0.00149 0.00255
O24 -0.00010 -0.00204 0.00196
Na1 -0.00005 0.00073 -0.00031
Na2 0.00003 -0.00259 -0.00113
Na3 -0.00016 -0.00120 -0.00071
Na4 0.00002 -0.00010 0.00104
Na5 -0.00003 0.00052 0.00109
Na6 -0.00003 -0.00051 0.00039
Na7 0.00014 -0.00344 -0.00093
Na8 -0.00005 0.00000 0.00070
Na9 -0.00011 -0.00064 -0.00036
Na10 0.00008 -0.00016 -0.00011
Na11 -0.00001 0.00035 0.00014
Na12 0.00006 -0.00162 -0.00036
Fe1 -0.00012 -0.00077 -0.00200
Fe2 0.00010 0.00209 0.00104
Fe3 -0.00009 -0.00019 0.00026
Fe4 -0.00023 0.00197 -0.00115
Fe5 0.00008 -0.00183 0.00078
Fe6 -0.00009 0.00167 0.00012
Fe7 0.00001 -0.00084 -0.00264
Fe8 -0.00031 -0.00027 -0.00067
Fe9 0.00003 -0.00057 -0.00187
Fe10 -0.00001 0.00008 -0.00015
Fe11 -0.00007 -0.00064 -0.00232
Fe12 0.00021 -0.00211 -0.00122
Cu1 0.00017 0.00472 -0.00019
Cu2 -0.00015 0.01754 -0.05273
Cu3 -0.00034 -0.00499 -0.00977
Cu4 -0.00002 -0.02466 0.10717
Cu5 -0.00004 0.00144 0.00725
Cu6 0.00001 0.00401 -0.00180
Cu7 0.00009 0.00575 -0.04672
Cu8 -0.00005 0.00134 -0.00189
Cu9 0.00006 0.00020 -0.00365
Cu10 -0.00005 0.00045 -0.00225
Cu11 -0.00006 -0.00112 0.00177
Cu12 -0.00013 0.00032 -0.00108

Cu5 moved by 0.01500 0.00000 0.00000; energy -164871.574487
O1 0.00004 0.00018 0.00070
O2 -0.00006 0.00077 -0.00083
O3 0.00039 -0.00154 -0.00024
O4 0.00006 0.00087 0.00104
O5 0.00005 0.00072 -0.00155
O6 0.00018 -0.00078 0.00072
O7 0.00166 -0.00010 0.00090
O8 -0.00003 -0.00067 -0.00252
O9 0.00001 0.00144 0.00216
O10 0.00060 -0.00060 -0.00133
O11 0.00354 -0.00144 -0.00123
O12 -0.00003 0.00170 0.00193
O13 -0.00001 -0.00049 -0.00029
O14 0.00046 -0.00083 0.00030
O15 0.00005 0.00046 0.00198
O16 0.00023 0.00181 0.00149
O17 -0.00006 -0.00052 0.00219
O18 -0.00008 0.00136 -0.00098
O19 -0.00019 0.00028 0.00091
O20 0.00017 0.00182 0.00292
O21 -0.00001 0.00075 0.00105
O22 0.00014 0.00079 0.00102
O23 0.00009 0.00039 0.00277
O24 -0.00012 -0.00115 0.00145
Na1 -0.00005 0.00065 -0.00040
Na2 0.00003 -0.00275 -0.00077
Na3 -0.00029 -0.00097 -0.00010
Na4 0.00003 -0.00006 0.00103
Na5 -0.00015 -0.00040 0.00093
Na6 -0.00003 -0.00037 0.00050
Na7 0.00044 -0.00083 0.00044
Na8 -0.00005 0.00007 0.00078
Na9 -0.00010 -0.00074 -0.00097
Na10 0.00008 -0.00015 -0.00010
Na11 -0.00001 0.00028 0.00002
Na12 0.00007 -0.00133 -0.00092
Fe1 -0.00012 -0.00049 -0.00242
Fe2 -0.00107 0.00224 0.00191
Fe3 -0.00009 0.00029 -0.00038
Fe4 -0.00026 0.00173 -0.00153
Fe5 0.00009 -0.00153 0.00209
Fe6 -0.00056 0.00158 0.00052
Fe7 0.00001 -0.00121 -0.00251
Fe8 -0.00034 -0.00025 -0.00117
Fe9 0.00003 -0.00106 -0.00158
Fe10 -0.00004 0.00021 -0.00024
Fe11 -0.00007 -0.00087 -0.00319
Fe12 0.00019 -0.00175 -0.00087
Cu1 0.02227 -0.00207 0.00073
Cu2 0.00028 -0.00020 0.00058
Cu3 0.02451 -0.00001 0.00057
Cu4 0.03835 -0.00160 -0.00147
Cu5 -0.09238 0.00084 -0.00050
Cu6 -0.00055 0.00305 -0.00181
Cu7 0.00258 0.00070 0.00081
Cu8 -0.00012 0.00113 -0.00192
Cu9 -0.00007 -0.00019 -0.00150
Cu10 0.00077 0.00130 -0.00101
Cu11 -0.00023 -0.00091 0.00094
Cu12 -0.00017 0.00044 -0.00097

Cu5 moved by -0.01500 0.00000 0.00000; energy -164871.574490
O1 0.00004 0.00019 0.00070
O2 0.00017 0.00076 -0.00087
O3 -0.00068 -0.00168 -0.00023
O4 0.00007 0.00087 0.00104
O5 0.00004 0.00074 -0.00155
O6 -0.00010 -0.00076 0.00082
O7 -0.00055 -0.00011 0.00098
O8 -0.00006 -0.00065 -0.00252
O9 0.00000 0.00145 0.00218
O10 -0.00081 -0.00055 -0.00137
O11 -0.00313 -0.00292 -0.00205
O12 -0.00003 0.00170 0.00194
O13 -0.00003 -0.00049 -0.00029
O14 0.00044 -0.00084 0.00032
O15 0.00008 0.00044 0.00199
O16 -0.00006 0.00179 0.00149
O17 -0.00007 -0.00052 0.00219
O18 -0.00002 0.00135 -0.00098
O19 -0.00008 0.00030 0.00090
O20 0.00008 0.00185 0.00293
O21 0.00000 0.00076 0.00105
O22 0.00014 0.00079 0.00103
O23 -0.00005 0.00037 0.00277
O24 -0.00009 -0.00114 0.00145
Na1 -0.00005 0.00064 -0.00041
Na2 0.00003 -0.00275 -0.00077
Na3 -0.00003 -0.00097 -0.00012
Na4 0.00002 -0.00008 0.00103
Na5 0.00007 -0.00041 0.00093
Na6 -0.00003 -0.00038 0.00051
Na7 -0.00021 -0.00084 0.00044
Na8 -0.00005 0.00007 0.00078
Na9 -0.00011 -0.00074 -0.00098
Na10 0.00008 -0.00015 -0.00010
Na11 -0.00001 0.00027 0.00002
Na12 0.00006 -0.00132 -0.00093
Fe1 -0.00012 -0.00050 -0.00243
Fe2 0.00126 0.00213 0.00218
Fe3 -0.00008 0.00028 -0.00037
Fe4 -0.00020 0.00178 -0.00154
Fe5 0.00008 -0.00154 0.00209
Fe6 0.00040 0.00162 0.00043
Fe7 0.00001 -0.00122 -0.00252
Fe8 -0.00034 -0.00024 -0.00119
Fe9 0.00004 -0.00107 -0.00157
Fe10 0.00001 0.00024 -0.00026
Fe11 -0.00006 -0.00087 -0.00321
Fe12 0.00022 -0.00175 -0.00086
Cu1 -0.02196 -0.00202 0.00039
Cu2 -0.00030 -0.00020 0.00059
Cu3 -0.02516 0.00020 -0.00025
Cu4 -0.03867 -0.00125 -0.00138
Cu5 0.09207 0.00187 0.00126
Cu6 0.00057 0.00304 -0.00182
Cu7 -0.00210 0.00066 0.00073
Cu8 0.00003 0.00111 -0.00191
Cu9 0.00017 -0.00017 -0.00152
Cu10 -0.00085 0.00131 -0.00101
Cu11 0.00010 -0.00091 0.00093
Cu12 -0.00010 0.00044 -0.00096

Cu5 moved by -0.00146 0.01493 -0.00001; energy -164871.573771
O1 0.00004 -0.00143 -0.00024
O2 0.00007 -0.00117 0.00353
O3 -0.00020 0.00386 0.00570
O4 0.00006 0.00073 0.00055
O5 0.00004 -0.00116 -0.00127
O6 0.00004 -0.00269 -0.00631
O7 0.00042 0.00646 -0.00312
O8 -0.00005 -0.00164 -0.00163
O9 0.00000 0.00034 0.00061
O10 -0.00018 -0.00627 0.00024
O11 0.00065 0.09464 0.04928
O12 -0.00003 0.00086 0.00083
O13 -0.00003 -0.00133 -0.00013
O14 0.00042 -0.00037 -0.00189
O15 -0.00001 0.00250 0.00056
O16 0.00007 0.00060 0.00137
O17 -0.00007 -0.00126 0.00150
O18 -0.00003 0.00132 0.00065
O19 -0.00013 0.00279 0.00362
O20 0.00013 0.00077 0.00179
O21 -0.00001 -0.00057 0.00181
O22 0.00012 0.00115 0.00038
O23 -0.00001 0.00244 0.00292
O24 -0.00010 -0.00268 0.00185
Na1 -0.00005 0.00202 0.00095
Na2 0.00003 -0.00248 0.00005
Na3 -0.00014 -0.00218 -0.00085
Na4 0.00002 0.00222 0.00170
Na5 -0.00003 0.00145 0.00013
Na6 -0.00003 0.00127 -0.00004
Na7 0.00008 0.00088 0.00097
Na8 -0.00005 0.00085 0.00030
Na9 -0.00011 -0.00173 -0.00066
Na10 0.00008 0.00029 0.00001
Na11 -0.00002 0.00082 0.00084
Na12 0.00006 -0.00077 -0.00050
Fe1 -0.00012 0.00045 -0.00059
Fe2 0.00023 0.02277 -0.01262
Fe3 -0.00008 0.00159 -0.00059
Fe4 -0.00019 -0.00149 0.00311
Fe5 0.00009 0.00014 0.00075
Fe6 -0.00007 0.00914 0.01935
Fe7 0.00001 0.00010 -0.00328
Fe8 -0.00024 -0.00088 0.00007
Fe9 0.00004 0.00000 -0.00115
Fe10 -0.00001 0.00089 -0.00692
Fe11 -0.00006 -0.00002 -0.00140
Fe12 0.00021 -0.00321 -0.00184
Cu1 -0.00205 -0.00823 -0.00839
Cu2 -0.00002 0.00948 -0.00655
Cu3 -0.00269 -0.01087 -0.01071
Cu4 -0.00378 0.06308 0.01328
Cu5 0.00797 -0.19140 -0.04873
Cu6 0.00008 0.00316 -0.00120
Cu7 -0.00001 0.00485 0.00896
Cu8 -0.00004 0.00193 -0.00178
Cu9 0.00005 0.00018 -0.00249
Cu10 -0.00012 -0.00002 -0.00164
Cu11 -0.00005 -0.00107 0.00078
Cu12 -0.00013 -0.00108 -0.00177

Cu5 moved by 0.00146 -0.01493 0.00001; energy -164871.573763
O1 0.00004 0.00180 0.00163
O2 0.00004 0.00271 -0.00521
O3 -0.00009 -0.00688 -0.00623
O4 0.00007 0.00102 0.00152
O5 0.00005 0.00263 -0.00183
O6 0.00004 0.00115 0.00786
O7 0.00069 -0.00667 0.00496
O8 -0.00004 0.00036 -0.00340
O9 0.00000 0.00254 0.00372
O10 -0.00004 0.00508 -0.00295
O11 -0.00001 -0.09096 -0.04697
O12 -0.00003 0.00254 0.00303
O13 -0.00002 0.00035 -0.00043
O14 0.00047 -0.00130 0.00250
O15 0.00013 -0.00160 0.00341
O16 0.00010 0.00300 0.00159
O17 -0.00006 0.00021 0.00288
O18 -0.00006 0.00140 -0.00262
O19 -0.00014 -0.00218 -0.00181
O20 0.00013 0.00288 0.00404
O21 -0.00001 0.00208 0.00029
O22 0.00015 0.00043 0.00168
O23 0.00004 -0.00169 0.00260
O24 -0.00010 0.00039 0.00107
Na1 -0.00004 -0.00073 -0.00175
Na2 0.00003 -0.00303 -0.00157
Na3 -0.00018 0.00024 0.00063
Na4 0.00002 -0.00236 0.00036
Na5 -0.00004 -0.00229 0.00173
Na6 -0.00003 -0.00203 0.00105
Na7 0.00015 -0.00252 -0.00010
Na8 -0.00005 -0.00071 0.00125
Na9 -0.00011 0.00027 -0.00131
Na10 0.00008 -0.00059 -0.00021
Na11 -0.00001 -0.00027 -0.00081
Na12 0.00006 -0.00189 -0.00135
Fe1 -0.00013 -0.00145 -0.00424
Fe2 -0.00002 -0.01795 0.01652
Fe3 -0.00009 -0.00103 -0.00015
Fe4 -0.00026 0.00501 -0.00618
Fe5 0.00008 -0.00322 0.00341
Fe6 -0.00010 -0.00576 -0.01820
Fe7 0.00001 -0.00252 -0.00177
Fe8 -0.00044 0.00039 -0.00244
Fe9 0.00003 -0.00211 -0.00200
Fe10 -0.00001 -0.00044 0.00642
Fe11 -0.00007 -0.00172 -0.00498
Fe12 0.00021 -0.00029 0.00013
Cu1 0.00231 0.00362 0.01108
Cu2 0.00000 -0.01062 0.00833
Cu3 0.00212 0.01168 0.00919
Cu4 0.00397 -0.06649 -0.01652
Cu5 -0.00902 0.18660 0.04426
Cu6 -0.00005 0.00299 -0.00241
Cu7 0.00048 -0.00360 -0.00773
Cu8 -0.00004 0.00026 -0.00203
Cu9 0.00005 -0.00055 -0.00052
Cu10 0.00003 0.00254 -0.00037
Cu11 -0.00007 -0.00075 0.00114
Cu12 -0.00014 0.00202 -0.00009

Cu5 moved by -0.00005 -0.00381 0.01451; energy -164871.574436
O1 0.00004 -0.00034 0.00070
O2 0.00005 0.00098 -0.00003
O3 -0.00016 -0.00465 0.00164
O4 0.00006 -0.00014 0.00116
O5 0.00004 0.00036 -0.00170
O6 0.00004 -0.00104 -0.00011
O7 0.00058 0.00192 0.00349
O8 -0.00004 -0.00111 -0.00311
O9 0.00000 0.00123 0.00241
O10 -0.00012 -0.00242 -0.00004
O11 0.00034 0.02557 0.01083
O12 -0.00003 0.00130 0.00211
O13 -0.00002 -0.00040 -0.00034
O14 0.00044 -0.00061 0.00003
O15 0.00005 0.00091 0.00153
O16 0.00008 0.00150 0.00184
O17 -0.00006 -0.00047 0.00220
O18 -0.00005 0.00154 -0.00104
O19 -0.00013 0.00055 0.00056
O20 0.00012 0.00232 0.00331
O21 -0.00001 0.00077 0.00085
O22 0.00013 0.00091 0.00082
O23 0.00002 0.00039 0.00275
O24 -0.00010 -0.00065 0.00126
Na1 -0.00005 0.00088 -0.00022
Na2 0.00003 -0.00207 -0.00118
Na3 -0.00015 -0.00163 0.00080
Na4 0.00002 0.00045 0.00115
Na5 -0.00003 -0.00091 0.00160
Na6 -0.00003 -0.00016 0.00033
Na7 0.00011 -0.00111 0.00043
Na8 -0.00005 0.00002 0.00077
Na9 -0.00010 -0.00101 -0.00111
Na10 0.00008 -0.00022 -0.00006
Na11 -0.00001 0.00026 0.00010
Na12 0.00006 -0.00105 -0.00112
Fe1 -0.00012 0.00009 -0.00280
Fe2 0.00008 -0.00147 -0.00445
Fe3 -0.00009 0.00095 -0.00007
Fe4 -0.00022 0.00147 -0.00033
Fe5 0.00008 -0.00152 0.00260
Fe6 -0.00011 0.00472 0.00501
Fe7 0.00001 -0.00145 -0.00252
Fe8 -0.00032 -0.00036 -0.00098
Fe9 0.00004 -0.00122 -0.00141
Fe10 -0.00001 -0.00106 0.00042
Fe11 -0.00007 -0.00076 -0.00360
Fe12 0.00021 -0.00197 -0.00057
Cu1 0.00026 -0.00904 0.03743
Cu2 -0.00001 -0.00979 0.00533
Cu3 -0.00003 -0.00977 0.04224
Cu4 -0.00022 -0.00154 -0.00830
Cu5 -0.00057 0.00283 -0.10139
Cu6 0.00002 0.00290 -0.00321
Cu7 0.00023 0.00277 0.00567
Cu8 -0.00004 0.00112 -0.00152
Cu9 0.00005 0.00039 0.00011
Cu10 -0.00005 0.00142 0.00051
Cu11 -0.00006 -0.00091 0.00033
Cu12 -0.00014 0.00033 -0.00094

Cu5 moved by 0.00005 0.00381 -0.01451; energy -164871.574443
O1 0.00004 0.00070 0.00068
O2 0.00005 0.00053 -0.00165
O3 -0.00013 0.00145 -0.00207
O4 0.00007 0.00188 0.00093
O5 0.00004 0.00110 -0.00141
O6 0.00004 -0.00051 0.00165
O7 0.00053 -0.00208 -0.00156
O8 -0.00004 -0.00020 -0.00193
O9 0.00000 0.00165 0.00192
O10 -0.00009 0.00126 -0.00268
O11 0.00009 -0.02921 -0.01409
O12 -0.00003 0.00211 0.00175
O13 -0.00002 -0.00058 -0.00024
O14 0.00045 -0.00105 0.00058
O15 0.00008 -0.00001 0.00244
O16 0.00009 0.00211 0.00113
O17 -0.00006 -0.00058 0.00218
O18 -0.00005 0.00116 -0.00090
O19 -0.00014 0.00004 0.00128
O20 0.00013 0.00133 0.00253
O21 -0.00001 0.00073 0.00124
O22 0.00015 0.00066 0.00123
O23 0.00002 0.00039 0.00278
O24 -0.00010 -0.00165 0.00164
Na1 -0.00005 0.00041 -0.00058
Na2 0.00003 -0.00343 -0.00036
Na3 -0.00017 -0.00031 -0.00102
Na4 0.00002 -0.00058 0.00092
Na5 -0.00004 0.00008 0.00026
Na6 -0.00003 -0.00058 0.00068
Na7 0.00012 -0.00052 0.00046
Na8 -0.00005 0.00013 0.00078
Na9 -0.00011 -0.00046 -0.00084
Na10 0.00008 -0.00008 -0.00014
Na11 -0.00001 0.00029 -0.00006
Na12 0.00006 -0.00160 -0.00073
Fe1 -0.00012 -0.00107 -0.00203
Fe2 0.00012 0.00594 0.00859
Fe3 -0.00009 -0.00037 -0.00067
Fe4 -0.00023 0.00204 -0.00273
Fe5 0.00008 -0.00154 0.00157
Fe6 -0.00006 -0.00150 -0.00407
Fe7 0.00001 -0.00097 -0.00251
Fe8 -0.00036 -0.00014 -0.00138
Fe9 0.00003 -0.00089 -0.00174
Fe10 -0.00001 0.00153 -0.00097
Fe11 -0.00007 -0.00098 -0.00278
Fe12 0.00021 -0.00153 -0.00117
Cu1 0.00004 0.00506 -0.03711
Cu2 0.00000 0.00877 -0.00390
Cu3 -0.00061 0.00980 -0.04124
Cu4 -0.00009 0.00167 0.00604
Cu5 0.00023 -0.00304 0.10164
Cu6 0.00001 0.00322 -0.00040
Cu7 0.00025 -0.00173 -0.00450
Cu8 -0.00005 0.00111 -0.00231
Cu9 0.00005 -0.00075 -0.00311
Cu10 -0.00004 0.00112 -0.00255
Cu11 -0.00006 -0.00091 0.00159
Cu12 -0.00014 0.00058 -0.00096

Cu6 moved by 0.01500 0.00000 0.00000; energy -164871.574737
O1 0.00004 0.00018 0.00069
O2 0.00000 0.00076 -0.00082
O3 -0.00067 -0.00158 -0.00020
O4 0.00007 0.00087 0.00104
O5 0.00005 0.00073 -0.00155
O6 0.00005 -0.00079 0.00073
O7 0.00055 -0.00010 0.00090
O8 -0.00005 -0.00065 -0.00252
O9 0.00006 0.00144 0.00215
O10 -0.00012 -0.00060 -0.00132
O11 0.00039 -0.00184 -0.00143
O12 -0.00004 0.00171 0.00193
O13 0.00073 -0.00052 -0.00027
O14 0.00045 -0.00084 0.00029
O15 0.00006 0.00046 0.00197
O16 0.00509 0.00208 0.00162
O17 0.00000 -0.00053 0.00216
O18 -0.00004 0.00136 -0.00098
O19 0.00060 0.00034 0.00091
O20 0.00144 0.00187 0.00290
O21 -0.00003 0.00075 0.00106
O22 0.00013 0.00078 0.00101
O23 -0.00040 0.00038 0.00276
O24 -0.00041 -0.00111 0.00145
Na1 -0.00005 0.00065 -0.00039
Na2 0.00003 -0.00275 -0.00077
Na3 -0.00016 -0.00097 -0.00011
Na4 0.00002 -0.00006 0.00103
Na5 -0.00003 -0.00041 0.00093
Na6 -0.00003 -0.00037 0.00050
Na7 -0.00097 -0.00081 0.00040
Na8 -0.00005 0.00007 0.00077
Na9 -0.00012 -0.00073 -0.00097
Na10 0.00008 -0.00014 -0.00010
Na11 -0.00001 0.00028 0.00003
Na12 -0.00009 -0.00133 -0.00093
Fe1 -0.00012 -0.00049 -0.00241
Fe2 0.00015 0.00224 0.00194
Fe3 -0.00009 0.00029 -0.00038
Fe4 -0.00023 0.00175 -0.00150
Fe5 0.00006 -0.00154 0.00208
Fe6 -0.00010 0.00162 0.00052
Fe7 -0.00038 -0.00118 -0.00259
Fe8 -0.00035 -0.00024 -0.00117
Fe9 -0.00001 -0.00104 -0.00153
Fe10 -0.00001 0.00022 -0.00027
Fe11 -0.00019 -0.00088 -0.00317
Fe12 0.00025 -0.00176 -0.00084
Cu1 0.00084 -0.00220 0.00125
Cu2 -0.00010 -0.00023 0.00059
Cu3 -0.00033 0.00026 -0.00066
Cu4 0.00006 -0.00018 -0.00117
Cu5 -0.00073 -0.00030 0.00002
Cu6 -0.05896 0.00154 -0.00084
Cu7 0.00121 0.00062 0.00074
Cu8 0.02891 0.00130 -0.00286
Cu9 0.02325 0.00080 -0.00150
Cu10 -0.00147 0.00129 -0.00100
Cu11 0.00048 -0.00090 0.00093
Cu12 0.00132 0.00045 -0.00094

Cu6 moved by -0.01500 0.00000 0.00000; energy -164871.574736
O1 0.00004 0.00017 0.00070
O2 0.00011 0.00076 -0.00082
O3 0.00038 -0.00158 -0.00020
O4 0.00006 0.00087 0.00105
O5 0.00004 0.00072 -0.00154
O6 0.00004 -0.00079 0.00074
O7 0.00056 -0.00010 0.00090
O8 -0.00003 -0.00065 -0.00251
O9 -0.00005 0.00144 0.00216
O10 -0.00010 -0.00061 -0.00133
O11 0.00004 -0.00184 -0.00143
O12 -0.00002 0.00171 0.00193
O13 -0.00078 -0.00051 -0.00029
O14 0.00045 -0.00084 0.00029
O15 0.00007 0.00046 0.00197
O16 -0.00492 0.00212 0.00164
O17 -0.00013 -0.00053 0.00216
O18 -0.00005 0.00135 -0.00098
O19 -0.00087 0.00033 0.00091
O20 -0.00119 0.00185 0.00288
O21 0.00002 0.00074 0.00107
O22 0.00014 0.00079 0.00101
O23 0.00043 0.00038 0.00275
O24 0.00020 -0.00115 0.00148
Na1 -0.00005 0.00065 -0.00039
Na2 0.00003 -0.00275 -0.00077
Na3 -0.00016 -0.00098 -0.00011
Na4 0.00002 -0.00006 0.00103
Na5 -0.00005 -0.00041 0.00093
Na6 -0.00003 -0.00037 0.00050
Na7 0.00120 -0.00084 0.00045
Na8 -0.00005 0.00008 0.00077
Na9 -0.00009 -0.00073 -0.00098
Na10 0.00008 -0.00014 -0.00009
Na11 -0.00001 0.00028 0.00003
Na12 0.00021 -0.00133 -0.00093
Fe1 -0.00013 -0.00049 -0.00242
Fe2 0.00005 0.00224 0.00194
Fe3 -0.00009 0.00029 -0.00039
Fe4 -0.00023 0.00175 -0.00150
Fe5 0.00010 -0.00153 0.00206
Fe6 -0.00006 0.00163 0.00052
Fe7 0.00039 -0.00118 -0.00258
Fe8 -0.00033 -0.00025 -0.00116
Fe9 0.00008 -0.00107 -0.00152
Fe10 -0.00002 0.00022 -0.00027
Fe11 0.00005 -0.00089 -0.00318
Fe12 0.00016 -0.00175 -0.00084
Cu1 -0.00053 -0.00219 0.00125
Cu2 0.00009 -0.00023 0.00059
Cu3 -0.00032 0.00027 -0.00066
Cu4 -0.00037 -0.00017 -0.00117
Cu5 0.00040 -0.00032 0.00001
Cu6 0.05898 0.00180 -0.00095
Cu7 -0.00073 0.00064 0.00077
Cu8 -0.02899 0.00132 -0.00284
Cu9 -0.02314 0.00055 -0.00152
Cu10 0.00138 0.00128 -0.00099
Cu11 -0.00060 -0.00090 0.00093
Cu12 -0.00160 0.00046 -0.00093

Cu6 moved by -0.00146 0.01493 -0.00001; energy -164871.573970
O1 0.00004 -0.00007 0.00077
O2 0.00006 -0.00146 -0.00059
O3 -0.00010 -0.00323 -0.00041
O4 0.00007 0.00252 0.00200
O5 0.00004 -0.00036 0.00070
O6 0.00004 -0.00191 0.00001
O7 0.00055 -0.00147 -0.00015
O8 -0.00004 0.00078 0.00109
O9 0.00000 0.00209 -0.00010
O10 -0.00011 -0.00204 -0.00151
O11 0.00020 -0.00317 -0.00160
O12 -0.00003 0.00406 0.00105
O13 -0.00010 -0.00707 0.00031
O14 0.00044 -0.00243 -0.00114
O15 0.00004 -0.00062 0.00119
O16 -0.00053 0.08564 0.02383
O17 -0.00005 -0.00236 -0.00636
O18 -0.00004 -0.00143 -0.00085
O19 -0.00021 -0.00170 0.00104
O20 -0.00001 0.00845 -0.00072
O21 -0.00001 -0.00229 0.00478
O22 0.00008 -0.00165 0.00037
O23 0.00004 -0.00033 0.00230
O24 -0.00007 -0.00264 0.00884
Na1 -0.00005 0.00153 0.00039
Na2 0.00003 -0.00428 -0.00115
Na3 -0.00016 -0.00032 0.00033
Na4 0.00002 0.00092 0.00114
Na5 -0.00004 -0.00220 0.00002
Na6 -0.00003 0.00122 0.00016
Na7 0.00023 -0.00340 -0.00587
Na8 -0.00005 0.00263 0.00051
Na9 -0.00011 -0.00008 -0.00058
Na10 0.00009 0.00268 0.00087
Na11 -0.00002 0.00201 0.00153
Na12 0.00007 -0.00309 -0.00138
Fe1 -0.00013 -0.00166 -0.00154
Fe2 0.00009 0.00407 0.00173
Fe3 -0.00009 0.00018 -0.00276
Fe4 -0.00024 0.00310 0.00004
Fe5 0.00009 0.00064 -0.00508
Fe6 -0.00008 0.00312 0.00111
Fe7 0.00009 0.01520 -0.01498
Fe8 -0.00019 0.00083 -0.00007
Fe9 0.00004 0.00836 0.02013
Fe10 -0.00002 0.00286 -0.00078
Fe11 -0.00007 -0.00425 0.00228
Fe12 0.00019 0.00082 -0.00131
Cu1 0.00009 -0.00111 0.00212
Cu2 0.00000 0.00003 0.00054
Cu3 -0.00032 0.00142 -0.00052
Cu4 -0.00018 0.00050 -0.00197
Cu5 -0.00011 -0.00024 -0.00014
Cu6 0.00591 -0.16151 -0.03265
Cu7 0.00014 0.01415 0.01868
Cu8 -0.00288 -0.00788 -0.01573
Cu9 -0.00225 0.05075 0.00072
Cu10 0.00009 0.00376 -0.00103
Cu11 -0.00012 0.00019 0.00163
Cu12 -0.00028 0.00176 -0.00109

Cu6 moved by 0.00146 -0.01493 0.00001; energy -164871.573881
O1 0.00004 0.00041 0.00062
O2 0.00005 0.00296 -0.00107
O3 -0.00019 0.00007 -0.00004
O4 0.00006 -0.00076 0.00009
O5 0.00005 0.00179 -0.00377
O6 0.00004 0.00033 0.00145
O7 0.00056 0.00129 0.00197
O8 -0.00005 -0.00208 -0.00609
O9 0.00001 0.00079 0.00438
O10 -0.00011 0.00083 -0.00115
O11 0.00023 -0.00050 -0.00125
O12 -0.00004 -0.00061 0.00280
O13 0.00006 0.00605 -0.00083
O14 0.00046 0.00073 0.00171
O15 0.00008 0.00153 0.00276
O16 0.00059 -0.09054 -0.02445
O17 -0.00008 0.00130 0.01063
O18 -0.00005 0.00411 -0.00111
O19 -0.00006 0.00227 0.00078
O20 0.00026 -0.00474 0.00650
O21 -0.00001 0.00375 -0.00263
O22 0.00019 0.00319 0.00167
O23 0.00000 0.00110 0.00322
O24 -0.00013 0.00031 -0.00584
Na1 -0.00004 -0.00021 -0.00117
Na2 0.00003 -0.00123 -0.00040
Na3 -0.00016 -0.00162 -0.00055
Na4 0.00002 -0.00103 0.00093
Na5 -0.00004 0.00136 0.00183
Na6 -0.00003 -0.00194 0.00084
Na7 -0.00001 0.00176 0.00671
Na8 -0.00005 -0.00245 0.00104
Na9 -0.00010 -0.00137 -0.00138
Na10 0.00006 -0.00293 -0.00106
Na11 0.00000 -0.00142 -0.00147
Na12 0.00005 0.00041 -0.00047
Fe1 -0.00012 0.00066 -0.00328
Fe2 0.00011 0.00041 0.00218
Fe3 -0.00009 0.00040 0.00198
Fe4 -0.00021 0.00041 -0.00305
Fe5 0.00008 -0.00369 0.00918
Fe6 -0.00008 0.00014 -0.00007
Fe7 -0.00008 -0.01781 0.00990
Fe8 -0.00048 -0.00131 -0.00227
Fe9 0.00003 -0.01069 -0.02334
Fe10 -0.00001 -0.00239 0.00027
Fe11 -0.00007 0.00245 -0.00859
Fe12 0.00023 -0.00429 -0.00041
Cu1 0.00022 -0.00326 0.00042
Cu2 -0.00002 -0.00051 0.00064
Cu3 -0.00033 -0.00086 -0.00080
Cu4 -0.00014 -0.00083 -0.00040
Cu5 -0.00023 -0.00041 0.00014
Cu6 -0.00536 0.17373 0.03161
Cu7 0.00037 -0.01239 -0.01616
Cu8 0.00269 0.00971 0.01208
Cu9 0.00202 -0.04839 -0.00355
Cu10 -0.00018 -0.00123 -0.00097
Cu11 -0.00001 -0.00192 0.00017
Cu12 0.00000 -0.00080 -0.00079

Cu6 moved by -0.00005 -0.00381 0.01451; energy -164871.574576
O1 0.00004 0.00023 0.00055
O2 0.00005 0.00112 -0.00107
O3 -0.00014 0.00036 -0.00025
O4 0.00006 0.00087 0.00077
O5 0.00004 0.00094 -0.00173
O6 0.00004 -0.00079 0.00092
O7 0.00055 -0.00022 0.00082
O8 -0.00004 -0.00041 -0.00286
O9 0.00000 0.00146 0.00218
O10 -0.00011 -0.00048 -0.00110
O11 0.00021 -0.00237 -0.00087
O12 -0.00003 0.00147 0.00170
O13 -0.00002 -0.00156 0.00030
O14 0.00045 -0.00090 0.00041
O15 0.00008 0.00065 0.00225
O16 0.00005 0.00954 0.00684
O17 -0.00006 -0.00057 0.00243
O18 -0.00005 0.00134 -0.00151
O19 -0.00014 0.00056 0.00032
O20 0.00011 0.00282 0.00633
O21 -0.00001 0.00113 0.00138
O22 0.00012 0.00045 0.00105
O23 0.00003 -0.00153 0.00293
O24 -0.00011 0.00005 0.00159
Na1 -0.00005 0.00064 -0.00043
Na2 0.00003 -0.00263 -0.00057
Na3 -0.00016 -0.00118 -0.00009
Na4 0.00002 -0.00015 0.00101
Na5 -0.00004 -0.00029 0.00108
Na6 -0.00003 -0.00057 0.00049
Na7 0.00008 -0.00324 0.00903
Na8 -0.00005 0.00002 0.00073
Na9 -0.00010 -0.00054 -0.00155
Na10 0.00008 0.00002 -0.00001
Na11 -0.00001 0.00036 0.00003
Na12 0.00006 -0.00155 -0.00017
Fe1 -0.00012 -0.00039 -0.00222
Fe2 0.00010 0.00205 0.00147
Fe3 -0.00009 0.00011 0.00000
Fe4 -0.00022 0.00179 -0.00166
Fe5 0.00008 -0.00247 0.00290
Fe6 -0.00008 0.00172 0.00025
Fe7 0.00001 -0.00401 -0.00591
Fe8 -0.00035 -0.00010 -0.00160
Fe9 0.00005 0.00154 0.00014
Fe10 -0.00001 -0.00008 0.00069
Fe11 -0.00007 -0.00041 -0.00249
Fe12 0.00020 -0.00117 0.00018
Cu1 0.00014 -0.00116 0.00226
Cu2 -0.00001 -0.00006 0.00081
Cu3 -0.00032 -0.00018 -0.00040
Cu4 -0.00016 0.00005 -0.00087
Cu5 -0.00016 0.00026 -0.00122
Cu6 0.00030 0.01387 -0.07589
Cu7 0.00022 0.00419 0.01163
Cu8 -0.00013 -0.00845 0.04350
Cu9 -0.00004 -0.01240 -0.00262
Cu10 -0.00004 0.00155 -0.00118
Cu11 -0.00007 -0.00153 -0.00042
Cu12 -0.00015 0.00024 -0.00017

Cu6 moved by 0.00005 0.00381 -0.01451; energy -164871.574651
O1 0.00004 0.00012 0.00083
O2 0.00005 0.00040 -0.00058
O3 -0.00015 -0.00348 -0.00016
O4 0.00007 0.00088 0.00132
O5 0.00004 0.00051 -0.00135
O6 0.00004 -0.00079 0.00055
O7 0.00056 0.00002 0.00098
O8 -0.00004 -0.00089 -0.00216
O9 0.00000 0.00142 0.00211
O10 -0.00011 -0.00073 -0.00154
O11 0.00022 -0.00131 -0.00197
O12 -0.00003 0.00197 0.00215
O13 -0.00003 0.00052 -0.00083
O14 0.00044 -0.00079 0.00016
O15 0.00005 0.00025 0.00168
O16 0.00011 -0.00546 -0.00367
O17 -0.00006 -0.00050 0.00187
O18 -0.00004 0.00136 -0.00045
O19 -0.00013 0.00006 0.00149
O20 0.00014 0.00083 -0.00061
O21 0.00000 0.00037 0.00076
O22 0.00015 0.00112 0.00097
O23 0.00000 0.00234 0.00256
O24 -0.00010 -0.00231 0.00138
Na1 -0.00005 0.00067 -0.00035
Na2 0.00003 -0.00288 -0.00097
Na3 -0.00016 -0.00076 -0.00012
Na4 0.00002 0.00004 0.00105
Na5 -0.00004 -0.00054 0.00077
Na6 -0.00003 -0.00017 0.00051
Na7 0.00014 0.00142 -0.00780
Na8 -0.00005 0.00013 0.00081
Na9 -0.00011 -0.00092 -0.00039
Na10 0.00008 -0.00030 -0.00019
Na11 -0.00001 0.00021 0.00003
Na12 0.00007 -0.00113 -0.00168
Fe1 -0.00012 -0.00061 -0.00260
Fe2 0.00010 0.00243 0.00241
Fe3 -0.00009 0.00047 -0.00076
Fe4 -0.00023 0.00171 -0.00134
Fe5 0.00009 -0.00060 0.00124
Fe6 -0.00008 0.00154 0.00078
Fe7 0.00001 0.00166 0.00067
Fe8 -0.00032 -0.00040 -0.00072
Fe9 0.00002 -0.00363 -0.00309
Fe10 -0.00001 0.00052 -0.00121
Fe11 -0.00007 -0.00136 -0.00385
Fe12 0.00021 -0.00233 -0.00189
Cu1 0.00017 -0.00320 0.00023
Cu2 -0.00001 -0.00041 0.00038
Cu3 -0.00033 0.00073 -0.00092
Cu4 -0.00015 -0.00043 -0.00151
Cu5 -0.00017 -0.00087 0.00121
Cu6 -0.00029 -0.00917 0.07379
Cu7 0.00026 -0.00234 -0.00945
Cu8 0.00006 0.01120 -0.04991
Cu9 0.00015 0.01196 -0.00034
Cu10 -0.00005 0.00096 -0.00078
Cu11 -0.00006 -0.00023 0.00229
Cu12 -0.00012 0.00071 -0.00171

Cu7 moved by 0.01500 0.00000 0.00000; energy -164871.574447
O1 0.00004 0.00017 0.00069
O2 0.00012 0.00077 -0.00083
O3 0.00180 -0.00155 -0.00021
O4 0.00006 0.00087 0.00104
O5 0.00004 0.00073 -0.00155
O6 0.00002 -0.00079 0.00074
O7 0.00048 -0.00010 0.00091
O8 -0.00004 -0.00065 -0.00252
O9 0.00000 0.00144 0.00216
O10 -0.00008 -0.00060 -0.00132
O11 -0.00040 -0.00180 -0.00141
O12 -0.00003 0.00170 0.00193
O13 -0.00005 -0.00049 -0.00028
O14 0.00044 -0.00083 0.00029
O15 0.00006 0.00046 0.00197
O16 -0.00044 0.00177 0.00149
O17 -0.00006 -0.00052 0.00218
O18 -0.00007 0.00136 -0.00098
O19 -0.00061 0.00034 0.00090
O20 0.00000 0.00183 0.00292
O21 -0.00001 0.00075 0.00105
O22 0.00014 0.00079 0.00102
O23 0.00000 0.00038 0.00275
O24 -0.00009 -0.00114 0.00145
Na1 -0.00005 0.00065 -0.00040
Na2 0.00002 -0.00274 -0.00076
Na3 -0.00015 -0.00098 -0.00011
Na4 0.00002 -0.00006 0.00103
Na5 -0.00008 -0.00041 0.00093
Na6 -0.00003 -0.00037 0.00050
Na7 -0.00160 -0.00075 0.00042
Na8 -0.00005 0.00007 0.00078
Na9 -0.00012 -0.00074 -0.00098
Na10 0.00008 -0.00015 -0.00010
Na11 -0.00001 0.00028 0.00002
Na12 0.00007 -0.00132 -0.00093
Fe1 -0.00012 -0.00049 -0.00242
Fe2 -0.00004 0.00223 0.00194
Fe3 -0.00009 0.00029 -0.00037
Fe4 -0.00022 0.00175 -0.00150
Fe5 0.00008 -0.00153 0.00208
Fe6 -0.00005 0.00163 0.00050
Fe7 -0.00001 -0.00121 -0.00253
Fe8 -0.00034 -0.00025 -0.00117
Fe9 0.00003 -0.00106 -0.00157
Fe10 0.00005 0.00021 -0.00025
Fe11 -0.00006 -0.00087 -0.00319
Fe12 0.00021 -0.00175 -0.00084
Cu1 0.03724 -0.00100 0.00149
Cu2 0.00093 -0.00024 0.00062
Cu3 -0.00009 0.00028 -0.00066
Cu4 0.02619 -0.00042 -0.00002
Cu5 0.00217 -0.00034 0.00000
Cu6 0.00099 0.00310 -0.00178
Cu7 -0.09769 -0.00057 0.00025
Cu8 0.00004 0.00109 -0.00191
Cu9 0.02975 0.00000 -0.00235
Cu10 0.00130 0.00126 -0.00100
Cu11 0.00046 -0.00090 0.00093
Cu12 -0.00012 0.00046 -0.00094

Cu7 moved by -0.01500 0.00000 0.00000; energy -164871.574440
O1 0.00004 0.00017 0.00069
O2 -0.00002 0.00076 -0.00082
O3 -0.00209 -0.00153 -0.00021
O4 0.00007 0.00087 0.00104
O5 0.00005 0.00073 -0.00155
O6 0.00006 -0.00079 0.00074
O7 0.00063 -0.00009 0.00090
O8 -0.00005 -0.00065 -0.00252
O9 0.00001 0.00144 0.00216
O10 -0.00013 -0.00060 -0.00133
O11 0.00083 -0.00185 -0.00143
O12 -0.00003 0.00170 0.00193
O13 0.00000 -0.00049 -0.00028
O14 0.00045 -0.00083 0.00029
O15 0.00006 0.00046 0.00198
O16 0.00061 0.00177 0.00149
O17 -0.00006 -0.00052 0.00218
O18 -0.00002 0.00136 -0.00098
O19 0.00034 0.00034 0.00091
O20 0.00025 0.00183 0.00291
O21 0.00000 0.00075 0.00105
O22 0.00014 0.00079 0.00102
O23 0.00003 0.00038 0.00275
O24 -0.00012 -0.00114 0.00146
Na1 -0.00005 0.00065 -0.00040
Na2 0.00003 -0.00275 -0.00077
Na3 -0.00017 -0.00098 -0.00011
Na4 0.00002 -0.00006 0.00103
Na5 0.00001 -0.00041 0.00093
Na6 -0.00003 -0.00037 0.00050
Na7 0.00183 -0.00085 0.00045
Na8 -0.00005 0.00007 0.00078
Na9 -0.00010 -0.00073 -0.00098
Na10 0.00008 -0.00015 -0.00010
Na11 -0.00001 0.00028 0.00002
Na12 0.00005 -0.00133 -0.00093
Fe1 -0.00012 -0.00049 -0.00242
Fe2 0.00024 0.00224 0.00194
Fe3 -0.00009 0.00029 -0.00037
Fe4 -0.00023 0.00174 -0.00151
Fe5 0.00008 -0.00153 0.00208
Fe6 -0.00011 0.00162 0.00052
Fe7 0.00003 -0.00121 -0.00253
Fe8 -0.00034 -0.00025 -0.00117
Fe9 0.00004 -0.00106 -0.00157
Fe10 -0.00007 0.00022 -0.00026
Fe11 -0.00007 -0.00087 -0.00319
Fe12 0.00021 -0.00175 -0.00085
Cu1 -0.03693 -0.00087 0.00149
Cu2 -0.00095 -0.00023 0.00060
Cu3 -0.00056 0.00026 -0.00065
Cu4 -0.02651 -0.00031 -0.00050
Cu5 -0.00251 -0.00031 0.00001
Cu6 -0.00096 0.00314 -0.00174
Cu7 0.09817 -0.00080 0.00095
Cu8 -0.00012 0.00109 -0.00191
Cu9 -0.02964 0.00005 -0.00260
Cu10 -0.00139 0.00127 -0.00101
Cu11 -0.00059 -0.00091 0.00092
Cu12 -0.00015 0.00046 -0.00094

Cu7 moved by -0.00146 0.01493 -0.00001; energy -164871.574435
O1 0.00004 0.00038 0.00083
O2 0.00005 0.00111 -0.00121
O3 -0.00033 0.00274 0.00037
O4 0.00006 0.00088 0.00120
O5 0.00004 0.00095 -0.00178
O6 0.00004 -0.00041 0.00084
O7 0.00059 0.00107 0.00174
O8 -0.00004 -0.00142 -0.00323
O9 0.00000 0.00165 0.00240
O10 -0.00011 -0.00021 -0.00120
O11 0.00027 -0.00218 -0.00077
O12 -0.00003 0.00203 0.00216
O13 -0.00002 -0.00009 0.00002
O14 0.00045 -0.00054 0.00067
O15 0.00007 0.00007 0.00221
O16 0.00013 0.00251 0.00442
O17 -0.00007 -0.00025 0.00270
O18 -0.00004 0.00164 -0.00075
O19 -0.00009 -0.00132 0.00018
O20 0.00013 0.00213 0.00304
O21 -0.00001 0.00129 0.00075
O22 0.00016 0.00113 0.00115
O23 0.00001 0.00161 0.00299
O24 -0.00010 0.00154 0.00122
Na1 -0.00005 0.00037 -0.00052
Na2 0.00003 -0.00294 -0.00103
Na3 -0.00016 -0.00048 -0.00047
Na4 0.00002 -0.00033 0.00099
Na5 -0.00003 0.00000 0.00075
Na6 -0.00003 -0.00067 0.00055
Na7 0.00032 0.01326 -0.00248
Na8 -0.00005 -0.00025 0.00073
Na9 -0.00011 -0.00064 -0.00044
Na10 0.00008 -0.00047 -0.00024
Na11 -0.00001 -0.00001 -0.00015
Na12 0.00006 -0.00139 -0.00071
Fe1 -0.00012 -0.00068 -0.00271
Fe2 0.00011 0.00185 0.00171
Fe3 -0.00009 0.00028 -0.00039
Fe4 -0.00023 0.00157 -0.00221
Fe5 0.00008 -0.00215 0.00358
Fe6 -0.00009 0.00110 0.00071
Fe7 0.00001 -0.00235 -0.00342
Fe8 -0.00035 -0.00033 -0.00115
Fe9 0.00004 -0.00111 -0.00222
Fe10 -0.00002 -0.00015 0.00063
Fe11 -0.00007 -0.00087 -0.00346
Fe12 0.00021 -0.00212 -0.00158
Cu1 -0.00381 0.06169 0.01421
Cu2 -0.00009 -0.00106 -0.00140
Cu3 -0.00038 0.00012 0.00042
Cu4 -0.00274 0.00213 -0.00572
Cu5 -0.00037 0.00396 0.00357
Cu6 -0.00010 0.01612 0.00464
Cu7 0.01017 -0.10407 -0.00478
Cu8 -0.00004 0.00136 -0.00079
Cu9 -0.00290 -0.00177 -0.01329
Cu10 -0.00016 0.00520 -0.00096
Cu11 -0.00012 -0.00157 0.00072
Cu12 -0.00013 0.00009 -0.00291

Cu7 moved by 0.00146 -0.01493 0.00001; energy -164871.574365
O1 0.00004 -0.00002 0.00057
O2 0.00006 0.00042 -0.00045
O3 0.00003 -0.00576 -0.00077
O4 0.00007 0.00087 0.00090
O5 0.00004 0.00049 -0.00130
O6 0.00004 -0.00116 0.00064
O7 0.00052 -0.00125 0.00009
O8 -0.00004 0.00009 -0.00179
O9 0.00000 0.00123 0.00192
O10 -0.00011 -0.00099 -0.00145
O11 0.00016 -0.00147 -0.00206
O12 -0.00003 0.00140 0.00170
O13 -0.00003 -0.00090 -0.00059
O14 0.00044 -0.00113 -0.00008
O15 0.00006 0.00083 0.00175
O16 0.00004 0.00099 -0.00149
O17 -0.00006 -0.00080 0.00165
O18 -0.00005 0.00108 -0.00123
O19 -0.00018 0.00199 0.00161
O20 0.00012 0.00155 0.00277
O21 -0.00001 0.00020 0.00136
O22 0.00012 0.00044 0.00088
O23 0.00002 -0.00086 0.00252
O24 -0.00010 -0.00386 0.00170
Na1 -0.00005 0.00093 -0.00027
Na2 0.00003 -0.00257 -0.00052
Na3 -0.00016 -0.00146 0.00024
Na4 0.00002 0.00021 0.00107
Na5 -0.00004 -0.00081 0.00108
Na6 -0.00003 -0.00007 0.00045
Na7 -0.00011 -0.01557 0.00360
Na8 -0.00005 0.00040 0.00082
Na9 -0.00011 -0.00082 -0.00151
Na10 0.00008 0.00018 0.00005
Na11 -0.00001 0.00057 0.00020
Na12 0.00006 -0.00127 -0.00113
Fe1 -0.00012 -0.00031 -0.00213
Fe2 0.00009 0.00263 0.00218
Fe3 -0.00009 0.00030 -0.00039
Fe4 -0.00022 0.00193 -0.00083
Fe5 0.00008 -0.00090 0.00057
Fe6 -0.00008 0.00214 0.00032
Fe7 0.00001 -0.00005 -0.00164
Fe8 -0.00032 -0.00016 -0.00119
Fe9 0.00003 -0.00100 -0.00088
Fe10 -0.00001 0.00058 -0.00114
Fe11 -0.00007 -0.00088 -0.00289
Fe12 0.00021 -0.00138 -0.00010
Cu1 0.00364 -0.06310 -0.01098
Cu2 0.00008 0.00059 0.00253
Cu3 -0.00027 0.00043 -0.00173
Cu4 0.00249 -0.00233 0.00322
Cu5 0.00005 -0.00449 -0.00326
Cu6 0.00011 -0.01041 -0.00903
Cu7 -0.00915 0.10299 0.00612
Cu8 -0.00004 0.00083 -0.00300
Cu9 0.00292 0.00128 0.01048
Cu10 0.00008 -0.00232 -0.00130
Cu11 -0.00001 -0.00028 0.00119
Cu12 -0.00014 0.00084 0.00104

Cu7 moved by -0.00005 -0.00381 0.01451; energy -164871.574302
O1 0.00004 0.00018 0.00034
O2 0.00005 0.00064 -0.00019
O3 -0.00015 -0.00229 -0.00019
O4 0.00007 0.00118 0.00065
O5 0.00004 0.00077 -0.00150
O6 0.00004 -0.00096 0.00039
O7 0.00054 -0.00030 -0.00017
O8 -0.00004 0.00035 -0.00200
O9 0.00000 0.00122 0.00164
O10 -0.00011 -0.00088 -0.00120
O11 0.00019 -0.00359 -0.00173
O12 -0.00003 0.00149 0.00149
O13 -0.00002 -0.00060 -0.00020
O14 0.00044 -0.00098 -0.00016
O15 0.00004 0.00061 0.00151
O16 0.00008 0.00130 0.00220
O17 -0.00006 -0.00066 0.00220
O18 -0.00004 0.00134 -0.00071
O19 -0.00013 0.00160 0.00171
O20 0.00013 0.00096 0.00191
O21 -0.00001 0.00064 0.00152
O22 0.00014 0.00092 0.00082
O23 0.00001 0.00111 0.00241
O24 -0.00010 -0.00185 0.00175
Na1 -0.00005 0.00083 -0.00023
Na2 0.00003 -0.00272 -0.00037
Na3 -0.00016 -0.00123 -0.00014
Na4 0.00002 0.00008 0.00110
Na5 -0.00004 -0.00030 0.00101
Na6 -0.00003 -0.00030 0.00041
Na7 0.00009 -0.00894 0.00147
Na8 -0.00005 0.00011 0.00067
Na9 -0.00011 -0.00083 -0.00092
Na10 0.00008 -0.00010 -0.00010
Na11 -0.00001 0.00039 0.00017
Na12 0.00006 -0.00130 -0.00103
Fe1 -0.00012 -0.00056 -0.00168
Fe2 0.00010 0.00279 0.00120
Fe3 -0.00009 0.00000 -0.00006
Fe4 -0.00023 0.00170 -0.00086
Fe5 0.00008 -0.00151 0.00114
Fe6 -0.00008 0.00178 0.00101
Fe7 0.00001 -0.00090 -0.00282
Fe8 -0.00031 -0.00036 -0.00075
Fe9 0.00004 -0.00094 -0.00179
Fe10 -0.00001 0.00032 -0.00123
Fe11 -0.00007 -0.00066 -0.00273
Fe12 0.00021 -0.00200 -0.00106
Cu1 0.00005 -0.00653 -0.00540
Cu2 -0.00001 -0.00020 0.00416
Cu3 -0.00030 -0.00120 0.00033
Cu4 0.00000 -0.01300 0.04432
Cu5 -0.00014 0.00687 0.00656
Cu6 -0.00001 0.01632 0.01113
Cu7 0.00021 0.02193 -0.11526
Cu8 -0.00005 0.00049 -0.00119
Cu9 0.00008 -0.00805 0.04756
Cu10 -0.00004 -0.00312 -0.00055
Cu11 -0.00006 -0.00180 0.00351
Cu12 -0.00013 0.00078 0.00008

Cu7 moved by 0.00005 0.00381 -0.01451; energy -164871.574292
O1 0.00004 0.00018 0.00106
O2 0.00005 0.00090 -0.00148
O3 -0.00014 -0.00081 -0.00025
O4 0.00006 0.00056 0.00145
O5 0.00004 0.00068 -0.00159
O6 0.00004 -0.00061 0.00110
O7 0.00057 0.00013 0.00202
O8 -0.00004 -0.00167 -0.00303
O9 0.00000 0.00166 0.00269
O10 -0.00011 -0.00031 -0.00145
O11 0.00024 -0.00004 -0.00112
O12 -0.00003 0.00193 0.00237
O13 -0.00002 -0.00038 -0.00037
O14 0.00045 -0.00069 0.00075
O15 0.00009 0.00029 0.00245
O16 0.00009 0.00229 0.00079
O17 -0.00006 -0.00039 0.00217
O18 -0.00005 0.00138 -0.00125
O19 -0.00014 -0.00100 0.00010
O20 0.00012 0.00271 0.00393
O21 -0.00001 0.00087 0.00057
O22 0.00014 0.00066 0.00122
O23 0.00002 -0.00034 0.00312
O24 -0.00010 -0.00044 0.00115
Na1 -0.00005 0.00047 -0.00056
Na2 0.00003 -0.00277 -0.00118
Na3 -0.00016 -0.00072 -0.00009
Na4 0.00002 -0.00021 0.00096
Na5 -0.00004 -0.00050 0.00084
Na6 -0.00003 -0.00044 0.00060
Na7 0.00014 0.00714 -0.00061
Na8 -0.00005 0.00004 0.00088
Na9 -0.00011 -0.00064 -0.00102
Na10 0.00008 -0.00019 -0.00010
Na11 -0.00001 0.00016 -0.00012
Na12 0.00006 -0.00136 -0.00080
Fe1 -0.00012 -0.00043 -0.00316
Fe2 0.00010 0.00166 0.00271
Fe3 -0.00009 0.00059 -0.00070
Fe4 -0.00023 0.00179 -0.00219
Fe5 0.00008 -0.00155 0.00303
Fe6 -0.00008 0.00146 0.00000
Fe7 0.00001 -0.00152 -0.00222
Fe8 -0.00037 -0.00014 -0.00160
Fe9 0.00003 -0.00117 -0.00134
Fe10 -0.00001 0.00010 0.00075
Fe11 -0.00007 -0.00108 -0.00365
Fe12 0.00021 -0.00150 -0.00064
Cu1 0.00026 0.00169 0.00797
Cu2 0.00000 -0.00029 -0.00298
Cu3 -0.00035 0.00177 -0.00166
Cu4 -0.00031 0.01217 -0.04420
Cu5 -0.00019 -0.00722 -0.00612
Cu6 0.00003 -0.01078 -0.01535
Cu7 0.00026 -0.02004 0.11723
Cu8 -0.00003 0.00170 -0.00260
Cu9 0.00004 0.00817 -0.05306
Cu10 -0.00004 0.00598 -0.00167
Cu11 -0.00006 -0.00001 -0.00162
Cu12 -0.00014 0.00013 -0.00197

Cu8 moved by 0.01500 0.00000 0.00000; energy -164871.574699
O1 0.00004 0.00017 0.00070
O2 0.00007 0.00077 -0.00083
O3 0.00010 -0.00156 -0.00022
O4 0.00006 0.00086 0.00104
O5 0.00004 0.00073 -0.00155
O6 0.00005 -0.00078 0.00074
O7 0.00055 -0.00009 0.00091
O8 -0.00005 -0.00066 -0.00252
O9 0.00013 0.00144 0.00218
O10 -0.00011 -0.00060 -0.00133
O11 0.00021 -0.00183 -0.00143
O12 -0.00001 0.00169 0.00195
O13 -0.00025 -0.00048 -0.00029
O14 0.00045 -0.00083 0.00029
O15 0.00006 0.00047 0.00197
O16 0.00072 0.00179 0.00147
O17 0.00040 -0.00052 0.00219
O18 -0.00005 0.00136 -0.00098
O19 -0.00035 0.00031 0.00091
O20 0.00825 0.00164 0.00271
O21 -0.00002 0.00076 0.00104
O22 0.00013 0.00079 0.00102
O23 -0.00007 0.00039 0.00276
O24 -0.00018 -0.00115 0.00144
Na1 -0.00005 0.00065 -0.00040
Na2 0.00003 -0.00274 -0.00077
Na3 -0.00016 -0.00098 -0.00011
Na4 0.00002 -0.00006 0.00103
Na5 -0.00004 -0.00040 0.00093
Na6 -0.00003 -0.00038 0.00050
Na7 -0.00002 -0.00082 0.00045
Na8 -0.00005 0.00007 0.00078
Na9 -0.00014 -0.00074 -0.00098
Na10 0.00008 -0.00016 -0.00010
Na11 -0.00001 0.00027 0.00002
Na12 -0.00391 -0.00125 -0.00117
Fe1 -0.00013 -0.00049 -0.00243
Fe2 0.00008 0.00223 0.00195
Fe3 -0.00008 0.00030 -0.00038
Fe4 -0.00022 0.00174 -0.00151
Fe5 0.00008 -0.00153 0.00209
Fe6 -0.00008 0.00162 0.00051
Fe7 -0.00012 -0.00122 -0.00250
Fe8 -0.00034 -0.00025 -0.00117
Fe9 -0.00138 -0.00109 -0.00156
Fe10 -0.00005 0.00021 -0.00025
Fe11 -0.00079 -0.00086 -0.00319
Fe12 0.00023 -0.00176 -0.00086
Cu1 -0.00078 -0.00218 0.00128
Cu2 -0.00003 -0.00024 0.00059
Cu3 -0.00030 0.00027 -0.00066
Cu4 -0.00012 -0.00017 -0.00119
Cu5 -0.00024 -0.00033 -0.00001
Cu6 0.02897 0.00287 -0.00085
Cu7 0.00032 0.00068 0.00081
Cu8 -0.06403 0.00044 -0.00239
Cu9 0.00209 -0.00025 -0.00160
Cu10 0.00098 0.00124 -0.00101
Cu11 0.02912 0.00016 0.00100
Cu12 0.00097 0.00047 -0.00093

Cu8 moved by -0.01500 0.00000 0.00000; energy -164871.574700
O1 0.00003 0.00017 0.00067
O2 0.00004 0.00076 -0.00082
O3 -0.00039 -0.00157 -0.00024
O4 0.00007 0.00088 0.00102
O5 0.00005 0.00073 -0.00156
O6 0.00004 -0.00080 0.00073
O7 0.00056 -0.00010 0.00090
O8 -0.00004 -0.00064 -0.00252
O9 -0.00012 0.00140 0.00210
O10 -0.00011 -0.00061 -0.00134
O11 0.00022 -0.00185 -0.00144
O12 -0.00006 0.00171 0.00187
O13 0.00020 -0.00049 -0.00026
O14 0.00044 -0.00085 0.00029
O15 0.00006 0.00045 0.00198
O16 -0.00056 0.00187 0.00150
O17 -0.00053 -0.00057 0.00223
O18 -0.00004 0.00135 -0.00098
O19 0.00008 0.00031 0.00094
O20 -0.00801 0.00234 0.00354
O21 0.00001 0.00075 0.00105
O22 0.00015 0.00078 0.00102
O23 0.00010 0.00039 0.00275
O24 -0.00003 -0.00115 0.00145
Na1 -0.00005 0.00067 -0.00039
Na2 0.00003 -0.00276 -0.00076
Na3 -0.00016 -0.00098 -0.00011
Na4 0.00002 -0.00005 0.00104
Na5 -0.00004 -0.00041 0.00093
Na6 -0.00003 -0.00037 0.00051
Na7 0.00024 -0.00083 0.00045
Na8 -0.00005 0.00008 0.00077
Na9 -0.00008 -0.00073 -0.00098
Na10 0.00008 -0.00014 -0.00010
Na11 -0.00002 0.00030 0.00003
Na12 0.00402 -0.00146 -0.00049
Fe1 -0.00012 -0.00050 -0.00236
Fe2 0.00011 0.00224 0.00195
Fe3 -0.00009 0.00028 -0.00035
Fe4 -0.00023 0.00175 -0.00150
Fe5 0.00008 -0.00154 0.00209
Fe6 -0.00008 0.00163 0.00053
Fe7 0.00014 -0.00123 -0.00252
Fe8 -0.00033 -0.00025 -0.00117
Fe9 0.00145 -0.00095 -0.00173
Fe10 0.00002 0.00023 -0.00026
Fe11 0.00065 -0.00084 -0.00316
Fe12 0.00019 -0.00175 -0.00086
Cu1 0.00108 -0.00218 0.00132
Cu2 0.00002 -0.00022 0.00060
Cu3 -0.00035 0.00025 -0.00065
Cu4 -0.00019 -0.00016 -0.00120
Cu5 -0.00009 -0.00031 -0.00001
Cu6 -0.02894 0.00282 -0.00088
Cu7 0.00016 0.00067 0.00083
Cu8 0.06396 -0.00015 -0.00382
Cu9 -0.00198 -0.00015 -0.00150
Cu10 -0.00106 0.00125 -0.00105
Cu11 -0.02925 0.00006 0.00100
Cu12 -0.00124 0.00047 -0.00093

Cu8 moved by -0.00146 0.01493 -0.00001; energy -164871.574254
O1 0.00004 0.00020 -0.00167
O2 0.00005 -0.00044 -0.00154
O3 -0.00017 -0.00279 -0.00151
O4 0.00007 0.00283 -0.00013
O5 0.00004 0.00038 -0.00194
O6 0.00004 -0.00215 -0.00013
O7 0.00056 -0.00086 0.00031
O8 -0.00004 0.00028 -0.00228
O9 0.00000 -0.00071 -0.00369
O10 -0.00011 -0.00154 -0.00226
O11 0.00022 -0.00266 -0.00216
O12 -0.00003 0.00517 -0.00298
O13 -0.00001 -0.00294 0.00216
O14 0.00045 -0.00287 -0.00027
O15 0.00009 -0.00070 0.00244
O16 0.00003 0.00833 0.00656
O17 -0.00011 -0.00552 0.00296
O18 -0.00005 -0.00041 -0.00115
O19 -0.00011 -0.00229 0.00034
O20 -0.00113 0.04954 0.04572
O21 -0.00001 -0.00022 0.00205
O22 0.00011 -0.00176 0.00154
O23 0.00001 -0.00239 0.00295
O24 -0.00009 -0.00045 0.00350
Na1 -0.00005 0.00224 0.00070
Na2 0.00003 -0.00469 -0.00105
Na3 -0.00016 -0.00039 -0.00038
Na4 0.00002 0.00084 0.00175
Na5 -0.00004 -0.00130 0.00069
Na6 -0.00003 0.00054 0.00077
Na7 0.00013 -0.00182 0.00003
Na8 -0.00005 0.00145 0.00072
Na9 -0.00011 0.00008 -0.00121
Na10 0.00009 0.00189 -0.00021
Na11 -0.00002 0.00261 0.00056
Na12 0.00055 -0.00722 -0.00726
Fe1 -0.00013 -0.00210 0.00253
Fe2 0.00010 0.00299 0.00310
Fe3 -0.00009 -0.00047 0.00104
Fe4 -0.00023 0.00337 -0.00118
Fe5 0.00008 -0.00138 0.00112
Fe6 -0.00009 0.00252 0.00166
Fe7 0.00003 0.00098 -0.00719
Fe8 -0.00029 0.00096 -0.00159
Fe9 0.00019 0.02091 -0.01024
Fe10 -0.00001 0.00158 0.00059
Fe11 0.00001 0.00813 0.01134
Fe12 0.00019 0.00093 -0.00104
Cu1 0.00024 -0.00218 0.00213
Cu2 0.00000 0.00007 0.00067
Cu3 -0.00032 -0.00003 -0.00013
Cu4 -0.00016 0.00010 -0.00136
Cu5 -0.00015 0.00051 0.00022
Cu6 -0.00277 -0.00557 -0.01435
Cu7 0.00023 0.00094 0.00023
Cu8 0.00667 -0.13498 -0.05063
Cu9 -0.00015 0.01604 0.01956
Cu10 -0.00014 0.00292 -0.00001
Cu11 -0.00309 0.04936 0.00033
Cu12 -0.00025 0.00413 -0.00062

Cu8 moved by 0.00146 -0.01493 0.00001; energy -164871.574068
O1 0.00004 0.00015 0.00302
O2 0.00005 0.00196 -0.00012
O3 -0.00012 -0.00033 0.00108
O4 0.00006 -0.00105 0.00220
O5 0.00004 0.00107 -0.00116
O6 0.00004 0.00055 0.00159
O7 0.00056 0.00066 0.00150
O8 -0.00005 -0.00158 -0.00275
O9 0.00001 0.00355 0.00789
O10 -0.00011 0.00032 -0.00040
O11 0.00021 -0.00103 -0.00070
O12 -0.00003 -0.00168 0.00680
O13 -0.00004 0.00192 -0.00268
O14 0.00044 0.00116 0.00084
O15 0.00004 0.00159 0.00151
O16 0.00014 -0.00491 -0.00343
O17 -0.00002 0.00442 0.00146
O18 -0.00004 0.00310 -0.00082
O19 -0.00016 0.00289 0.00147
O20 0.00134 -0.04909 -0.04399
O21 -0.00001 0.00171 0.00008
O22 0.00017 0.00330 0.00049
O23 0.00002 0.00313 0.00256
O24 -0.00011 -0.00182 -0.00057
Na1 -0.00004 -0.00091 -0.00146
Na2 0.00003 -0.00084 -0.00049
Na3 -0.00016 -0.00155 0.00016
Na4 0.00002 -0.00095 0.00032
Na5 -0.00004 0.00046 0.00116
Na6 -0.00003 -0.00127 0.00024
Na7 0.00010 0.00015 0.00085
Na8 -0.00005 -0.00129 0.00083
Na9 -0.00011 -0.00154 -0.00074
Na10 0.00007 -0.00216 0.00001
Na11 0.00000 -0.00201 -0.00050
Na12 -0.00042 0.00440 0.00548
Fe1 -0.00012 0.00107 -0.00729
Fe2 0.00010 0.00150 0.00078
Fe3 -0.00009 0.00104 -0.00177
Fe4 -0.00022 0.00015 -0.00182
Fe5 0.00008 -0.00168 0.00303
Fe6 -0.00008 0.00075 -0.00062
Fe7 -0.00002 -0.00342 0.00209
Fe8 -0.00038 -0.00144 -0.00074
Fe9 -0.00013 -0.02338 0.00703
Fe10 -0.00001 -0.00113 -0.00109
Fe11 -0.00014 -0.00991 -0.01770
Fe12 0.00023 -0.00441 -0.00066
Cu1 0.00006 -0.00217 0.00043
Cu2 -0.00001 -0.00054 0.00051
Cu3 -0.00032 0.00060 -0.00119
Cu4 -0.00015 -0.00045 -0.00102
Cu5 -0.00018 -0.00116 -0.00023
Cu6 0.00288 0.01202 0.01057
Cu7 0.00025 0.00041 0.00134
Cu8 -0.00642 0.13754 0.04978
Cu9 0.00028 -0.01588 -0.02146
Cu10 0.00005 -0.00044 -0.00202
Cu11 0.00258 -0.04834 0.00171
Cu12 -0.00003 -0.00320 -0.00125

Cu8 moved by -0.00005 -0.00381 0.01451; energy -164871.574232
O1 0.00004 0.00033 -0.00078
O2 0.00005 0.00068 -0.00047
O3 -0.00014 -0.00172 0.00138
O4 0.00007 0.00207 0.00004
O5 0.00004 0.00095 -0.00212
O6 0.00004 -0.00158 0.00025
O7 0.00055 -0.00118 0.00036
O8 -0.00004 -0.00002 -0.00294
O9 0.00000 0.00059 -0.00072
O10 -0.00011 -0.00100 -0.00113
O11 0.00022 -0.00242 -0.00136
O12 -0.00003 0.00353 -0.00065
O13 -0.00003 -0.00009 0.00148
O14 0.00044 -0.00168 -0.00045
O15 0.00004 0.00002 0.00125
O16 0.00010 -0.00170 0.00388
O17 -0.00006 -0.00389 0.00464
O18 -0.00004 0.00142 -0.00067
O19 -0.00014 0.00147 0.00061
O20 -0.00018 0.02704 0.03091
O21 -0.00001 0.00112 0.00116
O22 0.00013 0.00054 0.00073
O23 0.00001 0.00107 0.00240
O24 -0.00010 0.00009 0.00131
Na1 -0.00005 0.00140 0.00018
Na2 0.00003 -0.00382 -0.00046
Na3 -0.00016 -0.00054 0.00054
Na4 0.00002 0.00023 0.00134
Na5 -0.00004 -0.00121 0.00079
Na6 -0.00003 -0.00037 0.00053
Na7 0.00011 -0.00155 0.00120
Na8 -0.00005 -0.00002 0.00058
Na9 -0.00011 -0.00048 -0.00058
Na10 0.00008 0.00016 -0.00046
Na11 -0.00002 0.00117 0.00031
Na12 -0.00027 -0.01174 0.02838
Fe1 -0.00013 -0.00129 0.00059
Fe2 0.00010 0.00289 0.00131
Fe3 -0.00009 -0.00041 0.00089
Fe4 -0.00023 0.00257 -0.00042
Fe5 0.00008 -0.00220 0.00256
Fe6 -0.00008 0.00273 0.00075
Fe7 0.00000 -0.00351 -0.00268
Fe8 -0.00028 0.00004 -0.00050
Fe9 0.00006 -0.00198 -0.01382
Fe10 -0.00001 0.00027 -0.00118
Fe11 -0.00004 0.00502 0.00581
Fe12 0.00021 -0.00195 -0.00097
Cu1 0.00016 -0.00160 -0.00056
Cu2 -0.00001 -0.00008 -0.00018
Cu3 -0.00032 0.00171 -0.00085
Cu4 -0.00015 -0.00070 -0.00128
Cu5 -0.00017 -0.00043 0.00036
Cu6 -0.00011 -0.00844 0.04584
Cu7 0.00024 0.00167 0.00191
Cu8 0.00080 -0.01236 -0.12658
Cu9 0.00004 0.01352 0.01810
Cu10 -0.00005 0.00130 -0.00031
Cu11 -0.00017 -0.00542 0.00101
Cu12 -0.00014 -0.00025 -0.00111

Cu8 moved by 0.00005 0.00381 -0.01451; energy -164871.574388
O1 0.00004 0.00002 0.00215
O2 0.00005 0.00085 -0.00120
O3 -0.00015 -0.00140 -0.00184
O4 0.00006 -0.00032 0.00204
O5 0.00004 0.00050 -0.00099
O6 0.00004 0.00000 0.00122
O7 0.00056 0.00101 0.00147
O8 -0.00004 -0.00130 -0.00211
O9 0.00000 0.00225 0.00496
O10 -0.00011 -0.00021 -0.00153
O11 0.00021 -0.00125 -0.00151
O12 -0.00003 -0.00010 0.00447
O13 -0.00002 -0.00089 -0.00203
O14 0.00045 -0.00001 0.00104
O15 0.00009 0.00088 0.00271
O16 0.00007 0.00528 -0.00088
O17 -0.00007 0.00279 -0.00022
O18 -0.00005 0.00129 -0.00130
O19 -0.00013 -0.00087 0.00123
O20 0.00044 -0.02495 -0.02569
O21 -0.00001 0.00038 0.00093
O22 0.00014 0.00102 0.00132
O23 0.00002 -0.00034 0.00312
O24 -0.00010 -0.00239 0.00158
Na1 -0.00005 -0.00007 -0.00096
Na2 0.00003 -0.00169 -0.00108
Na3 -0.00016 -0.00141 -0.00077
Na4 0.00002 -0.00034 0.00073
Na5 -0.00004 0.00039 0.00106
Na6 -0.00003 -0.00037 0.00048
Na7 0.00011 -0.00009 -0.00032
Na8 -0.00005 0.00017 0.00097
Na9 -0.00010 -0.00098 -0.00138
Na10 0.00008 -0.00045 0.00026
Na11 -0.00001 -0.00059 -0.00026
Na12 0.00042 0.00936 -0.03155
Fe1 -0.00012 0.00029 -0.00538
Fe2 0.00010 0.00159 0.00259
Fe3 -0.00009 0.00099 -0.00162
Fe4 -0.00022 0.00094 -0.00261
Fe5 0.00008 -0.00087 0.00162
Fe6 -0.00008 0.00052 0.00030
Fe7 0.00001 0.00107 -0.00234
Fe8 -0.00039 -0.00052 -0.00186
Fe9 0.00001 -0.00005 0.01048
Fe10 -0.00001 0.00017 0.00069
Fe11 -0.00010 -0.00673 -0.01209
Fe12 0.00021 -0.00154 -0.00073
Cu1 0.00015 -0.00276 0.00316
Cu2 -0.00001 -0.00038 0.00136
Cu3 -0.00033 -0.00116 -0.00047
Cu4 -0.00016 0.00035 -0.00110
Cu5 -0.00016 -0.00024 -0.00038
Cu6 0.00012 0.01403 -0.04683
Cu7 0.00024 -0.00035 -0.00035
Cu8 -0.00090 0.01573 0.12125
Cu9 0.00007 -0.01297 -0.02023
Cu10 -0.00004 0.00118 -0.00174
Cu11 0.00005 0.00341 0.00098
Cu12 -0.00014 0.00118 -0.00072

Cu9 moved by 0.01500 0.00000 0.00000; energy -164871.574257
O1 0.00004 0.00017 0.00069
O2 0.00011 0.00076 -0.00082
O3 -0.00061 -0.00153 -0.00022
O4 0.00006 0.00087 0.00104
O5 0.00004 0.00072 -0.00155
O6 0.00003 -0.00079 0.00073
O7 0.00050 -0.00010 0.00090
O8 -0.00004 -0.00065 -0.00252
O9 -0.00002 0.00143 0.00215
O10 -0.00013 -0.00061 -0.00132
O11 0.00008 -0.00184 -0.00143
O12 -0.00003 0.00170 0.00193
O13 -0.00001 -0.00050 -0.00028
O14 0.00045 -0.00084 0.00029
O15 0.00007 0.00046 0.00197
O16 0.00174 0.00177 0.00148
O17 -0.00007 -0.00053 0.00219
O18 0.00005 0.00136 -0.00099
O19 0.00149 0.00035 0.00092
O20 -0.00083 0.00179 0.00289
O21 -0.00002 0.00075 0.00105
O22 0.00013 0.00078 0.00102
O23 -0.00038 0.00039 0.00275
O24 -0.00016 -0.00115 0.00146
Na1 -0.00005 0.00066 -0.00039
Na2 0.00003 -0.00275 -0.00076
Na3 -0.00016 -0.00098 -0.00010
Na4 0.00002 -0.00006 0.00103
Na5 -0.00006 -0.00042 0.00093
Na6 -0.00003 -0.00037 0.00050
Na7 0.00002 -0.00084 0.00044
Na8 -0.00005 0.00007 0.00078
Na9 -0.00016 -0.00073 -0.00098
Na10 0.00008 -0.00015 -0.00010
Na11 -0.00001 0.00028 0.00003
Na12 0.00015 -0.00133 -0.00093
Fe1 -0.00012 -0.00049 -0.00241
Fe2 0.00008 0.00224 0.00193
Fe3 -0.00009 0.00029 -0.00037
Fe4 -0.00022 0.00175 -0.00150
Fe5 0.00008 -0.00153 0.00208
Fe6 -0.00008 0.00163 0.00052
Fe7 0.00003 -0.00121 -0.00253
Fe8 -0.00034 -0.00025 -0.00117
Fe9 -0.00008 -0.00105 -0.00157
Fe10 -0.00015 0.00022 -0.00026
Fe11 0.00000 -0.00087 -0.00318
Fe12 0.00032 -0.00176 -0.00084
Cu1 0.00185 -0.00220 0.00131
Cu2 0.00027 -0.00024 0.00060
Cu3 -0.00024 0.00028 -0.00066
Cu4 0.00094 -0.00018 -0.00116
Cu5 -0.00029 -0.00032 -0.00001
Cu6 0.02321 0.00227 -0.00182
Cu7 0.02994 0.00043 0.00191
Cu8 0.00199 0.00114 -0.00184
Cu9 -0.12268 -0.00044 -0.00190
Cu10 0.02852 0.00230 -0.00086
Cu11 0.03325 -0.00069 0.00002
Cu12 0.00160 0.00048 -0.00092

Cu9 moved by -0.01500 0.00000 0.00000; energy -164871.574257
O1 0.00004 0.00017 0.00069
O2 0.00000 0.00076 -0.00082
O3 0.00032 -0.00156 -0.00022
O4 0.00007 0.00087 0.00104
O5 0.00004 0.00072 -0.00155
O6 0.00005 -0.00079 0.00073
O7 0.00061 -0.00009 0.00090
O8 -0.00005 -0.00065 -0.00252
O9 0.00002 0.00143 0.00216
O10 -0.00009 -0.00061 -0.00133
O11 0.00035 -0.00186 -0.00143
O12 -0.00004 0.00170 0.00193
O13 -0.00004 -0.00049 -0.00028
O14 0.00045 -0.00083 0.00029
O15 0.00006 0.00046 0.00198
O16 -0.00158 0.00177 0.00149
O17 -0.00006 -0.00053 0.00219
O18 -0.00014 0.00136 -0.00098
O19 -0.00176 0.00035 0.00092
O20 0.00109 0.00183 0.00291
O21 0.00001 0.00075 0.00105
O22 0.00015 0.00079 0.00102
O23 0.00042 0.00040 0.00274
O24 -0.00005 -0.00115 0.00146
Na1 -0.00005 0.00065 -0.00039
Na2 0.00003 -0.00275 -0.00076
Na3 -0.00016 -0.00098 -0.00012
Na4 0.00002 -0.00006 0.00103
Na5 -0.00002 -0.00041 0.00093
Na6 -0.00003 -0.00037 0.00050
Na7 0.00021 -0.00084 0.00044
Na8 -0.00005 0.00007 0.00077
Na9 -0.00006 -0.00073 -0.00098
Na10 0.00008 -0.00015 -0.00010
Na11 -0.00001 0.00028 0.00002
Na12 -0.00003 -0.00133 -0.00093
Fe1 -0.00013 -0.00049 -0.00241
Fe2 0.00011 0.00224 0.00194
Fe3 -0.00009 0.00029 -0.00037
Fe4 -0.00023 0.00174 -0.00151
Fe5 0.00008 -0.00153 0.00208
Fe6 -0.00009 0.00162 0.00052
Fe7 -0.00002 -0.00121 -0.00253
Fe8 -0.00033 -0.00026 -0.00116
Fe9 0.00015 -0.00106 -0.00157
Fe10 0.00012 0.00022 -0.00026
Fe11 -0.00013 -0.00086 -0.00318
Fe12 0.00010 -0.00176 -0.00085
Cu1 -0.00154 -0.00220 0.00128
Cu2 -0.00028 -0.00022 0.00060
Cu3 -0.00041 0.00025 -0.00065
Cu4 -0.00125 -0.00017 -0.00116
Cu5 -0.00004 -0.00030 0.00000
Cu6 -0.02318 0.00201 -0.00183
Cu7 -0.02946 0.00048 0.00167
Cu8 -0.00208 0.00116 -0.00182
Cu9 0.12279 -0.00026 -0.00142
Cu10 -0.02861 0.00228 -0.00086
Cu11 -0.03337 -0.00065 -0.00022
Cu12 -0.00188 0.00047 -0.00094

Cu9 moved by -0.00146 0.01493 -0.00001; energy -164871.574074
O1 0.00004 0.00026 0.00067
O2 0.00005 0.00119 -0.00038
O3 -0.00009 -0.00023 0.00142
O4 0.00007 0.00082 0.00100
O5 0.00004 0.00096 -0.00171
O6 0.00004 -0.00080 0.00095
O7 0.00056 -0.00013 0.00091
O8 -0.00004 -0.00060 -0.00279
O9 0.00001 0.00137 0.00223
O10 -0.00011 -0.00046 -0.00086
O11 0.00023 -0.00185 -0.00119
O12 -0.00003 0.00172 0.00184
O13 -0.00003 0.00007 -0.00025
O14 0.00044 -0.00084 0.00035
O15 0.00006 0.00024 0.00209
O16 -0.00006 0.00699 0.00305
O17 -0.00006 -0.00051 0.00309
O18 -0.00006 0.00185 -0.00154
O19 -0.00030 0.00625 0.00134
O20 0.00024 0.00034 0.00369
O21 0.00000 0.00121 0.00076
O22 0.00013 0.00091 0.00082
O23 0.00006 -0.00151 0.00206
O24 -0.00010 -0.00089 0.00092
Na1 -0.00005 0.00062 -0.00047
Na2 0.00003 -0.00266 -0.00098
Na3 -0.00016 -0.00099 -0.00039
Na4 0.00002 -0.00019 0.00096
Na5 -0.00004 -0.00028 0.00119
Na6 -0.00003 -0.00066 0.00046
Na7 0.00012 -0.00122 0.00111
Na8 -0.00005 -0.00033 0.00080
Na9 -0.00010 -0.00035 -0.00108
Na10 0.00008 -0.00043 -0.00015
Na11 -0.00001 0.00018 -0.00007
Na12 0.00005 -0.00161 -0.00075
Fe1 -0.00012 -0.00053 -0.00242
Fe2 0.00010 0.00238 0.00133
Fe3 -0.00009 0.00019 -0.00015
Fe4 -0.00023 0.00184 -0.00175
Fe5 0.00008 -0.00183 0.00263
Fe6 -0.00008 0.00175 0.00017
Fe7 0.00000 -0.00200 -0.00165
Fe8 -0.00032 -0.00018 -0.00116
Fe9 0.00004 -0.00108 -0.00327
Fe10 0.00000 0.00003 -0.00073
Fe11 -0.00007 -0.00070 -0.00357
Fe12 0.00020 -0.00192 0.00075
Cu1 -0.00001 0.00258 0.00686
Cu2 -0.00004 -0.00069 0.00158
Cu3 -0.00033 0.00003 -0.00079
Cu4 -0.00026 -0.00032 -0.00164
Cu5 -0.00016 0.00006 0.00068
Cu6 -0.00196 0.05130 -0.00137
Cu7 -0.00263 -0.00075 -0.00809
Cu8 -0.00030 0.01681 0.01539
Cu9 0.01197 -0.13324 -0.01797
Cu10 -0.00301 0.05791 0.00801
Cu11 -0.00336 -0.00392 -0.01192
Cu12 -0.00031 0.00385 0.00004

Cu9 moved by 0.00146 -0.01493 0.00001; energy -164871.574278
O1 0.00004 0.00009 0.00070
O2 0.00006 0.00034 -0.00124
O3 -0.00020 -0.00287 -0.00179
O4 0.00006 0.00094 0.00107
O5 0.00004 0.00050 -0.00139
O6 0.00004 -0.00079 0.00052
O7 0.00055 -0.00008 0.00087
O8 -0.00004 -0.00068 -0.00222
O9 0.00000 0.00149 0.00206
O10 -0.00011 -0.00076 -0.00178
O11 0.00020 -0.00188 -0.00167
O12 -0.00003 0.00170 0.00199
O13 -0.00002 -0.00106 -0.00030
O14 0.00045 -0.00084 0.00021
O15 0.00007 0.00067 0.00184
O16 0.00024 -0.00353 -0.00011
O17 -0.00006 -0.00056 0.00127
O18 -0.00004 0.00087 -0.00043
O19 0.00002 -0.00542 0.00049
O20 0.00001 0.00322 0.00205
O21 -0.00001 0.00029 0.00136
O22 0.00014 0.00067 0.00119
O23 -0.00003 0.00230 0.00340
O24 -0.00011 -0.00142 0.00202
Na1 -0.00005 0.00070 -0.00031
Na2 0.00003 -0.00285 -0.00055
Na3 -0.00016 -0.00096 0.00018
Na4 0.00002 0.00008 0.00110
Na5 -0.00004 -0.00055 0.00067
Na6 -0.00003 -0.00008 0.00054
Na7 0.00010 -0.00044 -0.00027
Na8 -0.00005 0.00047 0.00075
Na9 -0.00011 -0.00110 -0.00086
Na10 0.00008 0.00013 -0.00005
Na11 -0.00001 0.00038 0.00012
Na12 0.00007 -0.00106 -0.00108
Fe1 -0.00012 -0.00047 -0.00238
Fe2 0.00010 0.00211 0.00251
Fe3 -0.00009 0.00038 -0.00059
Fe4 -0.00022 0.00166 -0.00124
Fe5 0.00008 -0.00123 0.00149
Fe6 -0.00008 0.00152 0.00086
Fe7 0.00001 -0.00041 -0.00343
Fe8 -0.00035 -0.00032 -0.00115
Fe9 0.00003 -0.00103 0.00011
Fe10 -0.00003 0.00040 0.00017
Fe11 -0.00006 -0.00103 -0.00276
Fe12 0.00021 -0.00160 -0.00242
Cu1 0.00033 -0.00679 -0.00397
Cu2 0.00002 0.00025 -0.00036
Cu3 -0.00031 0.00049 -0.00052
Cu4 -0.00005 -0.00004 -0.00078
Cu5 -0.00017 -0.00067 -0.00068
Cu6 0.00232 -0.04783 -0.00233
Cu7 0.00319 0.00229 0.00950
Cu8 0.00020 -0.01510 -0.02021
Cu9 -0.01179 0.13298 0.01549
Cu10 0.00253 -0.05271 -0.00948
Cu11 0.00315 0.00181 0.01401
Cu12 0.00004 -0.00259 -0.00208

Cu9 moved by -0.00005 -0.00381 0.01451; energy -164871.574281
O1 0.00004 0.00014 0.00081
O2 0.00005 0.00071 -0.00154
O3 -0.00016 -0.00197 0.00009
O4 0.00006 0.00070 0.00128
O5 0.00004 0.00065 -0.00163
O6 0.00004 -0.00061 0.00084
O7 0.00055 0.00017 0.00137
O8 -0.00004 -0.00113 -0.00280
O9 0.00000 0.00146 0.00252
O10 -0.00011 -0.00036 -0.00158
O11 0.00020 -0.00106 -0.00192
O12 -0.00003 0.00150 0.00204
O13 -0.00002 -0.00028 -0.00051
O14 0.00045 -0.00073 0.00058
O15 0.00008 0.00038 0.00221
O16 0.00008 0.00345 0.00021
O17 -0.00006 -0.00040 0.00224
O18 -0.00005 0.00121 -0.00060
O19 -0.00014 -0.00254 -0.00016
O20 0.00014 0.00264 0.00351
O21 -0.00001 0.00071 0.00066
O22 0.00014 0.00087 0.00127
O23 0.00002 0.00198 0.00287
O24 -0.00010 -0.00134 0.00106
Na1 -0.00005 0.00055 -0.00050
Na2 0.00003 -0.00269 -0.00100
Na3 -0.00016 -0.00084 -0.00035
Na4 0.00002 -0.00012 0.00104
Na5 -0.00004 -0.00008 0.00091
Na6 -0.00003 -0.00033 0.00063
Na7 0.00011 -0.00010 0.00039
Na8 -0.00005 0.00013 0.00086
Na9 -0.00011 -0.00125 -0.00072
Na10 0.00008 -0.00020 -0.00016
Na11 -0.00001 0.00019 -0.00010
Na12 0.00006 -0.00062 -0.00044
Fe1 -0.00012 -0.00037 -0.00274
Fe2 0.00010 0.00178 0.00280
Fe3 -0.00009 0.00049 -0.00045
Fe4 -0.00022 0.00162 -0.00202
Fe5 0.00008 -0.00134 0.00254
Fe6 -0.00008 0.00117 0.00039
Fe7 0.00001 -0.00127 -0.00158
Fe8 -0.00036 -0.00033 -0.00136
Fe9 0.00003 -0.00132 -0.00159
Fe10 -0.00001 0.00036 0.00048
Fe11 -0.00007 -0.00094 -0.00392
Fe12 0.00021 -0.00178 -0.00185
Cu1 0.00016 0.00522 0.00777
Cu2 -0.00001 -0.00050 0.00008
Cu3 -0.00032 0.00032 -0.00122
Cu4 -0.00015 -0.00073 0.00092
Cu5 -0.00015 -0.00138 0.00117
Cu6 -0.00009 -0.00740 -0.00256
Cu7 0.00026 -0.01068 0.05156
Cu8 -0.00009 0.01659 0.01756
Cu9 0.00027 0.01752 -0.12482
Cu10 -0.00013 -0.00465 -0.00525
Cu11 -0.00006 -0.01125 0.05197
Cu12 -0.00014 -0.00196 -0.00115

Cu9 moved by 0.00005 0.00381 -0.01451; energy -164871.574219
O1 0.00004 0.00021 0.00058
O2 0.00006 0.00082 -0.00011
O3 -0.00014 -0.00114 -0.00052
O4 0.00007 0.00104 0.00081
O5 0.00004 0.00080 -0.00146
O6 0.00004 -0.00097 0.00063
O7 0.00056 -0.00038 0.00044
O8 -0.00004 -0.00018 -0.00223
O9 0.00000 0.00142 0.00178
O10 -0.00011 -0.00085 -0.00107
O11 0.00023 -0.00263 -0.00093
O12 -0.00003 0.00193 0.00182
O13 -0.00002 -0.00071 -0.00005
O14 0.00044 -0.00094 -0.00001
O15 0.00005 0.00053 0.00173
O16 0.00008 0.00014 0.00275
O17 -0.00007 -0.00066 0.00212
O18 -0.00005 0.00151 -0.00136
O19 -0.00013 0.00316 0.00197
O20 0.00011 0.00091 0.00228
O21 -0.00001 0.00079 0.00145
O22 0.00013 0.00071 0.00076
O23 0.00001 -0.00116 0.00264
O24 -0.00010 -0.00097 0.00187
Na1 -0.00005 0.00076 -0.00029
Na2 0.00003 -0.00282 -0.00055
Na3 -0.00016 -0.00111 0.00014
Na4 0.00002 0.00000 0.00103
Na5 -0.00004 -0.00075 0.00095
Na6 -0.00003 -0.00041 0.00037
Na7 0.00011 -0.00155 0.00048
Na8 -0.00005 0.00001 0.00069
Na9 -0.00011 -0.00020 -0.00122
Na10 0.00008 -0.00010 -0.00004
Na11 -0.00001 0.00038 0.00016
Na12 0.00006 -0.00206 -0.00138
Fe1 -0.00012 -0.00062 -0.00208
Fe2 0.00010 0.00270 0.00107
Fe3 -0.00009 0.00010 -0.00030
Fe4 -0.00023 0.00187 -0.00099
Fe5 0.00008 -0.00172 0.00160
Fe6 -0.00008 0.00209 0.00063
Fe7 0.00001 -0.00114 -0.00347
Fe8 -0.00031 -0.00017 -0.00096
Fe9 0.00004 -0.00077 -0.00156
Fe10 -0.00001 0.00007 -0.00100
Fe11 -0.00007 -0.00079 -0.00240
Fe12 0.00021 -0.00174 0.00014
Cu1 0.00015 -0.00916 -0.00473
Cu2 -0.00001 0.00002 0.00110
Cu3 -0.00033 0.00025 -0.00012
Cu4 -0.00016 0.00038 -0.00329
Cu5 -0.00018 0.00072 -0.00119
Cu6 0.00011 0.01375 -0.00112
Cu7 0.00022 0.01153 -0.04748
Cu8 0.00000 -0.01515 -0.02215
Cu9 -0.00016 -0.01763 0.12257
Cu10 0.00005 0.00677 0.00334
Cu11 -0.00006 0.00998 -0.05274
Cu12 -0.00014 0.00313 -0.00096

Cu10 moved by 0.01500 0.00000 0.00000; energy -164871.574583
O1 0.00004 0.00018 0.00070
O2 0.00013 0.00077 -0.00080
O3 -0.00035 -0.00160 -0.00020
O4 0.00006 0.00088 0.00104
O5 0.00004 0.00073 -0.00154
O6 0.00005 -0.00079 0.00073
O7 0.00060 -0.00009 0.00090
O8 -0.00005 -0.00065 -0.00251
O9 -0.00002 0.00144 0.00216
O10 -0.00007 -0.00061 -0.00132
O11 0.00016 -0.00186 -0.00143
O12 -0.00003 0.00171 0.00193
O13 0.00000 -0.00049 -0.00028
O14 0.00045 -0.00083 0.00029
O15 0.00006 0.00046 0.00197
O16 0.00079 0.00179 0.00148
O17 -0.00007 -0.00052 0.00218
O18 0.00072 0.00138 -0.00099
O19 0.00109 -0.00001 0.00092
O20 -0.00032 0.00183 0.00291
O21 -0.00001 0.00076 0.00106
O22 0.00020 0.00081 0.00101
O23 0.00146 0.00038 0.00271
O24 -0.00014 -0.00114 0.00146
Na1 -0.00005 0.00065 -0.00039
Na2 0.00003 -0.00275 -0.00077
Na3 -0.00016 -0.00097 -0.00012
Na4 0.00002 -0.00006 0.00103
Na5 -0.00003 -0.00041 0.00093
Na6 -0.00003 -0.00038 0.00050
Na7 0.00009 -0.00083 0.00044
Na8 -0.00004 0.00007 0.00077
Na9 0.00012 -0.00072 -0.00097
Na10 0.00008 -0.00015 -0.00010
Na11 -0.00001 0.00028 0.00003
Na12 0.00004 -0.00133 -0.00093
Fe1 -0.00012 -0.00049 -0.00241
Fe2 0.00025 0.00225 0.00192
Fe3 -0.00009 0.00029 -0.00038
Fe4 -0.00023 0.00174 -0.00151
Fe5 0.00009 -0.00153 0.00207
Fe6 -0.00007 0.00162 0.00052
Fe7 0.00003 -0.00121 -0.00253
Fe8 -0.00033 -0.00026 -0.00115
Fe9 0.00005 -0.00106 -0.00157
Fe10 0.00123 0.00021 -0.00031
Fe11 -0.00002 -0.00088 -0.00318
Fe12 0.00047 -0.00177 -0.00080
Cu1 0.02113 -0.00235 0.00200
Cu2 -0.00008 -0.00022 0.00059
Cu3 -0.00036 0.00024 -0.00064
Cu4 -0.00033 -0.00018 -0.00116
Cu5 0.00065 -0.00029 0.00002
Cu6 -0.00141 0.00304 -0.00180
Cu7 0.00158 0.00066 0.00083
Cu8 0.00098 0.00112 -0.00191
Cu9 0.02862 -0.00113 -0.00161
Cu10 -0.07956 0.00253 -0.00095
Cu11 -0.00032 -0.00088 0.00097
Cu12 0.02306 0.00067 -0.00169

Cu10 moved by -0.01500 0.00000 0.00000; energy -164871.574584
O1 0.00004 0.00017 0.00069
O2 -0.00002 0.00077 -0.00078
O3 0.00006 -0.00161 -0.00020
O4 0.00007 0.00088 0.00104
O5 0.00005 0.00072 -0.00154
O6 0.00003 -0.00079 0.00073
O7 0.00051 -0.00009 0.00090
O8 -0.00004 -0.00065 -0.00251
O9 0.00003 0.00144 0.00216
O10 -0.00015 -0.00061 -0.00133
O11 0.00027 -0.00185 -0.00144
O12 -0.00004 0.00171 0.00193
O13 -0.00004 -0.00049 -0.00028
O14 0.00045 -0.00083 0.00028
O15 0.00007 0.00045 0.00196
O16 -0.00063 0.00177 0.00148
O17 -0.00006 -0.00052 0.00218
O18 -0.00081 0.00138 -0.00098
O19 -0.00137 -0.00012 0.00092
O20 0.00057 0.00183 0.00291
O21 0.00000 0.00075 0.00106
O22 0.00007 0.00079 0.00100
O23 -0.00143 0.00038 0.00273
O24 -0.00006 -0.00115 0.00146
Na1 -0.00005 0.00065 -0.00039
Na2 0.00003 -0.00275 -0.00077
Na3 -0.00016 -0.00097 -0.00011
Na4 0.00002 -0.00006 0.00103
Na5 -0.00005 -0.00041 0.00092
Na6 -0.00003 -0.00037 0.00050
Na7 0.00014 -0.00083 0.00044
Na8 -0.00006 0.00007 0.00077
Na9 -0.00033 -0.00073 -0.00097
Na10 0.00008 -0.00015 -0.00010
Na11 -0.00001 0.00028 0.00003
Na12 0.00008 -0.00133 -0.00092
Fe1 -0.00013 -0.00049 -0.00241
Fe2 -0.00005 0.00226 0.00193
Fe3 -0.00009 0.00029 -0.00038
Fe4 -0.00023 0.00174 -0.00150
Fe5 0.00008 -0.00153 0.00207
Fe6 -0.00009 0.00163 0.00053
Fe7 -0.00001 -0.00121 -0.00254
Fe8 -0.00034 -0.00024 -0.00117
Fe9 0.00002 -0.00105 -0.00156
Fe10 -0.00126 0.00024 -0.00034
Fe11 -0.00012 -0.00087 -0.00317
Fe12 -0.00005 -0.00180 -0.00079
Cu1 -0.02082 -0.00235 0.00193
Cu2 0.00006 -0.00022 0.00059
Cu3 -0.00029 0.00025 -0.00065
Cu4 0.00001 -0.00018 -0.00117
Cu5 -0.00098 -0.00030 0.00002
Cu6 0.00144 0.00305 -0.00181
Cu7 -0.00110 0.00063 0.00082
Cu8 -0.00106 0.00111 -0.00190
Cu9 -0.02851 -0.00118 -0.00163
Cu10 0.07948 0.00266 -0.00079
Cu11 0.00020 -0.00087 0.00100
Cu12 -0.02333 0.00070 -0.00178

Cu10 moved by -0.00146 0.01493 -0.00001; energy -164871.573880
O1 0.00004 -0.00038 0.00022
O2 0.00005 -0.00190 -0.00891
O3 -0.00012 0.00493 -0.00525
O4 0.00006 -0.00024 0.00050
O5 0.00004 -0.00060 -0.00259
O6 0.00004 -0.00018 0.00048
O7 0.00055 0.00183 0.00177
O8 -0.00004 -0.00209 -0.00322
O9 0.00000 0.00094 0.00214
O10 -0.00011 0.00028 -0.00487
O11 0.00022 0.00203 -0.00342
O12 -0.00004 0.00092 0.00189
O13 -0.00003 -0.00299 -0.00025
O14 0.00051 -0.00090 0.00177
O15 0.00017 0.00174 0.00429
O16 0.00001 -0.00017 0.00126
O17 -0.00006 -0.00182 0.00220
O18 -0.00011 -0.00573 0.00250
O19 -0.00011 0.10822 -0.00226
O20 0.00017 0.00140 0.00323
O21 -0.00001 -0.00165 0.00033
O22 0.00031 -0.00150 0.00542
O23 -0.00014 0.00616 0.00892
O24 -0.00010 -0.00257 0.00128
Na1 -0.00005 0.00092 -0.00033
Na2 0.00003 -0.00189 -0.00060
Na3 -0.00016 -0.00202 -0.00096
Na4 0.00002 0.00038 0.00177
Na5 -0.00004 0.00070 0.00114
Na6 -0.00003 0.00124 0.00193
Na7 0.00012 0.00030 0.00062
Na8 -0.00005 0.00290 0.00139
Na9 -0.00012 -0.00260 -0.00204
Na10 0.00008 0.00190 -0.00055
Na11 -0.00001 0.00122 -0.00051
Na12 0.00007 -0.00040 -0.00066
Fe1 -0.00012 0.00023 -0.00212
Fe2 0.00009 -0.00056 0.01165
Fe3 -0.00009 0.00140 0.00064
Fe4 -0.00019 0.00106 -0.00339
Fe5 0.00008 0.00031 0.00321
Fe6 -0.00008 -0.00097 0.00217
Fe7 0.00001 0.00119 -0.00267
Fe8 -0.00069 -0.00072 -0.00450
Fe9 0.00004 0.00103 -0.00147
Fe10 -0.00018 0.02079 0.01886
Fe11 -0.00007 -0.00002 -0.00325
Fe12 0.00014 0.00698 -0.01899
Cu1 -0.00186 -0.00885 -0.00800
Cu2 0.00000 -0.00007 0.00036
Cu3 -0.00031 -0.00201 -0.00076
Cu4 -0.00014 0.00023 -0.00027
Cu5 -0.00025 -0.00160 -0.00019
Cu6 0.00016 0.00556 -0.00086
Cu7 0.00011 0.00425 -0.00275
Cu8 -0.00014 0.00279 -0.00139
Cu9 -0.00253 0.05373 0.00690
Cu10 0.00739 -0.18555 0.00579
Cu11 -0.00005 0.00459 0.00989
Cu12 -0.00243 -0.01215 -0.01737

Cu10 moved by 0.00146 -0.01493 0.00001; energy -164871.573748
O1 0.00004 0.00073 0.00117
O2 0.00006 0.00342 0.00728
O3 -0.00018 -0.00801 0.00493
O4 0.00007 0.00199 0.00158
O5 0.00004 0.00206 -0.00050
O6 0.00004 -0.00140 0.00100
O7 0.00056 -0.00203 0.00004
O8 -0.00004 0.00078 -0.00180
O9 0.00000 0.00194 0.00219
O10 -0.00010 -0.00148 0.00224
O11 0.00021 -0.00574 0.00058
O12 -0.00003 0.00249 0.00197
O13 -0.00002 0.00202 -0.00032
O14 0.00038 -0.00076 -0.00120
O15 -0.00004 -0.00083 -0.00036
O16 0.00015 0.00378 0.00173
O17 -0.00006 0.00077 0.00217
O18 0.00002 0.00847 -0.00447
O19 -0.00001 -0.09700 0.00285
O20 0.00008 0.00226 0.00259
O21 -0.00001 0.00317 0.00178
O22 -0.00003 0.00311 -0.00343
O23 0.00017 -0.00534 -0.00346
O24 -0.00011 0.00027 0.00163
Na1 -0.00005 0.00039 -0.00046
Na2 0.00003 -0.00361 -0.00093
Na3 -0.00016 0.00007 0.00076
Na4 0.00002 -0.00050 0.00029
Na5 -0.00004 -0.00153 0.00071
Na6 -0.00003 -0.00199 -0.00093
Na7 0.00011 -0.00196 0.00026
Na8 -0.00005 -0.00278 0.00015
Na9 -0.00009 0.00113 0.00011
Na10 0.00008 -0.00221 0.00035
Na11 -0.00002 -0.00067 0.00056
Na12 0.00006 -0.00226 -0.00120
Fe1 -0.00013 -0.00122 -0.00272
Fe2 0.00011 0.00505 -0.00778
Fe3 -0.00009 -0.00082 -0.00140
Fe4 -0.00027 0.00243 0.00039
Fe5 0.00008 -0.00338 0.00094
Fe6 -0.00009 0.00424 -0.00115
Fe7 0.00001 -0.00361 -0.00237
Fe8 0.00002 0.00021 0.00219
Fe9 0.00003 -0.00314 -0.00166
Fe10 0.00014 -0.02003 -0.01928
Fe11 -0.00007 -0.00172 -0.00312
Fe12 0.00028 -0.01038 0.01727
Cu1 0.00225 0.00458 0.01043
Cu2 -0.00002 -0.00038 0.00080
Cu3 -0.00034 0.00260 -0.00056
Cu4 -0.00017 -0.00060 -0.00212
Cu5 -0.00008 0.00096 0.00018
Cu6 -0.00013 0.00058 -0.00278
Cu7 0.00037 -0.00326 0.00465
Cu8 0.00006 -0.00058 -0.00240
Cu9 0.00303 -0.05688 -0.01040
Cu10 -0.00800 0.18025 -0.00630
Cu11 -0.00008 -0.00657 -0.00845
Cu12 0.00209 0.01292 0.01589

Cu10 moved by -0.00005 -0.00381 0.01451; energy -164871.574361
O1 0.00004 0.00016 0.00098
O2 0.00005 0.00091 0.00238
O3 -0.00013 -0.00058 0.00340
O4 0.00007 0.00092 0.00127
O5 0.00004 0.00076 -0.00113
O6 0.00004 -0.00080 0.00052
O7 0.00055 -0.00034 0.00052
O8 -0.00004 -0.00046 -0.00213
O9 0.00000 0.00173 0.00228
O10 -0.00011 -0.00124 -0.00131
O11 0.00022 -0.00213 -0.00166
O12 -0.00003 0.00209 0.00235
O13 -0.00002 -0.00015 -0.00037
O14 0.00042 -0.00073 -0.00017
O15 0.00003 0.00030 0.00127
O16 0.00008 0.00096 0.00091
O17 -0.00006 -0.00004 0.00155
O18 -0.00005 0.00304 -0.00174
O19 -0.00016 -0.03576 0.00295
O20 0.00012 0.00346 0.00316
O21 -0.00001 0.00102 0.00143
O22 0.00010 0.00126 -0.00002
O23 0.00001 -0.00187 0.00330
O24 -0.00010 -0.00115 0.00175
Na1 -0.00005 0.00057 -0.00036
Na2 0.00003 -0.00287 -0.00100
Na3 -0.00016 -0.00079 0.00008
Na4 0.00002 0.00000 0.00094
Na5 -0.00004 -0.00062 0.00083
Na6 -0.00003 -0.00047 0.00010
Na7 0.00011 -0.00112 0.00024
Na8 -0.00005 -0.00047 0.00054
Na9 -0.00011 -0.00095 0.00020
Na10 0.00008 -0.00055 0.00009
Na11 -0.00001 0.00003 0.00024
Na12 0.00007 -0.00137 -0.00083
Fe1 -0.00012 -0.00058 -0.00281
Fe2 0.00009 0.00502 0.00218
Fe3 -0.00009 0.00029 -0.00088
Fe4 -0.00023 0.00171 -0.00082
Fe5 0.00008 -0.00168 0.00138
Fe6 -0.00008 0.00187 0.00079
Fe7 0.00001 -0.00130 -0.00284
Fe8 -0.00024 -0.00024 -0.00031
Fe9 0.00004 -0.00160 -0.00031
Fe10 -0.00002 0.00056 -0.00858
Fe11 -0.00007 -0.00149 -0.00306
Fe12 0.00022 -0.00520 0.00363
Cu1 0.00010 -0.01155 0.03912
Cu2 -0.00001 0.00008 0.00036
Cu3 -0.00032 0.00053 -0.00050
Cu4 -0.00016 -0.00123 -0.00043
Cu5 -0.00016 -0.00060 0.00143
Cu6 0.00001 0.00240 -0.00225
Cu7 0.00024 -0.00028 0.00245
Cu8 -0.00002 0.00165 -0.00107
Cu9 -0.00004 -0.00563 -0.00584
Cu10 0.00017 0.05361 -0.09522
Cu11 -0.00007 0.00732 0.00927
Cu12 -0.00018 -0.00640 0.04185

Cu10 moved by 0.00005 0.00381 -0.01451; energy -164871.574431
O1 0.00004 0.00019 0.00040
O2 0.00005 0.00062 -0.00398
O3 -0.00016 -0.00258 -0.00387
O4 0.00006 0.00082 0.00082
O5 0.00004 0.00068 -0.00197
O6 0.00004 -0.00077 0.00095
O7 0.00056 0.00017 0.00129
O8 -0.00004 -0.00085 -0.00290
O9 0.00000 0.00114 0.00203
O10 -0.00011 0.00002 -0.00135
O11 0.00021 -0.00156 -0.00120
O12 -0.00003 0.00132 0.00150
O13 -0.00002 -0.00082 -0.00020
O14 0.00047 -0.00093 0.00074
O15 0.00009 0.00060 0.00266
O16 0.00009 0.00265 0.00206
O17 -0.00006 -0.00100 0.00282
O18 -0.00004 -0.00027 -0.00022
O19 -0.00011 0.03692 -0.00072
O20 0.00014 0.00017 0.00267
O21 -0.00001 0.00049 0.00067
O22 0.00018 0.00034 0.00202
O23 0.00002 0.00272 0.00214
O24 -0.00010 -0.00115 0.00116
Na1 -0.00005 0.00074 -0.00043
Na2 0.00003 -0.00263 -0.00054
Na3 -0.00016 -0.00115 -0.00030
Na4 0.00002 -0.00011 0.00113
Na5 -0.00004 -0.00019 0.00102
Na6 -0.00003 -0.00028 0.00089
Na7 0.00011 -0.00053 0.00064
Na8 -0.00005 0.00060 0.00100
Na9 -0.00011 -0.00050 -0.00213
Na10 0.00008 0.00024 -0.00028
Na11 -0.00001 0.00052 -0.00019
Na12 0.00006 -0.00130 -0.00102
Fe1 -0.00012 -0.00041 -0.00201
Fe2 0.00010 -0.00049 0.00173
Fe3 -0.00009 0.00029 0.00012
Fe4 -0.00022 0.00178 -0.00218
Fe5 0.00008 -0.00138 0.00277
Fe6 -0.00008 0.00137 0.00026
Fe7 0.00001 -0.00113 -0.00220
Fe8 -0.00043 -0.00026 -0.00200
Fe9 0.00003 -0.00051 -0.00284
Fe10 -0.00001 -0.00019 0.00787
Fe11 -0.00007 -0.00025 -0.00330
Fe12 0.00020 0.00169 -0.00525
Cu1 0.00020 0.00665 -0.03434
Cu2 -0.00001 -0.00054 0.00082
Cu3 -0.00033 0.00000 -0.00080
Cu4 -0.00015 0.00086 -0.00192
Cu5 -0.00017 -0.00003 -0.00140
Cu6 0.00001 0.00374 -0.00134
Cu7 0.00024 0.00130 -0.00064
Cu8 -0.00006 0.00055 -0.00275
Cu9 0.00015 0.00561 0.00270
Cu10 -0.00025 -0.05120 0.09337
Cu11 -0.00005 -0.00961 -0.00780
Cu12 -0.00008 0.00784 -0.04605

Cu11 moved by 0.01500 0.00000 0.00000; energy -164871.574450
O1 0.00004 0.00017 0.00069
O2 0.00006 0.00076 -0.00082
O3 -0.00015 -0.00156 -0.00021
O4 0.00007 0.00087 0.00104
O5 0.00004 0.00072 -0.00155
O6 0.00005 -0.00079 0.00074
O7 0.00057 -0.00009 0.00090
O8 -0.00005 -0.00065 -0.00252
O9 0.00004 0.00144 0.00216
O10 -0.00011 -0.00061 -0.00133
O11 0.00023 -0.00184 -0.00143
O12 -0.00003 0.00170 0.00193
O13 -0.00004 -0.00050 -0.00028
O14 0.00044 -0.00083 0.00029
O15 0.00007 0.00046 0.00197
O16 -0.00024 0.00177 0.00148
O17 -0.00010 -0.00053 0.00218
O18 -0.00002 0.00136 -0.00098
O19 -0.00050 0.00035 0.00091
O20 0.00110 0.00182 0.00292
O21 -0.00001 0.00075 0.00105
O22 0.00016 0.00078 0.00102
O23 0.00085 0.00040 0.00276
O24 -0.00009 -0.00115 0.00146
Na1 -0.00005 0.00065 -0.00039
Na2 0.00003 -0.00275 -0.00076
Na3 -0.00016 -0.00098 -0.00011
Na4 0.00002 -0.00006 0.00103
Na5 -0.00003 -0.00041 0.00093
Na6 -0.00003 -0.00037 0.00050
Na7 0.00012 -0.00083 0.00044
Na8 -0.00005 0.00007 0.00078
Na9 -0.00017 -0.00073 -0.00098
Na10 0.00008 -0.00015 -0.00010
Na11 -0.00001 0.00028 0.00002
Na12 0.00127 -0.00129 -0.00086
Fe1 -0.00012 -0.00049 -0.00241
Fe2 0.00009 0.00224 0.00194
Fe3 -0.00009 0.00029 -0.00038
Fe4 -0.00023 0.00174 -0.00150
Fe5 0.00008 -0.00153 0.00207
Fe6 -0.00008 0.00163 0.00052
Fe7 0.00000 -0.00121 -0.00253
Fe8 -0.00031 -0.00024 -0.00118
Fe9 -0.00003 -0.00105 -0.00156
Fe10 -0.00004 0.00022 -0.00026
Fe11 -0.00014 -0.00087 -0.00318
Fe12 0.00022 -0.00175 -0.00084
Cu1 0.00031 -0.00218 0.00127
Cu2 -0.00001 -0.00023 0.00059
Cu3 -0.00037 0.00028 -0.00066
Cu4 0.00014 -0.00017 -0.00118
Cu5 -0.00033 -0.00032 0.00000
Cu6 0.00055 0.00306 -0.00179
Cu7 0.00077 0.00066 0.00082
Cu8 0.02914 0.00010 -0.00196
Cu9 0.03336 -0.00044 -0.00035
Cu10 -0.00030 0.00122 -0.00104
Cu11 -0.09704 -0.00077 -0.00034
Cu12 0.03109 0.00157 -0.00082

Cu11 moved by -0.01500 0.00000 0.00000; energy -164871.574452
O1 0.00004 0.00018 0.00070
O2 0.00005 0.00077 -0.00082
O3 -0.00015 -0.00157 -0.00021
O4 0.00006 0.00087 0.00105
O5 0.00004 0.00073 -0.00155
O6 0.00004 -0.00079 0.00074
O7 0.00054 -0.00009 0.00091
O8 -0.00004 -0.00066 -0.00252
O9 -0.00003 0.00144 0.00216
O10 -0.00010 -0.00060 -0.00132
O11 0.00020 -0.00184 -0.00143
O12 -0.00003 0.00171 0.00194
O13 -0.00001 -0.00049 -0.00029
O14 0.00045 -0.00083 0.00029
O15 0.00006 0.00046 0.00197
O16 0.00041 0.00178 0.00147
O17 -0.00003 -0.00052 0.00218
O18 -0.00007 0.00136 -0.00098
O19 0.00023 0.00033 0.00092
O20 -0.00085 0.00182 0.00290
O21 -0.00001 0.00075 0.00105
O22 0.00011 0.00080 0.00101
O23 -0.00082 0.00040 0.00275
O24 -0.00012 -0.00115 0.00145
Na1 -0.00005 0.00065 -0.00040
Na2 0.00002 -0.00274 -0.00077
Na3 -0.00015 -0.00098 -0.00011
Na4 0.00002 -0.00006 0.00103
Na5 -0.00004 -0.00041 0.00093
Na6 -0.00003 -0.00037 0.00050
Na7 0.00011 -0.00082 0.00044
Na8 -0.00005 0.00007 0.00078
Na9 -0.00005 -0.00073 -0.00098
Na10 0.00008 -0.00015 -0.00010
Na11 -0.00001 0.00028 0.00002
Na12 -0.00114 -0.00140 -0.00106
Fe1 -0.00012 -0.00049 -0.00242
Fe2 0.00011 0.00224 0.00194
Fe3 -0.00009 0.00029 -0.00038
Fe4 -0.00022 0.00174 -0.00151
Fe5 0.00008 -0.00153 0.00208
Fe6 -0.00008 0.00162 0.00051
Fe7 0.00002 -0.00121 -0.00252
Fe8 -0.00037 -0.00026 -0.00116
Fe9 0.00010 -0.00107 -0.00155
Fe10 0.00002 0.00021 -0.00027
Fe11 0.00000 -0.00088 -0.00319
Fe12 0.00020 -0.00177 -0.00085
Cu1 0.00000 -0.00218 0.00127
Cu2 0.00000 -0.00023 0.00059
Cu3 -0.00028 0.00027 -0.00066
Cu4 -0.00045 -0.00017 -0.00118
Cu5 0.00000 -0.00032 0.00000
Cu6 -0.00053 0.00307 -0.00179
Cu7 -0.00029 0.00067 0.00082
Cu8 -0.02923 0.00008 -0.00193
Cu9 -0.03326 -0.00041 -0.00058
Cu10 0.00021 0.00124 -0.00103
Cu11 0.09691 -0.00052 0.00011
Cu12 -0.03136 0.00142 -0.00085

Cu11 moved by -0.00146 0.01493 -0.00001; energy -164871.574290
O1 0.00004 0.00021 0.00096
O2 0.00005 0.00066 -0.00077
O3 -0.00014 -0.00151 -0.00014
O4 0.00006 0.00075 0.00125
O5 0.00004 0.00070 -0.00137
O6 0.00004 -0.00067 0.00062
O7 0.00055 -0.00017 0.00068
O8 -0.00004 -0.00070 -0.00236
O9 0.00000 0.00170 0.00250
O10 -0.00011 -0.00060 -0.00128
O11 0.00021 -0.00184 -0.00156
O12 -0.00003 0.00181 0.00247
O13 -0.00002 -0.00045 -0.00043
O14 0.00045 -0.00058 0.00010
O15 0.00005 0.00079 0.00146
O16 0.00011 0.00107 0.00113
O17 -0.00006 -0.00009 0.00164
O18 -0.00005 0.00139 -0.00046
O19 -0.00010 0.00143 0.00089
O20 0.00002 0.00732 0.00387
O21 -0.00001 0.00071 0.00119
O22 0.00015 0.00128 0.00096
O23 -0.00008 0.00566 0.00319
O24 -0.00010 -0.00124 0.00165
Na1 -0.00005 0.00049 -0.00043
Na2 0.00003 -0.00257 -0.00070
Na3 -0.00016 -0.00098 0.00025
Na4 0.00002 -0.00012 0.00097
Na5 -0.00004 -0.00045 0.00087
Na6 -0.00003 -0.00037 0.00045
Na7 0.00011 -0.00088 0.00026
Na8 -0.00005 0.00003 0.00069
Na9 -0.00010 -0.00057 -0.00129
Na10 0.00008 -0.00033 -0.00010
Na11 -0.00001 0.00002 0.00007
Na12 0.00000 -0.00004 -0.00012
Fe1 -0.00012 -0.00050 -0.00290
Fe2 0.00010 0.00240 0.00192
Fe3 -0.00009 0.00037 -0.00068
Fe4 -0.00022 0.00147 -0.00102
Fe5 0.00008 -0.00147 0.00180
Fe6 -0.00008 0.00164 0.00062
Fe7 0.00001 -0.00097 -0.00269
Fe8 -0.00035 -0.00060 -0.00078
Fe9 0.00004 -0.00054 -0.00006
Fe10 -0.00001 0.00086 -0.00046
Fe11 -0.00006 -0.00136 -0.00351
Fe12 0.00021 -0.00125 -0.00189
Cu1 0.00014 -0.00190 0.00146
Cu2 -0.00001 -0.00019 0.00044
Cu3 -0.00032 0.00047 -0.00064
Cu4 -0.00018 -0.00034 -0.00099
Cu5 -0.00015 -0.00048 -0.00004
Cu6 -0.00004 0.00407 -0.00216
Cu7 0.00019 0.00004 -0.00030
Cu8 -0.00265 0.04856 0.00632
Cu9 -0.00316 -0.00292 -0.01328
Cu10 -0.00002 0.00693 0.00940
Cu11 0.00922 -0.12075 -0.00951
Cu12 -0.00329 0.05466 0.00196

Cu11 moved by 0.00146 -0.01493 0.00001; energy -164871.574267
O1 0.00004 0.00014 0.00044
O2 0.00005 0.00086 -0.00090
O3 -0.00015 -0.00162 -0.00028
O4 0.00007 0.00099 0.00084
O5 0.00004 0.00074 -0.00173
O6 0.00004 -0.00090 0.00086
O7 0.00056 0.00001 0.00115
O8 -0.00004 -0.00063 -0.00267
O9 0.00001 0.00117 0.00183
O10 -0.00011 -0.00060 -0.00137
O11 0.00021 -0.00183 -0.00130
O12 -0.00003 0.00161 0.00141
O13 -0.00003 -0.00054 -0.00015
O14 0.00045 -0.00109 0.00050
O15 0.00008 0.00013 0.00251
O16 0.00005 0.00243 0.00183
O17 -0.00007 -0.00096 0.00272
O18 -0.00005 0.00132 -0.00152
O19 -0.00017 -0.00075 0.00092
O20 0.00024 -0.00368 0.00192
O21 -0.00001 0.00079 0.00091
O22 0.00013 0.00028 0.00108
O23 0.00011 -0.00488 0.00231
O24 -0.00010 -0.00104 0.00126
Na1 -0.00005 0.00082 -0.00036
Na2 0.00003 -0.00292 -0.00085
Na3 -0.00016 -0.00097 -0.00048
Na4 0.00002 0.00000 0.00109
Na5 -0.00004 -0.00037 0.00098
Na6 -0.00003 -0.00037 0.00056
Na7 0.00011 -0.00077 0.00064
Na8 -0.00005 0.00012 0.00086
Na9 -0.00011 -0.00083 -0.00072
Na10 0.00008 0.00004 -0.00009
Na11 -0.00001 0.00053 -0.00002
Na12 0.00013 -0.00263 -0.00177
Fe1 -0.00012 -0.00048 -0.00195
Fe2 0.00010 0.00207 0.00199
Fe3 -0.00009 0.00022 -0.00009
Fe4 -0.00023 0.00202 -0.00202
Fe5 0.00008 -0.00158 0.00236
Fe6 -0.00008 0.00160 0.00041
Fe7 0.00001 -0.00144 -0.00238
Fe8 -0.00033 0.00010 -0.00159
Fe9 0.00003 -0.00158 -0.00304
Fe10 -0.00001 -0.00043 -0.00004
Fe11 -0.00007 -0.00039 -0.00287
Fe12 0.00020 -0.00223 0.00022
Cu1 0.00017 -0.00248 0.00106
Cu2 -0.00001 -0.00028 0.00073
Cu3 -0.00033 0.00006 -0.00067
Cu4 -0.00013 -0.00001 -0.00135
Cu5 -0.00018 -0.00016 0.00004
Cu6 0.00007 0.00195 -0.00137
Cu7 0.00029 0.00133 0.00189
Cu8 0.00296 -0.04917 -0.01024
Cu9 0.00336 0.00281 0.01018
Cu10 -0.00005 -0.00424 -0.01092
Cu11 -0.00945 0.11863 0.01075
Cu12 0.00262 -0.05094 -0.00340

Cu11 moved by -0.00005 -0.00381 0.01451; energy -164871.574738
O1 0.00004 0.00029 0.00122
O2 0.00005 0.00097 -0.00049
O3 -0.00015 -0.00223 -0.00031
O4 0.00007 0.00062 0.00115
O5 0.00004 0.00072 -0.00132
O6 0.00004 -0.00065 0.00092
O7 0.00055 -0.00014 0.00115
O8 -0.00004 -0.00071 -0.00225
O9 0.00000 0.00175 0.00222
O10 -0.00011 -0.00050 -0.00127
O11 0.00021 -0.00166 -0.00089
O12 -0.00003 0.00259 0.00330
O13 -0.00002 -0.00055 -0.00056
O14 0.00045 -0.00070 0.00038
O15 0.00007 0.00065 0.00225
O16 0.00008 0.00142 0.00192
O17 -0.00006 -0.00022 0.00181
O18 -0.00005 0.00156 -0.00152
O19 -0.00013 0.00173 0.00252
O20 0.00011 0.00391 0.00305
O21 -0.00001 0.00074 0.00115
O22 0.00014 0.00065 0.00098
O23 0.00002 -0.00282 0.00209
O24 -0.00010 -0.00138 0.00152
Na1 -0.00005 0.00048 -0.00048
Na2 0.00003 -0.00235 -0.00101
Na3 -0.00016 -0.00129 0.00008
Na4 0.00002 -0.00017 0.00091
Na5 -0.00004 -0.00048 0.00076
Na6 -0.00003 -0.00045 0.00042
Na7 0.00011 -0.00043 0.00027
Na8 -0.00005 0.00001 0.00081
Na9 -0.00010 -0.00008 -0.00091
Na10 0.00008 -0.00019 0.00000
Na11 -0.00001 0.00015 0.00002
Na12 0.00015 -0.00041 0.00182
Fe1 -0.00012 -0.00074 -0.00332
Fe2 0.00010 0.00201 0.00173
Fe3 -0.00009 0.00040 -0.00082
Fe4 -0.00022 0.00170 -0.00161
Fe5 0.00008 -0.00146 0.00178
Fe6 -0.00008 0.00153 0.00017
Fe7 0.00001 -0.00093 -0.00254
Fe8 -0.00034 -0.00011 -0.00140
Fe9 0.00003 -0.00119 -0.00028
Fe10 -0.00001 -0.00034 -0.00076
Fe11 -0.00007 -0.00184 -0.00306
Fe12 0.00020 -0.00196 0.00032
Cu1 0.00017 -0.00246 0.00227
Cu2 -0.00001 -0.00014 -0.00014
Cu3 -0.00033 0.00083 -0.00107
Cu4 -0.00015 -0.00002 -0.00200
Cu5 -0.00016 -0.00046 -0.00067
Cu6 0.00001 0.00345 -0.00287
Cu7 0.00024 0.00060 0.00359
Cu8 -0.00015 -0.01193 -0.00423
Cu9 0.00005 -0.01225 0.05187
Cu10 -0.00006 0.00899 0.00750
Cu11 0.00009 0.01989 -0.06430
Cu12 -0.00024 -0.00442 -0.00173

Cu11 moved by 0.00005 0.00381 -0.01451; energy -164871.574622
O1 0.00004 0.00006 0.00016
O2 0.00005 0.00056 -0.00115
O3 -0.00014 -0.00089 -0.00011
O4 0.00006 0.00112 0.00093
O5 0.00004 0.00073 -0.00178
O6 0.00004 -0.00093 0.00055
O7 0.00056 -0.00003 0.00068
O8 -0.00004 -0.00061 -0.00278
O9 0.00000 0.00112 0.00210
O10 -0.00011 -0.00071 -0.00138
O11 0.00022 -0.00200 -0.00196
O12 -0.00003 0.00081 0.00054
O13 -0.00002 -0.00044 -0.00001
O14 0.00044 -0.00097 0.00020
O15 0.00006 0.00026 0.00169
O16 0.00008 0.00214 0.00109
O17 -0.00006 -0.00084 0.00256
O18 -0.00005 0.00116 -0.00045
O19 -0.00014 -0.00109 -0.00066
O20 0.00014 -0.00024 0.00278
O21 -0.00001 0.00076 0.00095
O22 0.00014 0.00092 0.00106
O23 0.00002 0.00357 0.00343
O24 -0.00010 -0.00091 0.00139
Na1 -0.00005 0.00083 -0.00031
Na2 0.00003 -0.00315 -0.00051
Na3 -0.00016 -0.00066 -0.00030
Na4 0.00002 0.00006 0.00115
Na5 -0.00004 -0.00034 0.00109
Na6 -0.00003 -0.00030 0.00059
Na7 0.00011 -0.00123 0.00062
Na8 -0.00005 0.00013 0.00075
Na9 -0.00011 -0.00133 -0.00109
Na10 0.00008 -0.00011 -0.00019
Na11 -0.00001 0.00041 0.00002
Na12 -0.00003 -0.00233 -0.00381
Fe1 -0.00012 -0.00024 -0.00149
Fe2 0.00010 0.00247 0.00216
Fe3 -0.00009 0.00018 0.00007
Fe4 -0.00023 0.00180 -0.00141
Fe5 0.00008 -0.00160 0.00239
Fe6 -0.00008 0.00172 0.00086
Fe7 0.00001 -0.00149 -0.00251
Fe8 -0.00033 -0.00040 -0.00094
Fe9 0.00004 -0.00090 -0.00286
Fe10 -0.00001 0.00077 0.00024
Fe11 -0.00007 0.00012 -0.00330
Fe12 0.00021 -0.00157 -0.00201
Cu1 0.00014 -0.00189 0.00028
Cu2 -0.00001 -0.00035 0.00133
Cu3 -0.00032 -0.00026 -0.00025
Cu4 -0.00016 -0.00034 -0.00036
Cu5 -0.00017 -0.00020 0.00066
Cu6 0.00001 0.00258 -0.00073
Cu7 0.00024 0.00072 -0.00197
Cu8 0.00006 0.01434 0.00031
Cu9 0.00005 0.01137 -0.05221
Cu10 -0.00003 -0.00600 -0.00907
Cu11 -0.00020 -0.02135 0.06315
Cu12 -0.00003 0.00498 -0.00007

Cu12 moved by 0.01500 0.00000 0.00000; energy -164871.574638
O1 0.00004 0.00017 0.00069
O2 0.00007 0.00075 -0.00083
O3 -0.00043 -0.00157 -0.00022
O4 0.00007 0.00087 0.00104
O5 0.00004 0.00072 -0.00155
O6 0.00004 -0.00079 0.00073
O7 0.00057 -0.00010 0.00089
O8 -0.00004 -0.00065 -0.00252
O9 0.00002 0.00144 0.00216
O10 -0.00010 -0.00060 -0.00133
O11 0.00019 -0.00184 -0.00143
O12 -0.00003 0.00170 0.00193
O13 -0.00002 -0.00048 -0.00028
O14 0.00040 -0.00080 0.00030
O15 0.00008 0.00045 0.00196
O16 -0.00035 0.00181 0.00150
O17 -0.00006 -0.00051 0.00219
O18 0.00020 0.00135 -0.00093
O19 -0.00290 0.00026 0.00090
O20 0.00008 0.00183 0.00291
O21 0.00000 0.00075 0.00106
O22 0.00071 0.00093 0.00105
O23 0.00605 0.00008 0.00286
O24 -0.00008 -0.00115 0.00146
Na1 -0.00005 0.00065 -0.00039
Na2 0.00003 -0.00275 -0.00076
Na3 -0.00016 -0.00098 -0.00010
Na4 0.00002 -0.00006 0.00103
Na5 -0.00003 -0.00041 0.00093
Na6 -0.00003 -0.00037 0.00050
Na7 0.00014 -0.00083 0.00044
Na8 -0.00005 0.00007 0.00077
Na9 0.00653 -0.00069 -0.00108
Na10 0.00009 -0.00016 -0.00011
Na11 -0.00001 0.00027 0.00003
Na12 0.00015 -0.00133 -0.00092
Fe1 -0.00013 -0.00049 -0.00241
Fe2 0.00009 0.00223 0.00196
Fe3 -0.00009 0.00029 -0.00037
Fe4 -0.00022 0.00174 -0.00148
Fe5 0.00008 -0.00153 0.00207
Fe6 -0.00008 0.00162 0.00052
Fe7 0.00000 -0.00122 -0.00253
Fe8 0.00001 -0.00044 -0.00108
Fe9 -0.00003 -0.00107 -0.00158
Fe10 0.00034 0.00025 -0.00028
Fe11 -0.00009 -0.00087 -0.00318
Fe12 0.00167 -0.00172 -0.00100
Cu1 0.00120 -0.00218 0.00129
Cu2 -0.00004 -0.00023 0.00059
Cu3 -0.00035 0.00027 -0.00066
Cu4 -0.00004 -0.00017 -0.00120
Cu5 -0.00020 -0.00032 0.00000
Cu6 0.00147 0.00309 -0.00183
Cu7 0.00025 0.00068 0.00082
Cu8 0.00107 0.00107 -0.00190
Cu9 0.00179 -0.00022 -0.00145
Cu10 0.02315 0.00103 -0.00019
Cu11 0.03116 -0.00186 0.00088
Cu12 -0.07215 0.00201 -0.00172

Cu12 moved by -0.01500 0.00000 0.00000; energy -164871.574641
O1 0.00004 0.00017 0.00069
O2 0.00004 0.00076 -0.00084
O3 0.00014 -0.00157 -0.00023
O4 0.00006 0.00087 0.00104
O5 0.00004 0.00072 -0.00155
O6 0.00004 -0.00078 0.00073
O7 0.00054 -0.00009 0.00090
O8 -0.00004 -0.00066 -0.00252
O9 -0.00002 0.00144 0.00216
O10 -0.00011 -0.00060 -0.00133
O11 0.00024 -0.00184 -0.00144
O12 -0.00003 0.00170 0.00193
O13 -0.00003 -0.00049 -0.00029
O14 0.00049 -0.00085 0.00026
O15 0.00005 0.00048 0.00195
O16 0.00052 0.00179 0.00148
O17 -0.00007 -0.00053 0.00219
O18 -0.00029 0.00137 -0.00095
O19 0.00263 0.00030 0.00092
O20 0.00017 0.00183 0.00292
O21 -0.00001 0.00075 0.00105
O22 -0.00043 0.00071 0.00099
O23 -0.00602 0.00030 0.00284
O24 -0.00012 -0.00115 0.00145
Na1 -0.00005 0.00065 -0.00040
Na2 0.00003 -0.00274 -0.00076
Na3 -0.00016 -0.00098 -0.00011
Na4 0.00002 -0.00006 0.00103
Na5 -0.00004 -0.00041 0.00093
Na6 -0.00003 -0.00037 0.00050
Na7 0.00009 -0.00082 0.00044
Na8 -0.00005 0.00007 0.00077
Na9 -0.00675 -0.00066 -0.00112
Na10 0.00007 -0.00015 -0.00009
Na11 -0.00001 0.00028 0.00002
Na12 -0.00002 -0.00132 -0.00093
Fe1 -0.00012 -0.00049 -0.00242
Fe2 0.00010 0.00223 0.00196
Fe3 -0.00009 0.00029 -0.00037
Fe4 -0.00023 0.00173 -0.00149
Fe5 0.00008 -0.00153 0.00208
Fe6 -0.00008 0.00162 0.00053
Fe7 0.00001 -0.00121 -0.00252
Fe8 -0.00069 -0.00011 -0.00120
Fe9 0.00010 -0.00106 -0.00157
Fe10 -0.00036 0.00023 -0.00027
Fe11 -0.00005 -0.00087 -0.00320
Fe12 -0.00126 -0.00176 -0.00088
Cu1 -0.00090 -0.00218 0.00128
Cu2 0.00003 -0.00023 0.00059
Cu3 -0.00030 0.00026 -0.00065
Cu4 -0.00027 -0.00017 -0.00118
Cu5 -0.00013 -0.00032 0.00000
Cu6 -0.00145 0.00308 -0.00181
Cu7 0.00023 0.00067 0.00082
Cu8 -0.00115 0.00108 -0.00191
Cu9 -0.00168 -0.00021 -0.00146
Cu10 -0.02324 0.00105 -0.00026
Cu11 -0.03129 -0.00204 0.00083
Cu12 0.07188 0.00181 -0.00143

Cu12 moved by -0.00146 0.01493 -0.00001; energy -164871.574040
O1 0.00004 -0.00047 0.00013
O2 0.00005 0.00093 -0.00517
O3 -0.00012 0.00295 -0.00231
O4 0.00006 0.00028 0.00034
O5 0.00004 0.00003 -0.00226
O6 0.00004 -0.00133 0.00204
O7 0.00056 0.00133 0.00414
O8 -0.00004 -0.00128 -0.00299
O9 0.00000 0.00009 0.00175
O10 -0.00011 -0.00023 -0.00200
O11 0.00021 0.00013 -0.00119
O12 -0.00003 0.00047 0.00124
O13 -0.00003 -0.00352 -0.00052
O14 0.00063 -0.00258 0.00322
O15 0.00050 0.00033 0.00859
O16 0.00012 -0.00052 0.00138
O17 -0.00007 -0.00328 0.00214
O18 -0.00011 -0.00191 -0.00800
O19 0.00012 0.01054 -0.00459
O20 0.00012 -0.00083 0.00220
O21 -0.00001 -0.00095 0.00034
O22 0.00003 -0.00628 0.00348
O23 -0.00078 0.07369 -0.02811
O24 -0.00011 -0.00234 0.00140
Na1 -0.00005 0.00168 -0.00050
Na2 0.00003 -0.00213 -0.00003
Na3 -0.00016 -0.00277 -0.00164
Na4 0.00002 0.00045 0.00128
Na5 -0.00004 -0.00021 0.00107
Na6 -0.00003 0.00038 0.00138
Na7 0.00011 -0.00031 0.00025
Na8 -0.00005 0.00216 0.00218
Na9 -0.00076 -0.00636 -0.01180
Na10 0.00009 0.00301 0.00053
Na11 -0.00002 0.00269 -0.00057
Na12 0.00005 -0.00146 -0.00111
Fe1 -0.00012 0.00040 -0.00159
Fe2 0.00010 -0.00005 0.00454
Fe3 -0.00009 0.00085 0.00054
Fe4 -0.00018 0.00340 -0.00671
Fe5 0.00008 -0.00044 0.00281
Fe6 -0.00008 0.00087 -0.00065
Fe7 0.00001 0.00113 -0.00260
Fe8 -0.00081 0.00504 -0.00948
Fe9 0.00005 0.00175 -0.00188
Fe10 -0.00004 0.00063 0.01261
Fe11 -0.00006 0.00103 -0.00274
Fe12 0.00002 0.02479 0.01010
Cu1 0.00005 -0.00361 -0.00013
Cu2 0.00000 -0.00019 0.00046
Cu3 -0.00033 -0.00045 -0.00172
Cu4 -0.00017 -0.00027 -0.00106
Cu5 -0.00016 -0.00187 -0.00054
Cu6 -0.00014 0.00434 -0.00169
Cu7 0.00024 0.00029 0.00102
Cu8 -0.00015 0.00476 -0.00168
Cu9 -0.00011 0.00288 -0.00311
Cu10 -0.00227 -0.01118 -0.01175
Cu11 -0.00284 0.05046 0.00975
Cu12 0.00671 -0.14697 0.03934

Cu12 moved by 0.00146 -0.01493 0.00001; energy -164871.574140
O1 0.00004 0.00082 0.00127
O2 0.00005 0.00060 0.00355
O3 -0.00017 -0.00611 0.00189
O4 0.00007 0.00147 0.00176
O5 0.00004 0.00142 -0.00082
O6 0.00005 -0.00024 -0.00058
O7 0.00055 -0.00151 -0.00233
O8 -0.00004 -0.00004 -0.00203
O9 0.00001 0.00279 0.00257
O10 -0.00011 -0.00098 -0.00064
O11 0.00022 -0.00381 -0.00166
O12 -0.00003 0.00295 0.00262
O13 -0.00002 0.00255 -0.00005
O14 0.00026 0.00091 -0.00265
O15 -0.00037 0.00056 -0.00466
O16 0.00005 0.00412 0.00158
O17 -0.00006 0.00224 0.00222
O18 0.00002 0.00463 0.00607
O19 -0.00038 -0.00982 0.00669
O20 0.00013 0.00450 0.00363
O21 0.00000 0.00246 0.00177
O22 0.00024 0.00792 -0.00149
O23 0.00090 -0.06614 0.03004
O24 -0.00010 0.00004 0.00151
Na1 -0.00004 -0.00037 -0.00029
Na2 0.00003 -0.00337 -0.00152
Na3 -0.00015 0.00083 0.00143
Na4 0.00002 -0.00057 0.00078
Na5 -0.00004 -0.00061 0.00078
Na6 -0.00003 -0.00113 -0.00038
Na7 0.00012 -0.00134 0.00064
Na8 -0.00005 -0.00203 -0.00064
Na9 0.00053 0.00482 0.00993
Na10 0.00006 -0.00332 -0.00073
Na11 -0.00001 -0.00215 0.00062
Na12 0.00007 -0.00121 -0.00073
Fe1 -0.00013 -0.00139 -0.00325
Fe2 0.00009 0.00454 -0.00066
Fe3 -0.00009 -0.00027 -0.00131
Fe4 -0.00028 0.00009 0.00371
Fe5 0.00008 -0.00263 0.00134
Fe6 -0.00008 0.00238 0.00168
Fe7 0.00000 -0.00355 -0.00244
Fe8 0.00014 -0.00554 0.00720
Fe9 0.00002 -0.00388 -0.00125
Fe10 0.00002 -0.00015 -0.01312
Fe11 -0.00008 -0.00278 -0.00362
Fe12 0.00038 -0.02805 -0.01186
Cu1 0.00026 -0.00074 0.00268
Cu2 -0.00001 -0.00029 0.00072
Cu3 -0.00031 0.00101 0.00041
Cu4 -0.00015 -0.00007 -0.00130
Cu5 -0.00017 0.00123 0.00053
Cu6 0.00016 0.00178 -0.00189
Cu7 0.00024 0.00103 0.00055
Cu8 0.00007 -0.00257 -0.00214
Cu9 0.00021 -0.00355 0.00044
Cu10 0.00227 0.01389 0.00956
Cu11 0.00311 -0.05515 -0.00830
Cu12 -0.00753 0.14380 -0.03768

Cu12 moved by -0.00005 -0.00381 0.01451; energy -164871.574349
O1 0.00004 0.00031 0.00036
O2 0.00005 -0.00073 -0.00149
O3 -0.00014 -0.00140 -0.00081
O4 0.00007 0.00140 0.00098
O5 0.00004 0.00061 -0.00149
O6 0.00005 -0.00061 -0.00048
O7 0.00056 -0.00021 -0.00056
O8 -0.00004 -0.00049 -0.00225
O9 0.00000 0.00183 0.00180
O10 -0.00011 -0.00076 -0.00206
O11 0.00022 -0.00216 -0.00224
O12 -0.00003 0.00194 0.00141
O13 -0.00002 0.00012 0.00040
O14 0.00038 -0.00018 -0.00137
O15 -0.00017 0.00046 -0.00143
O16 0.00008 0.00154 0.00122
O17 -0.00006 0.00025 0.00213
O18 -0.00001 0.00093 0.00542
O19 -0.00012 -0.00045 0.00152
O20 0.00013 0.00162 0.00247
O21 -0.00001 0.00071 0.00160
O22 0.00028 0.00465 0.00065
O23 0.00014 -0.03931 0.02753
O24 -0.00010 -0.00083 0.00197
Na1 -0.00005 0.00043 -0.00008
Na2 0.00003 -0.00324 -0.00065
Na3 -0.00015 -0.00005 0.00075
Na4 0.00002 0.00000 0.00126
Na5 -0.00004 -0.00089 0.00069
Na6 -0.00003 -0.00006 0.00050
Na7 0.00011 -0.00124 0.00026
Na8 -0.00005 0.00005 0.00000
Na9 -0.00012 -0.00366 0.01961
Na10 0.00007 -0.00113 -0.00069
Na11 -0.00001 -0.00056 0.00041
Na12 0.00006 -0.00264 -0.00126
Fe1 -0.00012 -0.00089 -0.00176
Fe2 0.00010 0.00270 0.00310
Fe3 -0.00009 0.00011 -0.00035
Fe4 -0.00026 0.00099 0.00144
Fe5 0.00008 -0.00154 0.00156
Fe6 -0.00008 0.00177 0.00214
Fe7 0.00001 -0.00151 -0.00355
Fe8 -0.00022 -0.00308 0.00356
Fe9 0.00004 -0.00177 -0.00189
Fe10 -0.00002 0.00665 0.00133
Fe11 -0.00007 -0.00137 -0.00270
Fe12 0.00021 -0.00837 -0.01785
Cu1 0.00015 -0.00198 0.00276
Cu2 -0.00001 -0.00049 0.00025
Cu3 -0.00034 0.00153 -0.00016
Cu4 -0.00016 -0.00001 -0.00104
Cu5 -0.00017 -0.00074 -0.00007
Cu6 0.00001 0.00260 -0.00110
Cu7 0.00024 -0.00115 0.00126
Cu8 -0.00005 0.00048 -0.00208
Cu9 0.00006 -0.00011 -0.00075
Cu10 -0.00008 -0.01194 0.04264
Cu11 -0.00017 -0.01165 -0.00155
Cu12 -0.00005 0.07351 -0.08116

Cu12 moved by 0.00005 0.00381 -0.01451; energy -164871.574575
O1 0.00004 0.00004 0.00104
O2 0.00006 0.00226 -0.00016
O3 -0.00015 -0.00173 0.00038
O4 0.00006 0.00035 0.00111
O5 0.00004 0.00085 -0.00161
O6 0.00004 -0.00096 0.00195
O7 0.00055 0.00000 0.00235
O8 -0.00004 -0.00083 -0.00278
O9 0.00000 0.00105 0.00252
O10 -0.00011 -0.00044 -0.00060
O11 0.00021 -0.00151 -0.00061
O12 -0.00003 0.00148 0.00246
O13 -0.00002 -0.00109 -0.00098
O14 0.00051 -0.00148 0.00193
O15 0.00030 0.00046 0.00534
O16 0.00008 0.00205 0.00176
O17 -0.00006 -0.00128 0.00224
O18 -0.00008 0.00179 -0.00731
O19 -0.00015 0.00101 0.00031
O20 0.00013 0.00203 0.00336
O21 -0.00001 0.00079 0.00051
O22 0.00000 -0.00301 0.00137
O23 -0.00012 0.04314 -0.02275
O24 -0.00010 -0.00147 0.00094
Na1 -0.00005 0.00087 -0.00071
Na2 0.00003 -0.00226 -0.00089
Na3 -0.00016 -0.00190 -0.00095
Na4 0.00002 -0.00012 0.00080
Na5 -0.00004 0.00007 0.00116
Na6 -0.00003 -0.00069 0.00050
Na7 0.00011 -0.00041 0.00062
Na8 -0.00005 0.00009 0.00154
Na9 -0.00009 0.00247 -0.02216
Na10 0.00009 0.00082 0.00048
Na11 -0.00001 0.00110 -0.00036
Na12 0.00006 -0.00001 -0.00057
Fe1 -0.00012 -0.00010 -0.00308
Fe2 0.00010 0.00178 0.00079
Fe3 -0.00009 0.00048 -0.00042
Fe4 -0.00019 0.00249 -0.00441
Fe5 0.00008 -0.00153 0.00259
Fe6 -0.00008 0.00148 -0.00111
Fe7 0.00001 -0.00092 -0.00150
Fe8 -0.00045 0.00255 -0.00584
Fe9 0.00003 -0.00034 -0.00124
Fe10 -0.00001 -0.00615 -0.00185
Fe11 -0.00007 -0.00037 -0.00366
Fe12 0.00020 0.00472 0.01605
Cu1 0.00015 -0.00239 -0.00021
Cu2 -0.00001 0.00000 0.00093
Cu3 -0.00031 -0.00096 -0.00117
Cu4 -0.00016 -0.00033 -0.00134
Cu5 -0.00016 0.00009 0.00006
Cu6 0.00002 0.00355 -0.00252
Cu7 0.00024 0.00249 0.00034
Cu8 -0.00004 0.00174 -0.00173
Cu9 0.00005 -0.00053 -0.00201
Cu10 -0.00001 0.01391 -0.04221
Cu11 0.00004 0.01009 0.00335
Cu12 -0.00020 -0.07528 0.07806
```

The force constants are Φ(iα, jβ) = −ΔF(jβ)/Δu(iα), with the forces at rest taken off. In the first cell the force on O1 changes by -0.11455 eV/Å along its shift, so its spring that way is 0.11455/0.015 = 7.637 eV/Å² from this one sense. The two senses are averaged, and symmetry supplies the other atoms.

An exact Φ is symmetric, and each row sums to zero over the atoms, since moving the whole crystal costs nothing. The raw one is asymmetric by 0.00019 eV/Å² in root mean square and 0.0061 at most, and its sums miss zero by up to 0.0027. Both faults were taken out. That repair, weighted by the masses and applied to a mode's eigenvector, measures the mode's noise, which is taken as no less than the root-mean-square asymmetry divided by the mode's mean mass, weighted by the squared displacements. For the lowest mode its size is 1.97e-05 eV/Å²/amu, which is worth 521.47 × √1.97e-05 = 2.3 cm⁻¹. A mode whose frequency is under its own noise can't be told from zero.

Each site's own block of Φ gives the springs that hold it when all other atoms stand still, and the frequencies at which it would rattle alone:

| Site | Atoms | Principal springs (eV/Å²) | Lone frequencies (cm⁻¹) |
| --- | --- | --- | --- |
| O1 | 1 | 7.63 11.49 12.76 | 360 442 466 |
| O2 | 1 | 6.97 12.13 13.50 | 344 454 479 |
| O3 | 1 | 7.84 11.10 18.51 | 365 434 561 |
| O4 | 1 | 6.62 9.88 11.63 | 335 410 445 |
| O5 | 1 | 7.72 12.20 12.67 | 362 455 464 |
| O6 | 1 | 8.27 8.90 13.83 | 375 389 485 |
| O7 | 1 | 5.49 11.54 16.17 | 306 443 524 |
| O8 | 1 | 7.74 10.90 12.43 | 363 430 460 |
| O9 | 1 | 7.73 10.91 12.77 | 362 431 466 |
| O10 | 1 | 7.33 12.10 13.09 | 353 453 472 |
| O11 | 1 | 7.13 11.64 18.46 | 348 445 560 |
| O12 | 1 | 6.52 8.34 11.87 | 333 376 449 |
| O13 | 1 | 6.68 11.73 12.65 | 337 447 464 |
| O14 | 1 | 7.69 9.70 13.20 | 362 406 474 |
| O15 | 1 | 6.08 10.37 10.57 | 321 420 424 |
| O16 | 1 | 7.23 10.93 16.57 | 350 431 531 |
| O17 | 1 | 6.89 10.99 12.04 | 342 432 452 |
| O18 | 1 | 6.93 11.62 13.82 | 343 444 485 |
| O19 | 1 | 7.71 10.03 16.27 | 362 413 526 |
| O20 | 1 | 6.92 8.88 16.59 | 343 389 531 |
| O21 | 1 | 7.51 11.73 13.17 | 357 447 473 |
| O22 | 1 | 6.82 10.31 13.86 | 340 419 485 |
| O23 | 1 | 6.11 8.84 12.20 | 322 388 455 |
| O24 | 1 | 9.35 12.43 13.51 | 399 460 479 |
| Na1 | 1 | 2.96 4.63 6.23 | 187 234 271 |
| Na2 | 1 | 2.11 2.69 3.78 | 158 178 211 |
| Na3 | 1 | 2.11 3.75 4.47 | 158 211 230 |
| Na4 | 1 | 3.15 5.10 6.75 | 193 246 283 |
| Na5 | 1 | 2.91 3.47 5.35 | 185 203 252 |
| Na6 | 1 | 3.10 5.45 7.74 | 191 254 303 |
| Na7 | 1 | 2.60 2.76 6.40 | 175 181 275 |
| Na8 | 1 | 3.03 5.20 6.89 | 189 248 285 |
| Na9 | 1 | 2.39 3.20 4.48 | 168 195 230 |
| Na10 | 1 | 3.16 4.52 6.05 | 193 231 267 |
| Na11 | 1 | 2.87 3.13 5.77 | 184 192 261 |
| Na12 | 1 | 1.45 2.89 4.54 | 131 185 232 |
| Fe1 | 1 | 7.69 14.46 21.09 | 194 265 320 |
| Fe2 | 1 | 8.96 15.88 22.19 | 209 278 329 |
| Fe3 | 1 | 7.49 15.56 21.54 | 191 275 324 |
| Fe4 | 1 | 8.50 14.48 19.63 | 203 266 309 |
| Fe5 | 1 | 7.52 16.30 22.83 | 191 282 333 |
| Fe6 | 1 | 9.18 15.41 21.14 | 211 274 321 |
| Fe7 | 1 | 7.94 14.76 22.86 | 197 268 334 |
| Fe8 | 1 | 7.33 8.42 14.89 | 189 202 269 |
| Fe9 | 1 | 8.79 13.41 20.76 | 207 256 318 |
| Fe10 | 1 | 8.93 15.61 21.84 | 209 276 326 |
| Fe11 | 1 | 9.28 13.10 20.84 | 213 253 319 |
| Fe12 | 1 | 6.37 16.58 19.97 | 176 284 312 |
| Cu1 | 1 | 5.88 6.17 14.33 | 159 162 248 |
| Cu2 | 1 | 4.01 5.89 6.81 | 131 159 171 |
| Cu3 | 1 | 4.66 4.93 13.05 | 141 145 236 |
| Cu4 | 1 | 6.94 7.49 7.58 | 172 179 180 |
| Cu5 | 1 | 6.14 6.30 14.20 | 162 164 246 |
| Cu6 | 1 | 3.93 4.98 11.97 | 130 146 226 |
| Cu7 | 1 | 6.53 6.83 8.22 | 167 171 188 |
| Cu8 | 1 | 4.27 5.91 12.65 | 135 159 233 |
| Cu9 | 1 | 7.74 8.18 10.00 | 182 187 207 |
| Cu10 | 1 | 5.30 6.37 12.28 | 151 165 229 |
| Cu11 | 1 | 4.44 6.46 8.15 | 138 166 187 |
| Cu12 | 1 | 3.71 4.80 10.83 | 126 143 215 |

### The modes

Dividing Φ by the square roots of the two masses gives the dynamical matrix, whose eigenvalues are the squared frequencies. Three are the crystal's rigid translations, which leaves 177 optical modes. The matrix was first split by the point group's representations, so that each mode has a label however close two frequencies lie. By symmetry the optical modes are 177A, allowed in both Raman and infrared spectra.

For the highest mode the eigenvalue is 1.4947 eV/Å²/amu, and 521.47 × √1.4947 = 637.5 cm⁻¹. The number of atoms that take part is the inverse of the sum of the squares of their shares of the kinetic energy.

| Mode | cm⁻¹ | THz | Symmetry | Allowed in | Atoms taking part | Kinetic energy and motion |
| --- | --- | --- | --- | --- | --- | --- |
| 1 | 38.3 | 1.15 | A | Raman and infrared | 26.4 | Cu 62%, Fe 19% |
| 2 | 42.1 | 1.26 | A | Raman and infrared | 17.7 | Cu 62%, Fe 19% |
| 3 | 44.6 | 1.34 | A | Raman and infrared | 16.0 | Cu 81% |
| 4 | 56.2 | 1.68 | A | Raman and infrared | 33.0 | Cu 37%, Fe 35%, O 19% |
| 5 | 56.4 | 1.69 | A | Raman and infrared | 12.0 | Cu 80% |
| 6 | 63.2 | 1.89 | A | Raman and infrared | 32.0 | Fe 46%, O 22%, Cu 18% |
| 7 | 70.1 | 2.10 | A | Raman and infrared | 28.9 | Cu 51%, Fe 25% |
| 8 | 73.6 | 2.21 | A | Raman and infrared | 20.6 | Cu 55%, Fe 26% |
| 9 | 79.4 | 2.38 | A | Raman and infrared | 12.2 | Cu 66%, Fe 16% |
| 10 | 86.1 | 2.58 | A | Raman and infrared | 17.4 | Cu 62%, Fe 21% |
| 11 | 87.4 | 2.62 | A | Raman and infrared | 21.6 | Fe 45%, Na 31%, O 21% |
| 12 | 93.8 | 2.81 | A | Raman and infrared | 23.0 | Fe 46%, Na 23%, O 21% |
| 13 | 94.9 | 2.84 | A | Raman and infrared | 27.1 | Fe 37%, Cu 25%, Na 22% |
| 14 | 96.9 | 2.90 | A | Raman and infrared | 25.1 | Cu 39%, Fe 28%, Na 20% |
| 15 | 97.9 | 2.93 | A | Raman and infrared | 30.0 | Cu 41%, Fe 27%, Na 17% |
| 16 | 101.3 | 3.04 | A | Raman and infrared | 7.7 | Cu 76% |
| 17 | 104.7 | 3.14 | A | Raman and infrared | 26.1 | Cu 37%, Fe 34%, Na 16% |
| 18 | 105.4 | 3.16 | A | Raman and infrared | 17.3 | Cu 67%, Fe 16% |
| 19 | 107.9 | 3.23 | A | Raman and infrared | 22.8 | Fe 37%, Cu 34%, Na 15% |
| 20 | 108.7 | 3.26 | A | Raman and infrared | 25.8 | Cu 38%, Fe 31%, Na 18% |
| 21 | 115.8 | 3.47 | A | Raman and infrared | 18.9 | Cu 47%, Fe 23%, Na 19% |
| 22 | 120.7 | 3.62 | A | Raman and infrared | 8.8 | Cu 75% |
| 23 | 125.3 | 3.76 | A | Raman and infrared | 11.4 | Cu 70%, Fe 16% |
| 24 | 129.2 | 3.87 | A | Raman and infrared | 3.4 | Na 68%, Fe 21% |
| 25 | 131.1 | 3.93 | A | Raman and infrared | 23.3 | Na 34%, Cu 28%, Fe 27% |
| 26 | 134.5 | 4.03 | A | Raman and infrared | 25.4 | Cu 36%, Fe 29%, Na 24% |
| 27 | 137.4 | 4.12 | A | Raman and infrared | 17.8 | Cu 43%, Na 28%, Fe 21% |
| 28 | 140.7 | 4.22 | A | Raman and infrared | 16.6 | Na 47%, Fe 31% |
| 29 | 141.5 | 4.24 | A | Raman and infrared | 7.1 | Na 50%, Fe 30% |
| 30 | 145.2 | 4.35 | A | Raman and infrared | 23.4 | Na 40%, Fe 30%, Cu 19% |
| 31 | 146.0 | 4.38 | A | Raman and infrared | 12.3 | Cu 70%, Na 18% |
| 32 | 148.1 | 4.44 | A | Raman and infrared | 2.6 | Na 68%, Fe 22% |
| 33 | 149.1 | 4.47 | A | Raman and infrared | 7.6 | Na 40%, Cu 37%, Fe 16% |
| 34 | 150.2 | 4.50 | A | Raman and infrared | 15.6 | Na 40%, Cu 33%, Fe 18% |
| 35 | 153.2 | 4.59 | A | Raman and infrared | 24.5 | Cu 35%, Fe 29%, Na 27% |
| 36 | 155.8 | 4.67 | A | Raman and infrared | 23.4 | Fe 42%, Cu 25%, Na 20% |
| 37 | 156.7 | 4.70 | A | Raman and infrared | 20.3 | Fe 38%, Na 33%, Cu 20% |
| 38 | 158.8 | 4.76 | A | Raman and infrared | 11.1 | Cu 78% |
| 39 | 160.4 | 4.81 | A | Raman and infrared | 20.6 | Fe 45%, Na 33% |
| 40 | 161.9 | 4.85 | A | Raman and infrared | 23.1 | Fe 39%, Na 29%, Cu 23% |
| 41 | 162.5 | 4.87 | A | Raman and infrared | 13.2 | Cu 64%, Na 26% |
| 42 | 163.3 | 4.90 | A | Raman and infrared | 20.1 | Cu 35%, Fe 31%, Na 29% |
| 43 | 164.4 | 4.93 | A | Raman and infrared | 14.9 | Fe 40%, Na 36%, Cu 18% |
| 44 | 165.0 | 4.95 | A | Raman and infrared | 16.7 | Fe 34%, Cu 31%, Na 30% |
| 45 | 166.0 | 4.98 | A | Raman and infrared | 20.5 | Cu 39%, Fe 30%, Na 23% |
| 46 | 167.9 | 5.03 | A | Raman and infrared | 23.3 | Fe 44%, Na 24%, Cu 17% |
| 47 | 170.2 | 5.10 | A | Raman and infrared | 22.7 | Cu 37%, Fe 29%, Na 25% |
| 48 | 171.9 | 5.15 | A | Raman and infrared | 15.1 | Cu 59%, Na 30% |
| 49 | 172.0 | 5.16 | A | Raman and infrared | 17.7 | Fe 51%, Cu 25% |
| 50 | 173.7 | 5.21 | A | Raman and infrared | 21.2 | Fe 44%, Na 29%, Cu 20% |
| 51 | 174.8 | 5.24 | A | Raman and infrared | 27.4 | Fe 35%, Na 29%, Cu 29% |
| 52 | 176.0 | 5.28 | A | Raman and infrared | 15.6 | Cu 54%, Fe 31% |
| 53 | 177.9 | 5.33 | A | Raman and infrared | 15.6 | Na 46%, Fe 33%, Cu 16% |
| 54 | 178.4 | 5.35 | A | Raman and infrared | 21.5 | Na 38%, Fe 36%, Cu 20% |
| 55 | 178.7 | 5.36 | A | Raman and infrared | 10.5 | Na 49%, Fe 41% |
| 56 | 181.9 | 5.45 | A | Raman and infrared | 19.9 | Fe 33%, Cu 30%, Na 29% |
| 57 | 182.4 | 5.47 | A | Raman and infrared | 14.8 | Na 52%, Fe 38% |
| 58 | 183.6 | 5.51 | A | Raman and infrared | 23.9 | Fe 46%, Na 30%, Cu 16% |
| 59 | 184.3 | 5.53 | A | Raman and infrared | 8.8 | Na 65%, Fe 30% |
| 60 | 185.5 | 5.56 | A | Raman and infrared | 13.1 | Fe 49%, Na 43% |
| 61 | 187.2 | 5.61 | A | Raman and infrared | 19.9 | Cu 46%, Fe 27%, Na 20% |
| 62 | 190.2 | 5.70 | A | Raman and infrared | 7.1 | Na 71%, Fe 17% |
| 63 | 190.6 | 5.71 | A | Raman and infrared | 16.6 | Na 57%, Cu 20%, Fe 17% |
| 64 | 191.4 | 5.74 | A | Raman and infrared | 11.7 | Fe 56%, Na 37% |
| 65 | 193.2 | 5.79 | A | Raman and infrared | 10.2 | Cu 66%, Na 22% |
| 66 | 194.0 | 5.82 | A | Raman and infrared | 15.1 | Na 38%, Fe 36%, Cu 24% |
| 67 | 194.6 | 5.83 | A | Raman and infrared | 10.4 | Fe 53%, Na 37% |
| 68 | 198.3 | 5.94 | A | Raman and infrared | 27.1 | Na 44%, Cu 30%, Fe 22% |
| 69 | 199.0 | 5.97 | A | Raman and infrared | 19.3 | Na 44%, Cu 32%, Fe 20% |
| 70 | 201.0 | 6.03 | A | Raman and infrared | 16.4 | Na 58%, Cu 24% |
| 71 | 201.7 | 6.05 | A | Raman and infrared | 17.7 | Na 51%, Cu 26%, Fe 18% |
| 72 | 205.7 | 6.17 | A | Raman and infrared | 22.2 | Cu 41%, Na 34%, Fe 18% |
| 73 | 207.4 | 6.22 | A | Raman and infrared | 16.7 | Cu 57%, Na 27% |
| 74 | 209.9 | 6.29 | A | Raman and infrared | 14.2 | Cu 60%, Na 26% |
| 75 | 216.5 | 6.49 | A | Raman and infrared | 13.4 | Cu 56%, Na 25% |
| 76 | 218.3 | 6.54 | A | Raman and infrared | 6.3 | Cu 99% |
| 77 | 219.5 | 6.58 | A | Raman and infrared | 19.4 | Cu 50%, Na 37% |
| 78 | 224.1 | 6.72 | A | Raman and infrared | 22.0 | Na 52%, Cu 28% |
| 79 | 227.7 | 6.83 | A | Raman and infrared | 6.8 | Cu 100% |
| 80 | 229.0 | 6.87 | A | Raman and infrared | 14.6 | Cu 43%, Na 42% |
| 81 | 231.1 | 6.93 | A | Raman and infrared | 10.2 | Na 57%, Cu 25% |
| 82 | 235.0 | 7.05 | A | Raman and infrared | 12.8 | Na 48%, Cu 27%, Fe 17% |
| 83 | 235.7 | 7.07 | A | Raman and infrared | 23.8 | Cu 49%, Na 25%, Fe 20% |
| 84 | 241.6 | 7.24 | A | Raman and infrared | 16.9 | Na 46%, Cu 28%, Fe 20% |
| 85 | 241.9 | 7.25 | A | Raman and infrared | 12.9 | Cu 55%, Na 34% |
| 86 | 245.1 | 7.35 | A | Raman and infrared | 15.2 | Na 54%, Cu 30% |
| 87 | 251.6 | 7.54 | A | Raman and infrared | 19.8 | Na 47%, Cu 35% |
| 88 | 254.8 | 7.64 | A | Raman and infrared | 20.1 | Na 62%, Cu 21% |
| 89 | 259.2 | 7.77 | A | Raman and infrared | 16.5 | Na 61%, Fe 26% |
| 90 | 261.2 | 7.83 | A | Raman and infrared | 13.5 | Na 60%, Fe 21% |
| 91 | 263.4 | 7.90 | A | Raman and infrared | 13.1 | Na 55%, Fe 21%, Cu 17% |
| 92 | 264.6 | 7.93 | A | Raman and infrared | 21.5 | Cu 43%, Na 32%, Fe 17% |
| 93 | 271.4 | 8.14 | A | Raman and infrared | 19.0 | Cu 52%, Na 27% |
| 94 | 274.4 | 8.23 | A | Raman and infrared | 14.1 | Na 58%, Fe 22% |
| 95 | 279.7 | 8.38 | A | Raman and infrared | 10.8 | Na 50%, Fe 20%, Cu 18% |
| 96 | 286.1 | 8.58 | A | Raman and infrared | 14.4 | Na 69%, Fe 16% |
| 97 | 294.5 | 8.83 | A | Raman and infrared | 19.1 | Na 41%, Fe 38%, O 16% |
| 98 | 297.4 | 8.91 | A | Raman and infrared | 11.3 | Na 58%, Fe 25% |
| 99 | 299.1 | 8.97 | A | Raman and infrared | 24.9 | Fe 42%, Na 27%, O 24% |
| 100 | 302.9 | 9.08 | A | Raman and infrared | 11.5 | Na 58%, Fe 21% |
| 101 | 306.0 | 9.17 | A | Raman and infrared | 14.6 | O 40%, Fe 33%, Na 26%; stretches Fe–O |
| 102 | 306.5 | 9.19 | A | Raman and infrared | 1.9 | O 82%, Fe 15%; stretches Fe–O |
| 103 | 311.0 | 9.32 | A | Raman and infrared | 21.6 | Fe 44%, Na 30%, O 22% |
| 104 | 315.2 | 9.45 | A | Raman and infrared | 17.1 | O 38%, Fe 33%, Na 25%; stretches Fe–O |
| 105 | 321.9 | 9.65 | A | Raman and infrared | 9.3 | Na 61%, O 18% |
| 106 | 326.6 | 9.79 | A | Raman and infrared | 7.7 | O 78%; stretches Fe–O |
| 107 | 328.6 | 9.85 | A | Raman and infrared | 6.1 | O 77%, Fe 18%; stretches Fe–O |
| 108 | 332.8 | 9.98 | A | Raman and infrared | 8.8 | O 68%, Fe 21%; stretches Fe–O |
| 109 | 334.7 | 10.03 | A | Raman and infrared | 4.8 | O 76%, Fe 21%; stretches Fe–O |
| 110 | 337.4 | 10.12 | A | Raman and infrared | 16.8 | Fe 52%, O 38% |
| 111 | 338.8 | 10.16 | A | Raman and infrared | 6.5 | O 80%; stretches Fe–O |
| 112 | 339.8 | 10.19 | A | Raman and infrared | 9.3 | O 84%; stretches Fe–O |
| 113 | 340.4 | 10.21 | A | Raman and infrared | 11.9 | O 81%, Fe 16%; stretches Fe–O |
| 114 | 344.0 | 10.31 | A | Raman and infrared | 8.5 | O 88%; stretches Fe–O |
| 115 | 345.7 | 10.36 | A | Raman and infrared | 25.4 | O 44%, Fe 41% |
| 116 | 346.4 | 10.38 | A | Raman and infrared | 6.0 | O 89%; stretches Fe–O |
| 117 | 353.1 | 10.59 | A | Raman and infrared | 13.3 | O 91%; stretches Fe–O |
| 118 | 353.9 | 10.61 | A | Raman and infrared | 13.2 | O 89%; stretches Fe–O |
| 119 | 354.2 | 10.62 | A | Raman and infrared | 12.8 | O 89%; stretches Fe–O |
| 120 | 356.0 | 10.67 | A | Raman and infrared | 12.6 | O 87%; stretches Fe–O |
| 121 | 360.2 | 10.80 | A | Raman and infrared | 5.2 | O 85%; stretches Fe–O |
| 122 | 363.3 | 10.89 | A | Raman and infrared | 10.0 | O 77%, Fe 19%; stretches Fe–O |
| 123 | 366.3 | 10.98 | A | Raman and infrared | 5.0 | O 97%; stretches Fe–O |
| 124 | 368.4 | 11.04 | A | Raman and infrared | 3.9 | O 93%; stretches Fe–O |
| 125 | 371.9 | 11.15 | A | Raman and infrared | 11.8 | O 85%; stretches Fe–O |
| 126 | 374.4 | 11.22 | A | Raman and infrared | 11.9 | O 91%; stretches Fe–O |
| 127 | 377.2 | 11.31 | A | Raman and infrared | 16.9 | O 92%; stretches Fe–O |
| 128 | 379.5 | 11.38 | A | Raman and infrared | 11.4 | O 91%; stretches Fe–O |
| 129 | 382.2 | 11.46 | A | Raman and infrared | 9.4 | O 92%; stretches Fe–O |
| 130 | 383.8 | 11.51 | A | Raman and infrared | 17.4 | O 88%; stretches Fe–O |
| 131 | 385.1 | 11.54 | A | Raman and infrared | 20.3 | O 86%; stretches Fe–O |
| 132 | 387.0 | 11.60 | A | Raman and infrared | 15.8 | O 86%; stretches Fe–O |
| 133 | 388.0 | 11.63 | A | Raman and infrared | 8.4 | O 82%, Fe 16%; stretches Fe–O |
| 134 | 392.4 | 11.76 | A | Raman and infrared | 12.6 | O 92%; stretches Fe–O |
| 135 | 393.6 | 11.80 | A | Raman and infrared | 11.9 | O 91%; stretches Fe–O |
| 136 | 397.6 | 11.92 | A | Raman and infrared | 9.5 | O 84%; stretches Fe–O |
| 137 | 400.9 | 12.02 | A | Raman and infrared | 3.9 | O 95%; stretches Fe–O |
| 138 | 403.0 | 12.08 | A | Raman and infrared | 6.3 | O 91%; stretches Fe–O |
| 139 | 407.1 | 12.20 | A | Raman and infrared | 11.6 | O 84%; stretches Fe–O |
| 140 | 408.8 | 12.26 | A | Raman and infrared | 6.5 | O 90%; stretches Fe–O |
| 141 | 411.2 | 12.33 | A | Raman and infrared | 9.2 | O 83%; stretches Fe–O |
| 142 | 418.8 | 12.56 | A | Raman and infrared | 14.3 | O 75%, Fe 22%; stretches Fe–O |
| 143 | 429.0 | 12.86 | A | Raman and infrared | 1.7 | O 93%; stretches Fe–O |
| 144 | 430.8 | 12.91 | A | Raman and infrared | 6.5 | O 83%; stretches Fe–O |
| 145 | 438.0 | 13.13 | A | Raman and infrared | 19.0 | O 80%, Fe 19%; stretches Fe–O |
| 146 | 446.5 | 13.39 | A | Raman and infrared | 17.0 | O 84%; stretches Fe–O |
| 147 | 448.6 | 13.45 | A | Raman and infrared | 10.1 | O 80%, Fe 19%; stretches Fe–O |
| 148 | 451.2 | 13.53 | A | Raman and infrared | 17.7 | O 75%, Fe 24%; stretches Fe–O |
| 149 | 452.9 | 13.58 | A | Raman and infrared | 21.2 | O 83%, Fe 15%; stretches Fe–O |
| 150 | 456.8 | 13.69 | A | Raman and infrared | 19.2 | O 85%; stretches Fe–O |
| 151 | 461.0 | 13.82 | A | Raman and infrared | 19.3 | O 80%, Fe 19%; stretches Fe–O |
| 152 | 462.9 | 13.88 | A | Raman and infrared | 10.5 | O 87%; stretches Fe–O |
| 153 | 465.6 | 13.96 | A | Raman and infrared | 11.8 | O 90%; stretches Fe–O |
| 154 | 470.9 | 14.12 | A | Raman and infrared | 15.8 | O 91%; stretches Fe–O |
| 155 | 475.1 | 14.24 | A | Raman and infrared | 20.2 | O 84%; stretches Fe–O |
| 156 | 483.7 | 14.50 | A | Raman and infrared | 15.1 | O 81%, Fe 18%; stretches Fe–O |
| 157 | 484.9 | 14.54 | A | Raman and infrared | 15.8 | O 85%; stretches Fe–O |
| 158 | 486.3 | 14.58 | A | Raman and infrared | 19.9 | O 82%, Fe 17%; stretches Fe–O |
| 159 | 492.5 | 14.77 | A | Raman and infrared | 9.1 | O 87%; stretches Fe–O |
| 160 | 498.3 | 14.94 | A | Raman and infrared | 13.6 | O 90%; stretches Fe–O |
| 161 | 509.9 | 15.29 | A | Raman and infrared | 8.1 | O 87%; stretches Fe–O |
| 162 | 524.8 | 15.73 | A | Raman and infrared | 9.2 | O 92%; stretches Fe–O |
| 163 | 533.8 | 16.00 | A | Raman and infrared | 14.8 | O 89%; stretches Fe–O |
| 164 | 543.6 | 16.30 | A | Raman and infrared | 12.8 | O 90%; stretches Fe–O |
| 165 | 552.5 | 16.56 | A | Raman and infrared | 14.1 | O 89%; stretches Fe–O |
| 166 | 560.6 | 16.81 | A | Raman and infrared | 13.1 | O 91%; stretches Fe–O |
| 167 | 563.5 | 16.89 | A | Raman and infrared | 11.4 | O 92%; stretches Fe–O |
| 168 | 566.1 | 16.97 | A | Raman and infrared | 7.6 | O 91%; stretches Fe–O |
| 169 | 571.5 | 17.13 | A | Raman and infrared | 9.8 | O 88%; stretches Fe–O |
| 170 | 575.6 | 17.25 | A | Raman and infrared | 17.5 | O 85%; stretches Fe–O |
| 171 | 580.6 | 17.40 | A | Raman and infrared | 12.5 | O 82%, Fe 16%; stretches Fe–O |
| 172 | 589.7 | 17.68 | A | Raman and infrared | 10.2 | O 94%; stretches Fe–O and Cu–O |
| 173 | 594.8 | 17.83 | A | Raman and infrared | 7.0 | O 91%; stretches Fe–O and Cu–O |
| 174 | 595.8 | 17.86 | A | Raman and infrared | 8.2 | O 92%; stretches Fe–O and Cu–O |
| 175 | 604.0 | 18.11 | A | Raman and infrared | 6.7 | O 87%; stretches Fe–O and Cu–O |
| 176 | 616.8 | 18.49 | A | Raman and infrared | 5.9 | O 92%; stretches Fe–O and Cu–O |
| 177 | 637.5 | 19.11 | A | Raman and infrared | 4.0 | O 91%; stretches Cu–O and Fe–O |

The eigenvectors of the lowest and highest modes follow, weighted by mass and of unit length, with one partner of any degenerate set:

| Atom | 38 cm⁻¹ (A) | 42 cm⁻¹ (A) | 45 cm⁻¹ (A) | 617 cm⁻¹ (A) | 638 cm⁻¹ (A) |
| --- | --- | --- | --- | --- | --- |
| O1 | 0.084 -0.001 0.002 | -0.002 -0.026 0.065 | 0.002 0.028 0.016 | 0.000 0.033 -0.006 | 0.001 0.050 0.039 |
| O2 | 0.050 0.001 0.002 | -0.002 0.025 0.037 | 0.000 0.009 -0.041 | 0.000 -0.096 -0.070 | 0.000 0.151 -0.081 |
| O3 | 0.044 0.000 0.001 | -0.002 0.028 0.026 | 0.000 0.010 -0.034 | 0.000 0.403 0.041 | 0.000 -0.582 -0.173 |
| O4 | 0.086 -0.001 0.003 | -0.002 -0.016 0.094 | 0.002 0.024 0.025 | 0.000 0.009 -0.004 | 0.000 0.034 0.020 |
| O5 | 0.078 0.000 0.002 | -0.002 0.010 0.078 | 0.002 0.024 0.014 | 0.000 -0.011 -0.077 | 0.000 0.067 0.014 |
| O6 | 0.061 -0.001 0.001 | -0.002 -0.014 0.028 | 0.001 0.050 -0.040 | 0.001 0.124 0.182 | 0.001 0.070 0.160 |
| O7 | 0.044 -0.001 0.000 | -0.001 -0.019 -0.007 | 0.001 0.061 -0.044 | -0.002 -0.200 -0.022 | -0.001 -0.182 -0.014 |
| O8 | 0.072 0.001 0.003 | -0.002 0.017 0.097 | 0.002 0.022 0.016 | 0.000 -0.019 -0.046 | 0.000 0.041 0.010 |
| O9 | 0.079 -0.002 0.002 | -0.002 -0.063 0.061 | 0.002 0.009 0.010 | 0.001 0.019 0.032 | 0.001 0.026 0.028 |
| O10 | 0.058 0.000 0.002 | -0.002 0.014 0.037 | 0.001 0.030 -0.041 | 0.001 0.127 -0.325 | 0.000 0.144 0.056 |
| O11 | 0.053 0.000 0.001 | -0.001 0.012 0.014 | 0.001 0.025 -0.037 | 0.000 -0.389 -0.418 | -0.001 -0.534 -0.193 |
| O12 | 0.091 -0.002 0.002 | -0.003 -0.060 0.077 | 0.002 0.013 0.035 | 0.000 0.013 0.017 | 0.000 0.023 0.018 |
| O13 | 0.068 0.000 0.003 | -0.001 -0.014 0.088 | 0.002 -0.017 0.011 | 0.000 -0.026 0.035 | 0.000 0.030 -0.010 |
| O14 | 0.064 -0.001 0.001 | -0.001 -0.036 0.015 | 0.001 0.034 -0.035 | 0.001 0.040 0.081 | 0.001 0.010 0.039 |
| O15 | 0.066 -0.001 0.000 | -0.001 -0.027 -0.005 | 0.000 0.033 -0.066 | 0.002 -0.056 0.049 | -0.001 -0.053 0.009 |
| O16 | 0.059 -0.001 0.002 | -0.001 -0.023 0.062 | 0.002 -0.019 0.010 | 0.000 -0.039 0.015 | 0.000 0.037 -0.001 |
| O17 | 0.068 -0.002 0.002 | -0.002 -0.058 0.075 | 0.002 -0.021 0.007 | 0.000 0.000 0.030 | 0.000 0.018 0.010 |
| O18 | 0.045 0.000 0.002 | -0.003 0.007 0.023 | -0.001 -0.015 -0.051 | 0.000 -0.109 0.111 | 0.000 0.063 -0.077 |
| O19 | 0.043 0.001 0.002 | -0.003 0.025 0.031 | -0.001 -0.002 -0.038 | -0.001 0.340 0.096 | 0.000 -0.235 -0.080 |
| O20 | 0.059 -0.002 0.002 | -0.001 -0.069 0.055 | 0.001 -0.022 0.027 | 0.000 0.004 0.017 | 0.000 0.033 0.024 |
| O21 | 0.073 0.001 0.003 | -0.002 0.018 0.088 | 0.002 0.007 0.012 | 0.000 -0.045 -0.018 | 0.000 0.056 -0.018 |
| O22 | 0.051 -0.001 0.001 | -0.004 -0.019 0.016 | -0.001 -0.019 -0.042 | 0.006 -0.049 0.092 | -0.001 0.005 -0.010 |
| O23 | 0.023 0.000 0.002 | -0.004 -0.009 0.007 | -0.002 -0.035 -0.058 | -0.001 0.072 0.051 | 0.000 -0.064 -0.021 |
| O24 | 0.073 0.001 0.003 | -0.002 0.014 0.081 | 0.002 0.004 0.010 | 0.000 -0.033 -0.014 | 0.000 0.034 -0.011 |
| Na1 | 0.087 -0.002 0.001 | -0.002 -0.044 0.052 | 0.002 0.041 -0.024 | -0.001 -0.030 -0.031 | -0.001 -0.021 -0.027 |
| Na2 | 0.111 -0.002 0.004 | -0.003 -0.066 0.136 | 0.002 0.026 0.056 | 0.000 -0.003 -0.002 | 0.000 -0.007 -0.004 |
| Na3 | 0.102 0.001 -0.004 | -0.003 -0.011 -0.050 | -0.002 0.057 -0.105 | 0.000 0.019 -0.006 | 0.000 0.018 0.000 |
| Na4 | 0.086 0.000 0.002 | -0.003 -0.004 0.061 | 0.002 0.042 -0.023 | 0.000 -0.019 0.028 | 0.000 -0.039 -0.025 |
| Na5 | 0.061 0.001 0.004 | -0.001 0.025 0.128 | 0.002 0.030 0.044 | 0.000 0.003 0.006 | 0.000 -0.011 -0.003 |
| Na6 | 0.078 0.001 0.003 | -0.003 0.022 0.069 | 0.001 0.017 -0.026 | 0.000 0.003 0.050 | 0.000 -0.048 0.005 |
| Na7 | 0.083 0.002 0.002 | -0.002 0.038 0.080 | 0.002 -0.017 0.064 | 0.000 0.009 0.005 | 0.000 -0.009 -0.002 |
| Na8 | 0.073 0.001 0.003 | -0.003 0.013 0.068 | 0.000 -0.008 -0.030 | 0.000 0.029 -0.008 | 0.000 -0.031 0.018 |
| Na9 | 0.010 0.003 -0.001 | -0.005 0.001 -0.032 | -0.003 0.032 -0.120 | 0.000 0.000 -0.013 | 0.000 0.011 0.002 |
| Na10 | 0.071 -0.001 0.003 | -0.003 -0.021 0.057 | 0.000 -0.027 -0.028 | 0.000 0.014 -0.022 | 0.000 -0.012 0.006 |
| Na11 | 0.082 -0.002 0.002 | -0.001 -0.060 0.050 | 0.002 0.008 -0.025 | -0.001 -0.006 -0.019 | 0.000 -0.007 -0.008 |
| Na12 | 0.148 -0.003 0.001 | -0.005 -0.071 0.063 | 0.002 -0.014 0.104 | 0.000 -0.002 -0.003 | 0.000 -0.005 -0.003 |
| Fe1 | 0.164 -0.004 0.004 | -0.005 -0.092 0.142 | 0.003 0.045 0.045 | 0.000 -0.014 -0.011 | 0.000 -0.027 -0.024 |
| Fe2 | 0.100 0.001 0.003 | -0.004 0.049 0.050 | 0.001 0.039 -0.084 | 0.000 -0.058 0.111 | -0.001 0.106 0.049 |
| Fe3 | 0.153 0.000 0.005 | -0.004 0.000 0.158 | 0.004 0.049 0.038 | 0.000 -0.002 0.035 | 0.000 -0.038 -0.017 |
| Fe4 | 0.117 -0.002 0.001 | -0.002 -0.051 0.015 | 0.001 0.086 -0.086 | 0.000 0.029 -0.052 | 0.000 0.039 -0.025 |
| Fe5 | 0.144 0.002 0.005 | -0.004 0.041 0.170 | 0.004 0.019 0.029 | 0.000 0.022 0.034 | 0.000 -0.039 0.006 |
| Fe6 | 0.118 -0.001 0.002 | -0.003 0.003 0.039 | 0.002 0.098 -0.080 | -0.001 0.034 0.086 | -0.001 0.088 -0.011 |
| Fe7 | 0.138 0.001 0.005 | -0.003 0.003 0.164 | 0.004 -0.015 0.026 | 0.000 0.027 -0.012 | 0.000 -0.028 0.012 |
| Fe8 | 0.103 -0.001 0.003 | -0.007 -0.049 0.028 | -0.002 0.028 -0.103 | -0.004 0.003 -0.029 | 0.001 0.012 0.002 |
| Fe9 | 0.128 -0.002 0.004 | -0.004 -0.087 0.140 | 0.003 -0.059 0.021 | 0.000 0.011 -0.020 | 0.000 -0.020 -0.003 |
| Fe10 | 0.086 0.001 0.004 | -0.005 0.038 0.052 | -0.001 -0.006 -0.090 | 0.000 -0.067 -0.034 | 0.000 0.064 0.059 |
| Fe11 | 0.142 -0.005 0.003 | -0.004 -0.131 0.128 | 0.003 -0.012 0.033 | 0.000 -0.006 -0.019 | 0.000 -0.020 -0.018 |
| Fe12 | 0.071 -0.001 0.004 | -0.006 -0.022 0.048 | -0.003 -0.062 -0.093 | 0.000 -0.009 -0.072 | 0.000 0.025 0.031 |
| Cu1 | -0.216 0.003 -0.002 | 0.007 0.111 -0.173 | -0.003 0.048 -0.200 | 0.000 -0.096 -0.017 | 0.000 0.136 0.031 |
| Cu2 | -0.236 0.004 -0.016 | 0.010 0.121 -0.359 | 0.000 0.072 0.310 | 0.000 -0.001 0.000 | 0.000 0.000 0.001 |
| Cu3 | -0.261 0.000 0.002 | 0.011 0.064 -0.134 | 0.000 0.197 -0.151 | 0.000 0.033 0.026 | 0.000 0.030 0.018 |
| Cu4 | -0.233 0.006 -0.013 | 0.009 0.166 -0.295 | -0.001 -0.019 0.263 | 0.000 -0.003 -0.001 | 0.000 -0.002 0.001 |
| Cu5 | -0.234 0.003 -0.001 | 0.009 0.130 -0.159 | -0.001 0.083 -0.171 | 0.001 0.104 0.060 | 0.001 0.115 0.058 |
| Cu6 | -0.220 0.001 -0.003 | 0.007 -0.016 0.035 | -0.004 -0.093 0.221 | 0.000 0.008 0.002 | 0.000 -0.007 -0.002 |
| Cu7 | -0.244 0.005 -0.011 | 0.008 0.121 -0.223 | -0.003 -0.052 0.238 | 0.000 0.003 -0.002 | 0.000 -0.004 -0.002 |
| Cu8 | -0.233 -0.002 -0.004 | 0.007 -0.110 0.043 | -0.004 -0.182 0.207 | 0.000 -0.001 -0.002 | 0.000 -0.006 -0.003 |
| Cu9 | -0.228 0.003 -0.009 | 0.007 0.054 -0.192 | -0.004 -0.114 0.209 | 0.000 0.000 0.002 | 0.000 0.000 -0.001 |
| Cu10 | -0.205 0.002 -0.003 | 0.006 0.054 -0.193 | -0.004 -0.001 -0.233 | 0.000 -0.074 0.003 | 0.000 0.050 0.000 |
| Cu11 | -0.219 -0.001 -0.008 | 0.006 -0.075 -0.194 | -0.005 -0.207 0.172 | 0.000 0.000 0.001 | 0.000 0.000 0.000 |
| Cu12 | -0.186 -0.003 -0.004 | 0.004 -0.091 -0.202 | -0.005 -0.157 -0.310 | 0.000 -0.015 -0.003 | 0.000 0.014 0.001 |

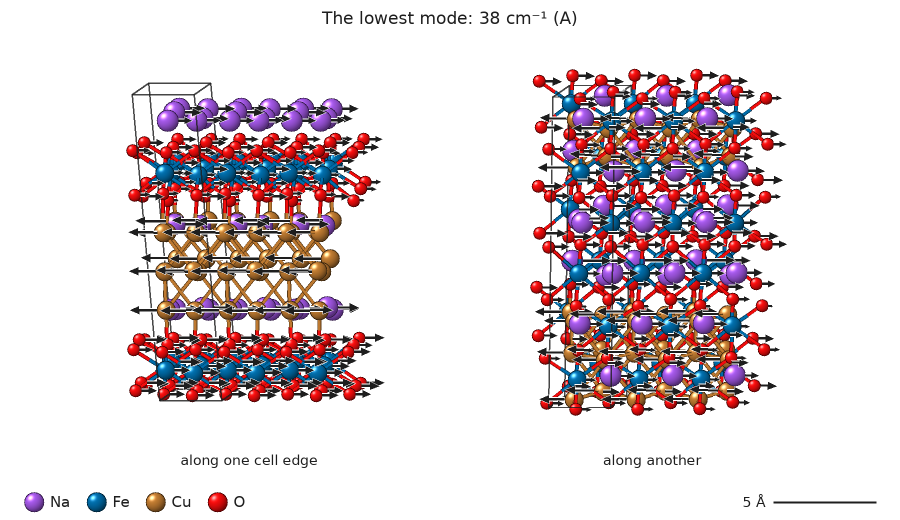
The lowest mode of polymorph S1 of NaFeCuO2, at 38 cm⁻¹ (A). Its kinetic energy and motion: Cu 62%, Fe 19%. The arrows give the atoms' displacements, much enlarged and seen along two edges of the cell. Those under 15% of the largest are left out.

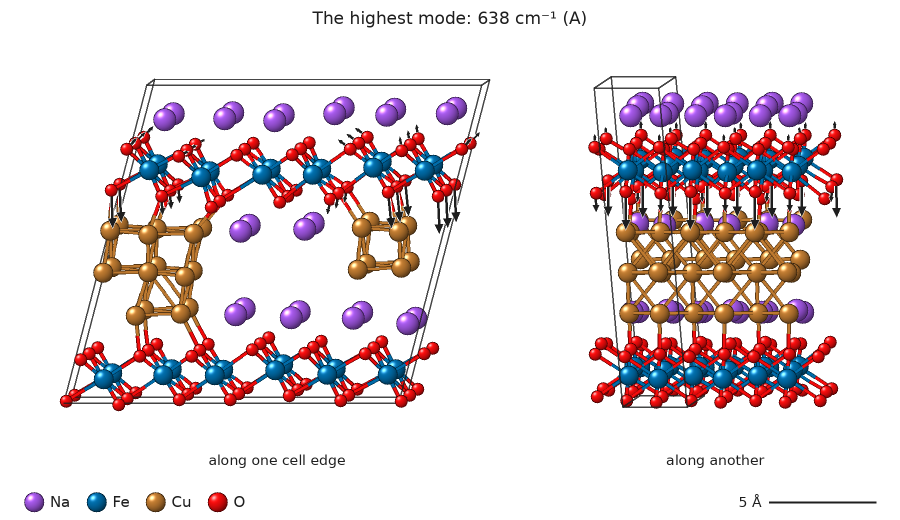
The highest mode of polymorph S1 of NaFeCuO2, at 638 cm⁻¹ (A). Its kinetic energy and motion: O 91%; stretches Cu–O and Fe–O. The arrows give the atoms' displacements, much enlarged and seen along two edges of the cell. Those under 15% of the largest are left out.

### Convergence and error bars

To test the settings, a mode was frozen in, by 0.03 Å for the atom that moves most, in both senses. The table has its normal coordinate Q in Å √amu, and the returned forces projected on it, in eV/(Å √amu). The frequency is 521.47 times the root of (F₋ − F₊)/2Q.

| Mode | k-mesh | Cutoff (eV) | Q | F₊ | F₋ | cm⁻¹ |
| --- | --- | --- | --- | --- | --- | --- |
| 38 cm⁻¹ (A) | 12×3×3 | 500 | 0.91468 | -0.004917 | 0.004944 | 38.29 |
| 38 cm⁻¹ (A) | 17×4×4 | 500 | 0.91468 | -0.004847 | 0.004893 | 38.05 |
| 38 cm⁻¹ (A) | 12×3×3 | 650 | 0.91468 | -0.004922 | 0.004948 | 38.30 |
| 638 cm⁻¹ (A) | 12×3×3 | 500 | 0.19768 | -0.290700 | 0.300564 | 637.70 |
| 638 cm⁻¹ (A) | 17×4×4 | 500 | 0.19768 | -0.289865 | 0.301985 | 638.02 |
| 638 cm⁻¹ (A) | 12×3×3 | 650 | 0.19768 | -0.289694 | 0.301495 | 637.66 |

So the mode at 38 cm⁻¹ (A) moves by 0.23 for the finer mesh, 0.02 for the higher cutoff, 0.03 for freezing the mode in place of single atoms and 0.07 for the noise in the force constants, which add in quadrature to ±0.3 cm⁻¹.

So the mode at 638 cm⁻¹ (A) moves by 0.32 for the finer mesh, 0.04 for the higher cutoff, 0.16 for freezing the mode in place of single atoms and 0.03 for the noise in the force constants, which add in quadrature to ±0.4 cm⁻¹.

The error bars are numerical, and rounded up. They leave out the functional's own error, which is usually the larger, and all effects of temperature.

### Against the learned potential

The search kept no frequencies for this cell, so they can't be compared.

```
Our DFT code, r²SCAN+rVV10+U with spin, the search for a lower electronic state: 60 atoms (P1 at rest), 6×1×1 k-points, 500 eV, 101 s on one NVIDIA H100 GPU
Our DFT code, r²SCAN+rVV10+U with spin, a relaxation of the cell and the atoms: 60 atoms (P1 at rest), 12×3×3 k-points, 500 eV, 133 s on one NVIDIA H100 GPU
Our DFT code, r²SCAN+rVV10+U with spin, the forces and stress at rest: 60 atoms (P1 at rest), 12×3×3 k-points, 500 eV, 27 s on one NVIDIA H100 GPU
Our DFT code, r²SCAN+rVV10+U with spin, the forces of a displaced cell: 60 atoms (P1 at rest), 12×3×3 k-points, 500 eV, 26 s (median of 360 runs) on one NVIDIA H100 GPU
Our DFT code, r²SCAN+rVV10+U with spin, the forces of a frozen mode: 60 atoms (P1 at rest), 12×3×3 k-points, 500 eV, 27 s (median of 4 runs) on one NVIDIA H100 GPU
Our DFT code, r²SCAN+rVV10+U with spin, the forces of a frozen mode: 60 atoms (P1 at rest), 17×4×4 k-points, 500 eV, 56 s (median of 4 runs) on one NVIDIA H100 GPU
Our DFT code, r²SCAN+rVV10+U with spin, the forces of a frozen mode: 60 atoms (P1 at rest), 12×3×3 k-points, 650 eV, 34 s (median of 4 runs) on one NVIDIA H100 GPU
```

### Limits

Only Γ was calculated, so these modes say nothing of distortions that enlarge the cell. They are harmonic, at 0 K.
